# Simulated properties of Mn2Si3S9O, polymorph F1 (part 1 of 2)

The nominal charges in Mn2Si3S9O are Mn +4, Si +4, S -2 and O -2. A structure search gave the polymorphs and their orderings their names. “The learned potential” is the interatomic potential of that search. PET-MAD and PET-OMat are open learned potentials, and are named wherever they're used. Our DFT code, like VASP, is a plane-wave DFT code. r²SCAN+EpsX is a hybrid whose share of exact exchange is set by the crystal's calculated ε∞. These logs supplement a report on the compound, whose other calculations supply the inputs that aren't derived here.

F1-1, one ordering of polymorph F1, as relaxed in r²SCAN+rVV10 with no U, in fractional coordinates:
P1; a 6.771, b 7.019, c 8.089, α 102.1, β 96.9, γ 111.6
Mn 0.679 0.921 0.824
Mn 0.163 0.582 0.808
Si 0.267 0.858 0.521
Si 0.506 0.040 0.235
Si 0.195 0.110 0.929
S 0.917 0.712 0.433
S 0.428 0.285 0.166
S 0.980 0.804 0.921
S 0.400 0.140 0.740
S 0.844 0.195 0.370
S 0.502 0.785 0.046
S 0.388 0.642 0.585
S 0.986 0.267 0.897
S 0.829 0.454 0.537
O 0.353 0.952 0.365
Mn has 4 or 5 S at 2.40–2.68 Å; Si has 4 S/O at 1.61–2.18 Å; S–S contacts of 2.07–2.08 Å.
By those neighbours, the Mn polyhedra share corners and edges with one another and form sheets; the Si polyhedra share corners with one another and form chains. All the bonds between cations and anions together form a three-dimensional network.

A calculation below may use another cell or other axes, or relax the structure again.

## Magnetism of Mn2Si3S9O, polymorph F1

These runs look for the magnetic ground state. They fix a Hubbard U, try several fillings of the open shells, and go on to compare spin orders where there are any to compare.

Starting structure, polymorph F1 (state F1-1), as r²SCAN+rVV10 relaxed it
atoms  volume (Å³ an atom)
15     22.729

Our DFT code, linear response in r²SCAN+U, polymorph F1, in a first state, with U in = Mn 4.0 eV, cell repeated 1×1×1
Crystal: 15 atoms, lattice volume = 340.937 Å³
Mn (atom 13 and its equivalents): n₀ = 5.2147, χ₀ = -0.0635 eV⁻¹, χ = -0.0527 eV⁻¹, U = 3.212 eV
Mn (atom 14 and its equivalents): n₀ = 5.2264, χ₀ = -0.0684 eV⁻¹, χ = -0.0552 eV⁻¹, U = 3.479 eV

Our DFT code, linear response in r²SCAN+U, polymorph F1, in the lowest state of the search below, with U in = Mn 3.35 eV, cell repeated 1×1×1
Crystal: 15 atoms, lattice volume = 340.937 Å³
Mn (atom 13 and its equivalents): n₀ = 5.2294, χ₀ = -0.0701 eV⁻¹, χ = -0.0569 eV⁻¹, U = 3.280 eV
Mn (atom 14 and its equivalents): n₀ = 5.2415, χ₀ = -0.0754 eV⁻¹, χ = -0.0595 eV⁻¹, U = 3.543 eV

U by element, polymorph F1. The U used comes from the state before the last search, as the mean over that element's sites, and the last column is how far it moves when recalculated in that search's lowest state
element  U used (eV)  from             change (eV)
Mn       3.35         linear response  0.06

Occupation-matrix control in r²SCAN+U, polymorph F1, Mn with 3 electrons: 12 of 12 starts converged, and the lowest 10 end within 1 meV an ion of each other
above lowest (eV an ion)  gap (eV)  moments (μB)
0.0000                    2.13      Mn +4.41,+4.36

Our DFT code, U-ramping in r²SCAN+U, polymorph F1 (some columns)
ramp step   1: up U = 0.0000 eV  F+E_penalty+E_count = -18457.07770584 eV  (n_scf = 21, accepted)
ramp step   2: up U = 0.2500 eV  F+E_penalty+E_count = -18456.98253810 eV  (n_scf = 11, accepted)
ramp step   3: up U = 0.5000 eV  F+E_penalty+E_count = -18456.88972250 eV  (n_scf = 11, accepted)
ramp step   4: up U = 1.0000 eV  F+E_penalty+E_count = -18456.71088680 eV  (n_scf = 12, accepted)
ramp step   5: up U = 1.5000 eV  F+E_penalty+E_count = -18456.54070174 eV  (n_scf = 12, accepted)
ramp step   6: up U = 2.2500 eV  F+E_penalty+E_count = -18456.30064091 eV  (n_scf = 12, accepted)
ramp step   7: up U = 3.0000 eV  F+E_penalty+E_count = -18456.07756786 eV  (n_scf = 12, accepted)
ramp step   8: up U = 3.3500 eV  F+E_penalty+E_count = -18455.97890369 eV  (n_scf = 11, accepted)

The routes to the ground state at that U, polymorph F1. Each is named for its start, which the run is free to leave. The fillings tried have the nominal charge's count of electrons, or one within an electron of it. Where none of them beat the state that the search began with, an element's lowest filling is that state's
route                          E (eV)        gap (eV)  moments (μB)
lowest of all                  -18456.02817  2.26      Mn +4.39,-4.34
each element's lowest filling  -18455.9789   2.128     Mn +4.41,+4.36
Our code's search              -18456.02817  2.26      Mn +4.39,-4.34
U-ramping                      -18455.9789   2.127     Mn +4.41,+4.36

The state that goes on, after relaxation of the cell and atoms in r²SCAN+U+D4, polymorph F1
state      atoms  volume (Å³ an atom)  space group  E (eV)        gap (eV)  moments (μB)
filling 1  15     23.344               P1           -18457.61812  2.344     Mn +4.44,+4.40

The primitive cell to which the supercells and wavevectors below refer, and its spins, polymorph F1
a =   6.8543   0.0116   0.0232  (Å; length 6.854)
b =  -2.6434   6.5964  -0.0095  (Å; length 7.106)
c =  -0.9943  -2.2262   7.7362  (Å; length 8.111)
element  fractional position   moment (μB)
Mn       0.6803 0.9240 0.8249  +4.44
Mn       0.1658 0.5822 0.8087  +4.41

Collinear spin orders in r²SCAN+U, polymorph F1: the lowest 14 of 24, each against parallel spins in its own supercell (rows of the matrix on the primitive cell)
supercell    spins     above parallel (meV a primitive cell)  gap (eV)
100/010/002  uddu      -38.416                                2.56
100/010/003  ududdu    -38.292                                2.47
100/010/001  ud        -38.036                                2.43
110/021/002  udduuddu  -33.273                                2.55
100/020/001  uddu      -32.084                                2.54
100/012/004  ududdudu  -31.869                                2.47
100/011/002  uddu      -31.607                                2.39
110/030/001  ududdu    -31.168                                2.44
101/011/002  uddu      -28.230                                2.56
110/020/001  uddu      -27.792                                2.49
200/010/001  uudd      -21.294                                2.64
102/010/004  uuuudddd  -21.038                                2.57
101/010/002  uudd      -20.778                                2.51
200/010/001  uddu      -19.628                                2.53

The order that is called the lowest from here on, polymorph F1
uddu in 100/010/002

Heisenberg fit, E = −Σ J s·s′ over pairs of unit spins within 8.5 Å, polymorph F1: 24 orders, rms energy 24.576 meV, rms miss of an order that is left out 0.436 meV
pair   distance (Å)  pairs a cell  J (meV)  error (meV)
Mn–Mn  3.43–3.43     1             -8.819   0.047
Mn–Mn  4.67–4.67     1             -3.909   0.047
Mn–Mn  4.79–4.79     1             -6.025   0.050
Mn–Mn  6.83–6.83     1             -0.295   0.049
Mn–Mn  6.85–6.85     2             -0.172   0.025
Mn–Mn  7.11–7.11     2             -0.419   0.025
Mn–Mn  7.84–7.84     2             -0.082   0.023
Mn–Mn  7.94–7.94     1             -0.048   0.051
Mn–Mn  8.03–8.03     1             -0.033   0.051
Mn–Mn  8.11–8.11     2             -0.036   0.026

Our DFT code, HSE06, polymorph F1, the lowest order, run in supercell 100/010/002
Crystal: 30 atoms, lattice volume = 700.329 Å³
Magnetization: 0.0000 μB (102.0000 up, 102.0000 down)
Absolute magnetization: 19.5303 μB (∫|ρ↑−ρ↓|, with the PAW one-centre terms)
E sigma→0 (E₀):  -36812.472521 eV

Our DFT code, HSE06, polymorph F1, a rival (ud in 100/010/001), run in supercell 100/010/002
Crystal: 30 atoms, lattice volume = 700.329 Å³
Magnetization: 0.0000 μB (102.0000 up, 102.0000 down)
Absolute magnetization: 19.5341 μB (∫|ρ↑−ρ↓|, with the PAW one-centre terms)
E sigma→0 (E₀):  -36812.471485 eV

That rival above the lowest order, polymorph F1. It is the closest among the orders that fit one supercell with the lowest, kept their moments before the hybrid and differ from it in the fitted pairs' alignments. The hybrid's difference is rounded to a hundredth of a meV
functional  meV a primitive cell
r²SCAN+U    0.380
HSE06       0.520
other orders that lie below that rival in r²SCAN+U and weren't run in HSE06: 1, the nearest within 0.123 meV of the lowest

Classical Monte Carlo on the fitted couplings, without anisotropy, polymorph F1. The order parameter m is the root of the spins' share in their strongest wavevector, and the other columns are the largest cell's. χ is from the net moment's mean square with nothing subtracted, so in a cell with a net moment it grows with the cell
T (K)  m, 432 spins  m, 1600 spins  m, 4704 spins  C (k_B a spin)  χ (μB/T a spin)  net moment / saturation  wavevector
5.68   0.623         0.559          0.625          0.85            0.0352           0.003                    0 0 0.083
7.54   0.620         0.579          0.611          1.14            0.0266           0.003                    0 0 0.083
10     0.619         0.559          0.475          0.90            0.0254           0.003                    0 0 0.083
12.4   0.605         0.540          0.456          0.99            0.0254           0.004                    0 0 0.083
16.4   0.540         0.506          0.409          0.96            0.0238           0.004                    0 0 0.167
20.3   0.515         0.446          0.345          1.27            0.0249           0.005                    0 0 0.167
26.9   0.414         0.311          0.217          1.69            0.0254           0.005                    0 0 0.417
35.8   0.290         0.165          0.108          1.19            0.0255           0.006                    0 0 0.167
47.5   0.210         0.123          0.078          0.72            0.0269           0.007                    0 0 0.083
58.7   0.181         0.106          0.066          0.62            0.0255           0.008                    0 0 0.167

Peaks in that Monte Carlo, polymorph F1
spins  peak of m's variance (K)  maximum of smoothed C (K)  its height (k_B a spin)
432    2.6                       28.9                       1.76
1600   7.81                      25.1                       1.41
4704   17.87                     26.9                       1.55
peak of m's variance for 8 sets of couplings drawn from the fit's errors, each cooled through half as many temperatures, 432 spins (K): 9.98, 7.9, 13.82, 2.48, 11.03, 2.51, 9.26, 9.14
their standard deviation (K): 3.96
m at the lowest temperature (1.59 K), from the smallest cell to the largest: 0.735, 0.880, 0.928
the largest cell's strongest wavevector at the 38 temperatures below the peak: 0 0 0.083 at 18; 0 0 0 at 17; 0 0 0.167 at 2; 0 0 0.25 at 1
its highest m there: 0.928

The lowest order after its own relaxation in r²SCAN+U+D4, polymorph F1. A supercell has its own k-mesh, so this energy doesn't compare with the primitive cell's
state         atoms  volume (Å³ an atom)  space group  E (eV)        gap (eV)  moments (μB)
lowest order  30     23.327               P1           -36915.27954  2.627     Mn +4.42,-4.38,-4.42,+4.38



Our DFT code, the lowest of the runs with spin–orbit coupling, polymorph F1. Fully relativistic potentials give this energy a zero of its own
Magnetization: |M| = 0.0000 μB,  M = (+0.0000, +0.0000, +0.0000) μB
E sigma→0 (E₀):  -36901.215040 eV
--- Hubbard shell moments (per corrected site; Tr N in electrons; μ in μ_B) ---
  shell 0 (Mn): Tr N=5.2285  μ_S=(+3.9517, -2.5363, +0.4590)  μ_L=(+0.0021, -0.0019, +0.0000)  μ=(+3.9538, -2.5382, +0.4591)
  shell 1 (Mn): Tr N=5.2374  μ_S=(-3.9363, +2.5265, -0.4573)  μ_L=(-0.0023, +0.0013, -0.0004)  μ=(-3.9386, +2.5278, -0.4576)
  shell 2 (Mn): Tr N=5.2285  μ_S=(-3.9517, +2.5363, -0.4590)  μ_L=(-0.0021, +0.0019, -0.0000)  μ=(-3.9538, +2.5382, -0.4591)
  shell 3 (Mn): Tr N=5.2374  μ_S=(+3.9363, -2.5265, +0.4573)  μ_L=(+0.0023, -0.0013, +0.0004)  μ=(+3.9386, -2.5278, +0.4576)

Our DFT code, high-frequency dielectric tensor by linear response in HSE06, polymorph F1, and the hybrid's share of exact exchange
  3.864    0.055    0.263
  0.055    4.077    0.366
  0.263    0.366    3.926
3 / trace = 3 / 11.867 = 0.253
Our DFT code warned that the k-mesh looks too coarse for this response.

On the structure relaxed in r2SCAN+EpsX+D4, polymorph F1 (30 atoms, P1, 22.933 Å³ an atom). The gaps are between the points of a coarse k-mesh, and so are upper limits
method and order                E (eV)        gap (eV)  net moment (μB)  moments (μB)
r2SCAN+EpsX+D4, lowest order    -36909.51445  4.366     0.0              Mn +4.39,-4.36,-4.39,+4.36
r2SCAN+EpsX+D4, parallel spins  -36909.36067  4.121     20.0             Mn +4.42,+4.39,+4.42,+4.39
HSE06+D4, lowest order          -36819.75643  3.331     0.0              Mn +4.34,-4.30,-4.34,+4.30

The lowest order's own cell after that relaxation, and its moments over 0.3 μB, polymorph F1
a =   6.7934  -0.0357  -0.0050  (Å; length 6.794)
b =  -2.6656   6.5587   0.0209  (Å; length 7.080)
c =   2.1240   2.1678  15.4789  (Å; length 15.774)
element  fractional position   moment (μB)
Mn       0.2625 0.5052 0.4143  +4.39
Mn       0.7628 0.1812 0.4062  -4.36
Mn       0.7625 0.0052 0.9143  -4.39
Mn       0.2628 0.6812 0.9062  +4.36

### Limits

An order is the lowest only among the collinear ones that were tried, and on the one state of the open shells that they started from. Any temperature is for classical spins with fitted couplings. For an open f shell that isn't half filled, those leave out the shell's large anisotropy, and the temperature is no prediction.

## The Hubbard U of Mn2Si3S9O, polymorph F1

Semilocal functionals spread the electrons of a partly filled d or f shell too far, because each electron partly repels itself. DFT+U adds a penalty on fractional occupations of that shell, and its strength U has to come from somewhere. Here it is calculated in two ways, in VASP 6.6.1 with r²SCAN.

The structure is state F1-1 of polymorph F1. These are its lattice vectors in Å, and its atoms with their fractional coordinates:

```
   6.7705    0.0179    0.0177
  -2.6049    6.5174   -0.0139
  -0.9904   -2.2089    7.7180
1 O 0.3525 0.9515 0.3650
2 Si 0.2669 0.8583 0.5211
3 Si 0.5063 0.0401 0.2350
4 Si 0.1949 0.1103 0.9287
5 S 0.9171 0.7116 0.4327
6 S 0.4283 0.2848 0.1665
7 S 0.9802 0.8037 0.9215
8 S 0.4005 0.1404 0.7400
9 S 0.8441 0.1955 0.3699
10 S 0.5017 0.7847 0.0458
11 S 0.3883 0.6417 0.5849
12 S 0.9857 0.2670 0.8968
13 S 0.8286 0.4542 0.5374
14 Mn 0.6792 0.9210 0.8243
15 Mn 0.1627 0.5821 0.8076
```

### The U that matches a hybrid functional

A hybrid functional removes part of the same self-interaction error as a U does, with no parameter for each element. So one way to fix U is to ask at which value r²SCAN+U leaves the same moment on the open shell as HSE06 does. That moment measures how far the shell's electrons are shared with its neighbours. All these runs have the cell of 15 atoms, a 2×2×2 k-mesh and a cutoff of 500 eV, so that they can be compared directly. The U has Dudarev's form, in which it stands for U − J. Every run starts from the orbitals at U = 4 eV, directly or through its neighbours in U, and is restarted if it doesn't settle, sometimes from free atoms. The inputs shown are excerpts, and the cycles shown are the last start's last. HSE06 has PRECFOCK = Fast. In the tables of moments, ion 14 is Mn, ion 15 is Mn.

#### r²SCAN+U at U = 0 eV

```
DAV:   8    -0.150842684142E+03   -0.48726E-04   -0.22041E-04  3592   0.241E-01    0.171E-02
DAV:   9    -0.150842687022E+03   -0.28794E-05   -0.55021E-06  1672   0.710E-02
   1 F= -.15084269E+03 E0= -.15084269E+03  d E =-.799706E-20  mag=    10.0000

 magnetization (x)
# of ion       s       p       d       f       tot
   14        0.030   0.031   4.230   0.000   4.291
   15        0.028   0.034   4.195   0.000   4.257
```

| Spin | Highest filled level (eV) | Lowest empty level (eV) |
| --- | --- | --- |
| 1 | 3.4431 | 5.2271 |
| 2 | 2.2734 | 5.0638 |

The gap is 5.0638 − (3.4431) = 1.6207 eV.

#### r²SCAN+U at U = 2 eV

```
DAV:   8    -0.149532036423E+03   -0.35444E-04   -0.35869E-04  3760   0.256E-01    0.189E-02
DAV:   9    -0.149532047871E+03   -0.11447E-04   -0.93461E-06  1912   0.816E-02
   1 F= -.14953205E+03 E0= -.14953205E+03  d E =-.265058E-11  mag=    10.0000

 magnetization (x)
# of ion       s       p       d       f       tot
   14        0.030   0.031   4.322   0.000   4.383
   15        0.029   0.033   4.294   0.000   4.356
```

| Spin | Highest filled level (eV) | Lowest empty level (eV) |
| --- | --- | --- |
| 1 | 3.2288 | 5.2377 |
| 2 | 2.2873 | 5.1604 |

The gap is 5.1604 − (3.2288) = 1.9316 eV.

#### r²SCAN+U at U = 4 eV

```
ENCUT = 500
LASPH = True
LMAXMIX = 6
EDIFF = 1.4999999999999999e-05
ISMEAR = 0
SIGMA = 0.03
ISPIN = 2
LDAU = True
LDAUTYPE = 2
LDAUL = -1 -1 -1 2
LDAUU = 0 0 0 4
LDAUJ = 0 0 0 0
METAGGA = R2SCAN
ISTART = 0
ICHARG = 2
```

```
DAV:  16    -0.148365591729E+03   -0.35312E-04   -0.29354E-04  4072   0.205E-01    0.384E-02
DAV:  17    -0.148365584356E+03    0.73731E-05   -0.61559E-05  2576   0.165E-01
   1 F= -.14836558E+03 E0= -.14836558E+03  d E =-.477497E-21  mag=    10.0000

 magnetization (x)
# of ion       s       p       d       f       tot
   14        0.030   0.030   4.395   0.000   4.455
   15        0.029   0.033   4.372   0.000   4.434
```

| Spin | Highest filled level (eV) | Lowest empty level (eV) |
| --- | --- | --- |
| 1 | 3.0781 | 5.2450 |
| 2 | 2.2971 | 5.2011 |

The gap is 5.2011 − (3.0781) = 2.1230 eV.

#### r²SCAN+U at U = 6 eV

```
DAV:  10    -0.147314512103E+03    0.14168E-04   -0.16156E-04  2756   0.274E-01    0.174E-02
DAV:  11    -0.147314502784E+03    0.93190E-05   -0.79833E-06  1724   0.791E-02
   1 F= -.14731450E+03 E0= -.14731450E+03  d E =-.950268E-29  mag=    10.0000

 magnetization (x)
# of ion       s       p       d       f       tot
   14        0.030   0.030   4.452   0.000   4.512
   15        0.029   0.032   4.433   0.000   4.494
```

| Spin | Highest filled level (eV) | Lowest empty level (eV) |
| --- | --- | --- |
| 1 | 2.9711 | 5.2520 |
| 2 | 2.3067 | 5.2248 |

The gap is 5.2248 − (2.9711) = 2.2537 eV.

#### r²SCAN+U at U = 8 eV

```
DAV:   9    -0.146357024963E+03    0.51214E-04   -0.53988E-04  3944   0.371E-01    0.146E-02
DAV:  10    -0.146357013998E+03    0.10965E-04   -0.10398E-05  1776   0.468E-02
   1 F= -.14635701E+03 E0= -.14635701E+03  d E =-.141951E-53  mag=    10.0000

 magnetization (x)
# of ion       s       p       d       f       tot
   14        0.030   0.029   4.498   0.000   4.558
   15        0.029   0.032   4.483   0.000   4.543
```

| Spin | Highest filled level (eV) | Lowest empty level (eV) |
| --- | --- | --- |
| 1 | 2.8894 | 5.2559 |
| 2 | 2.3130 | 5.2385 |

The gap is 5.2385 − (2.8894) = 2.3491 eV.

#### r²SCAN+U at U = 10 eV

```
DAV:   9    -0.145477027037E+03    0.43763E-04   -0.57742E-04  3976   0.403E-01    0.160E-02
DAV:  10    -0.145477016954E+03    0.10083E-04   -0.10572E-05  1792   0.481E-02
   1 F= -.14547702E+03 E0= -.14547702E+03  d E =-.721269E-22  mag=    10.0000

 magnetization (x)
# of ion       s       p       d       f       tot
   14        0.030   0.029   4.537   0.000   4.596
   15        0.029   0.031   4.524   0.000   4.584
```

| Spin | Highest filled level (eV) | Lowest empty level (eV) |
| --- | --- | --- |
| 1 | 2.8256 | 5.2588 |
| 2 | 2.3180 | 5.2474 |

The gap is 5.2474 − (2.8256) = 2.4218 eV.

#### HSE06

```
ENCUT = 500
LASPH = True
LMAXMIX = 6
EDIFF = 5.9999999999999995e-05
ISMEAR = 0
SIGMA = 0.03
ISPIN = 2
GGA = PE
LHFCALC = True
HFSCREEN = 0.20787
PRECFOCK = Fast
ISTART = 1
ICHARG = 0
```

```
DAV:   7    -0.114263527596E+03    0.91140E-04   -0.10759E-04  2056   0.119E-01    0.448E-01
DAV:   8    -0.114263482249E+03    0.45347E-04   -0.11578E-04  1856   0.141E-01
   1 F= -.11426348E+03 E0= -.11426348E+03  d E =-.146304E-24  mag=    10.0000

 magnetization (x)
# of ion       s       p       d       f       tot
   14        0.023   0.029   4.310   0.000   4.362
   15        0.022   0.031   4.283   0.000   4.337
```

| Spin | Highest filled level (eV) | Lowest empty level (eV) |
| --- | --- | --- |
| 1 | 2.8103 | 5.6335 |
| 2 | 1.8239 | 5.5102 |

The gap is 5.5102 − (2.8103) = 2.6999 eV.

#### Matching

HSE06's gap is 2.6999 eV, and the scan's gaps run from 1.6207 to 2.4218 eV. No two neighbouring runs with a gap and HSE06's spin state lie on either side of it, so the gap fixes no U.

Mn's mean moment is 4.2965 μB in HSE06, and 4.2125 and 4.3080 at U = 0 and 2 eV. So U = 0 + 2 × (4.2965 − 4.2125) / (4.3080 − 4.2125) = 1.76 eV. Atom by atom the same working gives 1.74, 1.78, and those that match have a standard deviation of 0.02 eV. The moment changes by 0.0478 μB per eV there, so its last printed digit is worth 0.02 eV. In quadrature these give ± 0.03 eV, which is numerical only.

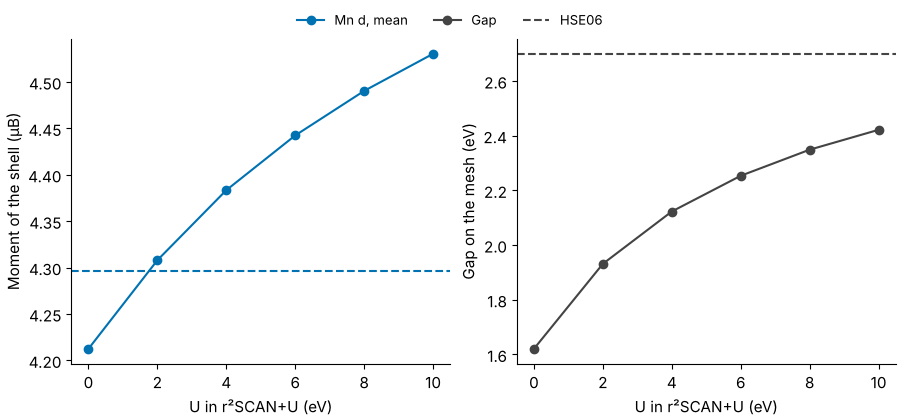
The open shell's moment (left) and the gap (right) in r²SCAN+U against U. The dashed lines are HSE06's values on the same cell and k-mesh.

### Linear response

The exact energy is straight between whole numbers of electrons, and a semilocal functional's is curved. DFT+U assumes that the same should hold for one shell. Linear response measures that curvature. The levels of one atom's shell are lowered by a small amount α, and the shell's electrons N are counted. With the density held the answer is χ₀ = dN/dα, which comes from the orbitals mixing anew, and in a metal also from their refilling. Once the density is self-consistent it is χ, which the electrons' repulsion has made smaller. Then U = 1/χ − 1/χ₀. In VASP the shift is LDAUTYPE = 3, whose LDAUU and LDAUJ lower the two spins' levels. It can't be joined with a U, so the state that answers is plain r²SCAN's. A meta-GGA's potential depends on the kinetic-energy density too, so that is held along with the density. The occupation matrices are held with them, which is why the bare count is read from the table of charges. Only the shifted atom's own answer is inverted, and not the matrix over all sites.

#### Mn (atom 14), in a cell of 15 atoms

The cell is the primitive one, which puts the shifted atom's nearest image 6.77 Å away, and the k-mesh is 3×3×2. The shifted atom is made a species of its own, so these outputs number the ions anew, with it as ion 1. Of the other Mn, ion 15 lies 3.39 Å from it.

The main lines of the ground state's input and its cycles, both from its last start if it needed several, the shell's occupation matrix for each spin, and the charges and moments:

```
ENCUT = 500
LASPH = True
LMAXMIX = 6
EDIFF = 3e-07
ISMEAR = 0
SIGMA = 0.03
ISPIN = 2
METAGGA = R2SCAN
LDAU = True
LDAUTYPE = 3
LDAUL = 2 -1 -1 -1 2
LDAUU = 0 0 0 0 0
LDAUJ = 0 0 0 0 0
ISTART = 0
ICHARG = 2
```

```
       N       E                     dE             d eps       ncg     rms          rms(c)
DAV:   1     0.113734450089E+04    0.11373E+04   -0.43426E+04  3440   0.137E+03
DAV:   2    -0.301166340952E+02   -0.11675E+04   -0.10973E+04  4756   0.680E+02
DAV:   3    -0.177707787941E+03   -0.14759E+03   -0.14328E+03  5352   0.255E+02
DAV:   4    -0.185229000904E+03   -0.75212E+01   -0.72645E+01  5008   0.499E+01
DAV:   5    -0.185666826851E+03   -0.43783E+00   -0.42161E+00  5232   0.170E+01
DAV:   6    -0.185709941684E+03   -0.43115E-01   -0.41821E-01  5064   0.315E+00    0.343E+01
DAV:   7    -0.150799653985E+03    0.34910E+02   -0.54508E+01  4760   0.983E+01    0.148E+01
DAV:   8    -0.150960991948E+03   -0.16134E+00   -0.54235E+00  5272   0.194E+01    0.111E+01
DAV:   9    -0.150719660177E+03    0.24133E+00   -0.29060E+00  5216   0.166E+01    0.569E+00
DAV:  10    -0.150869953748E+03   -0.15029E+00   -0.98254E-01  4648   0.822E+00    0.222E+00
DAV:  11    -0.150863263152E+03    0.66906E-02   -0.14101E-01  5136   0.515E+00    0.109E+00
DAV:  12    -0.150873146956E+03   -0.98838E-02   -0.10468E-01  5220   0.277E+00    0.479E-01
DAV:  13    -0.150871645579E+03    0.15014E-02   -0.99176E-03  5016   0.100E+00    0.281E-01
DAV:  14    -0.150872183419E+03   -0.53784E-03   -0.12017E-02  5108   0.824E-01    0.134E-01
DAV:  15    -0.150872235671E+03   -0.52252E-04   -0.10080E-03  4752   0.254E-01    0.100E-01
DAV:  16    -0.150872299495E+03   -0.63825E-04   -0.11489E-03  5240   0.272E-01    0.485E-02
DAV:  17    -0.150872282993E+03    0.16502E-04   -0.26373E-04  4832   0.130E-01    0.266E-02
DAV:  18    -0.150872296625E+03   -0.13632E-04   -0.16191E-04  5216   0.971E-02    0.182E-02
DAV:  19    -0.150872298950E+03   -0.23252E-05   -0.19748E-05  4692   0.558E-02    0.924E-03
DAV:  20    -0.150872303864E+03   -0.49142E-05   -0.18011E-05  4936   0.286E-02    0.449E-03
DAV:  21    -0.150872302969E+03    0.89542E-06   -0.15611E-06  3440   0.185E-02    0.246E-03
DAV:  22    -0.150872304388E+03   -0.14189E-05   -0.37584E-07  2120   0.756E-03    0.155E-03
DAV:  23    -0.150872304519E+03   -0.13120E-06   -0.24944E-07  2112   0.850E-03
   1 F= -.15087230E+03 E0= -.15087230E+03  d E =-.233613E-39  mag=    10.0000
```

```
spin component  1
  0.8995  0.0006  0.0056 -0.0051 -0.0061
  0.0006  0.8913  0.0020  0.0009 -0.0015
  0.0056  0.0020  0.8953 -0.0004 -0.0052
 -0.0051  0.0009 -0.0004  0.8939 -0.0007
 -0.0061 -0.0015 -0.0052 -0.0007  0.8904
spin component  2
  0.0596  0.0094  0.0070 -0.0087 -0.0260
  0.0094  0.0516  0.0011  0.0314 -0.0082
  0.0070  0.0011  0.0371 -0.0026 -0.0042
 -0.0087  0.0314 -0.0026  0.0435  0.0019
 -0.0260 -0.0082 -0.0042  0.0019  0.0317
```

```
 total charge
# of ion       s       p       d       f       tot
    1        2.107   6.056   4.672   0.005  12.840
   15        2.110   6.069   4.671   0.006  12.856

 magnetization (x)
# of ion       s       p       d       f       tot
    1        0.030   0.031   4.230   0.000   4.291
   15        0.029   0.034   4.195   0.000   4.258
```

The two traces add to 4.4704 + 0.2235 = 4.6939 d electrons. The table of charges is a slightly different projection, and has 4.672. A run with the density held has this input, and a self-consistent one ICHARG = 1 in place of 11:

```
ENCUT = 500
LASPH = True
LMAXMIX = 6
EDIFF = 3e-07
ISMEAR = 0
SIGMA = 0.03
ISPIN = 2
METAGGA = R2SCAN
LDAU = True
LDAUTYPE = 3
LDAUL = 2 -1 -1 -1 2
LDAUU = 0.4 0.0 0.0 0.0 0.0
LDAUJ = 0.4 0.0 0.0 0.0 0.0
ISTART = 1
ICHARG = 11
```

With the density held, and LDAUU = 0 and LDAUJ = 0, which should give back the ground state:

```
DAV:   5    -0.150872304349E+03   -0.80818E-08   -0.80550E-08  1760   0.487E-03
DAV:   6    -0.150872304356E+03   -0.64792E-08   -0.63822E-08  1760   0.485E-03
   1 F= -.15087230E+03 E0= -.15087230E+03  d E =-.447354E-17  mag=    10.0000

 total charge
# of ion       s       p       d       f       tot
    1        2.107   6.056   4.672   0.005  12.840
   15        2.110   6.069   4.671   0.006  12.856

 magnetization (x)
# of ion       s       p       d       f       tot
    1        0.030   0.031   4.230   0.000   4.291
   15        0.029   0.034   4.195   0.000   4.258
```

With the density held, and LDAUU = 0.4 and LDAUJ = 0.4:

```
DAV:   5    -0.152759422606E+03   -0.50542E-07   -0.50420E-07  2408   0.965E-03
DAV:   6    -0.152759422630E+03   -0.23683E-07   -0.23638E-07  2144   0.827E-03
   1 F= -.15275942E+03 E0= -.15275942E+03  d E =-.100577E-21  mag=    10.0000

 total charge
# of ion       s       p       d       f       tot
    1        2.107   6.055   4.719   0.005  12.887
   15        2.110   6.068   4.670   0.006  12.854

 magnetization (x)
# of ion       s       p       d       f       tot
    1        0.030   0.031   4.226   0.000   4.288
   15        0.029   0.034   4.196   0.000   4.258
```

With the density held, and LDAUU = -0.4 and LDAUJ = -0.4:

```
DAV:   5    -0.149003974977E+03   -0.48625E-07   -0.48630E-07  2344   0.957E-03
DAV:   6    -0.149003974998E+03   -0.21224E-07   -0.21104E-07  2232   0.714E-03
   1 F= -.14900397E+03 E0= -.14900397E+03  d E =-.150456E-15  mag=    10.0000

 total charge
# of ion       s       p       d       f       tot
    1        2.107   6.056   4.626   0.005  12.794
   15        2.111   6.069   4.672   0.006  12.857

 magnetization (x)
# of ion       s       p       d       f       tot
    1        0.030   0.031   4.228   0.000   4.290
   15        0.029   0.034   4.195   0.000   4.257
```

Self-consistent, with LDAUU = 0.4 and LDAUJ = 0.4:

```
DAV:  10    -0.152754460478E+03   -0.13113E-05   -0.44107E-07  2032   0.158E-02    0.963E-04
DAV:  11    -0.152754460570E+03   -0.91788E-07   -0.13930E-07  1760   0.126E-02
   1 F= -.15275446E+03 E0= -.15275446E+03  d E =-.283531E-12  mag=    10.0000

spin component  1
  0.9013  0.0007  0.0054 -0.0049 -0.0059
  0.0007  0.8936  0.0019  0.0011 -0.0015
  0.0054  0.0019  0.8972 -0.0004 -0.0050
 -0.0049  0.0011 -0.0004  0.8960 -0.0006
 -0.0059 -0.0015 -0.0050 -0.0006  0.8925
spin component  2
  0.0630  0.0098  0.0076 -0.0092 -0.0275
  0.0098  0.0546  0.0013  0.0332 -0.0086
  0.0076  0.0013  0.0394 -0.0027 -0.0045
 -0.0092  0.0332 -0.0027  0.0461  0.0020
 -0.0275 -0.0086 -0.0045  0.0020  0.0335
```

The traces are 4.4806 + 0.2366 = 4.7172.

Self-consistent, with LDAUU = -0.4 and LDAUJ = -0.4:

```
DAV:  10    -0.148999322933E+03    0.94241E-06   -0.43652E-07  2720   0.272E-02    0.147E-03
DAV:  11    -0.148999322645E+03    0.28827E-06   -0.16837E-07  1760   0.162E-02
   1 F= -.14899932E+03 E0= -.14899932E+03  d E =-.237691E-20  mag=    10.0000

spin component  1
  0.8975  0.0005  0.0058 -0.0054 -0.0062
  0.0005  0.8889  0.0021  0.0008 -0.0015
  0.0058  0.0021  0.8933 -0.0004 -0.0055
 -0.0054  0.0008 -0.0004  0.8918 -0.0007
 -0.0062 -0.0015 -0.0055 -0.0007  0.8882
spin component  2
  0.0564  0.0090  0.0065 -0.0082 -0.0246
  0.0090  0.0489  0.0011  0.0296 -0.0078
  0.0065  0.0011  0.0350 -0.0025 -0.0040
 -0.0082  0.0296 -0.0025  0.0411  0.0019
 -0.0246 -0.0078 -0.0040  0.0019  0.0301
```

The traces are 4.4597 + 0.2115 = 4.6712.

With the density held, and LDAUU = 0.2 and LDAUJ = 0.2:

```
DAV:   5    -0.151813462863E+03   -0.28911E-07   -0.28944E-07  2224   0.908E-03
DAV:   6    -0.151813462879E+03   -0.15403E-07   -0.15349E-07  1880   0.567E-03
   1 F= -.15181346E+03 E0= -.15181346E+03  d E =-.646265E-20  mag=    10.0000

 total charge
# of ion       s       p       d       f       tot
    1        2.107   6.055   4.695   0.005  12.863
   15        2.110   6.068   4.671   0.006  12.855

 magnetization (x)
# of ion       s       p       d       f       tot
    1        0.030   0.031   4.229   0.000   4.290
   15        0.029   0.034   4.196   0.000   4.258
```

With the density held, and LDAUU = -0.2 and LDAUJ = -0.2:

```
DAV:   5    -0.149935836382E+03   -0.33189E-07   -0.33155E-07  2232   0.930E-03
DAV:   6    -0.149935836400E+03   -0.18190E-07   -0.18260E-07  1984   0.645E-03
   1 F= -.14993584E+03 E0= -.14993584E+03  d E =-.267444E-18  mag=    10.0000

 total charge
# of ion       s       p       d       f       tot
    1        2.107   6.056   4.648   0.005  12.817
   15        2.110   6.069   4.672   0.006  12.856

 magnetization (x)
# of ion       s       p       d       f       tot
    1        0.030   0.031   4.230   0.000   4.291
   15        0.029   0.034   4.195   0.000   4.257
```

Self-consistent, with LDAUU = 0.2 and LDAUJ = 0.2:

```
DAV:  10    -0.151812227825E+03   -0.79775E-06   -0.13891E-07  1856   0.154E-02    0.702E-04
DAV:  11    -0.151812227835E+03   -0.10441E-07   -0.10164E-07  1760   0.913E-03
   1 F= -.15181223E+03 E0= -.15181223E+03  d E =-.813161E-12  mag=    10.0000

spin component  1
  0.9004  0.0006  0.0055 -0.0050 -0.0060
  0.0006  0.8925  0.0019  0.0010 -0.0015
  0.0055  0.0019  0.8963 -0.0004 -0.0051
 -0.0050  0.0010 -0.0004  0.8950 -0.0006
 -0.0060 -0.0015 -0.0051 -0.0006  0.8915
spin component  2
  0.0613  0.0096  0.0073 -0.0090 -0.0267
  0.0096  0.0531  0.0012  0.0323 -0.0084
  0.0073  0.0012  0.0382 -0.0027 -0.0044
 -0.0090  0.0323 -0.0027  0.0448  0.0020
 -0.0267 -0.0084 -0.0044  0.0020  0.0326
```

The traces are 4.4757 + 0.2300 = 4.7057.

Self-consistent, with LDAUU = -0.2 and LDAUJ = -0.2:

```
DAV:  10    -0.149934673817E+03    0.84023E-06   -0.14541E-07  1760   0.107E-02    0.597E-04
DAV:  11    -0.149934673753E+03    0.63930E-07   -0.13430E-07  1824   0.702E-03
   1 F= -.14993467E+03 E0= -.14993467E+03  d E =-.325213E-84  mag=    10.0000

spin component  1
  0.8985  0.0006  0.0057 -0.0052 -0.0061
  0.0006  0.8901  0.0020  0.0009 -0.0015
  0.0057  0.0020  0.8943 -0.0004 -0.0054
 -0.0052  0.0009 -0.0004  0.8929 -0.0007
 -0.0061 -0.0015 -0.0054 -0.0007  0.8893
spin component  2
  0.0580  0.0092  0.0068 -0.0085 -0.0253
  0.0092  0.0503  0.0011  0.0305 -0.0080
  0.0068  0.0011  0.0360 -0.0026 -0.0041
 -0.0085  0.0305 -0.0026  0.0423  0.0019
 -0.0253 -0.0080 -0.0041  0.0019  0.0309
```

The traces are 4.4651 + 0.2175 = 4.6826.

With the density held, and LDAUU = 0.4 and LDAUJ = -0.4:

```
DAV:   5    -0.152580057995E+03   -0.50464E-07   -0.50526E-07  2320   0.101E-02
DAV:   6    -0.152580058020E+03   -0.24153E-07   -0.24196E-07  2224   0.815E-03
   1 F= -.15258006E+03 E0= -.15258006E+03  d E =-.108031E-28  mag=    10.0000

 total charge
# of ion       s       p       d       f       tot
    1        2.107   6.056   4.672   0.005  12.840
   15        2.110   6.069   4.672   0.006  12.856

 magnetization (x)
# of ion       s       p       d       f       tot
    1        0.030   0.031   4.274   0.000   4.335
   15        0.028   0.034   4.194   0.000   4.256
```

With the density held, and LDAUU = -0.4 and LDAUJ = 0.4:

```
DAV:   5    -0.149183339587E+03   -0.48534E-07   -0.48523E-07  2432   0.910E-03
DAV:   6    -0.149183339608E+03   -0.20746E-07   -0.20545E-07  2152   0.726E-03
   1 F= -.14918334E+03 E0= -.14918334E+03  d E =-.813041E-11  mag=    10.0000

 total charge
# of ion       s       p       d       f       tot
    1        2.107   6.056   4.673   0.005  12.841
   15        2.110   6.069   4.670   0.006  12.855

 magnetization (x)
# of ion       s       p       d       f       tot
    1        0.030   0.032   4.180   0.000   4.242
   15        0.029   0.034   4.196   0.000   4.259
```

Self-consistent, with LDAUU = 0.4 and LDAUJ = -0.4:

```
DAV:  10    -0.152580780327E+03    0.73787E-06   -0.32550E-07  2184   0.693E-03    0.722E-04
DAV:  11    -0.152580780445E+03   -0.11719E-06   -0.13266E-07  1856   0.119E-02
   1 F= -.15258078E+03 E0= -.15258078E+03  d E =-.460187E-17  mag=    10.0000

spin component  1
  0.9038  0.0008  0.0051 -0.0048 -0.0059
  0.0008  0.8964  0.0018  0.0013 -0.0015
  0.0051  0.0018  0.8996 -0.0004 -0.0048
 -0.0048  0.0013 -0.0004  0.8986 -0.0005
 -0.0059 -0.0015 -0.0048 -0.0005  0.8952
spin component  2
  0.0531  0.0085  0.0060 -0.0078 -0.0232
  0.0085  0.0461  0.0009  0.0278 -0.0074
  0.0060  0.0009  0.0328 -0.0024 -0.0037
 -0.0078  0.0278 -0.0024  0.0387  0.0019
 -0.0232 -0.0074 -0.0037  0.0019  0.0283
```

The traces are 4.4936 + 0.1990 = 4.6926.

Self-consistent, with LDAUU = -0.4 and LDAUJ = 0.4:

```
DAV:  10    -0.149184390925E+03   -0.50828E-06   -0.20476E-07  1960   0.711E-03    0.590E-04
DAV:  11    -0.149184390882E+03    0.42633E-07   -0.11936E-07  1768   0.695E-03
   1 F= -.14918439E+03 E0= -.14918439E+03  d E =-.378224E-17  mag=    10.0000

spin component  1
  0.8945  0.0004  0.0060 -0.0056 -0.0062
  0.0004  0.8855  0.0022  0.0005 -0.0015
  0.0060  0.0022  0.8905 -0.0004 -0.0058
 -0.0056  0.0005 -0.0004  0.8887 -0.0009
 -0.0062 -0.0015 -0.0058 -0.0009  0.8849
spin component  2
  0.0673  0.0104  0.0083 -0.0098 -0.0293
  0.0104  0.0582  0.0014  0.0355 -0.0092
  0.0083  0.0014  0.0422 -0.0029 -0.0048
 -0.0098  0.0355 -0.0029  0.0493  0.0020
 -0.0293 -0.0092 -0.0048  0.0020  0.0357
```

The traces are 4.4441 + 0.2527 = 4.6968.

For shifts of ±0.4 eV, χ₀ = (4.719 − 4.626) / 0.8 = 0.11625 and χ = (4.7172 − 4.6712) / 0.8 = 0.05750 electrons per eV. So U = 1/χ − 1/χ₀ = 17.39 − 8.60 = 8.79 eV, which the rounding of the printed numbers leaves uncertain by 0.06.

The energy falls by Nα + χα²/2, so the last cycles' energies give the same quantities by another road: χ₀ = (2 × (-150.8723044) − (-152.7594226) − (-149.0039750)) / 0.4² = 0.11743, and χ = (2 × (-150.8723045) − (-152.7544606) − (-148.9993226)) / 0.4² = 0.05734. From these U = 8.92 eV.

For shifts of ±0.2 eV, χ₀ = (4.695 − 4.648) / 0.4 = 0.11750 and χ = (4.7057 − 4.6826) / 0.4 = 0.05775 electrons per eV. So U = 1/χ − 1/χ₀ = 17.32 − 8.51 = 8.81 eV, which the rounding of the printed numbers leaves uncertain by 0.12.

The energy falls by Nα + χα²/2, so the last cycles' energies give the same quantities by another road: χ₀ = (2 × (-150.8723044) − (-151.8134629) − (-149.9358364)) / 0.2² = 0.11726, and χ = (2 × (-150.8723045) − (-151.8122278) − (-149.9346738)) / 0.2² = 0.05731. From these U = 8.92 eV.

For Hund's J the two spins are counted apart. With the density held they are half the sum and half the difference of the charge and the moment.

| Run | Lowering of ↑ (eV) | Of ↓ (eV) | ↑ electrons | ↓ electrons |
| --- | --- | --- | --- | --- |
| bare | 0.4 | 0.4 | 4.4725 | 0.2465 |
| bare | -0.4 | -0.4 | 4.4270 | 0.1990 |
| bare | 0.4 | -0.4 | 4.4730 | 0.1990 |
| bare | -0.4 | 0.4 | 4.4265 | 0.2465 |
| screened | 0.4 | 0.4 | 4.4806 | 0.2366 |
| screened | -0.4 | -0.4 | 4.4597 | 0.2115 |
| screened | 0.4 | -0.4 | 4.4936 | 0.1990 |
| screened | -0.4 | 0.4 | 4.4441 | 0.2527 |

Half the sum of the two kinds of shift's slopes is the answer to ↑ alone, and half their difference that to ↓ alone. With a row for each spin that answers and a column for each that is shifted, χ₀ = [[0.0575, -0.0006], [0.0000, 0.0594]] and χ = [[0.0440, -0.0179], [-0.0179, 0.0492]]. Then f = χ⁻¹ − χ₀⁻¹ = [[9.27, 9.49], [9.68, 6.97]] eV, and J = (f↑↓ + f↓↑ − f↑↑ − f↓↓) / 4 = 0.73 eV. With no numerical error f↑↓ and f↓↑ would be equal. That formula weighs the two spins equally. Under opposite shifts they really change by a = 0.0619 and b = -0.0671 per eV, and with those weights J = −((f↑↑ − f↓↑)a + (f↑↓ − f↓↓)b) / (2(a − b)) = 0.75 eV. The latter is the one quoted, and moving the printed numbers at random by their rounding moves it by 0.038 eV.

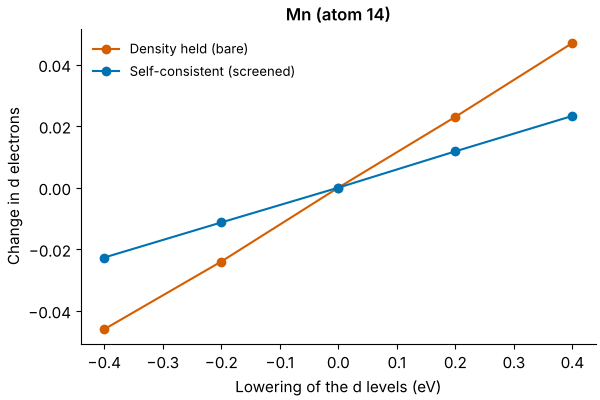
The electrons that one atom's shell gains as its levels are lowered, in the cell of 15 atoms. U is the inverse slope of the screened line less that of the bare one.

#### Results of the linear response

Mn (atom 14) has U = 8.79 eV in the cell of 15 atoms, from the counts. Its errors are 0.06 eV from the printed digits, 0.14 eV from the difference between counts and energies, 0.00 eV from halving the shift (by the energies), or 0.15 eV in quadrature. Its J is 0.75 ± 0.04 eV, with 0.04 from the printed digits, 0.02 from the weighting of the spins.

### The U that is adopted

All of this crystal's polymorphs share one U for each element, so that their results can be compared. It was fixed on polymorph S473, and is rounded to 0.1 eV. Mn takes the U that matches HSE06's moment, since a d shell's sharing of electrons with its neighbours sets bond lengths and magnetic couplings.

| Element | U (eV) | Fixed by |
| --- | --- | --- |
| Mn | 1.8 | HSE06's moment |

That U was fixed without the runs above, on state S473 of polymorph S473, which gave this scan.

| Functional | Mn d, mean (μB) | Gap (eV) |
| --- | --- | --- |
| r²SCAN+U, U = 0 eV | 3.735 | 0.000 |
| r²SCAN+U, U = 2 eV | 3.952 | 0.000 |
| r²SCAN+U, U = 4 eV | 4.103 | 0.000 |
| r²SCAN+U, U = 6 eV | 4.222 | 0.000 |
| r²SCAN+U, U = 8 eV | 4.317 | 0.000 |
| r²SCAN+U, U = 10 eV | 4.394 | 0.000 |
| HSE06 | 3.928 | 0.000 |

#### Matching, in state S473

Every run is a metal, so the gap fixes no U.

Mn's mean moment is 3.9280 μB in HSE06, and 3.7345 and 3.9520 at U = 0 and 2 eV. So U = 0 + 2 × (3.9280 − 3.7345) / (3.9520 − 3.7345) = 1.78 eV. Atom by atom the same working gives 1.97, 1.59, and those that match have a standard deviation of 0.19 eV. The moment changes by 0.1087 μB per eV there, so its last printed digit is worth 0.01 eV. In quadrature these give ± 0.19 eV, which is numerical only.


```
```

### Limits

The open shells' moments start parallel. That need not be the lowest spin order, so gaps in another order or on another k-mesh will differ. There is no spin–orbit coupling, and the atoms are held where r²SCAN+rVV10 put them. The runs leave out rVV10. A U belongs to the projectors on which it acts, here those of VASP's Mn_sv_GW, and doesn't carry over to another code or another PAW file. Only the atoms named were shifted. Any other kind of site may answer differently, which the errors leave out. A matched U is a fit to HSE06, and the linear response's is a curvature of r²SCAN's energy, so the two need not agree, and neither's error covers their difference. The response is from one cell only, whose size is untested, for Mn (atom 14). The adopted U was fixed earlier, on state S473 of polymorph S473, and can differ from this state's.

## Charges and bonding of Mn2Si3S9O in polymorph F1

Values are for ordering F1-1 (P1) alone. It stands for 100% of this polymorph's weight at 300 K, which includes any orderings that have no DFT of their own.

Bader's analysis divides space at the surfaces across which the electron density has no gradient, so that each nucleus has a basin. The basins were found in the density of all electrons, rebuilt from the projector-augmented waves, with the weights of Yu and Trinkle in critic2. The smooth valence density was then added up in them, since a grid can't resolve the cusps at the nuclei.

The cell has 15 atoms, and these vectors in Å, which fix the axes x, y and z and all fractional coordinates: a₁ = (6.7705, 0.0179, 0.0177); a₂ = (-2.6049, 6.5174, -0.0139); a₃ = (-0.9904, -2.2089, 7.7180). The density is that of r²SCAN+rVV10 in VASP at 600 eV, on a 4×4×3 mesh of k-points, and is tabulated on a grid of 120×120×144 points. A Hubbard U − J of 1.8 eV on the d shell of Mn is added, as calculated in VASP for this composition, chosen within the range tried to match HSE06's moment, and the structure is kept as it was relaxed, without a U and with the relaxation's own spins. The spins are in the lowest collinear order that was found for a cell of 15 atoms, with opposed sublattices.

```
       N       E                     dE             d eps       ncg     rms          rms(c)
DAV:   1     0.119817505777E+04    0.11982E+04   -0.48849E+04  8954   0.171E+03
DAV:   2    -0.109496757086E+02   -0.12091E+04   -0.11566E+04 12061   0.805E+02
DAV:   3    -0.169282929330E+03   -0.15833E+03   -0.15411E+03 13021   0.295E+02
DAV:   4    -0.179718320627E+03   -0.10435E+02   -0.10123E+02 12449   0.694E+01
DAV:   5    -0.180598577679E+03   -0.88026E+00   -0.84989E+00 12256   0.175E+01
DAV:   6    -0.180746411389E+03   -0.14783E+00   -0.14217E+00  9958   0.544E+00    0.310E+01
DAV:   7    -0.145474517819E+03    0.35272E+02   -0.92069E+01 12104   0.123E+02    0.167E+01
DAV:   8    -0.146582418439E+03   -0.11079E+01   -0.69351E+00 12808   0.284E+01    0.121E+01
DAV:   9    -0.146679943212E+03   -0.97525E-01   -0.33220E+00 12456   0.209E+01    0.589E+00
DAV:  10    -0.146792024464E+03   -0.11208E+00   -0.10565E+00 11160   0.922E+00    0.276E+00
DAV:  11    -0.146822757206E+03   -0.30733E-01   -0.12108E-01 13024   0.561E+00    0.112E+00
DAV:  12    -0.146827447763E+03   -0.46906E-02   -0.13433E-01 11868   0.391E+00    0.513E-01
DAV:  13    -0.146827090354E+03    0.35741E-03   -0.13758E-02 11400   0.108E+00    0.343E-01
DAV:  14    -0.146826305209E+03    0.78515E-03   -0.13333E-02 11885   0.136E+00    0.135E-01
DAV:  15    -0.146826623129E+03   -0.31792E-03   -0.23154E-03  9696   0.270E-01    0.927E-02
DAV:  16    -0.146826635157E+03   -0.12028E-04   -0.24335E-04 11748   0.214E-01    0.496E-02
DAV:  17    -0.146826683735E+03   -0.48578E-04   -0.43478E-04 11792   0.159E-01    0.304E-02
DAV:  18    -0.146826665067E+03    0.18668E-04   -0.11715E-04 10800   0.131E-01    0.119E-02
DAV:  19    -0.146826676955E+03   -0.11887E-04   -0.68373E-05 10648   0.526E-02    0.148E-02
DAV:  20    -0.146826676077E+03    0.87797E-06   -0.93483E-06  6600   0.511E-02
   1 F= -.14682668E+03 E0= -.14682668E+03  d E =-.243502E-14  mag=     0.0000
```

This is critic2's table, with the atoms in order of atomic number. Volumes are in bohr³, each of 0.14818 Å³. The last column has the valence electrons in each basin, and the columns cp, ncp and mult, which label the sites, aren't used. Nor are Pop and Lap, the sums of the whole density and its Laplacian, which the cusps spoil.

```
* Integrated atomic properties
# Integrable properties 1 to 4
# Id   cp   ncp   Name  Z   mult     Volume            Pop             Lap          electrons
  1    1    1      O    8   --   1.25442553E+02  9.65489964E+00 -1.23657146E+00  7.64320446E+00
  2    2    2      Si   14  --   3.62357083E+01  1.22720081E+01  8.86870488E-01  1.24775850E+00
  3    3    3      Si   14  --   3.43332747E+01  1.14359589E+01 -1.02651327E+00  1.21692697E+00
  4    4    4      Si   14  --   4.05583688E+01  1.13097720E+01  9.87946174E-02  1.41466840E+00
  5    5    5      S    16  --   2.12099309E+02  1.65610883E+01 -3.33726151E-02  6.62491756E+00
  6    6    6      S    16  --   2.27476160E+02  1.73879852E+01  9.43811990E-01  7.30372716E+00
  7    7    7      S    16  --   2.14282675E+02  1.70735220E+01  8.69690968E-02  7.27004064E+00
  8    8    8      S    16  --   2.17239292E+02  1.73050684E+01  9.04125205E-02  7.33912859E+00
  9    9    9      S    16  --   2.14790989E+02  1.65246160E+01  1.07658558E+00  6.62262508E+00
  10   10   10     S    16  --   2.12849822E+02  1.71956954E+01 -6.05016395E-02  7.28034967E+00
  11   11   11     S    16  --   2.16941200E+02  1.71933213E+01  6.71364749E-01  7.26454978E+00
  12   12   12     S    16  --   2.26766448E+02  1.75799204E+01 -8.14209880E-01  7.27792907E+00
  13   13   13     S    16  --   1.44342739E+02  1.58514404E+01  8.43321414E-03  6.07145485E+00
  14   14   14     Mn   25  --   9.23624336E+01  2.30287320E+01 -5.79068415E-01  1.37076746E+01
  15   15   15     Mn   25  --   8.50395932E+01  2.30780923E+01 -1.13004978E-01  1.37150449E+01
------------------------------------------------------------------------------------------------
  Sum                            2.30076057E+03  2.43452120E+02 -7.00300928E-13  1.02000000E+02
```

critic2 took 6.5 s, reading the grids included, with 16 threads (AMD EPYC).

The basins hold 102.000 of the cell's 102 valence electrons, and fill 340.94 of its 340.94 Å³. An atom's charge is the valence count that the calculation gives it, less the electrons N in its basin. Its radius is that of a sphere of the basin's volume.

The moments are sums of VASP's spin density in soft-edged spheres round the atoms, as large as can be without overlapping (radii Mn 1.09 Å). They miss the spin between the spheres, so they can lie below VASP's projected moments.

| Site | Atoms | Fractional position | Valence | N | Charge (e) | Volume (Å³) | Radius (Å) | Moment in a sphere (μB) |
| --- | --- | --- | --- | --- | --- | --- | --- | --- |
| Mn1 | 1 | 0.679 0.921 0.824 | 15 | 13.708 | +1.292 | 13.69 | 1.48 | +4.32 |
| Mn2 | 1 | 0.163 0.582 0.808 | 15 | 13.715 | +1.285 | 12.60 | 1.44 | -4.29 |
| Si1 | 1 | 0.267 0.858 0.521 | 4 | 1.248 | +2.752 | 5.37 | 1.09 | 0.00 |
| Si2 | 1 | 0.506 0.040 0.235 | 4 | 1.217 | +2.783 | 5.09 | 1.07 | 0.00 |
| Si3 | 1 | 0.195 0.110 0.929 | 4 | 1.415 | +2.585 | 6.01 | 1.13 | 0.00 |
| S1 | 1 | 0.917 0.712 0.433 | 6 | 6.625 | -0.625 | 31.43 | 1.96 | 0.00 |
| S2 | 1 | 0.428 0.285 0.166 | 6 | 7.304 | -1.304 | 33.71 | 2.00 | 0.00 |
| S3 | 1 | 0.980 0.804 0.921 | 6 | 7.270 | -1.270 | 31.75 | 1.96 | 0.00 |
| S4 | 1 | 0.400 0.140 0.740 | 6 | 7.339 | -1.339 | 32.19 | 1.97 | +0.01 |
| S5 | 1 | 0.844 0.195 0.370 | 6 | 6.623 | -0.623 | 31.83 | 1.97 | 0.00 |
| S6 | 1 | 0.502 0.785 0.046 | 6 | 7.280 | -1.280 | 31.54 | 1.96 | 0.00 |
| S7 | 1 | 0.388 0.642 0.585 | 6 | 7.264 | -1.264 | 32.15 | 1.97 | 0.00 |
| S8 | 1 | 0.986 0.267 0.897 | 6 | 7.278 | -1.278 | 33.60 | 2.00 | 0.00 |
| S9 | 1 | 0.829 0.454 0.537 | 6 | 6.072 | -0.072 | 21.39 | 1.72 | -0.02 |
| O | 1 | 0.353 0.952 0.365 | 6 | 7.643 | -1.643 | 18.59 | 1.64 | 0.00 |

For an error bar the charges were found again in r²SCAN+U with lighter settings: 500 eV, a 2×2×2 mesh, a grid of 96×100×120 points and no rVV10.

```
* Integrated atomic properties
# Integrable properties 1 to 4
# Id   cp   ncp   Name  Z   mult     Volume            Pop             Lap          electrons
  1    1    1      O    8   --   1.25467988E+02  9.69073671E+00 -2.88792699E-01  7.63939378E+00
  2    2    2      Si   14  --   3.65895787E+01  1.10430851E+01  2.87125739E-02  1.25948668E+00
  3    3    3      Si   14  --   3.46709557E+01  1.11139459E+01  1.11900570E-01  1.22871709E+00
  4    4    4      Si   14  --   4.07869935E+01  1.12285611E+01  2.18971961E-01  1.42569221E+00
  5    5    5      S    16  --   2.11896232E+02  1.79818989E+01  1.77693374E+00  6.62053100E+00
  6    6    6      S    16  --   2.27446485E+02  1.72314241E+01 -2.67977450E-02  7.29814380E+00
  7    7    7      S    16  --   2.14225305E+02  1.69748877E+01  2.01550617E+00  7.26961215E+00
  8    8    8      S    16  --   2.17207602E+02  1.71476555E+01  1.54483024E+00  7.33431511E+00
  9    9    9      S    16  --   2.14708358E+02  1.62961399E+01 -9.79736941E-01  6.61921486E+00
  10   10   10     S    16  --   2.12928485E+02  1.69332193E+01  3.44533895E-01  7.27902087E+00
  11   11   11     S    16  --   2.16814215E+02  1.77833813E+01 -1.20499410E+00  7.26328220E+00
  12   12   12     S    16  --   2.26788150E+02  1.70771344E+01 -3.85236361E-01  7.27730930E+00
  13   13   13     S    16  --   1.44423780E+02  1.56514801E+01  1.49655184E+00  6.07299579E+00
  14   14   14     Mn   25  --   9.19847883E+01  2.66669652E+01 -4.57737888E+00  1.37025813E+01
  15   15   15     Mn   25  --   8.48216489E+01  2.30098755E+01 -7.50042574E-02  1.37097038E+01
------------------------------------------------------------------------------------------------
  Sum                            2.30076057E+03  2.45830391E+02  7.48637263E-13  1.02000000E+02
```

critic2 took 5.5 s, reading the grids included, with 16 threads (AMD EPYC).

Then they were found with those settings in the hybrid HSE06, with no U.

```
       N       E                     dE             d eps       ncg     rms          rms(c)
DAV:   1    -0.114327163010E+03   -0.11433E+03   -0.13875E+00  3482   0.135E+01    0.133E+00
DAV:   2    -0.114348651946E+03   -0.21489E-01   -0.16434E-01  3882   0.441E+00    0.160E+00
DAV:   3    -0.114349706484E+03   -0.10545E-02   -0.15595E-02  3728   0.167E+00    0.137E+00
DAV:   4    -0.114349315239E+03    0.39124E-03   -0.12116E-03  1964   0.608E-01    0.105E+00
DAV:   5    -0.114349063080E+03    0.25216E-03   -0.11377E-03  2036   0.466E-01    0.793E-01
DAV:   6    -0.114348937151E+03    0.12593E-03   -0.44259E-04  1694   0.423E-01    0.601E-01
DAV:   7    -0.114348884255E+03    0.52895E-04   -0.40031E-04  1638   0.435E-01    0.456E-01
DAV:   8    -0.114348878020E+03    0.62355E-05   -0.40078E-04  1562   0.414E-01    0.348E-01
DAV:   9    -0.114348893681E+03   -0.15662E-04   -0.36052E-04  1452   0.430E-01    0.265E-01
DAV:  10    -0.114348920864E+03   -0.27183E-04   -0.34372E-04  1396   0.387E-01    0.203E-01
DAV:  11    -0.114348950497E+03   -0.29633E-04   -0.30176E-04  1328   0.404E-01    0.156E-01
DAV:  12    -0.114348980083E+03   -0.29586E-04   -0.27357E-04  1268   0.344E-01    0.121E-01
DAV:  13    -0.114349006474E+03   -0.26391E-04   -0.23315E-04  1256   0.361E-01    0.935E-02
DAV:  14    -0.114349029852E+03   -0.23378E-04   -0.20386E-04  1230   0.295E-01
   1 F= -.11434903E+03 E0= -.11434903E+03  d E =-.200364E-15  mag=     0.0000
```

```
* Integrated atomic properties
# Integrable properties 1 to 4
# Id   cp   ncp   Name  Z   mult     Volume            Pop             Lap          electrons
  1    1    1      O    8   --   1.25414282E+02  9.69013703E+00 -2.98350591E-01  7.63913999E+00
  2    2    2      Si   14  --   3.69019629E+01  1.10605782E+01  2.58504267E-03  1.27654176E+00
  3    3    3      Si   14  --   3.50910009E+01  1.11355476E+01 -1.71300058E-03  1.24984334E+00
  4    4    4      Si   14  --   4.12538873E+01  1.12511251E+01  2.16147943E-01  1.44788306E+00
  5    5    5      S    16  --   2.11685230E+02  1.79718473E+01  1.69682737E+00  6.61048980E+00
  6    6    6      S    16  --   2.27166009E+02  1.72192142E+01  6.98094457E-02  7.28659342E+00
  7    7    7      S    16  --   2.13963478E+02  1.69651271E+01  1.96988780E+00  7.26007939E+00
  8    8    8      S    16  --   2.16992881E+02  1.71370375E+01  1.35980118E+00  7.32396344E+00
  9    9    9      S    16  --   2.14636968E+02  1.62865214E+01 -4.71939572E-01  6.60951768E+00
  10   10   10     S    16  --   2.12494841E+02  1.69222667E+01  4.09086200E-01  7.26819501E+00
  11   11   11     S    16  --   2.16400132E+02  1.77716622E+01 -1.60233597E+00  7.25157682E+00
  12   12   12     S    16  --   2.26449227E+02  1.70668475E+01 -4.43465265E-01  7.26747354E+00
  13   13   13     S    16  --   1.44351978E+02  1.56525178E+01  1.49725448E+00  6.07404867E+00
  14   14   14     Mn   25  --   9.24786222E+01  2.66771146E+01 -4.35866685E+00  1.37121603E+01
  15   15   15     Mn   25  --   8.54800656E+01  2.30228844E+01 -4.49282107E-02  1.37224938E+01
------------------------------------------------------------------------------------------------
  Sum                            2.30076057E+03  2.45830429E+02  2.25067881E-12  1.02000000E+02
```

The error bar is the root of the sum of the squares of the two changes in each element's mean. It covers the settings and the choice between these two functionals, and not the choice of how to divide space.

| Element | First run (e) | Lighter settings (e) | HSE06 (e) | ± |
| --- | --- | --- | --- | --- |
| Mn | +1.289 | +1.294 | +1.283 | 0.012 |
| Si | +2.707 | +2.695 | +2.675 | 0.023 |
| S | -1.006 | -1.004 | -0.995 | 0.009 |
| O | -1.643 | -1.639 | -1.639 | 0.004 |

Hirshfeld's rule divides space otherwise. It shares the density at each point among the atoms in proportion to their free, neutral densities, and usually gives smaller charges. Here it was applied to the smooth valence density of the first run.

```
* Integrated atomic properties
# Integrable properties 1 to 4
# Id   cp   ncp   Name  Z   mult     Volume            Pop             Lap          electrons
  1    1    1      O    8   --   6.55511578E+01  8.28993103E+00 -2.99998056E+00  6.25666189E+00
  2    2    2      Si   14  --   1.45548478E+02  1.47359968E+01  2.92375687E+00  3.72893905E+00
  3    3    3      Si   14  --   1.42584783E+02  1.39380130E+01  2.95753745E+00  3.73439696E+00
  4    4    4      Si   14  --   1.34256757E+02  1.36847382E+01  1.88166654E+00  3.79887559E+00
  5    5    5      S    16  --   1.80965037E+02  1.59641869E+01 -5.24487486E-01  6.02702768E+00
  6    6    6      S    16  --   1.77668646E+02  1.62113820E+01 -9.18657283E-01  6.12405394E+00
  7    7    7      S    16  --   1.60035632E+02  1.59708798E+01 -9.46195628E-01  6.17341426E+00
  8    8    8      S    16  --   1.60519987E+02  1.60775664E+01 -1.10116545E+00  6.11041094E+00
  9    9    9      S    16  --   1.83003305E+02  1.59409499E+01 -5.36587386E-01  6.03801769E+00
  10   10   10     S    16  --   1.57466478E+02  1.60832404E+01 -9.46495869E-01  6.17418989E+00
  11   11   11     S    16  --   1.63362850E+02  1.60870921E+01 -8.90844730E-01  6.16447253E+00
  12   12   12     S    16  --   1.63941390E+02  1.64737660E+01 -9.23759648E-01  6.17951700E+00
  13   13   13     S    16  --   1.40014549E+02  1.57066446E+01 -2.45552296E-01  5.92930258E+00
  14   14   14     Mn   25  --   1.67672934E+02  2.41056264E+01  1.12308433E+00  1.47637428E+01
  15   15   15     Mn   25  --   1.58168579E+02  2.41821067E+01  1.14768114E+00  1.47969775E+01
------------------------------------------------------------------------------------------------
  Sum                            2.30076057E+03  2.43452120E+02  7.07522929E-11  1.02000000E+02
```

critic2 took 10.6 s, reading the grids included, with 16 threads (AMD EPYC).

| Element | Valence | Mean N | Hirshfeld charge (e) | Bader charge (e) |
| --- | --- | --- | --- | --- |
| Mn | 15 | 14.780 | +0.220 | +1.289 |
| Si | 4 | 3.754 | +0.246 | +2.707 |
| S | 6 | 6.102 | -0.102 | -1.006 |
| O | 6 | 6.257 | -0.257 | -1.643 |

The nominal charges are oxidation states that were assumed with the composition, and not calculated, so they need not be this structure's. Against them the mean Bader charges are Mn +1.29 for +4 (32%), Si +2.71 for +4 (68%), S -1.01 for -2 (50%) and O -1.64 for -2 (82%).

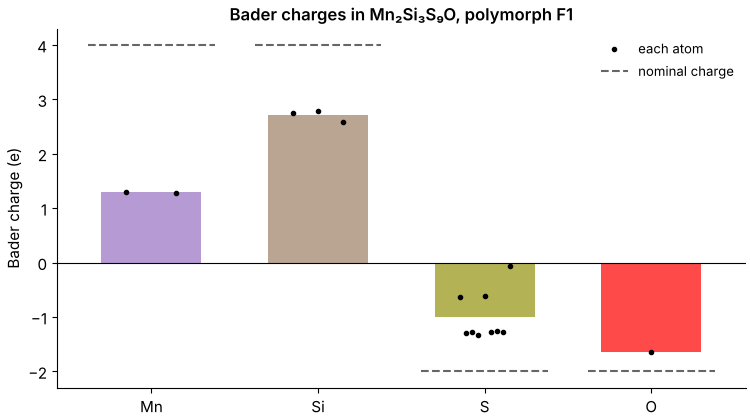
The Bader charge of each atom (dots) and each element's mean (bars), with the assumed nominal charges (dashed).

Neighbours are pairs with no third atom in the sphere that they span, and within 1.2 times either atom's nearest distance, with each distance scaled by the two covalent radii. A contact with under a fifth of the density of the densest one between the same elements is left out, as is one whose line dips twice. Along each pair's straight line the density of all electrons was interpolated, and its least value found. That lies close to the bond critical point of an unbent bond. It is low where closed shells touch, and higher where electrons are shared. Its place divides the distance into two radii.

| Pair | Distance (Å) | In the cell | Least density (e/Å³) | First radius (Å) | Second radius (Å) |
| --- | --- | --- | --- | --- | --- |
| Si1–O | 1.613 | 1 | 1.052 | 0.68 | 0.94 |
| Si2–O | 1.624 | 1 | 1.021 | 0.68 | 0.94 |
| S5–S9 | 2.070 | 1 | 0.996 | 1.03 | 1.03 |
| S1–S9 | 2.075 | 1 | 0.988 | 1.04 | 1.04 |
| Si2–S6 | 2.086 | 1 | 0.757 | 0.77 | 1.31 |
| Si3–S3 | 2.090 | 1 | 0.754 | 0.77 | 1.32 |
| Si1–S7 | 2.098 | 1 | 0.753 | 0.78 | 1.32 |
| Si3–S8 | 2.112 | 1 | 0.728 | 0.76 | 1.35 |
| Si2–S2 | 2.129 | 1 | 0.718 | 0.77 | 1.36 |
| Si3–S2 | 2.132 | 1 | 0.704 | 0.77 | 1.36 |
| Si1–S1 | 2.160 | 1 | 0.701 | 0.78 | 1.38 |
| Si2–S5 | 2.161 | 1 | 0.695 | 0.78 | 1.38 |
| Si1–S4 | 2.166 | 1 | 0.665 | 0.78 | 1.39 |
| Si3–S4 | 2.178 | 1 | 0.645 | 0.78 | 1.39 |
| Mn2–S8 | 2.403 | 1 | 0.423 | 1.08 | 1.32 |
| Mn2–S3 | 2.426 | 1 | 0.409 | 1.09 | 1.33 |
| Mn1–S8 | 2.438 | 1 | 0.394 | 1.10 | 1.34 |
| Mn1–S6 | 2.441 | 1 | 0.401 | 1.10 | 1.34 |
| Mn1–S7 | 2.472 | 1 | 0.382 | 1.11 | 1.36 |
| Mn2–S7 | 2.503 | 1 | 0.359 | 1.13 | 1.38 |
| Mn2–S6 | 2.525 | 1 | 0.337 | 1.14 | 1.39 |
| Mn1–S3 | 2.563 | 1 | 0.314 | 1.15 | 1.41 |
| Mn2–S9 | 2.681 | 1 | 0.255 | 1.18 | 1.50 |

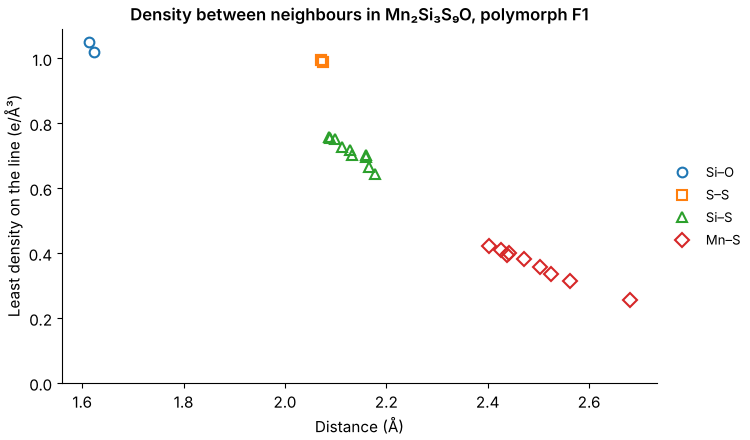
The least electron density on the straight line between each pair of neighbours, against their distance.

This is the density in e/Å³ along the densest contact of each pair of elements, against the share of the way from the first atom to the second.

| Share | Si–O, 1.61 Å | S–S, 2.07 Å | Si–S, 2.09 Å | Mn–S, 2.40 Å |
| --- | --- | --- | --- | --- |
| 0.15 | 35.8 | 14.6 | 16.6 | 17.2 |
| 0.20 | 14.9 | 3.72 | 5 | 8.63 |
| 0.25 | 5.92 | 1.66 | 1.72 | 3.69 |
| 0.30 | 2.52 | 1.3 | 0.91 | 1.59 |
| 0.35 | 1.37 | 1.17 | 0.762 | 0.776 |
| 0.40 | 1.07 | 1.08 | 0.772 | 0.489 |
| 0.45 | 1.09 | 1.01 | 0.826 | 0.423 |
| 0.50 | 1.28 | 0.996 | 0.907 | 0.461 |
| 0.55 | 1.59 | 1.02 | 1.01 | 0.567 |
| 0.60 | 2.04 | 1.1 | 1.14 | 0.731 |
| 0.65 | 2.67 | 1.2 | 1.28 | 0.947 |
| 0.70 | 3.53 | 1.34 | 1.42 | 1.19 |
| 0.75 | 4.64 | 1.7 | 1.75 | 1.44 |
| 0.80 | 5.95 | 3.74 | 3.66 | 2.12 |
| 0.85 | 8.19 | 14.6 | 14.1 | 7.25 |

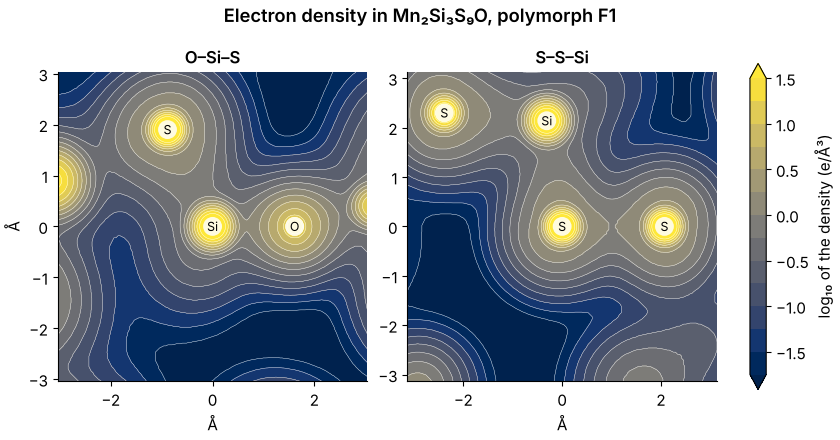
The density of all electrons in planes through O–Si–S and S–S–Si, with contours a quarter of a decade apart. Atoms within 0.35 Å of a plane are labelled.

The electron localisation function, ELF, is near 1 where electrons pair, 0.5 in a uniform gas, and near 0 between closed shells. It was found from the smooth valence orbitals, as the mean of the two spins', on a grid of 42×42×48 points, so it is only qualitative near a nucleus, and means nothing inside the cores. These are its values along the same lines.

| Share | Si–O | S–S | Si–S | Mn–S |
| --- | --- | --- | --- | --- |
| 0.25 | 0.28 | 0.54 | 0.70 | 0.62 |
| 0.30 | 0.45 | 0.69 | 0.83 | 0.38 |
| 0.35 | 0.62 | 0.77 | 0.88 | 0.17 |
| 0.40 | 0.73 | 0.80 | 0.90 | 0.14 |
| 0.45 | 0.79 | 0.81 | 0.90 | 0.29 |
| 0.50 | 0.83 | 0.81 | 0.90 | 0.55 |
| 0.55 | 0.84 | 0.82 | 0.89 | 0.75 |
| 0.60 | 0.85 | 0.82 | 0.87 | 0.86 |
| 0.65 | 0.84 | 0.81 | 0.84 | 0.90 |
| 0.70 | 0.81 | 0.75 | 0.78 | 0.89 |
| 0.75 | 0.74 | 0.62 | 0.65 | 0.85 |

| Pair | Mean ELF where the density is least |
| --- | --- |
| Si–O | 0.76 |
| S–S | 0.82 |
| Si–S | 0.89 |
| Mn–S | 0.29 |

Only the outer shell of Si counts in this ELF, which raises it beside that element even where a bond is ionic. A high value there doesn't show covalent bonding.

Its maxima above 0.6 that lie over 0.45 Å from every nucleus mark bonding pairs, lone pairs, or the closed outer shell of an anion or a cation. One this close to a heavy atom can lie inside its core. In a void with almost no density the function is unreliable. Those over 0.5 Å beyond the nearest atom's covalent radius aren't listed. This is the highest beside each site.

| Nearest site | ELF | Fractional position | Distance (Å) | Next nearest | Its distance (Å) |
| --- | --- | --- | --- | --- | --- |
| S9 | 0.97 | 0.690 0.429 0.542 | 0.89 | S1 | 2.43 |
| S5 | 0.95 | 0.929 0.238 0.312 | 0.79 | S9 | 2.44 |
| S1 | 0.95 | 0.857 0.786 0.479 | 0.83 | S9 | 2.41 |
| S2 | 0.94 | 0.548 0.381 0.146 | 0.90 | Si2 | 2.57 |
| S4 | 0.94 | 0.429 0.262 0.708 | 0.90 | Si1 | 2.65 |
| S7 | 0.93 | 0.381 0.548 0.500 | 0.83 | Si1 | 2.55 |
| S6 | 0.93 | 0.571 0.714 0.083 | 0.87 | Si2 | 2.57 |
| S3 | 0.93 | 0.976 0.786 0.021 | 0.84 | Si3 | 2.54 |
| Si1 | 0.92 | 0.119 0.786 0.479 | 0.92 | S1 | 1.25 |
| Si2 | 0.92 | 0.667 0.119 0.312 | 1.06 | S5 | 1.11 |
| S8 | 0.92 | 0.976 0.333 0.000 | 0.89 | Si3 | 2.55 |
| Si3 | 0.90 | 0.310 0.190 0.042 | 1.02 | S2 | 1.11 |
| O | 0.86 | 0.286 0.976 0.333 | 0.59 | Si2 | 1.73 |
| Mn2 | 0.72 | 0.095 0.548 0.771 | 0.46 | S9 | 2.24 |
| Mn1 | 0.72 | 0.714 0.976 0.875 | 0.47 | S8 | 2.14 |

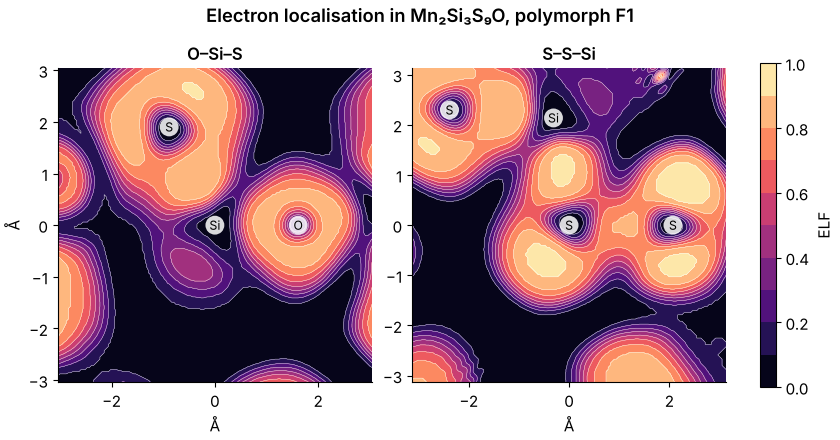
The electron localisation function of the valence electrons in planes through O–Si–S and S–S–Si. Atoms within 0.35 Å of a plane are labelled, and values inside their cores mean nothing. Any specks or ragged edges where the density is low are numerical noise.

VASP averages an electron's electrostatic energy in the smooth density over a small sphere round each nucleus. Between atoms of one element, a lower energy tends to bind the core electrons more tightly. It isn't a core level, which also feels exchange and correlation, and the true shape of the atom's own shells inside its sphere. So calculated core levels can split by more or less. These are VASP's values in eV, with the atoms in order of atomic number.

```
 average (electrostatic) potential at core
       1-121.8858       2 -89.9637       3 -89.8212       4 -89.7874       5-141.7406
       6-140.8616       7-140.5741       8-141.2125       9-141.6337      10-140.5676
      11-140.8025      12-140.6847      13-142.6536      14 -95.6588      15 -95.5986
```

| Site | Energy at the core (eV) | Below the element's mean (eV) | Madelung potential of the Bader charges (V) | Of the nominal charges (V) |
| --- | --- | --- | --- | --- |
| Mn1 | -95.659 | +0.03 | -10.55 | -24.55 |
| Mn2 | -95.599 | -0.03 | -11.03 | -27.52 |
| Si1 | -89.964 | +0.11 | -24.86 | -37.60 |
| Si2 | -89.821 | -0.04 | -26.00 | -40.18 |
| Si3 | -89.787 | -0.07 | -21.33 | -28.67 |
| S1 | -141.741 | +0.55 | +6.27 | +8.47 |
| S2 | -140.862 | -0.33 | +14.44 | +20.28 |
| S3 | -140.574 | -0.62 | +14.33 | +28.80 |
| S4 | -141.213 | +0.02 | +16.58 | +28.01 |
| S5 | -141.634 | +0.44 | +6.26 | +8.05 |
| S6 | -140.568 | -0.62 | +13.91 | +27.76 |
| S7 | -140.803 | -0.39 | +13.59 | +24.21 |
| S8 | -140.685 | -0.51 | +13.80 | +28.57 |
| S9 | -142.654 | +1.46 | -1.33 | +3.73 |
| O | -121.886 | 0.00 | +26.90 | +33.04 |

The Madelung potentials are Ewald sums over point charges at the other nuclei. A higher one binds electrons more tightly, but it leaves out the atom's own charge and the shapes of its neighbours, so it need not follow small shifts. Their energy, E = ½ Σ qV, is -12.92 eV per atom with the Bader charges and -35.20 with the nominal ones.

## Elastic constants of Mn2Si3S9O, polymorph F1

The elastic tensor says how hard the crystal is to deform in each way, and so whether it is mechanically stable, how stiff a polycrystal or a film of it would be, and how fast sound travels in it. It is found here by straining the cell a little, relaxing the atoms and reading the stress.

The values are for this polymorph's structure F1-1.

### The set-up

The calculations are in VASP, with the projector augmented-wave method, plane waves up to 600 eV and r²SCAN+rVV10 with a Hubbard U of 1.8 eV on Mn's d shell (fitted to HSE06's moment). The cell has 15 atoms, and its k-mesh is 4×4×4, centred on Γ. There is no spin–orbit coupling. Every distorted cell keeps that mesh and the same Fourier grids, of which the finer is 144×144×162, so that the errors of the grids cancel between cells. VASP calculates one fixed geometry at a time, which is called a point, and a quasi-Newton optimiser outside it moves the atoms between points, with a first guess at the curvatures that it corrects as it goes. The U comes from a separate calculation on this compound, and is held fixed as the cell is strained. No error bar here covers its uncertainty. The spins are in the lowest collinear order that fits this cell. A larger cell may hold a lower one. The cell's moment is 0.00 μB, and the moments within the atoms' spheres are 4.34, -4.31 μB on Mn.

The U and these settings move the minimum a little, so the cell was relaxed again, from where an earlier relaxation had ended, and then the atoms alone. The points' volumes were 340.94, 347.78, 343.38, 342.39, 342.73, 342.73, 342.73, 342.73, 342.73, 342.73, 342.73 and 342.73 Å³. The second is a deliberate change, which tests the stress against the energy. A soft crystal's stress depends strongly on where its atoms sit, so the limit on forces is 3 meV/Å, or 6 after eight points. VASP's input for the last of these points was:

```
ENCUT = 600
PREC = Normal
LASPH = True
GGA_COMPAT = False
LMAXMIX = 6
LREAL = False
ISIF = 2
ALGO = Normal
EDIFF = 7.5e-07
NELM = 100
NELMIN = 14
NBANDS = 65
ISMEAR = 0
SIGMA = 0.03
NGXF = 144
NGYF = 144
NGZF = 162
NGX = 48
NGY = 48
NGZ = 50
AMIX = 0.2
AMIX_MAG = 0.6
BMIX_MAG = 0.3
AMIN = 0.03
ISPIN = 2
MAGMOM = 0.0 0.0 0.0 0.0 0.0 0.0 0.0 0.0 0.0 0.0 0.0 0.0 0.0 4.283 -4.25
LDAU = True
LDAUTYPE = 2
LDAUL = -1 -1 -1 2
LDAUU = 0.0 0.0 0.0 1.8
LDAUJ = 0 0 0 0
METAGGA = R2SCAN
LUSE_VDW = True
IVDW_NL = 2
BPARAM = 11.95
CPARAM = 0.0093
```

At the first point the electrons settled in these cycles, whose columns are the step, the energy in eV, its change, the change of the band energy, the number of evaluations, and the residuals of the orbitals and of the density:

```
DAV:   1     0.112206360236E+04    0.11221E+04   -0.49624E+04 13430   0.168E+03
DAV:   2    -0.210212709188E+02   -0.11431E+04   -0.10880E+04 16832   0.787E+02
DAV:   3    -0.169866389045E+03   -0.14885E+03   -0.14409E+03 18382   0.298E+02
DAV:   4    -0.179752998074E+03   -0.98866E+01   -0.95402E+01 17592   0.670E+01
DAV:   5    -0.180605150046E+03   -0.85215E+00   -0.81745E+00 17016   0.162E+01
DAV:   6    -0.180735626704E+03   -0.13048E+00   -0.12560E+00 14408   0.515E+00    0.310E+01
DAV:   7    -0.145513791585E+03    0.35222E+02   -0.91236E+01 16960   0.121E+02    0.167E+01
DAV:   8    -0.146591504546E+03   -0.10777E+01   -0.65337E+00 17976   0.276E+01    0.120E+01
DAV:   9    -0.146678502979E+03   -0.86998E-01   -0.32652E+00 17520   0.204E+01    0.587E+00
DAV:  10    -0.146794875895E+03   -0.11637E+00   -0.10518E+00 15684   0.917E+00    0.269E+00
DAV:  11    -0.146823210859E+03   -0.28335E-01   -0.11758E-01 18344   0.536E+00    0.112E+00
DAV:  12    -0.146827810570E+03   -0.45997E-02   -0.13523E-01 16818   0.391E+00    0.512E-01
DAV:  13    -0.146827343671E+03    0.46690E-03   -0.14282E-02 15936   0.109E+00    0.338E-01
DAV:  14    -0.146826586249E+03    0.75742E-03   -0.13244E-02 16628   0.133E+00    0.133E-01
DAV:  15    -0.146826880308E+03   -0.29406E-03   -0.21984E-03 14072   0.262E-01    0.912E-02
DAV:  16    -0.146826903727E+03   -0.23419E-04   -0.22484E-04 17664   0.198E-01    0.474E-02
DAV:  17    -0.146826946551E+03   -0.42824E-04   -0.36679E-04 16592   0.145E-01    0.270E-02
DAV:  18    -0.146826936823E+03    0.97282E-05   -0.88946E-05 16232   0.111E-01    0.113E-02
DAV:  19    -0.146826945537E+03   -0.87142E-05   -0.49442E-05 14792   0.384E-02    0.124E-02
DAV:  20    -0.146826945344E+03    0.19320E-06   -0.78801E-06 13352   0.373E-02    0.478E-03
DAV:  21    -0.146826947712E+03   -0.23680E-05   -0.13482E-05 15072   0.291E-02    0.487E-03
DAV:  22    -0.146826947958E+03   -0.24604E-06   -0.80996E-07  7366   0.122E-02
```

For each point the next listing has VASP's last cycle, its energy in eV and its stress, and then the largest force. The stress is in kbar, in the order xx, yy, zz, xy, yz, zx, and is positive in compression. Below, stresses are multiplied by −0.1, to be in GPa and positive in tension, and are put in the order xx, yy, zz, yz, xz, xy.

```
point 1
DAV:  22    -0.146826947958E+03   -0.24604E-06   -0.80996E-07  7366   0.122E-02
   1 F= -.14682695E+03 E0= -.14682695E+03  d E =-.476746E-48  mag=    -0.0000
  in kB      -0.39977    -0.46958     1.76148     0.12392    -0.16470    -0.18858
  largest force 208.7 meV/Å
point 2
DAV:  15    -0.146822740902E+03    0.75615E-07   -0.44995E-07  6288   0.176E-02
   1 F= -.14682274E+03 E0= -.14682274E+03  d E =-.215057E-33  mag=    -0.0000
  in kB      -4.04640    -4.07432    -1.22158     0.07345     0.18111    -0.48732
  largest force 203.9 meV/Å
point 3
DAV:  14    -0.146838543077E+03   -0.19323E-06   -0.62767E-07  6708   0.224E-02
   1 F= -.14683854E+03 E0= -.14683854E+03  d E =-.292642E-31  mag=     0.0000
  in kB      -2.59696    -2.47758    -2.96731    -0.38821    -0.16385     0.15999
  largest force 57.0 meV/Å
point 4
DAV:  11    -0.146839450201E+03   -0.27367E-06   -0.21283E-06  9960   0.319E-02
   1 F= -.14683945E+03 E0= -.14683945E+03  d E =-.551609E-24  mag=    -0.0000
  in kB      -1.97868    -1.96980    -1.89054     0.22199     0.17288    -0.09947
  largest force 49.0 meV/Å
point 5
DAV:  11    -0.146840639857E+03   -0.32080E-06   -0.84557E-07  7368   0.188E-02
   1 F= -.14684064E+03 E0= -.14684064E+03  d E =-.230190E-21  mag=     0.0000
  in kB      -1.83519    -1.84468    -1.85466     0.01110    -0.05465     0.01139
  largest force 10.5 meV/Å
point 6
DAV:   5    -0.146840639630E+03    0.55434E-07   -0.17059E-07  6208   0.877E-03
   1 F= -.14684064E+03 E0= -.14684064E+03  d E =-.128028E-20  mag=     0.0000
  in kB      -1.86161    -1.86602    -1.87498     0.01655    -0.04937     0.00771
  largest force 9.2 meV/Å
point 7
DAV:   8    -0.146840659229E+03    0.23024E-06   -0.91482E-07  7810   0.237E-02
   1 F= -.14684066E+03 E0= -.14684066E+03  d E =-.618513E-20  mag=    -0.0000
  in kB      -1.87644    -1.80221    -1.86363    -0.01226     0.03454    -0.03792
  largest force 5.2 meV/Å
point 8
DAV:   8    -0.146840679469E+03   -0.11000E-06   -0.34160E-07  6640   0.144E-02
   1 F= -.14684068E+03 E0= -.14684068E+03  d E =-.286980E-19  mag=     0.0000
  in kB      -1.91550    -1.91667    -1.95383    -0.00393     0.03070    -0.00190
  largest force 3.9 meV/Å
point 9
DAV:   5    -0.146840671221E+03   -0.30486E-06   -0.58051E-06 14144   0.326E-02
   1 F= -.14684067E+03 E0= -.14684067E+03  d E =-.815445E-19  mag=    -0.0000
  in kB      -1.92675    -1.88870    -1.95536     0.00032     0.04148    -0.02362
  largest force 8.4 meV/Å
point 10
DAV:  14    -0.146840658848E+03   -0.43130E-07   -0.57036E-08  5296   0.603E-03
   1 F= -.14684066E+03 E0= -.14684066E+03  d E =-.392959E-18  mag=     0.0000
  in kB      -1.86857    -1.82928    -1.83551    -0.00047     0.00250    -0.03452
  largest force 6.0 meV/Å
point 11
DAV:  14    -0.146840677952E+03    0.26010E-07   -0.49509E-08  5216   0.541E-03
   1 F= -.14684068E+03 E0= -.14684068E+03  d E =-.133237E-17  mag=    -0.0000
  in kB      -1.90626    -1.89795    -1.92939     0.00115     0.03527    -0.01315
  largest force 2.2 meV/Å
point 12
DAV:  14    -0.146840677980E+03   -0.54206E-09   -0.58244E-09  5166   0.194E-03
   1 F= -.14684068E+03 E0= -.14684068E+03  d E =-.419667E-17  mag=    -0.0000
  in kB      -1.90079    -1.89237    -1.92332     0.00201     0.03506    -0.01298
  largest force 1.2 meV/Å
```

The last point's cell, and its atoms' positions in Å and forces in eV/Å, follow. The atoms are in the order 1 O, 3 Si, 9 S and 2 Mn.

```
  volume of cell :      342.73
      direct lattice vectors                 reciprocal lattice vectors
     6.765800163 -0.015796566 -0.018086157     0.148034691  0.058814633  0.035611032
    -2.601145509  6.536612194  0.017166796     0.000473701  0.153058646  0.043523100
    -0.990748535 -2.202383614  7.755954217     0.000344155 -0.000201625  0.128919909

 POSITION                                       TOTAL-FORCE (eV/Angst)
 -----------------------------------------------------------------------------------
     -0.46682      5.43202      2.84947         0.000109     -0.001110     -0.000505
     -0.94763      4.46091      4.04407         0.000234     -0.000278      0.000019
      3.08306     -0.25792      1.82259         0.000123      0.000077      0.000036
      0.10600     -1.34216      7.18668        -0.000097     -0.000116      0.000031
      3.91805      3.68202      3.34713        -0.000066      0.000230      0.000059
      1.99741      1.48264      1.26130         0.000282     -0.000140      0.000325
      3.62210      3.19684      7.12149         0.000237      0.000488      0.000676
      1.62046     -0.74077      5.73739         0.000871     -0.000635      0.000260
      4.83046      0.46445      2.86493        -0.000131     -0.000221      0.000173
      1.31665      5.00372      0.41335        -0.000378      0.000410     -0.000054
      0.38741      2.91309      4.51488         0.000193      0.000479      0.000114
      5.09709     -0.24710      6.91777         0.000676      0.000449      0.000208
      3.88522      1.77309      4.15964        -0.000393      0.000003     -0.000803
      1.35108      4.18920      6.42263        -0.000718      0.000298     -0.000028
     -1.16910      2.04614      6.28989        -0.000943      0.000067     -0.000509
 -----------------------------------------------------------------------------------
    total drift:                               -0.000935      0.002933      0.009165
```

This is the unstrained structure of polymorph F1. Reduced by its symmetry, with the conventional cell in Å and degrees and one atom of each site, it is:

```
P1; a 6.766, b 7.035, c 8.123, α 101.8, β 97.1, γ 111.8
Mn 0.675 0.921 0.828
Mn 0.171 0.586 0.810
Si 0.266 0.858 0.520
Si 0.506 0.041 0.236
Si 0.193 0.107 0.927
S 0.916 0.711 0.432
S 0.428 0.283 0.163
S 0.978 0.801 0.919
S 0.401 0.137 0.740
S 0.844 0.198 0.371
S 0.504 0.784 0.053
S 0.389 0.643 0.582
S 0.986 0.266 0.894
S 0.828 0.454 0.537
O 0.352 0.955 0.366
Mn has 5 S at 2.42–2.91 Å; Si has 4 S/O at 1.61–2.18 Å; S–S contacts of 2.07 Å.
```

Tensors and directions refer to the frame that has x along a and y in the plane of a and b. In it the conventional cell's vectors, in Å, are:

```
a = 6.7658 -0.0158 -0.0181
b = -2.6011 6.5366 0.0172
c = -0.9907 -2.2024 7.7560
```

### The strained cells

Hooke's law in Voigt's notation is σ = C ε, where the indices 1 to 6 stand for xx, yy, zz, yz, xz and xy, and a shear is the engineering strain, twice the tensor's entry. The symmetry of this cell leaves 21 independent constants. Each strain gives six stresses, and 6 strains fix them all. Each is taken with both signs, and half the difference of the two stresses is used, which cancels the stress at rest and the term of second order. In each run the first point has the atoms carried along by the strain, and the later ones relax them at a fixed cell. The last geometry is calculated again, from its own orbitals, since the stress settles later than the energy. The forces' change between such repeats is their noise, and can take them a little over the limit.

Strain 1 is ε₁ = 1%.

```
point 1
DAV:  22    -0.146827394751E+03    0.69760E-07   -0.49205E-07  6740   0.134E-02
   1 F= -.14682739E+03 E0= -.14682739E+03  d E =-.731936E-11  mag=    -0.0000
  in kB     -14.44259    -6.11925    -5.68817    -0.37293     0.49254    -0.95772
  largest force 254.8 meV/Å
point 2
DAV:  13    -0.146836489067E+03    0.28173E-06   -0.45852E-07  6848   0.132E-02
   1 F= -.14683649E+03 E0= -.14683649E+03  d E =-.699763E-35  mag=    -0.0000
  in kB      -5.53769    -2.81265    -3.25912    -0.73597     0.06127    -0.19594
  largest force 19.4 meV/Å
point 3
DAV:   9    -0.146836579496E+03    0.24051E-07   -0.50652E-07  6946   0.204E-02
   1 F= -.14683658E+03 E0= -.14683658E+03  d E =-.140245E-33  mag=    -0.0000
  in kB      -5.86023    -2.70794    -3.18577    -0.72636     0.11746    -0.31998
  largest force 8.2 meV/Å
point 4
DAV:   9    -0.146836587021E+03   -0.11607E-06   -0.50756E-07  6920   0.194E-02
   1 F= -.14683659E+03 E0= -.14683659E+03  d E =-.663035E-31  mag=    -0.0000
  in kB      -5.95820    -2.84131    -3.19113    -0.71039     0.10557    -0.33968
  largest force 6.1 meV/Å
point 5
DAV:  14    -0.146836595292E+03    0.92314E-08   -0.65321E-08  5496   0.622E-03
   1 F= -.14683660E+03 E0= -.14683660E+03  d E =-.305068E-27  mag=    -0.0000
  in kB      -5.97548    -2.84867    -3.25357    -0.69720     0.11826    -0.32492
  largest force 2.3 meV/Å
point 6
DAV:  14    -0.146836595380E+03   -0.15389E-08   -0.77845E-09  5248   0.202E-03
   1 F= -.14683660E+03 E0= -.14683660E+03  d E =-.347772E-23  mag=    -0.0000
  in kB      -5.97438    -2.84790    -3.25176    -0.69659     0.11832    -0.32499
  largest force 1.0 meV/Å
```

The last point's cell, positions and forces are:

```
  volume of cell :      346.15
      direct lattice vectors                 reciprocal lattice vectors
     6.833458200 -0.015796600 -0.018086200     0.146569001  0.058814633  0.035611032
    -2.627157000  6.536612200  0.017166800     0.000469012  0.153058646  0.043523100
    -1.000656000 -2.202383600  7.755954200     0.000340748 -0.000201625  0.128919910

 POSITION                                       TOTAL-FORCE (eV/Angst)
 -----------------------------------------------------------------------------------
     -0.45707      5.43362      2.85984        -0.000239      0.000683      0.000500
     -0.94756      4.46307      4.05115         0.000125     -0.000187      0.000084
      3.10409     -0.25144      1.82306         0.000035     -0.000325      0.000527
      0.10652     -1.34981      7.18285        -0.000149     -0.000144     -0.000176
      3.97949      3.69765      3.35001         0.000338      0.000045      0.000315
      1.99400      1.47661      1.26569        -0.000407     -0.000432      0.000452
      3.65799      3.18882      7.12347         0.000018      0.000094     -0.000658
      1.63990     -0.74956      5.75169         0.000195     -0.000408      0.000224
      4.85895      0.47704      2.84782         0.000175      0.000759     -0.000312
      1.31330      5.01025      0.41191        -0.000266     -0.000185      0.000591
      0.38205      2.90940      4.52152         0.000140      0.000115     -0.000049
      5.16483     -0.25889      6.88978        -0.000273     -0.000166     -0.000487
      3.93200      1.78613      4.15533        -0.000049     -0.000258      0.000034
      1.37765      4.17390      6.42656         0.000401     -0.000330     -0.000354
     -1.18837      2.04938      6.29253        -0.000045      0.000740     -0.000692
 -----------------------------------------------------------------------------------
    total drift:                                0.006257      0.002039      0.008358
```

Strain 1 reversed is ε₁ = −1%.

```
point 1
DAV:  22    -0.146826289322E+03   -0.19190E-06   -0.44485E-07  6510   0.117E-02
   1 F= -.14682629E+03 E0= -.14682629E+03  d E =-.570809E-31  mag=    -0.0000
  in kB      11.37130     2.64917     2.14266     0.34423    -0.41617     1.06359
  largest force 267.3 meV/Å
point 2
DAV:  13    -0.146835551390E+03   -0.41915E-06   -0.56092E-07  6736   0.194E-02
   1 F= -.14683555E+03 E0= -.14683555E+03  d E =-.440721E-60  mag=    -0.0000
  in kB       1.89887    -1.08841    -0.76644     0.70715     0.11664     0.17497
  largest force 21.8 meV/Å
point 3
DAV:  12    -0.146835687989E+03   -0.21810E-06   -0.35582E-07  6338   0.137E-02
   1 F= -.14683569E+03 E0= -.14683569E+03  d E =-.816428E-27  mag=    -0.0000
  in kB       2.28922    -0.89125    -0.44309     0.83380    -0.04407     0.19609
  largest force 11.8 meV/Å
point 4
DAV:   8    -0.146835732781E+03   -0.51195E-06   -0.63693E-07  6542   0.122E-02
   1 F= -.14683573E+03 E0= -.14683573E+03  d E =-.593828E-23  mag=    -0.0000
  in kB       2.44115    -0.80790    -0.43251     0.76587    -0.03628     0.25274
  largest force 2.3 meV/Å
point 5
DAV:  14    -0.146835738599E+03    0.88748E-08   -0.45170E-08  5582   0.515E-03
   1 F= -.14683574E+03 E0= -.14683574E+03  d E =-.183979E-19  mag=    -0.0000
  in kB       2.36515    -0.82192    -0.45171     0.77989    -0.03007     0.23622
  largest force 3.7 meV/Å
point 6
DAV:  14    -0.146835740771E+03   -0.32738E-07   -0.73140E-08  5268   0.587E-03
   1 F= -.14683574E+03 E0= -.14683574E+03  d E =-.283397E-18  mag=    -0.0000
  in kB       2.37851    -0.84454    -0.46298     0.77522    -0.02701     0.23703
  largest force 1.9 meV/Å
point 7
DAV:  14    -0.146835740733E+03   -0.54752E-09   -0.87685E-09  5184   0.213E-03
   1 F= -.14683574E+03 E0= -.14683574E+03  d E =-.138540E-17  mag=    -0.0000
  in kB       2.37584    -0.84700    -0.46569     0.77516    -0.02665     0.23707
  largest force 1.3 meV/Å
```

The last point's cell, positions and forces are:

```
  volume of cell :      339.30
      direct lattice vectors                 reciprocal lattice vectors
     6.698142200 -0.015796600 -0.018086200     0.149529990  0.058814631  0.035611031
    -2.575134000  6.536612200  0.017166800     0.000478487  0.153058646  0.043523100
    -0.980841000 -2.202383600  7.755954200     0.000347632 -0.000201625  0.128919910

 POSITION                                       TOTAL-FORCE (eV/Angst)
 -----------------------------------------------------------------------------------
     -0.47567      5.42998      2.83918        -0.001141     -0.000253     -0.000597
     -0.94759      4.45892      4.03712         0.000268      0.000146      0.000211
      3.06241     -0.26511      1.82193        -0.000344     -0.000164      0.000028
      0.10514     -1.33408      7.19045         0.000078     -0.000078      0.000067
      3.85825      3.66577      3.34225        -0.000071     -0.000048      0.000405
      2.00196      1.48789      1.25647         0.000053      0.000035     -0.000247
      3.58651      3.20538      7.11822         0.000325      0.000047     -0.000485
      1.59863     -0.73033      5.72195        -0.000104     -0.000148      0.000224
      4.80234      0.45089      2.88180        -0.000417     -0.000727      0.000566
      1.31938      4.99628      0.41451        -0.000180      0.000434      0.000050
      0.39309      2.91794      4.51009         0.000118      0.000363     -0.000061
      5.02883     -0.23483      6.94888         0.000472      0.000054     -0.000252
      3.83894      1.75995      4.16262         0.000102     -0.000054      0.000578
      1.32307      4.20592      6.42131         0.000085      0.000709     -0.000274
     -1.15016      2.04161      6.28641         0.000755     -0.000316     -0.000215
 -----------------------------------------------------------------------------------
    total drift:                               -0.004329      0.003390      0.009469
```

Strain 2 is ε₂ = 1%.

```
point 1
DAV:  22    -0.146824028215E+03   -0.28343E-06   -0.50371E-07  6676   0.108E-02
   1 F= -.14682403E+03 E0= -.14682403E+03  d E =-.134151E-12  mag=    -0.0000
  in kB      -6.10482   -17.69254    -6.54794     0.63809     0.74247     0.67084
  largest force 306.7 meV/Å
point 2
DAV:  12    -0.146836167956E+03   -0.69618E-07   -0.56359E-07  6738   0.184E-02
   1 F= -.14683617E+03 E0= -.14683617E+03  d E =-.192019E-41  mag=    -0.0000
  in kB      -2.83411    -5.69098    -2.97363    -0.34842     0.31464    -0.48768
  largest force 27.1 meV/Å
point 3
DAV:   8    -0.146836288634E+03    0.53446E-06   -0.29586E-06 10736   0.266E-02
   1 F= -.14683629E+03 E0= -.14683629E+03  d E =-.170973E-30  mag=     0.0000
  in kB      -2.66444    -6.37170    -3.20695    -0.27486     0.28808    -0.40007
  largest force 13.6 meV/Å
point 4
DAV:  10    -0.146836330578E+03    0.38591E-06   -0.75162E-07  6992   0.160E-02
   1 F= -.14683633E+03 E0= -.14683633E+03  d E =-.528840E-24  mag=    -0.0000
  in kB      -2.85842    -6.48837    -3.22788    -0.20716     0.26703    -0.44774
  largest force 14.4 meV/Å
point 5
DAV:  14    -0.146836327857E+03    0.12402E-06   -0.85566E-08  5758   0.788E-03
   1 F= -.14683633E+03 E0= -.14683633E+03  d E =-.872760E-18  mag=     0.0000
  in kB      -2.74638    -6.43279    -3.21879    -0.24331     0.26925    -0.39742
  largest force 6.6 meV/Å
point 6
DAV:  14    -0.146836338953E+03    0.31518E-07   -0.86536E-08  5436   0.677E-03
   1 F= -.14683634E+03 E0= -.14683634E+03  d E =-.115324E-17  mag=    -0.0000
  in kB      -2.81044    -6.45067    -3.28160    -0.23488     0.27981    -0.42129
  largest force 3.3 meV/Å
point 7
DAV:  14    -0.146836336613E+03   -0.38970E-07   -0.48714E-08  5280   0.583E-03
   1 F= -.14683634E+03 E0= -.14683634E+03  d E =-.166498E-17  mag=     0.0000
  in kB      -2.77571    -6.42751    -3.19065    -0.22568     0.26251    -0.44246
  largest force 3.3 meV/Å
point 8
DAV:  14    -0.146836339282E+03   -0.31961E-07   -0.64523E-08  5154   0.563E-03
   1 F= -.14683634E+03 E0= -.14683634E+03  d E =-.163438E-17  mag=    -0.0000
  in kB      -2.79145    -6.42734    -3.23056    -0.22548     0.27204    -0.42403
  largest force 3.0 meV/Å
point 9
DAV:  14    -0.146836339360E+03   -0.94224E-09   -0.82472E-09  5168   0.186E-03
   1 F= -.14683634E+03 E0= -.14683634E+03  d E =-.168795E-17  mag=    -0.0000
  in kB      -2.79134    -6.42750    -3.23104    -0.22550     0.27196    -0.42405
  largest force 1.7 meV/Å
```

The last point's cell, positions and forces are:

```
  volume of cell :      346.15
      direct lattice vectors                 reciprocal lattice vectors
     6.765800200 -0.015954600 -0.018086200     0.148034691  0.058232309  0.035611031
    -2.601145500  6.601978300  0.017166800     0.000473703  0.151543215  0.043523100
    -0.990748500 -2.224407400  7.755954200     0.000344155 -0.000199629  0.128919910

 POSITION                                       TOTAL-FORCE (eV/Angst)
 -----------------------------------------------------------------------------------
     -0.46127      5.47513      2.85584         0.000520      0.000408      0.000180
     -0.94123      4.49564      4.04522        -0.000195      0.000112      0.000024
      3.07625     -0.26403      1.83027         0.000195     -0.000132      0.000081
      0.10696     -1.35896      7.18142        -0.000047     -0.000243      0.000075
      3.93203      3.70749      3.33439         0.000108     -0.000308     -0.000210
      1.97866      1.47185      1.27151         0.000389     -0.000485     -0.000032
      3.61823      3.24675      7.10419         0.000229      0.000390      0.000068
      1.62946     -0.76585      5.73808        -0.000096     -0.000104     -0.000160
      4.82209      0.47553      2.86747         0.000322     -0.000456      0.000075
      1.31428      5.07022      0.41625        -0.000025     -0.000273     -0.000082
      0.39135      2.95025      4.52735         0.000010      0.000043      0.000285
      5.11010     -0.24688      6.89735         0.000471     -0.000054      0.000155
      3.88664      1.80043      4.15427         0.000066     -0.000221     -0.000305
      1.34072      4.25130      6.43205        -0.001052      0.000778      0.001088
     -1.17282      2.06785      6.29754        -0.000893      0.000544     -0.001240
 -----------------------------------------------------------------------------------
    total drift:                                0.004070      0.002628      0.011480
```

Strain 2 reversed is ε₂ = −1%.

```
point 1
DAV:  22    -0.146822423044E+03    0.34535E-07   -0.55974E-07  6704   0.129E-02
   1 F= -.14682242E+03 E0= -.14682242E+03  d E =-.276317E-13  mag=    -0.0000
  in kB       2.66314    14.90067     3.04412    -0.69230    -0.77522    -0.71294
  largest force 333.4 meV/Å
point 2
DAV:  12    -0.146834979433E+03    0.64583E-06   -0.51207E-07  7046   0.190E-02
   1 F= -.14683498E+03 E0= -.14683498E+03  d E =-.223072E-68  mag=    -0.0000
  in kB      -1.11110     2.23427    -1.03947     0.17893    -0.30673     0.54752
  largest force 21.3 meV/Å
point 3
DAV:   9    -0.146835179381E+03   -0.13995E-06   -0.15207E-06  8584   0.167E-02
   1 F= -.14683518E+03 E0= -.14683518E+03  d E =-.717523E-54  mag=    -0.0000
  in kB      -0.92025     2.69891    -0.55034     0.16998    -0.36999     0.53015
  largest force 9.2 meV/Å
point 4
DAV:   8    -0.146835217390E+03   -0.38852E-06   -0.22227E-06  8952   0.151E-02
   1 F= -.14683522E+03 E0= -.14683522E+03  d E =-.848970E-42  mag=    -0.0000
  in kB      -0.98118     2.75336    -0.69975     0.09619    -0.27688     0.48903
  largest force 2.6 meV/Å
point 5
DAV:  14    -0.146835212816E+03    0.18175E-07   -0.57648E-08  5746   0.511E-03
   1 F= -.14683521E+03 E0= -.14683521E+03  d E =-.540892E-25  mag=    -0.0000
  in kB      -0.89224     2.79433    -0.63216     0.09402    -0.29762     0.49122
  largest force 3.1 meV/Å
point 6
DAV:  14    -0.146835221342E+03   -0.99431E-07   -0.63789E-08  5288   0.615E-03
   1 F= -.14683522E+03 E0= -.14683522E+03  d E =-.345397E-15  mag=    -0.0000
  in kB      -0.93475     2.79819    -0.60781     0.12215    -0.31515     0.49166
  largest force 3.0 meV/Å
point 7
DAV:  14    -0.146835221508E+03   -0.11260E-08   -0.85643E-09  5204   0.203E-03
   1 F= -.14683522E+03 E0= -.14683522E+03  d E =-.599035E-13  mag=    -0.0000
  in kB      -0.93138     2.80120    -0.60429     0.12232    -0.31554     0.49153
  largest force 2.1 meV/Å
```

The last point's cell, positions and forces are:

```
  volume of cell :      339.30
      direct lattice vectors                 reciprocal lattice vectors
     6.765800200 -0.015638600 -0.018086200     0.148034690  0.059408719  0.035611032
    -2.601145500  6.471246100  0.017166800     0.000473701  0.154604693  0.043523101
    -0.990748500 -2.180359800  7.755954200     0.000344155 -0.000203662  0.128919910

 POSITION                                       TOTAL-FORCE (eV/Angst)
 -----------------------------------------------------------------------------------
     -0.47439      5.38709      2.84082         0.000863      0.000269      0.001904
     -0.95450      4.42662      4.04311         0.000085     -0.000229     -0.000367
      3.08853     -0.25222      1.81460         0.000196      0.000111     -0.000151
      0.10559     -1.32476      7.19260        -0.000089      0.000306      0.000246
      3.90276      3.65645      3.36263        -0.000217     -0.000026     -0.000430
      2.01593      1.49362      1.25182         0.000357      0.000190     -0.000099
      3.62794      3.14705      7.13907        -0.000212      0.000275      0.000572
      1.61148     -0.71482      5.73665        -0.000038     -0.000013     -0.000282
      4.83685      0.45252      2.86360        -0.000328     -0.000369      0.000570
      1.31875      4.93936      0.40874        -0.000220     -0.000193      0.000305
      0.38400      2.87706      4.50155         0.000257      0.000152     -0.000326
      5.08447     -0.24716      6.94025        -0.000050     -0.000321     -0.000797
      3.88296      1.74512      4.16648        -0.000351     -0.000110     -0.000106
      1.36564      4.12611      6.41192         0.000676     -0.000353     -0.000877
     -1.16457      2.02358      6.27937        -0.000929      0.000312     -0.000161
 -----------------------------------------------------------------------------------
    total drift:                               -0.000555      0.002443     -0.002780
```

Strain 3 is ε₃ = 1%.

```
point 1
DAV:  22    -0.146827564281E+03   -0.42435E-07   -0.49245E-07  6814   0.146E-02
   1 F= -.14682756E+03 E0= -.14682756E+03  d E =-.254330E-16  mag=    -0.0000
  in kB      -5.66979    -6.51973   -14.27837    -0.80716    -0.51895     1.07800
  largest force 221.7 meV/Å
point 2
DAV:  11    -0.146834891958E+03   -0.12622E-06   -0.64760E-07  7724   0.229E-02
   1 F= -.14683489E+03 E0= -.14683489E+03  d E =-.127901E-45  mag=     0.0000
  in kB      -3.20249    -3.00106    -6.89554    -0.72156     0.16786    -0.06641
  largest force 19.9 meV/Å
point 3
DAV:  10    -0.146835060436E+03    0.35236E-06   -0.82353E-07  7292   0.184E-02
   1 F= -.14683506E+03 E0= -.14683506E+03  d E =-.297460E-36  mag=     0.0000
  in kB      -3.22044    -3.13304    -7.45240    -0.60366     0.18378    -0.06222
  largest force 12.8 meV/Å
point 4
DAV:   9    -0.146835077863E+03   -0.45658E-06   -0.79735E-07  6860   0.206E-02
   1 F= -.14683508E+03 E0= -.14683508E+03  d E =-.457643E-30  mag=     0.0000
  in kB      -3.21839    -3.17038    -7.41714    -0.58088     0.10945    -0.07901
  largest force 6.0 meV/Å
point 5
DAV:  14    -0.146835085382E+03    0.20824E-07   -0.10234E-07  5712   0.736E-03
   1 F= -.14683509E+03 E0= -.14683509E+03  d E =-.141484E-23  mag=     0.0000
  in kB      -3.29348    -3.20574    -7.44006    -0.60056     0.13273    -0.06446
  largest force 3.9 meV/Å
point 6
DAV:  14    -0.146835091606E+03   -0.41382E-08   -0.59419E-08  5334   0.630E-03
   1 F= -.14683509E+03 E0= -.14683509E+03  d E =-.116664E-20  mag=     0.0000
  in kB      -3.20107    -3.19134    -7.43553    -0.61474     0.15644    -0.03600
  largest force 3.2 meV/Å
point 7
DAV:  14    -0.146835091291E+03   -0.76689E-08   -0.59987E-08  5198   0.526E-03
   1 F= -.14683509E+03 E0= -.14683509E+03  d E =-.119294E-19  mag=     0.0000
  in kB      -3.24489    -3.20034    -7.44001    -0.60101     0.13700    -0.06312
  largest force 2.2 meV/Å
point 8
DAV:  14    -0.146835091343E+03   -0.20027E-08   -0.72365E-09  5182   0.186E-03
   1 F= -.14683509E+03 E0= -.14683509E+03  d E =-.743215E-19  mag=     0.0000
  in kB      -3.24532    -3.20043    -7.44054    -0.60072     0.13699    -0.06291
  largest force 1.1 meV/Å
```

The last point's cell, positions and forces are:

```
  volume of cell :      346.15
      direct lattice vectors                 reciprocal lattice vectors
     6.765800200 -0.015796600 -0.018267100     0.148034691  0.058814632  0.035258447
    -2.601145500  6.536612200  0.017338500     0.000473702  0.153058646  0.043092179
    -0.990748500 -2.202383600  7.833513700     0.000344156 -0.000201625  0.127643476

 POSITION                                       TOTAL-FORCE (eV/Angst)
 -----------------------------------------------------------------------------------
     -0.44439      5.43739      2.90507         0.000233     -0.000246      0.000299
     -0.93558      4.46654      4.09741         0.000263     -0.000185      0.000022
      3.07867     -0.25988      1.84448        -0.000202     -0.000001     -0.000294
      0.10604     -1.35274      7.24968        -0.000096     -0.000081      0.000048
      3.92909      3.69309      3.39273        -0.000091      0.000089      0.000256
      1.97178      1.46351      1.26500        -0.000396      0.000130      0.000075
      3.61395      3.18889      7.16868        -0.000039     -0.000047      0.000075
      1.62762     -0.74578      5.80485         0.000172      0.000013      0.000010
      4.83297      0.48223      2.86603         0.000041      0.000487     -0.000315
      1.29837      5.00459      0.42232        -0.000027      0.000325      0.000148
      0.39258      2.91548      4.58221        -0.000093     -0.000082     -0.000128
      5.10358     -0.24959      6.96841        -0.000115     -0.000123     -0.000119
      3.89415      1.77481      4.18280        -0.000116      0.000077      0.000133
      1.33303      4.19143      6.50563         0.000523     -0.000774     -0.000502
     -1.17041      2.04620      6.34744        -0.000056      0.000418      0.000291
 -----------------------------------------------------------------------------------
    total drift:                               -0.001177      0.003897      0.002948
```

Strain 3 reversed is ε₃ = −1%.

```
point 1
DAV:  22    -0.146826511744E+03   -0.39638E-06   -0.58026E-07  6832   0.102E-02
   1 F= -.14682651E+03 E0= -.14682651E+03  d E =-.754246E-12  mag=    -0.0000
  in kB       2.16843     3.08119    11.13012     0.88790     0.71190    -1.14572
  largest force 235.3 meV/Å
point 2
DAV:  12    -0.146832882932E+03   -0.40444E-06   -0.13823E-06  8680   0.167E-02
   1 F= -.14683288E+03 E0= -.14683288E+03  d E =-.408423E-27  mag=    -0.0000
  in kB      -0.53478    -0.91423     2.49274     0.34746     0.47804     0.32403
  largest force 62.2 meV/Å
point 3
DAV:  11    -0.146833195472E+03    0.50608E-07   -0.17237E-06  9532   0.250E-02
   1 F= -.14683320E+03 E0= -.14683320E+03  d E =-.378153E-18  mag=     0.0000
  in kB      -1.11182    -1.45532     2.87611     0.91329    -0.58598     0.30061
  largest force 51.8 meV/Å
point 4
DAV:   9    -0.146834397678E+03    0.29272E-06   -0.28297E-06 10388   0.398E-02
   1 F= -.14683440E+03 E0= -.14683440E+03  d E =-.188673E-16  mag=    -0.0000
  in kB      -0.37200    -0.35340     3.97370     0.64826    -0.04360     0.12691
  largest force 6.9 meV/Å
point 5
DAV:  14    -0.146834426963E+03    0.84601E-08   -0.89588E-08  5902   0.707E-03
   1 F= -.14683443E+03 E0= -.14683443E+03  d E =-.209802E-15  mag=    -0.0000
  in kB      -0.53817    -0.62989     3.63105     0.62593     0.00571     0.15433
  largest force 4.2 meV/Å
point 6
DAV:  14    -0.146834427396E+03    0.14988E-08   -0.54408E-08  5288   0.521E-03
   1 F= -.14683443E+03 E0= -.14683443E+03  d E =-.874556E-15  mag=    -0.0000
  in kB      -0.46513    -0.54853     3.69861     0.63055    -0.02005     0.16094
  largest force 3.7 meV/Å
point 7
DAV:  14    -0.146834428703E+03   -0.42533E-07   -0.54780E-08  5216   0.550E-03
   1 F= -.14683443E+03 E0= -.14683443E+03  d E =-.421614E-14  mag=    -0.0000
  in kB      -0.50091    -0.53638     3.69201     0.62222     0.00025     0.15974
  largest force 2.4 meV/Å
point 8
DAV:  14    -0.146834428803E+03   -0.19390E-08   -0.64938E-09  5194   0.154E-03
   1 F= -.14683443E+03 E0= -.14683443E+03  d E =-.141039E-13  mag=    -0.0000
  in kB      -0.49884    -0.53480     3.69410     0.62238     0.00014     0.15992
  largest force 1.5 meV/Å
```

The last point's cell, positions and forces are:

```
  volume of cell :      339.30
      direct lattice vectors                 reciprocal lattice vectors
     6.765800200 -0.015796600 -0.017905300     0.148034690  0.058814632  0.035970739
    -2.601145500  6.536612200  0.016995100     0.000473702  0.153058647  0.043962727
    -0.990748500 -2.202383600  7.678394700     0.000344155 -0.000201625  0.130222130

 POSITION                                       TOTAL-FORCE (eV/Angst)
 -----------------------------------------------------------------------------------
     -0.49022      5.42429      2.79107         0.000374      0.000655      0.000546
     -0.95991      4.45516      3.99017         0.000421      0.000370     -0.000362
      3.08711     -0.25754      1.80064        -0.000098     -0.000294      0.000340
      0.10625     -1.33101      7.12397         0.000096      0.000466      0.000127
      3.90673      3.66992      3.30247         0.000276      0.000012     -0.000114
      2.02365      1.50022      1.25795         0.000531      0.000320     -0.000202
      3.63076      3.20582      7.07229         0.000414      0.000096      0.001420
      1.61247     -0.73448      5.66865        -0.000028     -0.000242      0.000176
      4.82597      0.44461      2.86610         0.000093      0.000095      0.000470
      1.33652      5.00368      0.40355        -0.000515      0.000176     -0.000017
      0.38296      2.91195      4.44777        -0.000733     -0.000278     -0.000192
      5.09100     -0.24319      6.87127        -0.000268     -0.000252     -0.000204
      3.87574      1.77076      4.13786         0.000027      0.000116     -0.000710
      1.36943      4.18992      6.33877         0.000303     -0.001106     -0.000708
     -1.16703      2.04605      6.23114        -0.000893     -0.000133     -0.000570
 -----------------------------------------------------------------------------------
    total drift:                                0.000685     -0.002538      0.003833
```

Strain 4 is ε₄ = 1.5%.

```
point 1
DAV:  22    -0.146826861178E+03    0.14848E-06   -0.50588E-07  6736   0.127E-02
   1 F= -.14682686E+03 E0= -.14682686E+03  d E =-.407969E-70  mag=    -0.0000
  in kB      -1.10690    -0.57370    -2.64528     0.84336    -8.60427    -1.27738
  largest force 352.7 meV/Å
point 2
DAV:  11    -0.146836777317E+03   -0.46402E-08   -0.10523E-06  7696   0.179E-02
   1 F= -.14683678E+03 E0= -.14683678E+03  d E =-.742102E-64  mag=    -0.0000
  in kB      -1.91317    -1.32956    -1.73502    -0.55257    -2.05366    -1.11181
  largest force 14.6 meV/Å
point 3
DAV:   8    -0.146836925124E+03   -0.40336E-06   -0.30223E-06 10426   0.261E-02
   1 F= -.14683693E+03 E0= -.14683693E+03  d E =-.203747E-50  mag=    -0.0000
  in kB      -1.74431    -1.42771    -1.65683    -0.51878    -2.31924    -0.74221
  largest force 7.4 meV/Å
point 4
DAV:   8    -0.146836937059E+03    0.46468E-06   -0.57549E-07  7260   0.188E-02
   1 F= -.14683694E+03 E0= -.14683694E+03  d E =-.225190E-36  mag=    -0.0000
  in kB      -1.84024    -1.48114    -1.81651    -0.53483    -2.34658    -0.81574
  largest force 6.6 meV/Å
point 5
DAV:  14    -0.146836950053E+03   -0.30574E-07   -0.80311E-08  5712   0.632E-03
   1 F= -.14683695E+03 E0= -.14683695E+03  d E =-.427451E-22  mag=    -0.0000
  in kB      -1.82483    -1.53723    -1.84072    -0.53689    -2.33248    -0.79194
  largest force 3.1 meV/Å
point 6
DAV:  14    -0.146836950565E+03   -0.10681E-06   -0.51846E-08  5312   0.520E-03
   1 F= -.14683695E+03 E0= -.14683695E+03  d E =-.942058E-22  mag=    -0.0000
  in kB      -1.85167    -1.51168    -1.80434    -0.53319    -2.32902    -0.79526
  largest force 2.6 meV/Å
point 7
DAV:  14    -0.146836950620E+03   -0.14552E-08   -0.55678E-09  5202   0.156E-03
   1 F= -.14683695E+03 E0= -.14683695E+03  d E =-.127933E-21  mag=    -0.0000
  in kB      -1.85192    -1.51180    -1.80434    -0.53306    -2.32909    -0.79524
  largest force 0.9 meV/Å
```

The last point's cell, positions and forces are:

```
  volume of cell :      342.71
      direct lattice vectors                 reciprocal lattice vectors
     6.765800200 -0.015932200 -0.018204700     0.148034690  0.058550842  0.035171900
    -2.601145500  6.536741000  0.066191400     0.000473701  0.152740813  0.042377543
    -0.990748500 -2.144213900  7.739436300     0.000344156 -0.001168590  0.128928675

 POSITION                                       TOTAL-FORCE (eV/Angst)
 -----------------------------------------------------------------------------------
     -0.47177      5.45786      2.88269        -0.000281      0.000297      0.000133
     -0.95544      4.48869      4.07617         0.000513     -0.000236     -0.000423
      3.09268     -0.23533      1.81939        -0.000402     -0.000041      0.000107
      0.10752     -1.29287      7.17205        -0.000179      0.000237     -0.000122
      3.91483      3.70618      3.36965         0.000068     -0.000082      0.000134
      2.01039      1.50185      1.24784         0.000486      0.000218      0.000200
      3.62501      3.24528      7.15511         0.000085      0.000063      0.000705
      1.61305     -0.70282      5.71124         0.000051     -0.000051      0.000207
      4.82937      0.48709      2.88279        -0.000147     -0.000171      0.000182
      1.32084      5.01587      0.46541         0.000080     -0.000163     -0.000092
      0.38446      2.94528      4.54869        -0.000351     -0.000115     -0.000482
      5.09416     -0.20263      6.91661        -0.000126     -0.000300     -0.000875
      3.88012      1.79566      4.17660        -0.000103      0.000191      0.000107
      1.35495      4.23677      6.44323         0.000762     -0.000392     -0.000119
     -1.16873      2.09647      6.32617        -0.000457      0.000543      0.000339
 -----------------------------------------------------------------------------------
    total drift:                               -0.001588     -0.002680     -0.011179
```

Strain 4 reversed is ε₄ = −1.5%.

```
point 1
DAV:  22    -0.146826617893E+03   -0.13957E-06   -0.67228E-07  7224   0.122E-02
   1 F= -.14682662E+03 E0= -.14682662E+03  d E =-.844424E-61  mag=    -0.0000
  in kB      -2.46277    -2.83699    -0.79756    -0.83078     8.75431     1.16855
  largest force 344.6 meV/Å
point 2
DAV:  10    -0.146836927069E+03   -0.47436E-07   -0.93130E-07  8440   0.160E-02
   1 F= -.14683693E+03 E0= -.14683693E+03  d E =-.120706E-24  mag=     0.0000
  in kB      -1.87817    -2.28494    -1.75133     0.49254     2.19862     0.94226
  largest force 11.4 meV/Å
point 3
DAV:   9    -0.146836981807E+03   -0.99195E-07   -0.97645E-07  7784   0.243E-02
   1 F= -.14683698E+03 E0= -.14683698E+03  d E =-.458882E-17  mag=     0.0000
  in kB      -2.00226    -2.30713    -2.03859     0.58952     2.37774     0.74837
  largest force 12.1 meV/Å
point 4
DAV:   8    -0.146837022723E+03   -0.24849E-06   -0.69692E-07  7528   0.187E-02
   1 F= -.14683702E+03 E0= -.14683702E+03  d E =-.115491E-15  mag=     0.0000
  in kB      -2.00242    -2.37984    -1.95216     0.58382     2.34398     0.77349
  largest force 4.1 meV/Å
point 5
DAV:  14    -0.146837027292E+03    0.18570E-07   -0.59629E-08  5664   0.573E-03
   1 F= -.14683703E+03 E0= -.14683703E+03  d E =-.254262E-11  mag=     0.0000
  in kB      -2.07107    -2.35752    -1.96475     0.58121     2.32995     0.78745
  largest force 2.4 meV/Å
point 6
DAV:  14    -0.146837024706E+03    0.19008E-07   -0.67836E-08  5328   0.522E-03
   1 F= -.14683702E+03 E0= -.14683702E+03  d E =-.977755E-11  mag=     0.0000
  in kB      -2.02753    -2.33611    -1.97084     0.57506     2.33164     0.77796
  largest force 3.9 meV/Å
point 7
DAV:  14    -0.146837024566E+03   -0.10024E-07   -0.12052E-07  5196   0.707E-03
   1 F= -.14683702E+03 E0= -.14683702E+03  d E =-.174548E-85  mag=     0.0000
  in kB      -2.02593    -2.31256    -1.93413     0.58913     2.31646     0.75980
  largest force 5.9 meV/Å
point 8
DAV:  14    -0.146837029604E+03    0.60390E-09   -0.83198E-08  5192   0.655E-03
   1 F= -.14683703E+03 E0= -.14683703E+03  d E =-.585984E-85  mag=     0.0000
  in kB      -2.02340    -2.33703    -1.95853     0.57829     2.32688     0.78753
  largest force 3.0 meV/Å
point 9
DAV:  14    -0.146837029632E+03   -0.89130E-10   -0.10400E-08  5170   0.241E-03
   1 F= -.14683703E+03 E0= -.14683703E+03  d E =-.172848E-84  mag=     0.0000
  in kB      -2.02487    -2.33780    -1.95928     0.57853     2.32658     0.78750
  largest force 1.6 meV/Å
```

The last point's cell, positions and forces are:

```
  volume of cell :      342.71
      direct lattice vectors                 reciprocal lattice vectors
     6.765800200 -0.015661000 -0.017967700     0.148034691  0.059085039  0.036054170
    -2.601145500  6.536483400 -0.031857800     0.000473703  0.153393700  0.044673554
    -0.990748500 -2.260553300  7.772472100     0.000344155  0.000765317  0.128925649

 POSITION                                       TOTAL-FORCE (eV/Angst)
 -----------------------------------------------------------------------------------
     -0.46196      5.40613      2.81649         0.000505     -0.000372      0.000570
     -0.93957      4.43383      4.01289         0.000178     -0.000223     -0.000172
      3.07336     -0.28147      1.82555         0.000163      0.000093     -0.000290
      0.10460     -1.39170      7.20270        -0.000075     -0.000140      0.000042
      3.92181      3.65824      3.32488        -0.000138     -0.000236      0.000168
      1.98498      1.46300      1.27549         0.000149     -0.000003      0.000214
      3.61999      3.14813      7.08705        -0.000538      0.000177      0.000111
      1.62732     -0.77806      5.76433         0.000032      0.000017     -0.000186
      4.83130      0.44065      2.84736         0.000257      0.000357     -0.000219
      1.31043      4.99153      0.35957         0.001141      0.000337     -0.000179
      0.39216      2.88270      4.48103        -0.000228     -0.000306     -0.000349
      5.10011     -0.29093      6.92373         0.000064     -0.000234     -0.000094
      3.88958      1.75041      4.14171         0.000270      0.000091      0.000071
      1.34696      4.14340      6.40320        -0.000630     -0.000599      0.000888
     -1.16962      1.99317      6.24680        -0.001149      0.001041     -0.000575
 -----------------------------------------------------------------------------------
    total drift:                                0.000878      0.005459     -0.000719
```

Strain 5 is ε₅ = 1.5%.

```
point 1
DAV:  22    -0.146828772001E+03    0.17661E-06   -0.56884E-07  6708   0.144E-02
   1 F= -.14682877E+03 E0= -.14682877E+03  d E =-.126303E-78  mag=    -0.0000
  in kB      -3.24232    -0.73741    -0.09480     0.64651    -1.17750    -7.34153
  largest force 332.8 meV/Å
point 2
DAV:  10    -0.146837398065E+03    0.68962E-06   -0.90974E-07  7942   0.244E-02
   1 F= -.14683740E+03 E0= -.14683740E+03  d E =-.127423E-55  mag=     0.0000
  in kB      -2.14339    -2.83038    -2.20597    -0.21217    -0.92485    -1.57569
  largest force 20.3 meV/Å
point 3
DAV:   9    -0.146837410184E+03    0.32879E-06   -0.38891E-06 10948   0.340E-02
   1 F= -.14683741E+03 E0= -.14683741E+03  d E =-.559592E-33  mag=     0.0000
  in kB      -2.29145    -2.37146    -1.78426    -0.08480    -0.80785    -1.99164
  largest force 23.3 meV/Å
point 4
DAV:   8    -0.146837604474E+03    0.55732E-06   -0.26422E-06 10478   0.267E-02
   1 F= -.14683760E+03 E0= -.14683760E+03  d E =-.154658E-26  mag=     0.0000
  in kB      -2.23023    -2.42841    -1.97378    -0.13459    -0.75639    -2.02759
  largest force 5.7 meV/Å
point 5
DAV:  14    -0.146837612542E+03    0.43619E-07   -0.75325E-08  5938   0.668E-03
   1 F= -.14683761E+03 E0= -.14683761E+03  d E =-.147190E-24  mag=     0.0000
  in kB      -2.36272    -2.53338    -2.04149    -0.12023    -0.81194    -1.96332
  largest force 4.0 meV/Å
point 6
DAV:  14    -0.146837613469E+03    0.68485E-08   -0.69938E-08  5460   0.664E-03
   1 F= -.14683761E+03 E0= -.14683761E+03  d E =-.379576E-23  mag=     0.0000
  in kB      -2.28995    -2.51464    -1.97489    -0.12914    -0.80609    -1.96237
  largest force 3.9 meV/Å
point 7
DAV:  14    -0.146837615553E+03   -0.44565E-08   -0.46182E-08  5250   0.555E-03
   1 F= -.14683762E+03 E0= -.14683762E+03  d E =-.375191E-22  mag=     0.0000
  in kB      -2.32206    -2.50985    -2.05361    -0.13738    -0.77416    -1.97400
  largest force 2.6 meV/Å
point 8
DAV:  14    -0.146837615631E+03    0.12787E-08   -0.63355E-09  5202   0.160E-03
   1 F= -.14683762E+03 E0= -.14683762E+03  d E =-.406789E-21  mag=     0.0000
  in kB      -2.32022    -2.50829    -2.05182    -0.13704    -0.77430    -1.97408
  largest force 1.9 meV/Å
```

The last point's cell, positions and forces are:

```
  volume of cell :      342.71
      direct lattice vectors                 reciprocal lattice vectors
     6.765664600 -0.015796600  0.032657300     0.147775919  0.058814631  0.034502711
    -2.601016700  6.536612200 -0.002341800     0.000147287  0.153058647  0.043521996
    -0.932578800 -2.202383600  7.748523600    -0.000622779 -0.000201625  0.128924580

 POSITION                                       TOTAL-FORCE (eV/Angst)
 -----------------------------------------------------------------------------------
     -0.45125      5.43468      2.84484         0.000972      0.000197      0.000276
     -0.91605      4.46130      4.04323         0.000001      0.000399      0.000103
      3.09231     -0.25075      1.83656        -0.000440     -0.000089     -0.000173
      0.15932     -1.34113      7.20136         0.000249     -0.000058     -0.000339
      3.94633      3.68238      3.40264         0.000322      0.000040      0.000042
      1.99675      1.48613      1.28180        -0.000357      0.000198      0.000112
      3.67687      3.19697      7.16053         0.000602      0.000040      0.000063
      1.66976     -0.73786      5.75208         0.000123      0.000135      0.000191
      4.84449      0.46682      2.87834         0.000373      0.000280     -0.000711
      1.31436      5.00736      0.40520        -0.000734     -0.000011     -0.000461
      0.42448      2.91496      4.50455         0.000170      0.000158      0.000075
      5.14646     -0.25212      6.97311        -0.000004      0.000394      0.000700
      3.91652      1.76493      4.19578        -0.000241     -0.000171      0.000183
      1.41841      4.18425      6.40639        -0.000448     -0.001644      0.000954
     -1.12016      2.03826      6.28151        -0.000590      0.000132     -0.001014
 -----------------------------------------------------------------------------------
    total drift:                                0.000594     -0.003627      0.008377
```

Strain 5 reversed is ε₅ = −1.5%.

```
point 1
DAV:  22    -0.146828933548E+03   -0.12594E-06   -0.52402E-07  6610   0.117E-02
   1 F= -.14682893E+03 E0= -.14682893E+03  d E =-.371142E-11  mag=    -0.0000
  in kB      -0.21246    -2.80924    -3.43400    -0.57461     1.26795     7.32549
  largest force 325.8 meV/Å
point 2
DAV:  11    -0.146837294104E+03   -0.73927E-06   -0.60547E-07  7612   0.215E-02
   1 F= -.14683729E+03 E0= -.14683729E+03  d E =-.458466E-64  mag=     0.0000
  in kB      -1.49639    -1.02156    -1.54078     0.17577     1.03111     1.60716
  largest force 14.9 meV/Å
point 3
DAV:   8    -0.146837451366E+03    0.65960E-06   -0.13517E-06  8122   0.186E-02
   1 F= -.14683745E+03 E0= -.14683745E+03  d E =-.715623E-47  mag=     0.0000
  in kB      -1.41032    -1.16373    -1.75759     0.10318     0.87033     2.05363
  largest force 9.0 meV/Å
point 4
DAV:   8    -0.146837455101E+03   -0.63721E-07   -0.48190E-07  7376   0.176E-02
   1 F= -.14683746E+03 E0= -.14683746E+03  d E =-.121678E-34  mag=     0.0000
  in kB      -1.48101    -1.16977    -1.73963     0.11138     0.86497     2.02726
  largest force 7.4 meV/Å
point 5
DAV:  14    -0.146837463720E+03    0.60389E-07   -0.66814E-08  5744   0.569E-03
   1 F= -.14683746E+03 E0= -.14683746E+03  d E =-.103568E-21  mag=     0.0000
  in kB      -1.46954    -1.18830    -1.78091     0.11166     0.89992     2.01176
  largest force 2.3 meV/Å
point 6
DAV:  14    -0.146837463743E+03   -0.28740E-09   -0.79831E-09  5290   0.192E-03
   1 F= -.14683746E+03 E0= -.14683746E+03  d E =-.425177E-18  mag=     0.0000
  in kB      -1.47346    -1.19214    -1.78455     0.11161     0.89960     2.01108
  largest force 1.5 meV/Å
```

The last point's cell, positions and forces are:

```
  volume of cell :      342.71
      direct lattice vectors                 reciprocal lattice vectors
     6.765935800 -0.015796600 -0.068829700     0.148310117  0.058814634  0.036723359
    -2.601274300  6.536612200  0.036675400     0.000800170  0.153058646  0.043529102
    -1.048918200 -2.202383600  7.763384800     0.001311128 -0.000201625  0.128929743

 POSITION                                       TOTAL-FORCE (eV/Angst)
 -----------------------------------------------------------------------------------
     -0.48415      5.42721      2.85175         0.000278      0.000097     -0.000103
     -0.97939      4.45980      4.04431         0.000355      0.000112     -0.000078
      3.07318     -0.26535      1.80870        -0.000044     -0.000428      0.000209
      0.05354     -1.34321      7.17190         0.000071     -0.000130     -0.000237
      3.88869      3.68131      3.29286         0.000421     -0.000434      0.000135
      1.99906      1.47955      1.24042        -0.000117     -0.000101      0.000324
      3.56756      3.19707      7.08375         0.000373     -0.000111      0.000214
      1.57234     -0.74438      5.72214         0.000198     -0.000113      0.000043
      4.81421      0.46110      2.85492         0.000065      0.000349     -0.000349
      1.32043      5.00248      0.42055         0.000060     -0.000092     -0.000159
      0.35000      2.91078      4.52504         0.000252     -0.000255     -0.000137
      5.04900     -0.24189      6.86109         0.000313      0.000280      0.000521
      3.85219      1.78131      4.12538         0.000106     -0.000447     -0.000264
      1.28527      4.19589      6.43615        -0.001121      0.000646      0.000600
     -1.21765      2.05450      6.29949        -0.001210      0.000626     -0.000719
 -----------------------------------------------------------------------------------
    total drift:                               -0.002621      0.007330      0.001920
```

Strain 6 is ε₆ = 1.5%.

```
point 1
DAV:  22    -0.146827062459E+03    0.73196E-08   -0.47081E-07  6636   0.136E-02
   1 F= -.14682706E+03 E0= -.14682706E+03  d E =-.356596E-16  mag=    -0.0000
  in kB      -2.26604    -0.67820    -3.08486    -8.51485     0.87076     0.61449
  largest force 299.4 meV/Å
point 2
DAV:  13    -0.146837840173E+03   -0.10701E-06   -0.42650E-07  6716   0.135E-02
   1 F= -.14683784E+03 E0= -.14683784E+03  d E =-.811350E-37  mag=    -0.0000
  in kB      -2.88351    -2.04208    -2.91572    -1.54794    -0.51355    -0.18516
  largest force 16.6 meV/Å
point 3
DAV:   8    -0.146837914980E+03   -0.14750E-06   -0.87719E-07  7966   0.196E-02
   1 F= -.14683791E+03 E0= -.14683791E+03  d E =-.454708E-29  mag=     0.0000
  in kB      -3.01959    -2.00255    -2.74788    -1.65290    -0.55278    -0.21062
  largest force 8.3 meV/Å
point 4
DAV:  10    -0.146837926846E+03   -0.61284E-06   -0.31715E-07  6424   0.128E-02
   1 F= -.14683793E+03 E0= -.14683793E+03  d E =-.738677E-20  mag=     0.0000
  in kB      -2.98664    -2.08308    -2.83275    -1.73597    -0.53716    -0.14878
  largest force 5.0 meV/Å
point 5
DAV:  14    -0.146837926988E+03   -0.31685E-07   -0.62425E-08  5636   0.614E-03
   1 F= -.14683793E+03 E0= -.14683793E+03  d E =-.136952E-18  mag=    -0.0000
  in kB      -3.03645    -2.05624    -2.84312    -1.70215    -0.52846    -0.16748
  largest force 3.4 meV/Å
point 6
DAV:  14    -0.146837928518E+03   -0.19711E-07   -0.43729E-08  5440   0.548E-03
   1 F= -.14683793E+03 E0= -.14683793E+03  d E =-.327121E-18  mag=     0.0000
  in kB      -2.99962    -2.01374    -2.74452    -1.67473    -0.55379    -0.20225
  largest force 2.5 meV/Å
point 7
DAV:  14    -0.146837928513E+03    0.26375E-09   -0.51652E-09  5192   0.168E-03
   1 F= -.14683793E+03 E0= -.14683793E+03  d E =-.463649E-18  mag=     0.0000
  in kB      -3.00064    -2.01442    -2.74650    -1.67523    -0.55383    -0.20251
  largest force 1.6 meV/Å
```

The last point's cell, positions and forces are:

```
  volume of cell :      342.71
      direct lattice vectors                 reciprocal lattice vectors
     6.765681700  0.034946900 -0.018086200     0.147601884  0.057707618  0.035611032
    -2.552120900  6.517103600  0.017166800    -0.000674276  0.153063704  0.043523100
    -1.007266400 -2.209814200  7.755954200     0.000345687 -0.000204218  0.128919910

 POSITION                                       TOTAL-FORCE (eV/Angst)
 -----------------------------------------------------------------------------------
     -0.41560      5.42663      2.85671         0.000084     -0.000684     -0.000144
     -0.91003      4.45064      4.04213        -0.000045      0.000311      0.000364
      3.08065     -0.24187      1.82681         0.000013      0.000050      0.000224
      0.08221     -1.34013      7.18980         0.000490      0.000142     -0.000069
      3.96117      3.71865      3.32967         0.000551     -0.000287      0.000146
      1.98955      1.49466      1.26515         0.000209      0.000189      0.000231
      3.65015      3.23054      7.11895         0.000020      0.000078      0.001017
      1.59451     -0.73104      5.73807        -0.000017      0.000474      0.000177
      4.83585      0.48543      2.85653         0.000312      0.001370      0.000375
      1.36158      5.00715      0.41060         0.000131      0.000997     -0.000778
      0.42543      2.90926      4.52608        -0.001218     -0.000443     -0.000272
      5.07260     -0.19688      6.92275        -0.000445     -0.000601      0.000310
      3.91535      1.81260      4.15011        -0.000269     -0.000299      0.000239
      1.36951      4.21323      6.43398        -0.000321     -0.000862     -0.001332
     -1.14106      2.03204      6.28585         0.000506     -0.000434     -0.000485
 -----------------------------------------------------------------------------------
    total drift:                               -0.006432      0.001655      0.012737
```

Strain 6 reversed is ε₆ = −1.5%.

```
point 1
DAV:  22    -0.146827095341E+03   -0.20881E-06   -0.49105E-07  6548   0.106E-02
   1 F= -.14682710E+03 E0= -.14682710E+03  d E =-.247874E-15  mag=    -0.0000
  in kB      -1.19398    -2.67661    -0.54442     8.42777    -0.80082    -0.60430
  largest force 300.2 meV/Å
point 2
DAV:  13    -0.146837674300E+03   -0.14421E-06   -0.74002E-07  6736   0.142E-02
   1 F= -.14683767E+03 E0= -.14683767E+03  d E =-.341694E-41  mag=    -0.0000
  in kB      -0.74968    -1.39576    -1.05505     1.28458     0.65211     0.14734
  largest force 17.9 meV/Å
point 3
DAV:  11    -0.146837841305E+03    0.53243E-06   -0.32261E-07  6708   0.136E-02
   1 F= -.14683784E+03 E0= -.14683784E+03  d E =-.388913E-29  mag=    -0.0000
  in kB      -0.68064    -1.53819    -0.90220     1.66998     0.55373     0.14398
  largest force 10.3 meV/Å
point 4
DAV:   9    -0.146837877366E+03    0.60572E-06   -0.48852E-07  6824   0.206E-02
   1 F= -.14683788E+03 E0= -.14683788E+03  d E =-.179629E-21  mag=    -0.0000
  in kB      -0.83098    -1.57852    -1.00930     1.78850     0.57679     0.15627
  largest force 5.3 meV/Å
point 5
DAV:  14    -0.146837868425E+03    0.59641E-07   -0.74687E-08  5636   0.657E-03
   1 F= -.14683787E+03 E0= -.14683787E+03  d E =-.126520E-14  mag=    -0.0000
  in kB      -0.76086    -1.59097    -0.98801     1.73887     0.57504     0.15667
  largest force 2.9 meV/Å
point 6
DAV:  14    -0.146837881726E+03   -0.12824E-07   -0.46935E-08  5320   0.417E-03
   1 F= -.14683788E+03 E0= -.14683788E+03  d E =-.329400E-14  mag=    -0.0000
  in kB      -0.75782    -1.56682    -0.98679     1.70699     0.57926     0.14963
  largest force 1.6 meV/Å
point 7
DAV:  14    -0.146837881777E+03   -0.16917E-08   -0.60746E-09  5178   0.155E-03
   1 F= -.14683788E+03 E0= -.14683788E+03  d E =-.630096E-14  mag=    -0.0000
  in kB      -0.76229    -1.57205    -0.99086     1.70734     0.57934     0.14930
  largest force 1.5 meV/Å
```

The last point's cell, positions and forces are:

```
  volume of cell :      342.71
      direct lattice vectors                 reciprocal lattice vectors
     6.765918700 -0.066540100 -0.018086200     0.148484152  0.059928263  0.035611031
    -2.650170100  6.556120800  0.017166800     0.001621733  0.153070809  0.043523100
    -0.974230600 -2.194953000  7.755954200     0.000342662 -0.000199055  0.128919910

 POSITION                                       TOTAL-FORCE (eV/Angst)
 -----------------------------------------------------------------------------------
     -0.51741      5.43670      2.84237        -0.001243      0.000378     -0.000219
     -0.98432      4.47078      4.04616         0.000114     -0.000196     -0.000149
      3.08540     -0.27435      1.81820         0.000073     -0.000460      0.000214
      0.12959     -1.34442      7.18394        -0.000002     -0.000140      0.000081
      3.87602      3.64536      3.36433        -0.000358     -0.000026     -0.000034
      2.00492      1.47019      1.25794        -0.000408      0.000111     -0.000143
      3.59316      3.16339      7.12394        -0.000091     -0.000502     -0.000242
      1.64685     -0.75126      5.73735         0.000159     -0.000516     -0.000073
      4.82515      0.44311      2.87286         0.000048     -0.000828     -0.000067
      1.27057      5.00036      0.41533         0.000633     -0.000193      0.000263
      0.35045      2.91744      4.50468         0.000848     -0.000361     -0.000017
      5.12232     -0.29629      6.91304        -0.000173      0.000536      0.000103
      3.85553      1.73340      4.16816         0.000322      0.000157      0.000252
      1.33134      4.16712      6.41264        -0.000313      0.001386     -0.000418
     -1.19857      2.05990      6.29227         0.000390      0.000653      0.000451
 -----------------------------------------------------------------------------------
    total drift:                                0.004826      0.005127      0.001316
```

### From the stresses to their changes

With a finite basis, VASP's normal stresses carry an offset, which its energies don't, and which falls as one over the volume. It can be read from any strain that changes the volume, provided that both its cells settled and stayed in the same state. Between the two signs, Simpson's rule gives the work per volume as (σ₊ + 4σ₀ + σ₋)·ε/3, and the excess of that over the rise in energy per volume, divided by the change in relative volume, is the offset.

| strain | work (MPa) | rise in energy (MPa) | change in relative volume | offset (GPa) |
| --- | --- | --- | --- | --- |
| 1 | 3.73 | -0.40 | 0.020 | 0.207 |
| 2 | 3.73 | -0.52 | 0.020 | 0.213 |
| 3 | 3.81 | -0.31 | 0.020 | 0.206 |

Their median, 0.207 GPa, times the unstrained volume over the cell's own, is taken off every normal stress from here on. The values span 0.007 GPa. That leaves the unstrained cell with a stress of -0.017 -0.017 -0.014 -0.004 0.001 0.000 GPa.

Strain 1. Less the offset, the relaxed stress is 0.393 0.080 0.121 -0.012 0.032 0.070 GPa, and the opposite strain's -0.446 -0.124 -0.162 0.003 -0.024 -0.078. Half their difference is 0.420 0.102 0.141 -0.007 0.028 0.074 GPa. From the first points, with the atoms clamped, it is 1.293 0.440 0.394 -0.045 0.101 0.036 GPa. The atoms relaxed away from where the strain put them. Taking half the difference between the two signs, the root mean square and the largest shift of each element are, in mÅ: O 17.5 and 17.5; Si 11.1 and 12.1; S 22.7 and 36.2; Mn 16.3 and 21.3.

Strain 2. Less the offset, the relaxed stress is 0.075 0.438 0.118 -0.027 0.042 0.023 GPa, and the opposite strain's -0.116 -0.489 -0.148 0.032 -0.049 -0.012. Half their difference is 0.095 0.464 0.133 -0.029 0.046 0.017 GPa. From the first points, with the atoms clamped, it is 0.440 1.632 0.482 -0.076 -0.069 -0.067 GPa. The atoms relaxed away from where the strain put them. Taking half the difference between the two signs, the root mean square and the largest shift of each element are, in mÅ: O 14.3 and 14.3; Si 10.0 and 12.1; S 21.3 and 33.2; Mn 19.8 and 26.2.

Strain 3. Less the offset, the relaxed stress is 0.120 0.115 0.539 -0.014 0.006 0.060 GPa, and the opposite strain's -0.159 -0.155 -0.578 0.000 -0.016 -0.062. Half their difference is 0.139 0.135 0.559 -0.007 0.011 0.061 GPa. From the first points, with the atoms clamped, it is 0.394 0.482 1.272 0.062 -0.111 0.085 GPa. The atoms relaxed away from where the strain put them. Taking half the difference between the two signs, the root mean square and the largest shift of each element are, in mÅ: O 37.2 and 37.2; Si 14.0 and 18.8; S 24.5 and 34.5; Mn 19.1 and 26.5.

Strain 4. Less the offset, the relaxed stress is -0.021 -0.056 -0.026 0.233 0.080 0.053 GPa, and the opposite strain's -0.004 0.027 -0.011 -0.233 -0.079 -0.058. Half their difference is -0.009 -0.041 -0.008 0.233 0.079 0.056 GPa. From the first points, with the atoms clamped, it is -0.068 -0.113 0.092 0.868 0.122 -0.084 GPa. The atoms relaxed away from where the strain put them. Taking half the difference between the two signs, the root mean square and the largest shift of each element are, in mÅ: O 10.1 and 10.1; Si 10.1 and 13.5; S 16.6 and 29.7; Mn 19.5 and 24.8.

Strain 5. Less the offset, the relaxed stress is 0.025 0.044 -0.002 0.077 0.197 0.014 GPa, and the opposite strain's -0.059 -0.087 -0.028 -0.090 -0.201 -0.011. Half their difference is 0.042 0.066 0.013 0.084 0.199 0.012 GPa. From the first points, with the atoms clamped, it is 0.151 -0.104 -0.167 0.122 0.733 -0.061 GPa. The atoms relaxed away from where the strain put them. Taking half the difference between the two signs, the root mean square and the largest shift of each element are, in mÅ: O 6.2 and 6.2; Si 11.5 and 14.0; S 17.1 and 25.8; Mn 23.1 and 31.6.

Strain 6. Less the offset, the relaxed stress is 0.093 -0.005 0.068 0.055 0.020 0.168 GPa, and the opposite strain's -0.130 -0.049 -0.108 -0.058 -0.015 -0.171. Half their difference is 0.112 0.022 0.088 0.057 0.018 0.169 GPa. From the first points, with the atoms clamped, it is 0.054 -0.100 0.127 -0.084 -0.061 0.847 GPa. The atoms relaxed away from where the strain put them. Taking half the difference between the two signs, the root mean square and the largest shift of each element are, in mÅ: O 12.5 and 12.5; Si 9.8 and 14.0; S 19.5 and 26.2; Mn 18.0 and 20.8.

### Checks

The energies give a second estimate of each strain's stiffness, ε·Cε/|ε|², which owes nothing to the stresses. It can be much noisier, since the number of plane waves changes in steps with the cell, and so is only a check against gross errors. The sag is the work done on a cell, by the trapezoid rule, less its rise in energy, as a mean over the two signs. It is near zero if the response is linear, and large if the atoms or electrons fell into another state.

| strain | stiffness from the stresses (GPa) | from the energies (GPa) | mean sag (meV/atom) | largest shift of an atom (mÅ) | largest stress that the fit misses (GPa) |
| --- | --- | --- | --- | --- | --- |
| 1 | 42.0 | 42.2 | -0.001 | 37.6 | 0.004 |
| 2 | 46.4 | 45.8 | 0.004 | 33.3 | 0.004 |
| 3 | 55.9 | 55.3 | 0.004 | 38.7 | 0.002 |
| 4 | 15.5 | 15.3 | 0.003 | 30.0 | 0.002 |
| 5 | 13.3 | 13.0 | 0.004 | 33.0 | 0.003 |
| 6 | 11.3 | 11.5 | -0.004 | 26.2 | 0.003 |

To test the k-mesh, strain 1's relaxed cells were calculated again on a 6×6×5 mesh, without relaxing further. Less the offset, the stress came out, in GPa, as:

```
strain 1          0.3919 0.0793 0.1193 -0.0120 0.0324 0.0695
strain 1 reversed -0.4471 -0.1247 -0.1631 0.0024 -0.0239 -0.0779
```

Divided by the strain's smallest component, 1%, the change in half their difference moves a constant by at most 0.01 GPa.

To test the strain's size, strain 6 was repeated at half of it.

For ε₆ = 0.75%, the points were:

```
point 1
DAV:  22    -0.146837244044E+03   -0.15760E-07   -0.46248E-07  6732   0.128E-02
   1 F= -.14683724E+03 E0= -.14683724E+03  d E =-.183765E-22  mag=    -0.0000
  in kB      -2.11078    -1.32456    -2.51728    -4.24965     0.46157     0.30333
  largest force 150.2 meV/Å
point 2
DAV:   9    -0.146839913047E+03   -0.52218E-06   -0.25389E-06  9904   0.269E-02
   1 F= -.14683991E+03 E0= -.14683991E+03  d E =-.501295E-59  mag=    -0.0000
  in kB      -2.45914    -2.02366    -2.47710    -0.77945    -0.23466    -0.09967
  largest force 9.1 meV/Å
point 3
DAV:   9    -0.146839908303E+03   -0.13706E-06   -0.58791E-07  6704   0.146E-02
   1 F= -.14683991E+03 E0= -.14683991E+03  d E =-.117282E-49  mag=    -0.0000
  in kB      -2.33528    -2.03204    -2.41020    -0.94612    -0.24480    -0.05396
  largest force 7.8 meV/Å
point 4
DAV:  10    -0.146839926498E+03   -0.26019E-06   -0.29770E-07  6320   0.135E-02
   1 F= -.14683993E+03 E0= -.14683993E+03  d E =-.240153E-42  mag=    -0.0000
  in kB      -2.44549    -2.00186    -2.40778    -0.97882    -0.23106    -0.07264
  largest force 4.9 meV/Å
point 5
DAV:  14    -0.146839930828E+03   -0.51354E-07   -0.53529E-08  5656   0.630E-03
   1 F= -.14683993E+03 E0= -.14683993E+03  d E =-.154428E-33  mag=    -0.0000
  in kB      -2.39147    -1.96373    -2.35839    -0.86708    -0.25250    -0.08615
  largest force 3.2 meV/Å
point 6
DAV:  14    -0.146839930813E+03   -0.87020E-08   -0.61421E-08  5250   0.493E-03
   1 F= -.14683993E+03 E0= -.14683993E+03  d E =-.384185E-26  mag=    -0.0000
  in kB      -2.41456    -1.98533    -2.39839    -0.89170    -0.25106    -0.08233
  largest force 2.1 meV/Å
point 7
DAV:  14    -0.146839930788E+03   -0.33651E-08   -0.94165E-09  5204   0.185E-03
   1 F= -.14683993E+03 E0= -.14683993E+03  d E =-.280712E-20  mag=    -0.0000
  in kB      -2.41502    -1.98493    -2.39872    -0.89175    -0.25106    -0.08205
  largest force 1.6 meV/Å
```

For ε₆ = −0.75%, the points were:

```
point 1
DAV:  22    -0.146837255580E+03   -0.23911E-06   -0.50798E-07  6544   0.115E-02
   1 F= -.14683726E+03 E0= -.14683726E+03  d E =-.508457E-17  mag=    -0.0000
  in kB      -1.57522    -2.32732    -1.25335     4.22284    -0.37283    -0.30578
  largest force 149.5 meV/Å
point 2
DAV:  11    -0.146839917865E+03    0.45838E-06   -0.38958E-07  6920   0.151E-02
   1 F= -.14683992E+03 E0= -.14683992E+03  d E =-.123693E-53  mag=    -0.0000
  in kB      -1.35634    -1.67707    -1.49132     0.69867     0.31916     0.05975
  largest force 8.9 meV/Å
point 3
DAV:   7    -0.146839954315E+03    0.55423E-06   -0.23710E-06 10876   0.158E-02
   1 F= -.14683995E+03 E0= -.14683995E+03  d E =-.380889E-39  mag=    -0.0000
  in kB      -1.32518    -1.71116    -1.43582     0.85261     0.30502     0.05379
  largest force 2.9 meV/Å
point 4
DAV:   9    -0.146839958977E+03    0.37338E-06   -0.20434E-07  6544   0.112E-02
   1 F= -.14683996E+03 E0= -.14683996E+03  d E =-.155038E-25  mag=    -0.0000
  in kB      -1.37469    -1.73099    -1.46738     0.89351     0.31033     0.05503
  largest force 3.6 meV/Å
point 5
DAV:  14    -0.146839959111E+03    0.27578E-07   -0.80502E-08  5656   0.598E-03
   1 F= -.14683996E+03 E0= -.14683996E+03  d E =-.586180E-21  mag=    -0.0000
  in kB      -1.35022    -1.74918    -1.45934     0.87978     0.30367     0.06454
  largest force 2.9 meV/Å
point 6
DAV:  14    -0.146839959089E+03   -0.33360E-08   -0.91977E-09  5300   0.245E-03
   1 F= -.14683996E+03 E0= -.14683996E+03  d E =-.780420E-19  mag=    -0.0000
  in kB      -1.35075    -1.74971    -1.45985     0.87951     0.30383     0.06498
  largest force 1.3 meV/Å
```

Less the offset, the relaxed stress is 0.035 -0.008 0.033 0.025 0.008 0.089 GPa, and the opposite strain's -0.072 -0.032 -0.061 -0.030 -0.006 -0.088. Half their difference is 0.053 0.012 0.047 0.028 0.007 0.089 GPa. Doubled, that is 0.106 0.024 0.094 0.055 0.015 0.177 GPa, against the whole strain's 0.112 0.022 0.088 0.057 0.018 0.169. The difference has a part of 0.0007 GPa that is common to the three normal stresses, and at most 0.0080 GPa besides. The first is read as noise in the pressure, which any strain would have, and over a normal strain of 1% it is 0.07 GPa in a constant. The second holds noise as well as any curvature, and over the whole strain's smallest component, 1.5%, it is 0.53 GPa.

### The tensor

A least-squares fit of a tensor with the crystal's symmetry to all these stresses has 15 to spare. It leaves at most 0.35 GPa unexplained in a constant, and a standard deviation of 0.20 GPa. With the atoms relaxed it is, in GPa:

```
    42.0      9.9     14.0     -0.6      2.8      7.4
     9.9     46.4     13.4     -2.8      4.4      1.6
    14.0     13.4     55.9     -0.6      1.0      5.9
    -0.6     -2.8     -0.6     15.5      5.4      3.7
     2.8      4.4      1.0      5.4     13.3      1.0
     7.4      1.6      5.9      3.7      1.0     11.3
```

With the atoms clamped it is:

```
   129.3     44.0     39.4     -4.5     10.1      3.6
    44.0    163.2     48.2     -7.6     -6.9     -6.7
    39.4     48.2    127.2      6.2    -11.1      8.5
    -4.5     -7.6      6.2     57.9      8.2     -5.6
    10.1     -6.9    -11.1      8.2     48.9     -4.1
     3.6     -6.7      8.5     -5.6     -4.1     56.5
```

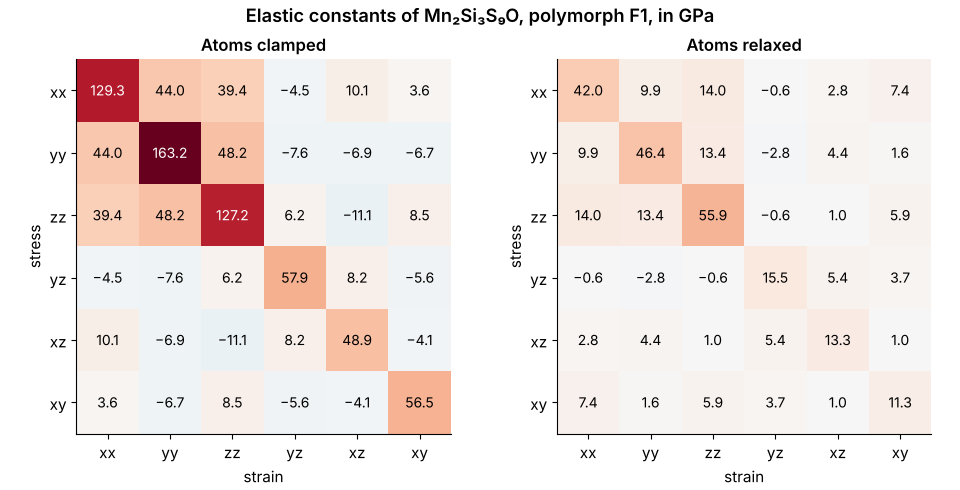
The elastic constants of polymorph F1 in GPa, with the atoms carried along by the strain (left) and after they relax (right). The atoms' own relaxation lowers the six diagonal constants by 56 to 80%.

The error bar of a constant is taken as the root of the summed squares of the fit's scatter, the change with the mesh and the change with the size of the strain, which is √(0.20² + 0.01² + 0.53²) = 0.57 GPa. A constant with an index of 1, 2 or 3 also has the noise in the pressure, which makes √(0.57² + 0.07²) = 0.57 GPa. It covers those alone, as far as the runs here test them. It leaves out the cutoff, the Fourier grids, the limit on forces, the stress left in the unstrained cell, the functional's error and the effect of temperature.

A crystal is mechanically stable if every strain costs energy, which needs all six eigenvalues to be positive in Kelvin's form, where each shear's row and column is multiplied by √2. They are 12.4, 19.2, 33.3, 38.7, 42.7 and 77.9 GPa. It is mechanically stable, since the tensor's least eigenvalue is 12.4 GPa, for a strain in the proportions ε₁ = −0.28, ε₂ = −0.12, ε₄ = −0.88, ε₅ = 0.73, ε₆ = 1. This tests uniform strains only. The atoms relax within each strained cell's own size and symmetry, so an unstable vibration need not show.

### A polycrystal's moduli

The compliance is the tensor's inverse. In 1/TPa it is:

```
   30.01    -3.38    -4.55     7.19    -6.43   -18.72
   -3.38    25.24    -4.91     8.08   -10.65    -0.41
   -4.55    -4.91    21.05     1.18     1.20    -7.90
    7.19     8.08     1.18    87.06   -37.47   -32.03
   -6.43   -10.65     1.20   -37.47    94.75     9.10
  -18.72    -0.41    -7.90   -32.03     9.10   115.06
```

Voigt's bound gives every grain the same strain. With A = C₁₁ + C₂₂ + C₃₃ = 144.2, B = C₁₂ + C₁₃ + C₂₃ = 37.3 and D = C₄₄ + C₅₅ + C₆₆ = 40.1 GPa, the bulk modulus is (A + 2B)/9 = 24.3 GPa and the shear modulus (A − B + 3D)/15 = 15.1 GPa. Reuss's bound gives every grain the same stress. The same sums of the compliance are A′ = 76.30, B′ = -12.85 and D′ = 296.87 per TPa, so the bulk modulus is 1/(A′ + 2B′) = 19.8 GPa and the shear modulus 15/(4A′ − 4B′ + 3D′) = 12.0 GPa.

Hill's means of the two bounds are K = 22.0 GPa and G = 13.6 GPa. Young's modulus is then 9KG/(3K + G) = 33.8 GPa, and Poisson's ratio (3K − 2G)/(6K + 2G) = 0.244. The universal index of anisotropy comes from the ratios of the bounds, as 5 × 15.139/12.027 + 24.317/19.761 − 6 = 1.52, where an isotropic solid has 0.

Pugh's ratio K/G is 1.62. The larger it is, the more easily the crystal shears for its resistance to compression.

### How it depends on direction

Written with four indices, C_ijkl is the entry of Voigt's matrix, and S_ijkl is that of the compliance above, halved for each of its two pairs of indices that is a shear. Along a unit vector n, Young's modulus is 1/(S_ijkl n_i n_j n_k n_l), and the linear compressibility, by which a pressure shortens that direction, is S_ijkk n_i n_j. The shear modulus and Poisson's ratio also depend on a second direction at right angles, so the table has their ranges. The squares of the three sound speeds are the eigenvalues of C_ijkl n_j n_l over the density. The directions are those of the conventional cell.

| direction | Young's modulus (GPa) | linear compressibility (1/TPa) | shear modulus (GPa) | Poisson's ratio | sound speeds (km/s) |
| --- | --- | --- | --- | --- | --- |
| [1 0 0] | 33.2 | 22.18 | 8.4 to 11.0 | 0.01 to 0.25 | 1.99, 2.32, 4.26 |
| [0 1 0] | 29.2 | 26.99 | 7.5 to 11.3 | 0.02 to 0.19 | 1.75, 2.29, 4.18 |
| [0 0 1] | 48.0 | 8.83 | 9.2 to 14.7 | 0.22 to 0.36 | 2.14, 2.67, 4.81 |
| [1 1 0] | 30.9 | 6.17 | 15.5 to 20.7 | 0.26 to 0.55 | 2.64, 2.93, 4.40 |
| [1 −1 0] | 19.1 | 33.15 | 7.7 to 18.4 | -0.01 to 0.38 | 1.77, 2.77, 3.46 |
| [1 0 1] | 27.3 | 8.84 | 15.0 to 20.9 | 0.34 to 0.42 | 2.53, 2.93, 4.34 |
| [1 0 −1] | 35.3 | 18.57 | 7.1 to 17.3 | -0.10 to 0.45 | 1.86, 2.67, 4.42 |
| [0 1 1] | 19.3 | 29.54 | 10.6 to 18.9 | 0.16 to 0.27 | 1.99, 2.81, 4.07 |
| [0 1 −1] | 37.7 | 8.03 | 9.8 to 16.7 | 0.05 to 0.65 | 2.04, 2.80, 4.54 |
| [1 1 1] | 51.4 | 11.53 | 8.6 to 16.3 | 0.06 to 0.35 | 2.04, 2.71, 4.95 |
| [1 1 −1] | 34.2 | 5.40 | 13.5 to 17.0 | 0.17 to 0.65 | 2.47, 2.75, 4.53 |
| [1 −1 1] | 27.7 | 16.38 | 9.5 to 16.3 | 0.20 to 0.35 | 2.31, 2.71, 4.05 |
| [1 −1 −1] | 16.7 | 34.50 | 11.7 to 15.5 | 0.16 to 0.27 | 2.11, 2.60, 3.62 |

Over all directions, given as Cartesian unit vectors, Young's modulus runs from 14.2 GPa along (0.64, -0.59, -0.49) to 53.9 GPa along (0.49, 0.51, 0.71), and the linear compressibility runs from 4.97 per TPa along (0.37, 0.77, -0.51) to 38.13 per TPa along (0.70, -0.60, -0.39). The shear modulus runs from 7.0 to 21.5 GPa, and Poisson's ratio from -0.13 to 0.76. For some directions of pull it widens sideways, with a negative Poisson's ratio.

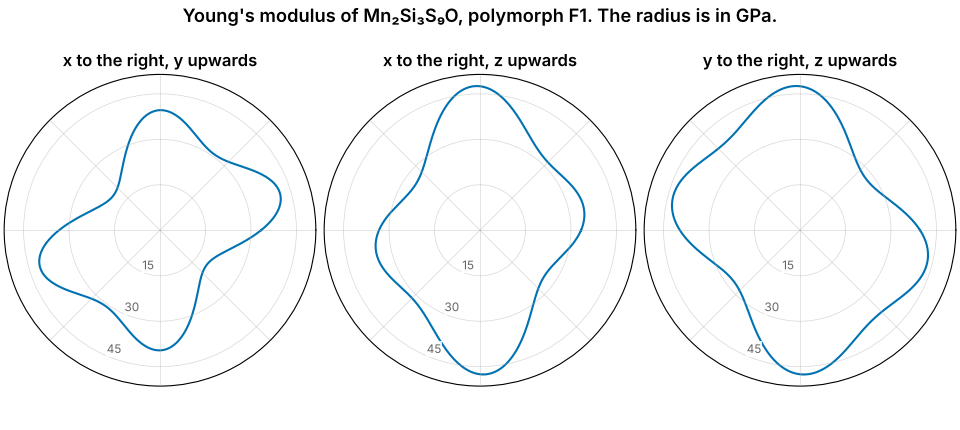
Young's modulus of polymorph F1 along each direction in the three Cartesian planes. An isotropic solid would give three equal circles. Over all directions, in these planes or not, it runs from 14.2 to 53.9 GPa.

### Sound and the Debye temperature

With the standard atomic masses, the cell's 498.67 u in 342.73 Å³ make a density ρ of 2.416 g/cm³. In a polycrystal the longitudinal speed is √((K + 4G/3)/ρ) = 4.076 km/s and the transverse √(G/ρ) = 2.371 km/s. With these as v_l and v_t, Debye's mean speed is v = [(2/v_t³ + 1/v_l³)/3]^(−1/3) = 2.631 km/s. Averaging the single crystal's own 1/v³ over directions gives 2.565 km/s instead. With 15 atoms in the cell, Debye's wave number is k_D = (6π² N/V)^(1/3) = 1.3736 per Å, and the Debye temperature is ħ k_D v/k_B = 276 K. It governs the lattice's heat capacity at low temperatures, and ignores the optical branches.

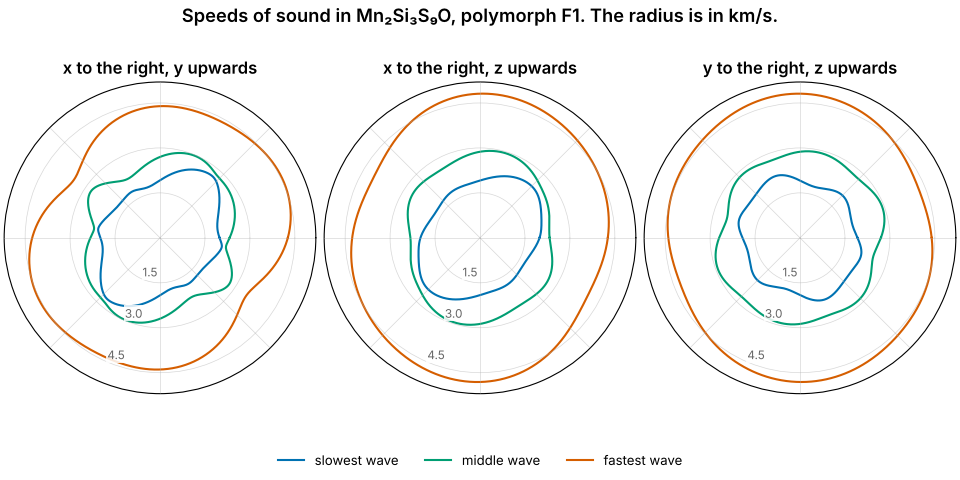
The phase speeds of the three sound waves of polymorph F1 along each direction in the three Cartesian planes. In these planes the slowest falls to 1.70 km/s, and the fastest reaches 4.81 km/s.

For error bars, the working above was repeated on 1,000 tensors. In each, every independent constant was shifted by a Gaussian draw with a standard deviation of 0.57 GPa. The noise in the pressure, 0.07 GPa, was drawn once for all the constants whose indices are both at most 3, and separately for each that has one such index. Half the range that holds the middle 68% of the results gives K = 22.0 ± 0.4 GPa, G = 13.6 ± 0.3 GPa, a Young's modulus of 33.8 ± 0.7 GPa, a Poisson's ratio of 0.244 ± 0.005, a longitudinal speed of 4.08 ± 0.04 km/s, a transverse speed of 2.37 ± 0.03 km/s and a Debye temperature of 276 ± 3 K. These leave out the uncertainty of Hill's mean itself, which the bounds put within ±2.3 GPa for K and ±1.6 GPa for G.

### Films

A film that is held to a substrate has an equal strain e in its plane and no stress on its faces. Its energy per volume is M e², where M is the plane's biaxial modulus, and its strain along the normal is proportional to e. The tensor gives these for the low-index planes:

| plane | biaxial modulus (GPa) | normal strain over e | energy at a misfit of 2% (meV/atom) |
| --- | --- | --- | --- |
| (1 0 0) | 47.4 | -0.49 | 2.7 |
| (0 1 0) | 52.5 | -0.49 | 3.0 |
| (0 0 1) | 44.1 | -0.48 | 2.5 |
| (1 1 0) | 41.4 | -0.63 | 2.4 |
| (1 0 1) | 42.6 | -0.56 | 2.4 |
| (1 0 −1) | 45.0 | -0.57 | 2.6 |
| (1 −1 0) | 58.3 | -0.95 | 3.3 |
| (0 1 1) | 50.0 | -0.65 | 2.8 |
| (0 1 −1) | 46.8 | -0.52 | 2.7 |
| (1 1 1) | 48.6 | -0.43 | 2.8 |
| (1 1 −1) | 33.6 | -0.85 | 1.9 |
| (1 −1 1) | 35.6 | -0.89 | 2.0 |
| (1 −1 −1) | 45.4 | -1.32 | 2.6 |

### How far to trust it

These are the constants of a perfect crystal at 0 K without vibrations. Warming usually softens a crystal, and pores soften a polycrystal much more. No error bar here covers the functional's own error. The cell has no centre of inversion, so a strain may polarise it. These constants are at zero electric field, and the sound speeds leave out the stiffening that such a polarisation would bring.

## Compression and biaxial strain of Mn2Si3S9O, polymorph F1

The elastic constants hold for small strains. These calculations go further, to see how the crystal stiffens under pressure, which of its bonds give way, and what it would cost to hold it to a substrate. They also follow its gap.

The values are for this polymorph's structure F1-1.

### The set-up

The settings and the unstrained structure are those of the elastic constants: VASP with plane waves up to 600 eV and r²SCAN+rVV10 with a Hubbard U of 1.8 eV on Mn's d shell (fitted to HSE06's moment), in a cell of 15 atoms with a 4×4×4 k-mesh. There is no spin–orbit coupling. The spins are in the lowest collinear order that fits this cell. A larger cell may hold a lower one. Normal stresses first have the finite basis's offset taken off, which the strained cells put at 0.207 GPa, with tension positive, times the unstrained volume over the cell's own. The unstrained cell keeps a stress of -0.017 -0.017 -0.014 -0.004 0.001 0.000 GPa, with tension positive and in the order xx, yy, zz, yz, xz, xy. All pressures, stresses and energies here are counted from the unstrained cell's. A gap is the least over the k-mesh and the two k-points at which an earlier k-mesh had its band edges, so an edge that moved elsewhere, or to another k-point that was equivalent before the strain, would be missed. That earlier run had no U, so the true gap may be smaller even at rest. The k-points are in the calculated cell's reciprocal vectors. A relaxation starts from a guess in the open learned potential PET-OMat, as far as that stays near the start, and DFT takes it to forces under 10 meV/Å, or 20 after eight points. One that doesn't get there may end by repeating its best geometry. For each point the listings have VASP's last cycle, its energy in eV and its stress, and then the largest force. The stress is in kbar, in the order xx, yy, zz, xy, yz, zx, and is positive in compression, so a tenth of the mean of the first three is a pressure in GPa. The unstrained cell's last point was:

```
DAV:  14    -0.146840677980E+03   -0.54206E-09   -0.58244E-09  5166   0.194E-03
   1 F= -.14684068E+03 E0= -.14684068E+03  d E =-.419667E-17  mag=    -0.0000
  in kB      -1.90079    -1.89237    -1.92332     0.00201     0.03506    -0.01298
```

The levels, in eV, are:

```
on the mesh  k = 0.0000 -0.2500 0.2500  spin 2  highest filled 2.9805  lowest empty 5.4736
on the mesh  k = 0.0000 0.0000 0.5000  spin 1  highest filled 2.6574  lowest empty 5.1349
at an edge   k = 0.0000 -0.2500 0.2500  spin 1  highest filled 2.5196  lowest empty 5.4965
at an edge   k = 0.0000 0.0000 -0.5000  spin 1  highest filled 2.6574  lowest empty 5.1349
at an edge   k = 0.0000 -0.2500 0.2500  spin 2  highest filled 2.9805  lowest empty 5.4736
at an edge   k = 0.0000 0.0000 -0.5000  spin 2  highest filled 2.4950  lowest empty 5.2329
```

The gap is 5.1349 − 2.9805 = 2.1544 eV.

### Under pressure

At each pressure the cell and the atoms relax to the least enthalpy, E + PV. The cell keeps its atoms and whatever symmetry it has, so a transition that needs a larger or less symmetric one would not show. Space groups are those found within 0.01 Å.

At a target of -0.75 GPa the points were:

```
point 1
DAV:  22    -0.146840677786E+03    0.63479E-07   -0.50326E-07  6670   0.133E-02
   1 F= -.14684068E+03 E0= -.14684068E+03  d E =-.101436E-77  mag=    -0.0000
  in kB      -1.87985    -1.87594    -1.90998    -0.00441     0.04737    -0.00336
  largest force 1.4 meV/Å
point 2
DAV:  16    -0.146812141052E+03   -0.27460E-06   -0.48724E-07  6776   0.144E-02
   1 F= -.14681214E+03 E0= -.14681214E+03  d E =-.937830E-60  mag=    -0.0000
  in kB      -8.75214    -8.77254    -8.38819    -0.26891     0.50983    -0.46535
  largest force 63.6 meV/Å
point 3
DAV:  10    -0.146807971581E+03    0.32990E-06   -0.25335E-06  9444   0.459E-02
   1 F= -.14680797E+03 E0= -.14680797E+03  d E =-.407136E-45  mag=    -0.0000
  in kB      -9.28090    -9.66468    -9.69721    -0.23902     0.12493    -0.05708
  largest force 25.4 meV/Å
point 4
DAV:   8    -0.146808217748E+03   -0.62246E-08   -0.16095E-06  8500   0.174E-02
   1 F= -.14680822E+03 E0= -.14680822E+03  d E =-.577353E-39  mag=    -0.0000
  in kB      -9.38856    -9.35458    -9.39906    -0.00082     0.05497    -0.02018
  largest force 7.9 meV/Å
```

The last point's cell, positions and forces are:

```
  volume of cell :      356.87
      direct lattice vectors                 reciprocal lattice vectors
     6.885412733 -0.089312279 -0.060436140     0.146318714  0.059359348  0.035793465
    -2.717834295  6.653826157  0.075523135     0.002325619  0.150760854  0.042161068
    -1.032630621 -2.171790195  7.822914965     0.001107937 -0.000996877  0.127699085

 POSITION                                       TOTAL-FORCE (eV/Angst)
 -----------------------------------------------------------------------------------
     -0.51076      5.52791      2.95417         0.002545      0.000879     -0.001635
     -1.01333      4.55614      4.14190        -0.002028      0.000727      0.000422
      3.11138     -0.26870      1.83404         0.000428      0.002156     -0.001300
      0.09864     -1.34994      7.20379         0.001330      0.001390      0.000145
      3.97114      3.72034      3.37582        -0.000883     -0.001039     -0.000898
      1.96639      1.43242      1.25053         0.001196     -0.001495     -0.002376
      3.58767      3.23769      7.14144         0.001095      0.000773     -0.000631
      1.66146     -0.77607      5.79244        -0.004196      0.002676     -0.000205
      4.85389      0.50448      2.85184        -0.000054     -0.001588      0.000642
      1.22981      5.10627      0.47814         0.001655     -0.002379      0.001151
      0.30019      2.99389      4.63585        -0.001291      0.000752      0.001222
      5.23151     -0.29892      6.83676         0.000596      0.002769     -0.002333
      3.90846      1.80184      4.16303         0.001930      0.001610     -0.000270
      1.28233      4.26745      6.54267         0.001640     -0.000830      0.003542
     -1.29301      2.14549      6.40650        -0.003964     -0.006402      0.002525
 -----------------------------------------------------------------------------------
    total drift:                                0.000422     -0.003565     -0.001368
```

The levels, in eV, are:

```
on the mesh  k = 0.0000 -0.2500 0.2500  spin 2  highest filled 2.5210  lowest empty 5.1357
on the mesh  k = 0.0000 0.0000 0.5000  spin 1  highest filled 2.2575  lowest empty 4.8279
at an edge   k = 0.0000 -0.2500 0.2500  spin 1  highest filled 2.1474  lowest empty 5.1519
at an edge   k = 0.0000 0.0000 -0.5000  spin 1  highest filled 2.2575  lowest empty 4.8279
at an edge   k = 0.0000 -0.2500 0.2500  spin 2  highest filled 2.5210  lowest empty 5.1357
at an edge   k = 0.0000 0.0000 -0.5000  spin 2  highest filled 2.0664  lowest empty 4.9292
```

The gap is 4.8279 − 2.5210 = 2.3069 eV.

At a target of 0.75 GPa the points were:

```
point 1
DAV:  22    -0.146782177947E+03   -0.48227E-06   -0.10128E-06  7450   0.135E-02
   1 F= -.14678218E+03 E0= -.14678218E+03  d E =-.110587E-15  mag=    -0.0000
  in kB       4.54544     4.50124     5.72058     0.25197    -0.04638    -0.28851
  largest force 119.7 meV/Å
point 2
DAV:  13    -0.146810087053E+03    0.74740E-06   -0.19458E-06  7672   0.192E-02
   1 F= -.14681009E+03 E0= -.14681009E+03  d E =-.876313E-32  mag=     0.0000
  in kB       4.08570     3.93385     4.41259    -0.36827    -0.15239     0.71477
  largest force 140.1 meV/Å
point 3
DAV:  11    -0.146812302360E+03   -0.19135E-06   -0.15117E-06  8692   0.355E-02
   1 F= -.14681230E+03 E0= -.14681230E+03  d E =-.754234E-16  mag=     0.0000
  in kB       4.48187     4.59672     4.80324    -0.00264     0.00033     0.11490
  largest force 92.0 meV/Å
point 4
DAV:   9    -0.146810535080E+03   -0.42645E-06   -0.58989E-06 12930   0.330E-02
   1 F= -.14681054E+03 E0= -.14681054E+03  d E =-.855404E-86  mag=    -0.0000
  in kB       5.91092     6.03891     5.85361    -0.08096     0.01882    -0.07535
  largest force 27.1 meV/Å
point 5
DAV:  10    -0.146811882574E+03   -0.25634E-06   -0.87822E-07  8090   0.130E-02
   1 F= -.14681188E+03 E0= -.14681188E+03  d E =-.157787E-78  mag=     0.0000
  in kB       5.57841     5.51623     5.55376     0.01901     0.05691     0.02330
  largest force 11.0 meV/Å
point 6
DAV:   9    -0.146812141115E+03    0.55820E-06   -0.19641E-06  8132   0.255E-02
   1 F= -.14681214E+03 E0= -.14681214E+03  d E =-.260996E-78  mag=    -0.0000
  in kB       5.33774     5.37816     5.38265    -0.01810     0.08054    -0.00728
  largest force 16.2 meV/Å
point 7
DAV:   9    -0.146811928058E+03   -0.16558E-06   -0.69412E-07  6838   0.175E-02
   1 F= -.14681193E+03 E0= -.14681193E+03  d E =-.223649E-76  mag=    -0.0000
  in kB       5.47630     5.49042     5.48700     0.00567     0.00544    -0.00485
  largest force 5.7 meV/Å
point 8
DAV:   9    -0.146812156852E+03    0.30156E-06   -0.74986E-07  7160   0.147E-02
   1 F= -.14681216E+03 E0= -.14681216E+03  d E =-.314328E-76  mag=    -0.0000
  in kB       5.34731     5.48218     5.45881     0.03769    -0.03662    -0.05079
  largest force 8.8 meV/Å
```

The last point's cell, positions and forces are:

```
  volume of cell :      330.57
      direct lattice vectors                 reciprocal lattice vectors
     6.660237905  0.048388157  0.023768580     0.149595063  0.058309106  0.035333343
    -2.498308114  6.433470012 -0.039490320    -0.001287720  0.155212369  0.044852493
    -0.948367312 -2.233087168  7.700386207    -0.000468355  0.000616003  0.129984573

 POSITION                                       TOTAL-FORCE (eV/Angst)
 -----------------------------------------------------------------------------------
     -0.42780      5.34508      2.75541         0.001050      0.006510     -0.005887
     -0.88888      4.38039      3.96120        -0.000602      0.000372      0.003653
      3.05631     -0.25465      1.81308         0.000922      0.000697      0.003867
      0.11708     -1.33566      7.17616        -0.001281      0.004559      0.000450
      3.87508      3.64389      3.33094         0.000493      0.001400      0.000913
      2.02713      1.52043      1.27128         0.001690     -0.003425     -0.004004
      3.66472      3.15998      7.09638        -0.000650      0.000552      0.002028
      1.57980     -0.69843      5.69072        -0.003506     -0.001797     -0.000304
      4.81001      0.42440      2.87340        -0.004524     -0.002740     -0.002544
      1.39185      4.91055      0.34932        -0.000302      0.000234      0.000303
      0.46591      2.84961      4.41517        -0.001928     -0.001475      0.001805
      4.98070     -0.20529      7.00418         0.003915     -0.003728      0.000359
      3.87138      1.74108      4.15939        -0.000115      0.000020      0.000611
      1.42151      4.12228      6.32310         0.005246     -0.002059     -0.004052
     -1.05228      1.93778      6.18215        -0.000407      0.000881      0.002802
 -----------------------------------------------------------------------------------
    total drift:                                0.002812     -0.001567      0.003439
```

The levels, in eV, are:

```
on the mesh  k = 0.0000 -0.2500 0.2500  spin 2  highest filled 3.4022  lowest empty 5.7825
on the mesh  k = 0.0000 0.0000 0.5000  spin 1  highest filled 3.0254  lowest empty 5.4161
at an edge   k = 0.0000 -0.2500 0.2500  spin 1  highest filled 2.8703  lowest empty 5.8104
at an edge   k = 0.0000 0.0000 -0.5000  spin 1  highest filled 3.0254  lowest empty 5.4161
at an edge   k = 0.0000 -0.2500 0.2500  spin 2  highest filled 3.4022  lowest empty 5.7825
at an edge   k = 0.0000 0.0000 -0.5000  spin 2  highest filled 2.9029  lowest empty 5.5121
```

The gap is 5.4161 − 3.4022 = 2.0139 eV.

At a target of 1.50 GPa the points were:

```
point 1
DAV:  22    -0.146676065867E+03   -0.19372E-06   -0.13782E-06  8122   0.123E-02
   1 F= -.14667607E+03 E0= -.14667607E+03  d E =-.190356E-50  mag=    -0.0000
  in kB      11.16978    11.25538    12.72952     0.13901    -0.00998    -0.54891
  largest force 161.8 meV/Å
point 2
DAV:  14    -0.146720826734E+03   -0.34476E-06   -0.74572E-07  6596   0.217E-02
   1 F= -.14672083E+03 E0= -.14672083E+03  d E =-.646801E-15  mag=     0.0000
  in kB      11.53054    11.33398    12.50232    -0.37426    -0.36452     0.54026
  largest force 124.2 meV/Å
point 3
DAV:  13    -0.146736587154E+03    0.55273E-06   -0.17263E-06  8160   0.279E-02
   1 F= -.14673659E+03 E0= -.14673659E+03  d E =-.183525E-16  mag=     0.0000
  in kB      10.30933    10.18524    11.25673     0.05780     0.17584     0.42405
  largest force 255.5 meV/Å
point 4
DAV:  12    -0.146735376376E+03   -0.44069E-06   -0.51287E-07  6960   0.186E-02
   1 F= -.14673538E+03 E0= -.14673538E+03  d E =-.445444E-14  mag=    -0.0000
  in kB      12.92747    12.59025    12.88277    -0.32526     0.11774     0.19793
  largest force 70.4 meV/Å
point 5
DAV:   9    -0.146735217487E+03   -0.21463E-06   -0.46324E-06 12032   0.414E-02
   1 F= -.14673522E+03 E0= -.14673522E+03  d E =-.677429E-12  mag=     0.0000
  in kB      13.37247    13.52198    13.50607     0.03054     0.06436    -0.29211
  largest force 59.1 meV/Å
point 6
DAV:  10    -0.146736362982E+03   -0.24730E-06   -0.62301E-07  6204   0.190E-02
   1 F= -.14673636E+03 E0= -.14673636E+03  d E =-.176405E-11  mag=    -0.0000
  in kB      12.87199    12.80172    12.89138    -0.00799     0.04530     0.01758
  largest force 12.2 meV/Å
point 7
DAV:   8    -0.146736100253E+03    0.40804E-06   -0.13878E-06  8524   0.248E-02
   1 F= -.14673610E+03 E0= -.14673610E+03  d E =-.431956E-70  mag=    -0.0000
  in kB      12.91301    12.75531    12.80686     0.00681     0.04650     0.07377
  largest force 12.3 meV/Å
point 8
DAV:   9    -0.146736740445E+03    0.66153E-06   -0.71682E-07  6992   0.166E-02
   1 F= -.14673674E+03 E0= -.14673674E+03  d E =-.105830E-10  mag=    -0.0000
  in kB      12.86716    12.87342    12.81805    -0.00551     0.04417    -0.04500
  largest force 7.2 meV/Å
```

The last point's cell, positions and forces are:

```
  volume of cell :      319.90
      direct lattice vectors                 reciprocal lattice vectors
     6.562768632  0.113384437  0.064969451     0.151031902  0.057661674  0.035010869
    -2.397427501  6.340049701 -0.099678807    -0.003175112  0.157254576  0.046287984
    -0.907427318 -2.271985982  7.656393359    -0.001322940  0.001558005  0.130915334

 POSITION                                       TOTAL-FORCE (eV/Angst)
 -----------------------------------------------------------------------------------
     -0.37953      5.26670      2.67253        -0.004482     -0.000982      0.004873
     -0.82899      4.31080      3.88912        -0.001163      0.000687      0.000509
      3.03003     -0.25667      1.80636         0.001369      0.002362     -0.003816
      0.12473     -1.33549      7.17221         0.000073      0.001228      0.000429
      3.84597      3.61193      3.31907        -0.000331      0.002149      0.002036
      2.05043      1.54627      1.28038         0.000718      0.000686     -0.001131
      3.71681      3.12682      7.06420         0.001300     -0.000650      0.002371
      1.52965     -0.64970      5.65351        -0.000235     -0.000545     -0.000166
      4.79448      0.39084      2.86802         0.003725      0.001114     -0.003905
      1.46606      4.81997      0.28525        -0.001705      0.001376     -0.000476
      0.54096      2.79776      4.33507        -0.001412     -0.000539     -0.001042
      4.87057     -0.17140      7.08608        -0.000911     -0.003449      0.000172
      3.87183      1.71193      4.15540        -0.001348      0.001034      0.002233
      1.49526      4.05658      6.24300         0.005318     -0.004254     -0.002470
     -0.93358      1.81390      6.08447        -0.000917     -0.000218      0.000383
 -----------------------------------------------------------------------------------
    total drift:                                0.000415     -0.000525     -0.003502
```

The levels, in eV, are:

```
on the mesh  k = 0.0000 -0.2500 0.2500  spin 2  highest filled 3.7832  lowest empty 6.0750
on the mesh  k = 0.0000 0.0000 0.5000  spin 1  highest filled 3.3633  lowest empty 5.6848
at an edge   k = 0.0000 -0.2500 0.2500  spin 1  highest filled 3.1995  lowest empty 6.1059
at an edge   k = 0.0000 0.0000 -0.5000  spin 1  highest filled 3.3633  lowest empty 5.6848
at an edge   k = 0.0000 -0.2500 0.2500  spin 2  highest filled 3.7832  lowest empty 6.0751
at an edge   k = 0.0000 0.0000 -0.5000  spin 2  highest filled 3.2797  lowest empty 5.7824
```

The gap is 5.6848 − 3.7832 = 1.9016 eV.

At a target of 3.00 GPa the points were:

```
point 1
DAV:  22    -0.146444765637E+03    0.10936E-06   -0.12361E-06  7312   0.126E-02
   1 F= -.14644477E+03 E0= -.14644477E+03  d E =-.254458E-16  mag=    -0.0000
  in kB      23.43554    23.52589    22.60503     0.20800    -0.28201    -0.57289
  largest force 305.7 meV/Å
point 2
DAV:  13    -0.146485100134E+03    0.14157E-06   -0.49662E-07  6740   0.145E-02
   1 F= -.14648510E+03 E0= -.14648510E+03  d E =-.242771E-24  mag=    -0.0000
  in kB      25.86971    26.28236    27.10223    -0.00053     0.79759     0.51252
  largest force 120.3 meV/Å
point 3
DAV:  12    -0.146484931227E+03    0.40742E-06   -0.32870E-07  6896   0.187E-02
   1 F= -.14648493E+03 E0= -.14648493E+03  d E =-.245673E-79  mag=     0.0000
  in kB      26.11721    26.80049    26.73677    -0.11451     0.27376     0.15907
  largest force 86.7 meV/Å
point 4
DAV:  11    -0.146493639607E+03    0.24704E-06   -0.40158E-06 10888   0.269E-02
   1 F= -.14649364E+03 E0= -.14649364E+03  d E =-.330317E-81  mag=     0.0000
  in kB      27.92791    28.56546    27.69445    -0.23966    -0.21461    -0.23426
  largest force 34.5 meV/Å
point 5
DAV:   9    -0.146491485390E+03   -0.46137E-07   -0.52381E-06 11222   0.318E-02
   1 F= -.14649149E+03 E0= -.14649149E+03  d E =-.145610E-75  mag=     0.0000
  in kB      28.11132    28.14498    27.90273     0.04969     0.02049    -0.06338
  largest force 16.2 meV/Å
point 6
DAV:  12    -0.146495166534E+03   -0.78022E-07   -0.34657E-07  6338   0.157E-02
   1 F= -.14649517E+03 E0= -.14649517E+03  d E =-.628869E-76  mag=     0.0000
  in kB      27.60962    27.48262    27.45796     0.12874     0.14869     0.01198
  largest force 19.5 meV/Å
point 7
DAV:   8    -0.146493931218E+03   -0.13379E-06   -0.95156E-07  7032   0.272E-02
   1 F= -.14649393E+03 E0= -.14649393E+03  d E =-.274960E-18  mag=     0.0000
  in kB      27.70921    27.78104    27.73382     0.04477     0.02876    -0.05334
  largest force 15.2 meV/Å
point 8
DAV:   7    -0.146493961452E+03    0.40286E-06   -0.23758E-06 10212   0.206E-02
   1 F= -.14649396E+03 E0= -.14649396E+03  d E =-.474089E-18  mag=     0.0000
  in kB      27.64882    27.69752    27.65396     0.01318     0.02655    -0.01763
  largest force 5.3 meV/Å
```

The last point's cell, positions and forces are:

```
  volume of cell :      301.86
      direct lattice vectors                 reciprocal lattice vectors
     6.398601772  0.225027429  0.169915634     0.153385115  0.056737862  0.034029580
    -2.229208894  6.175631839 -0.248744946    -0.006995398  0.161402516  0.049676273
    -0.807163421 -2.371938812  7.592970308    -0.003661624  0.004017849  0.132566640

 POSITION                                       TOTAL-FORCE (eV/Angst)
 -----------------------------------------------------------------------------------
     -0.31024      5.13176      2.50129        -0.001947     -0.002608      0.004177
     -0.73648      4.21234      3.75436         0.000150      0.001677     -0.001574
      2.97990     -0.27971      1.79820         0.001552     -0.000675     -0.004071
      0.15416     -1.35040      7.18742        -0.001523      0.000303     -0.002067
      3.80115      3.54128      3.34469         0.001063      0.000322     -0.000784
      2.11283      1.57729      1.28416         0.000641     -0.000215      0.001346
     -2.50384      2.81169      6.83803        -0.000510     -0.000242     -0.000414
      1.37636     -0.50419      5.58339        -0.000144     -0.001757     -0.000620
      4.77189      0.32347      2.84307        -0.000465     -0.001624      0.000096
      1.60271      4.62004      0.16152         0.000193      0.001694      0.001369
      0.66902      2.75562      4.20934        -0.000036     -0.000200     -0.001041
      4.68119     -0.17150      7.25805         0.000579     -0.000001      0.000013
      3.90675      1.63331      4.17002         0.000379     -0.000137      0.000161
      1.71405      3.85464      6.12952         0.000759      0.002530      0.000669
     -0.66530      1.49040      5.88100        -0.000691      0.000934      0.002741
 -----------------------------------------------------------------------------------
    total drift:                               -0.004888      0.001260      0.000029
```

The levels, in eV, are:

```
on the mesh  k = 0.0000 -0.2500 0.2500  spin 2  highest filled 4.3909  lowest empty 6.5935
on the mesh  k = 0.0000 0.0000 0.0000  spin 2  highest filled 4.3385  lowest empty 6.2020
at an edge   k = 0.0000 -0.2500 0.2500  spin 1  highest filled 3.7747  lowest empty 6.6283
at an edge   k = 0.0000 0.0000 -0.5000  spin 1  highest filled 3.8776  lowest empty 6.2119
at an edge   k = 0.0000 -0.2500 0.2500  spin 2  highest filled 4.3910  lowest empty 6.5935
at an edge   k = 0.0000 0.0000 -0.5000  spin 2  highest filled 4.0765  lowest empty 6.3150
```

The gap is 6.2020 − 4.3910 = 1.8110 eV.

At a target of 5.00 GPa the points were:

```
point 1
DAV:  21    -0.146082945011E+03    0.30987E-06   -0.15082E-06  9520   0.316E-02
   1 F= -.14608295E+03 E0= -.14608295E+03  d E =-.320363E-42  mag=    -0.0000
  in kB      49.68736    48.98177    51.17395     2.77407     1.49151     3.18426
  largest force 402.8 meV/Å
point 2
DAV:  16    -0.146181995089E+03   -0.17314E-06   -0.41006E-07  6440   0.185E-02
   1 F= -.14618200E+03 E0= -.14618200E+03  d E =-.479726E-12  mag=    -0.0000
  in kB      39.39557    41.06494    39.21396    -2.34182    -2.50664    -1.92406
  largest force 769.6 meV/Å
point 3
DAV:  14    -0.146145365978E+03   -0.12738E-06   -0.68812E-07  6614   0.191E-02
   1 F= -.14614537E+03 E0= -.14614537E+03  d E =-.375973E-18  mag=    -0.0000
  in kB      49.04802    48.45671    49.32144     2.08287    -0.66511     1.11800
  largest force 123.3 meV/Å
point 4
DAV:  12    -0.146152801467E+03    0.30770E-06   -0.42256E-07  7206   0.197E-02
   1 F= -.14615280E+03 E0= -.14615280E+03  d E =-.133696E-63  mag=    -0.0000
  in kB      46.52260    46.72632    47.36950     0.50174    -0.33412     0.04337
  largest force 47.3 meV/Å
point 5
DAV:  12    -0.146155509185E+03   -0.16629E-06   -0.81826E-07  6836   0.220E-02
   1 F= -.14615551E+03 E0= -.14615551E+03  d E =-.791678E-64  mag=    -0.0000
  in kB      46.68711    47.46554    46.82391    -0.41453    -0.27018    -0.35424
  largest force 44.2 meV/Å
point 6
DAV:  11    -0.146149876416E+03   -0.53312E-06   -0.44498E-07  6776   0.153E-02
   1 F= -.14614988E+03 E0= -.14614988E+03  d E =-.474870E-60  mag=    -0.0000
  in kB      47.26888    47.39568    46.99007    -0.21692     0.11722    -0.15652
  largest force 23.8 meV/Å
point 7
DAV:  11    -0.146149987228E+03   -0.41626E-06   -0.12376E-06  8272   0.193E-02
   1 F= -.14614999E+03 E0= -.14614999E+03  d E =-.973198E-59  mag=    -0.0000
  in kB      47.59213    47.62700    47.42494    -0.04541     0.23602    -0.10317
  largest force 27.9 meV/Å
point 8
DAV:   9    -0.146153009080E+03    0.15251E-06   -0.37141E-06 10160   0.294E-02
   1 F= -.14615301E+03 E0= -.14615301E+03  d E =-.379896E-58  mag=    -0.0000
  in kB      47.50044    47.46018    47.51804     0.03183     0.11943    -0.03337
  largest force 9.4 meV/Å
```

The last point's cell, positions and forces are:

```
  volume of cell :      288.15
      direct lattice vectors                 reciprocal lattice vectors
     6.298663728  0.252553586  0.220572915     0.155310990  0.056842744  0.033514835
    -2.164030894  6.082975021 -0.288684538    -0.008363198  0.163848527  0.051214089
    -0.743483734 -2.372733738  7.469644238    -0.004909434  0.004653845  0.134864823

 POSITION                                       TOTAL-FORCE (eV/Angst)
 -----------------------------------------------------------------------------------
     -0.29882      5.04135      2.38505        -0.000338     -0.002048      0.007962
     -0.70289      4.14066      3.65538         0.002812     -0.005591     -0.007012
      2.96015     -0.27345      1.76772        -0.000510      0.000537     -0.003055
      0.20276     -1.32591      7.11844         0.000467     -0.000527      0.000674
      3.70448      3.52241      3.37864         0.000082     -0.001600      0.001399
      2.14479      1.60797      1.28967         0.000491     -0.001955     -0.001245
     -2.36188      2.74604      6.76184         0.004608     -0.001757      0.000580
      1.41234     -0.48127      5.50605        -0.002996      0.004675      0.002119
      4.73944      0.31644      2.84075        -0.002318      0.003514     -0.001388
      1.66441      4.53997      0.10897        -0.003289     -0.003916      0.003078
      0.68141      2.66859      4.07156        -0.004704      0.004246      0.001909
      4.61272     -0.16756      7.22030         0.004740      0.004394      0.001223
      3.85360      1.59731      4.17337         0.000134      0.001032     -0.000717
      1.81880      3.78223      5.93428         0.001346     -0.004381     -0.002392
     -0.58198      1.41150      5.76623        -0.000526      0.003378     -0.003137
 -----------------------------------------------------------------------------------
    total drift:                                0.002560     -0.000276     -0.003671
```

The levels, in eV, are:

```
on the mesh  k = 0.0000 -0.2500 0.2500  spin 2  highest filled 5.0106  lowest empty 6.9954
on the mesh  k = 0.0000 0.0000 0.0000  spin 2  highest filled 4.9964  lowest empty 6.5889
at an edge   k = 0.0000 -0.2500 0.2500  spin 1  highest filled 4.3831  lowest empty 7.0470
at an edge   k = 0.0000 0.0000 -0.5000  spin 1  highest filled 4.4552  lowest empty 6.6106
at an edge   k = 0.0000 -0.2500 0.2500  spin 2  highest filled 5.0106  lowest empty 6.9954
at an edge   k = 0.0000 0.0000 -0.5000  spin 2  highest filled 4.8032  lowest empty 6.6979
```

The gap is 6.5889 − 5.0106 = 1.5783 eV.

Together, the points are:

| pressure (GPa) | volume (Å³/atom) | energy (meV/atom) | a, b, c (Å) | space group | gap (eV) | cell's moment (μB) | largest atom's moment (μB) | Mn–S (Å) | Si–O (Å) | Si–S (Å) |
| --- | --- | --- | --- | --- | --- | --- | --- | --- | --- | --- |
| -0.756 | 23.791 | 2.16 | 6.8863, 7.1879, 8.1842 | P1 | 2.307 | 0.00 | 4.36 | 2.5644 | 1.6204 | 2.1346 |
| 0.000 | 22.848 | 0.00 | 6.7658, 7.0352, 8.1232 | P1 | 2.154 | 0.00 | 4.34 | 2.5504 | 1.6183 | 2.1307 |
| 0.741 | 22.038 | 1.90 | 6.6605, 6.9016, 8.0735 | P1 | 2.014 | 0.00 | 4.33 | 2.5419 | 1.6168 | 2.1273 |
| 1.491 | 21.327 | 6.93 | 6.5641, 6.7789, 8.0378 | P1 | 1.902 | 0.00 | 4.33 | 2.5382 | 1.6156 | 2.1240 |
| 2.985 | 20.124 | 23.11 | 6.4048, 6.5704, 7.9957 | P1 | 1.811 | 0.00 | 4.32 | 2.5614 | 1.6144 | 2.1186 |
| 4.979 | 19.210 | 45.84 | 6.3076, 6.4629, 7.8726 | P1 | 1.578 | 0.00 | 4.32 | 2.5520 | 1.6122 | 2.1112 |

By 4.98 GPa the crystal's lengths have changed by -5.62% on average, and its mean bond lengths by +0.06% for Mn–S, -0.38% for Si–O and -0.92% for Si–S. The columns of bonds follow the same pairs of atoms at every pressure, those that at rest are within 1.2 times an atom's nearest distance and under 1 Å longer than the sum of the covalent radii, or else under 1.1 times that sum, counting only a cation's distances to anions. No kind of bond shortens nearly as much as the cell, so the volume is lost largely by bending or from the spaces between the polyhedra.

The Birch–Murnaghan equation of third order is P = (3K/2)(x⁷ − x⁵)[1 + (3/4)(K′ − 4)(x² − 1)], with x = (V₀/V)^(1/3). With V₀ held at 22.848 Å³/atom, a fit to 5 points gives K = 19.7 ± 0.1 GPa and K′ = 2.90 ± 0.09, where the error bars are the standard errors of the fit. It returns the pressures -0.749 0.000 0.748 1.495 2.983 GPa, and misses none by more than 0.007. The same equation fitted to the energies, with V₀ free, gives V₀ = 22.872 Å³/atom, K = 19.8 GPa and K′ = 2.09. A single crystal under pressure has the same stress everywhere, so K should equal Reuss's bound from the elastic tensor, which is 19.8 GPa.

The parabola through the three points nearest to zero pressure gives the gap a slope of -195.6 ± 30.0 meV/GPa. Against the logarithm of the volume the slope, which is the gap's deformation potential, is +3.83 ± 0.42 eV. The error bar is the largest change as further points join the fit.

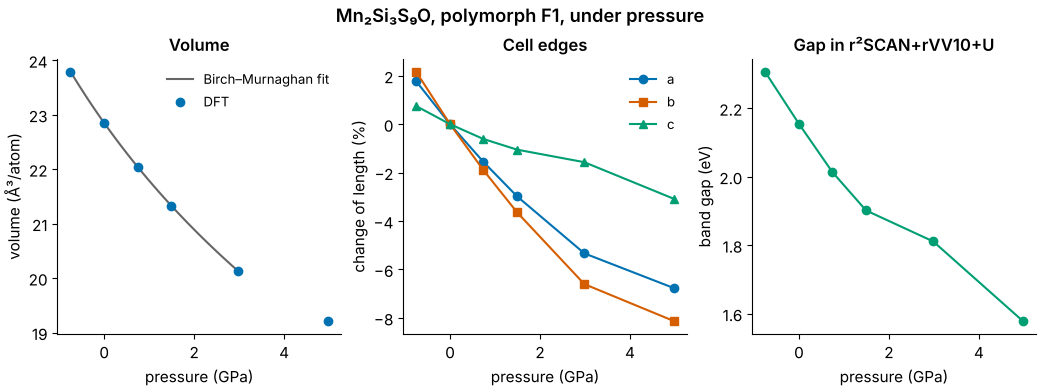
The volume of polymorph F1 against pressure (left), and the change in its cell's edges (middle) and its gap in DFT (right). That is the conventional P1 cell of these runs, whose a, b and c at rest are 6.77, 7.04 and 8.12 Å. At 4.98 GPa the volume is 15.9% smaller than at rest.

### As a strained film

The (0 0 1) planes are the lattice's most widely spaced, with the normal (0.00, 0.00, 1.00), and are the one orientation tried for a film. That plane is stretched or squeezed equally in all directions, as a substrate would hold it, with a positive misfit for a stretch, while the atoms, the thickness and the tilt of the cell's third axis relax. The cell is bulk crystal, with no surface or interface.

At a misfit of -3.0% the points were:

```
point 1
DAV:  20    -0.146705300579E+03    0.29047E-06   -0.69211E-06 12980   0.345E-02
   1 F= -.14670530E+03 E0= -.14670530E+03  d E =-.372936E-43  mag=     0.0000
  in kB      16.46653    12.57417     1.61592     2.71717    -1.06435    -0.57408
  largest force 440.8 meV/Å
point 2
DAV:  12    -0.146746650336E+03    0.30052E-06   -0.25756E-06  9628   0.405E-02
   1 F= -.14674665E+03 E0= -.14674665E+03  d E =-.356519E-32  mag=    -0.0000
  in kB      11.41165    11.52502    -1.62450     2.45585     0.85170     0.12928
  largest force 97.3 meV/Å
point 3
DAV:  11    -0.146747870190E+03   -0.41779E-06   -0.32342E-06 11056   0.257E-02
   1 F= -.14674787E+03 E0= -.14674787E+03  d E =-.357283E-25  mag=     0.0000
  in kB      12.91601    12.62571    -2.33316     2.33049    -0.13876    -0.17894
  largest force 81.0 meV/Å
point 4
DAV:  12    -0.146751239106E+03    0.14671E-06   -0.96932E-07  7278   0.225E-02
   1 F= -.14675124E+03 E0= -.14675124E+03  d E =-.940520E-19  mag=    -0.0000
  in kB      12.43352    12.34945    -2.06983     2.39578     0.08750    -0.02023
  largest force 16.1 meV/Å
point 5
DAV:  10    -0.146751373066E+03   -0.21710E-07   -0.19391E-06  7816   0.213E-02
   1 F= -.14675137E+03 E0= -.14675137E+03  d E =-.352292E-14  mag=    -0.0000
  in kB      12.25012    11.85073    -2.09666     2.52003     0.09104     0.00001
  largest force 10.7 meV/Å
point 6
DAV:  10    -0.146751421492E+03   -0.84501E-07   -0.93361E-07  6504   0.170E-02
   1 F= -.14675142E+03 E0= -.14675142E+03  d E =-.109044E-12  mag=     0.0000
  in kB      12.22348    12.05200    -2.05145     2.53922     0.03796    -0.01437
  largest force 10.4 meV/Å
point 7
DAV:  10    -0.146751430190E+03   -0.41136E-07   -0.54773E-07  6340   0.144E-02
   1 F= -.14675143E+03 E0= -.14675143E+03  d E =-.178053E-12  mag=    -0.0000
  in kB      12.34771    12.01539    -2.07254     2.51821     0.03184     0.00120
  largest force 9.2 meV/Å
```

The last point's cell, positions and forces are:

```
  volume of cell :      327.31
      direct lattice vectors                 reciprocal lattice vectors
     6.563245006 -0.015678570  0.061600979     0.152192031  0.060941415  0.033796337
    -2.523532027  6.340861570 -0.069818496    -0.000037635  0.158179742  0.044269384
    -0.866731890 -2.205640869  7.880278823    -0.001190035  0.000925071  0.127027096

 POSITION                                       TOTAL-FORCE (eV/Angst)
 -----------------------------------------------------------------------------------
     -0.44229      5.28126      2.84262        -0.000098      0.000625     -0.003809
     -0.89070      4.33732      4.07012         0.000136      0.001538     -0.000205
      3.03412     -0.27680      1.85497        -0.001209     -0.002590      0.002404
      0.18233     -1.33897      7.35142         0.001075      0.000257     -0.001200
      3.76408      3.54898      3.50867         0.000677     -0.002337     -0.000832
      2.00241      1.48486      1.27481         0.001486     -0.000496     -0.001392
      3.61336      2.99924      7.25195         0.000510     -0.002336     -0.004200
      1.61232     -0.66630      5.84556        -0.001207     -0.000030     -0.001929
      4.80042      0.40294      2.89506        -0.000984     -0.002742      0.000777
      1.28658      4.77799      0.34628         0.001411      0.000383      0.001961
      0.46028      2.79355      4.51263         0.000634      0.000458      0.000832
      4.93792     -0.28623      7.24143         0.000090      0.001374      0.005630
      3.81966      1.61448      4.25124         0.000306      0.001120      0.001719
      1.40063      3.97186      6.46751        -0.005826      0.006825      0.002002
     -1.01842      1.86922      6.27884         0.002998     -0.002049     -0.001758
 -----------------------------------------------------------------------------------
    total drift:                                0.001076      0.008346      0.008121
```

The levels, in eV, are:

```
on the mesh  k = 0.0000 -0.2500 0.2500  spin 2  highest filled 3.4844  lowest empty 5.8895
on the mesh  k = 0.0000 0.0000 0.5000  spin 1  highest filled 3.1133  lowest empty 5.5733
at an edge   k = 0.0000 -0.2500 0.2500  spin 1  highest filled 2.9900  lowest empty 5.9197
at an edge   k = 0.0000 0.0000 -0.5000  spin 1  highest filled 3.1133  lowest empty 5.5733
at an edge   k = 0.0000 -0.2500 0.2500  spin 2  highest filled 3.4845  lowest empty 5.8896
at an edge   k = 0.0000 0.0000 -0.5000  spin 2  highest filled 3.0106  lowest empty 5.6608
```

The gap is 5.5733 − 3.4845 = 2.0888 eV.

At a misfit of -1.5% the points were:

```
point 1
DAV:  22    -0.146817366022E+03   -0.32021E-06   -0.79047E-07  7402   0.116E-02
   1 F= -.14681737E+03 E0= -.14681737E+03  d E =-.134822E-15  mag=    -0.0000
  in kB       4.70993     5.14175    -2.75601     0.74757    -0.20482     0.19968
  largest force 27.7 meV/Å
point 2
DAV:  11    -0.146818307725E+03   -0.33487E-06   -0.11713E-06  7368   0.212E-02
   1 F= -.14681831E+03 E0= -.14681831E+03  d E =-.196036E-31  mag=    -0.0000
  in kB       4.80981     4.94459    -2.04904     1.15892     0.12711    -0.00529
  largest force 17.5 meV/Å
point 3
DAV:   9    -0.146818427318E+03   -0.69591E-07   -0.10246E-06  7082   0.216E-02
   1 F= -.14681843E+03 E0= -.14681843E+03  d E =-.148536E-18  mag=    -0.0000
  in kB       4.77423     4.85594    -1.94766     1.20767     0.05659    -0.02801
  largest force 7.6 meV/Å
```

The last point's cell, positions and forces are:

```
  volume of cell :      334.87
      direct lattice vectors                 reciprocal lattice vectors
     6.664447102 -0.015673583  0.022347770     0.150074346  0.059861945  0.034711037
    -2.562266766  6.438676095 -0.025961883     0.000218735  0.155575419  0.043882459
    -0.928694225 -2.202790278  7.814128138    -0.000428474  0.000345688  0.128019856

 POSITION                                       TOTAL-FORCE (eV/Angst)
 -----------------------------------------------------------------------------------
     -0.45749      5.35625      2.84199         0.006584      0.000271      0.003779
     -0.91947      4.39780      4.05334        -0.001717     -0.000242      0.002687
      3.05943     -0.26688      1.83789        -0.000318     -0.001530     -0.000028
      0.14534     -1.33961      7.26606        -0.002267     -0.001065     -0.000755
      3.83826      3.61648      3.42808        -0.000248      0.000233      0.000097
      2.00292      1.48572      1.26739        -0.003435      0.001143      0.001707
      3.61643      3.09927      7.18823         0.001644      0.001997      0.000845
      1.62097     -0.70672      5.78894         0.002177     -0.001817      0.000155
      4.81397      0.43250      2.88417        -0.000934      0.001615     -0.000674
      1.30439      4.89132      0.37976        -0.003549      0.002314      0.000847
      0.42453      2.85160      4.50755        -0.001026     -0.000447      0.000731
      5.01902     -0.26424      7.07682         0.002900     -0.000191     -0.001667
      3.84906      1.69495      4.20756        -0.000019     -0.002809     -0.001776
      1.37452      4.08262      6.43843         0.000152     -0.000785     -0.001500
     -1.09450      1.96402      6.28133         0.000059      0.001314     -0.004448
 -----------------------------------------------------------------------------------
    total drift:                                0.000681     -0.002996     -0.006213
```

The levels, in eV, are:

```
on the mesh  k = 0.0000 -0.2500 0.2500  spin 2  highest filled 3.2358  lowest empty 5.6805
on the mesh  k = 0.0000 0.0000 0.5000  spin 1  highest filled 2.8867  lowest empty 5.3470
at an edge   k = 0.0000 -0.2500 0.2500  spin 1  highest filled 2.7507  lowest empty 5.7072
at an edge   k = 0.0000 0.0000 -0.5000  spin 1  highest filled 2.8867  lowest empty 5.3470
at an edge   k = 0.0000 -0.2500 0.2500  spin 2  highest filled 3.2357  lowest empty 5.6805
at an edge   k = 0.0000 0.0000 -0.5000  spin 2  highest filled 2.7523  lowest empty 5.4386
```

The gap is 5.3470 − 3.2358 = 2.1112 eV.

At a misfit of +1.5% the points were:

```
point 1
DAV:  22    -0.146816317540E+03    0.62300E-07   -0.68323E-07  7548   0.152E-02
   1 F= -.14681632E+03 E0= -.14681632E+03  d E =-.564855E-21  mag=    -0.0000
  in kB      -6.72103    -7.21986    -0.01441    -1.00955     0.39731     0.02645
  largest force 65.8 meV/Å
point 2
DAV:  11    -0.146817863453E+03   -0.49174E-06   -0.32434E-06 11058   0.223E-02
   1 F= -.14681786E+03 E0= -.14681786E+03  d E =-.140377E-49  mag=     0.0000
  in kB      -9.04401    -9.82851    -2.34915    -0.78517    -0.14901     0.14640
  largest force 78.3 meV/Å
point 3
DAV:  12    -0.146820776428E+03   -0.36539E-06   -0.41296E-07  6406   0.151E-02
   1 F= -.14682078E+03 E0= -.14682078E+03  d E =-.415570E-42  mag=     0.0000
  in kB      -7.80905    -8.41346    -1.92214    -1.15125     0.00379     0.00363
  largest force 20.9 meV/Å
point 4
DAV:   9    -0.146820878445E+03    0.28932E-06   -0.14369E-06  7422   0.200E-02
   1 F= -.14682088E+03 E0= -.14682088E+03  d E =-.519077E-39  mag=     0.0000
  in kB      -7.95246    -8.44060    -1.78635    -0.95249     0.01800    -0.02915
  largest force 11.4 meV/Å
point 5
DAV:  10    -0.146820869551E+03    0.35436E-07   -0.46286E-07  6208   0.131E-02
   1 F= -.14682087E+03 E0= -.14682087E+03  d E =-.155207E-36  mag=     0.0000
  in kB      -7.99655    -8.56524    -1.83238    -1.00369     0.02404    -0.00190
  largest force 9.0 meV/Å
```

The last point's cell, positions and forces are:

```
  volume of cell :      350.64
      direct lattice vectors                 reciprocal lattice vectors
     6.867085352 -0.015943074 -0.051351165     0.146028796  0.057845200  0.036415413
    -2.639985333  6.634581071  0.047650436     0.000674523  0.150681970  0.043420046
    -1.043322990 -2.214630008  7.701708971     0.000969474 -0.000546586  0.129815473

 POSITION                                       TOTAL-FORCE (eV/Angst)
 -----------------------------------------------------------------------------------
     -0.46668      5.50594      2.85636         0.002348     -0.007272     -0.004776
     -0.96762      4.52278      4.03349         0.000149     -0.000465     -0.000418
      3.10617     -0.25237      1.80967         0.000784     -0.000779      0.000506
      0.07288     -1.35700      7.11636        -0.001137     -0.000063      0.000473
      4.00655      3.74594      3.27183         0.000336     -0.001823     -0.000951
      1.98494      1.47333      1.26372         0.000543     -0.000716      0.000197
      3.63891      3.28102      7.05060        -0.002082      0.000639     -0.001946
      1.62283     -0.77715      5.69710        -0.002324      0.001363     -0.001565
      4.85275      0.49746      2.83496        -0.000200     -0.001045      0.000820
      1.32137      5.11374      0.43308         0.002983      0.001073     -0.001837
      0.35679      2.97161      4.51732        -0.000057     -0.001181      0.001723
      5.17941     -0.24488      6.77545         0.001394      0.002066      0.003063
      3.93217      1.84665      4.10797         0.000249     -0.000984      0.000314
      1.34083      4.28184      6.40358        -0.003174      0.004677     -0.000364
     -1.23663      2.10241      6.28279         0.000190      0.004512      0.004760
 -----------------------------------------------------------------------------------
    total drift:                               -0.001350      0.007274     -0.001073
```

The levels, in eV, are:

```
on the mesh  k = 0.0000 -0.2500 0.2500  spin 2  highest filled 2.7364  lowest empty 5.2675
on the mesh  k = 0.0000 0.0000 0.5000  spin 1  highest filled 2.4342  lowest empty 4.9315
at an edge   k = 0.0000 -0.2500 0.2500  spin 1  highest filled 2.3043  lowest empty 5.2858
at an edge   k = 0.0000 0.0000 -0.5000  spin 1  highest filled 2.4342  lowest empty 4.9315
at an edge   k = 0.0000 -0.2500 0.2500  spin 2  highest filled 2.7364  lowest empty 5.2675
at an edge   k = 0.0000 0.0000 -0.5000  spin 2  highest filled 2.2550  lowest empty 5.0374
```

The gap is 4.9315 − 2.7364 = 2.1951 eV.

At a misfit of +3.0% the points were:

```
point 1
DAV:  22    -0.146750667057E+03   -0.45643E-06   -0.56714E-07  6634   0.159E-02
   1 F= -.14675067E+03 E0= -.14675067E+03  d E =-.186511E-21  mag=    -0.0000
  in kB     -12.22797   -13.13186     1.06758    -1.87193     0.57531     0.04545
  largest force 92.2 meV/Å
point 2
DAV:  12    -0.146759137227E+03    0.57995E-06   -0.92033E-07  8128   0.247E-02
   1 F= -.14675914E+03 E0= -.14675914E+03  d E =-.163909E-58  mag=     0.0000
  in kB     -13.89104   -15.93338    -2.34910    -1.98606    -0.00423     0.20296
  largest force 51.6 meV/Å
point 3
DAV:  10    -0.146760849236E+03   -0.17199E-06   -0.26998E-06  9818   0.270E-02
   1 F= -.14676085E+03 E0= -.14676085E+03  d E =-.407964E-49  mag=    -0.0000
  in kB     -13.38535   -14.76243    -1.96793    -2.05767     0.10042    -0.02371
  largest force 16.8 meV/Å
point 4
DAV:  10    -0.146760911501E+03    0.40000E-07   -0.52209E-07  6656   0.201E-02
   1 F= -.14676091E+03 E0= -.14676091E+03  d E =-.117405E-41  mag=    -0.0000
  in kB     -13.42369   -14.76036    -1.76244    -1.94450     0.05069    -0.01997
  largest force 7.6 meV/Å
```

The last point's cell, positions and forces are:

```
  volume of cell :      358.48
      direct lattice vectors                 reciprocal lattice vectors
     6.968392964 -0.016179738 -0.082056110     0.144074996  0.056912885  0.037173955
    -2.678862205  6.732627596  0.074885852     0.000855602  0.148388119  0.043400694
    -1.091984825 -2.230185298  7.646589878     0.001537700 -0.000842483  0.130751128

 POSITION                                       TOTAL-FORCE (eV/Angst)
 -----------------------------------------------------------------------------------
     -0.46520      5.57253      2.85540        -0.001791      0.004763      0.005714
     -0.98767      4.58372      4.01963         0.001201     -0.002278     -0.000368
      3.13092     -0.25128      1.79622         0.001452     -0.000067     -0.001645
      0.04160     -1.37022      7.04754        -0.002110      0.000736      0.000067
      4.09886      3.80087      3.19561         0.000956     -0.000841     -0.000140
      1.97821      1.46125      1.26725        -0.000385      0.000402     -0.001370
      3.66022      3.36651      6.97219         0.000473     -0.000731      0.001144
      1.61556     -0.80593      5.64937        -0.000466     -0.000655      0.000680
      4.87780      0.52248      2.80542        -0.001807      0.002106     -0.001353
      1.32769      5.22505      0.44561        -0.001049     -0.001533     -0.001406
      0.32808      3.03307      4.52111         0.000265      0.000289     -0.001271
      5.25955     -0.24161      6.65644         0.003494     -0.003544     -0.000302
      3.98598      1.91277      4.05684        -0.000898      0.001060     -0.002225
      1.34000      4.37643      6.38173         0.000155      0.001028      0.000359
     -1.30106      2.15293      6.27412         0.000509     -0.000738      0.002114
 -----------------------------------------------------------------------------------
    total drift:                               -0.000763      0.010329      0.004633
```

The levels, in eV, are:

```
on the mesh  k = 0.0000 -0.2500 0.2500  spin 2  highest filled 2.5064  lowest empty 5.0684
on the mesh  k = 0.0000 0.0000 0.5000  spin 1  highest filled 2.2172  lowest empty 4.7380
at an edge   k = 0.0000 -0.2500 0.2500  spin 1  highest filled 2.0975  lowest empty 5.0833
at an edge   k = 0.0000 0.0000 -0.5000  spin 1  highest filled 2.2171  lowest empty 4.7380
at an edge   k = 0.0000 -0.2500 0.2500  spin 2  highest filled 2.5064  lowest empty 5.0684
at an edge   k = 0.0000 0.0000 -0.5000  spin 2  highest filled 2.0305  lowest empty 4.8530
```

The gap is 4.7380 − 2.5064 = 2.2316 eV.

The stress that the unstrained cell keeps does work on any strain, which would favour one sign. So the strain energy is the energy less V₀ σ₀:ε, where ε is the whole strain of the relaxed cell. Together, the points are:

| misfit (%) | energy (meV/atom) | strain energy (meV/atom) | from the elastic tensor (meV/atom) | mean tension in the plane (GPa) | strain along the normal (%) | space group | gap (eV) | cell's moment (μB) | largest atom's moment (μB) |
| --- | --- | --- | --- | --- | --- | --- | --- | --- | --- |
| -3.0 | 5.95 | 5.82 | 5.66 | -1.418 | 1.50 | P1 | 2.089 | 0.00 | 4.31 |
| -1.5 | 1.48 | 1.42 | 1.41 | -0.676 | 0.71 | P1 | 2.111 | 0.00 | 4.32 |
| 0.0 | 0.00 | 0.00 | 0.00 | 0.000 | 0.00 | P1 | 2.154 | 0.00 | 4.34 |
| 1.5 | 1.32 | 1.38 | 1.41 | 0.643 | -0.69 | P1 | 2.195 | 0.00 | 4.36 |
| 3.0 | 5.32 | 5.44 | 5.66 | 1.229 | -1.41 | P1 | 2.232 | 0.00 | 4.38 |

The elastic tensor gives this plane a biaxial modulus M of 44.1 GPa, an energy of M e² per volume, and a strain along the normal of -0.48 e. The strain energies depart from that as the response stops being linear.

A strain can split a band edge or change which band it is, so the gap's slope is given for each side, from the unstrained point and the nearest other. For each 1% by which the misfit rises it is +29 ± 7 meV when squeezed and +27 ± 1 meV when stretched. The error bar is the change when the further point is used instead.

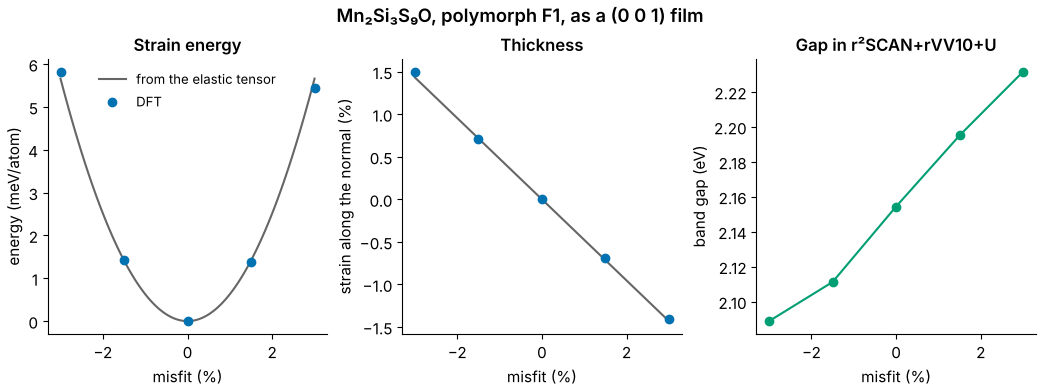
The strain energy of polymorph F1 when its (0 0 1) plane is stretched or squeezed equally in all directions (left), and its strain along the normal (middle) and its gap in DFT (right). The grey lines are what the elastic tensor predicts.

The point at 4.98 GPa doesn't lie on one smooth curve with the others, with its atoms up to 0.55 Å from their places at rest, so it is left out of the fit.

### How far to trust it

The error bars are those of the fits, and leave out the functional's error and the effect of temperature. These runs follow this polymorph alone, in its own cell and symmetry, so they would miss most transitions. These gaps are those of r²SCAN+rVV10+U, which are usually too small, so their changes mean more than their sizes.

## Ideal strength of Mn2Si3S9O, polymorph F1

The ideal strength is the highest stress that a perfect crystal bears before it gives way. A real one fails at its flaws far sooner, but the ideal strength sets the limit, and shows which bonds go first and whether shear or tension is the easier way to fail.

The values are for this polymorph's structure F1-1.

The settings and the unstrained structure are those of the elastic constants: VASP with plane waves up to 600 eV and r²SCAN+rVV10 with a Hubbard U of 1.8 eV on Mn's d shell (fitted to HSE06's moment), in a cell of 15 atoms with a 4×4×4 k-mesh. There is no spin–orbit coupling. The spins are in the lowest collinear order that fits this cell. A larger cell may hold a lower one. A load is applied in steps, each to the last one's relaxed cell. One strain is imposed, and the other five and the atoms relax until those stresses match the unstrained cell's, to forces under 10 meV/Å, or 20 after eight points. A relaxation starts from a guess in the open learned potential PET-OMat, where that stays near the start. That guess could break a bond too soon, so where the stress falls by over 3% straight after its highest, the step is done again without it. A load ends once its stress has fallen by about 2% from its highest, or after twelve steps, or at a step that doesn't settle. So only the first peak is found, which may be a slip or a change of structure rather than a fracture. The first pull is across the most widely spaced planes. The shear slides the most widely spaced planes along their shortest repeat, in one sense only. The cell keeps whatever symmetry the load leaves it, so a weaker way of failing that breaks that symmetry, or needs a larger cell, would be missed. The numbers of k-points and of points in the Fourier grids stay as they were, so along a stretch the k-mesh gets finer and the grids coarser.

For each point the listings have VASP's last cycle, its energy in eV and its stress, and then the largest force. The stress is in kbar, in the order xx, yy, zz, xy, yz, zx, and is positive in compression. In the tables it is multiplied by −0.1 and resolved on the load. It is the true stress, and the strain is the engineering one. Normal stresses first have the finite basis's offset taken off, which is 0.207 GPa, with tension positive, times the unstrained volume over the cell's own. The unstrained cell keeps a stress of -0.017 -0.017 -0.014 -0.004 0.001 0.000 GPa, with tension positive and in the order xx, yy, zz, yz, xz, xy. Indices are the conventional cell's, and Cartesian directions refer to the frame that has x along a and y in the plane of a and b. The unstrained cell's last point was:

```
DAV:  14    -0.146840677980E+03   -0.54206E-09   -0.58244E-09  5166   0.194E-03
   1 F= -.14684068E+03 E0= -.14684068E+03  d E =-.419667E-17  mag=    -0.0000
  in kB      -1.90079    -1.89237    -1.92332     0.00201     0.03506    -0.01298
```

Gaps are followed on the k-mesh alone, whose points are in the calculated cell's reciprocal vectors, so the true one may be smaller.

The levels, in eV, are:

```
on the mesh  k = 0.0000 -0.2500 0.2500  spin 2  highest filled 2.9805  lowest empty 5.4736
on the mesh  k = 0.0000 0.0000 0.5000  spin 1  highest filled 2.6574  lowest empty 5.1349
```

The gap is 5.1349 − 2.9805 = 2.1544 eV.

### The pull across (0 0 1)

In Cartesian axes the pull is along (0.00, 0.00, 1.00). Each step adds a strain of 3% to the last cell. At step 6 the stress fell when the relaxation started from the guess, so that run is set aside, and from that step on the listings are of runs without one.

Step 1:

```
point 1
DAV:  22    -0.146748465795E+03   -0.51272E-06   -0.55474E-07  6486   0.127E-02
   1 F= -.14674847E+03 E0= -.14674847E+03  d E =-.395976E-16  mag=    -0.0000
  in kB       3.84726     3.76401   -11.15653     0.13129    -0.76874    -1.00377
  largest force 459.1 meV/Å
point 2
DAV:  14    -0.146795354558E+03    0.24220E-07   -0.53900E-07  6900   0.188E-02
   1 F= -.14679535E+03 E0= -.14679535E+03  d E =-.763866E-15  mag=     0.0000
  in kB      -1.70624    -1.63178   -16.08139     0.30600    -0.07405     0.06146
  largest force 49.0 meV/Å
point 3
DAV:  10    -0.146796261781E+03   -0.27382E-06   -0.90698E-07  8476   0.189E-02
   1 F= -.14679626E+03 E0= -.14679626E+03  d E =-.140681E-46  mag=    -0.0000
  in kB      -1.70101    -1.57198   -16.01634    -0.12007     0.07621    -0.03941
  largest force 19.8 meV/Å
point 4
DAV:  10    -0.146796365248E+03    0.53135E-06   -0.35816E-07  6692   0.131E-02
   1 F= -.14679637E+03 E0= -.14679637E+03  d E =-.630850E-34  mag=     0.0000
  in kB      -1.83273    -1.85033   -15.78773    -0.02451     0.05399    -0.02568
  largest force 15.1 meV/Å
point 5
DAV:   8    -0.146796401198E+03    0.32684E-06   -0.95998E-07  7862   0.315E-02
   1 F= -.14679640E+03 E0= -.14679640E+03  d E =-.146823E-30  mag=    -0.0000
  in kB      -1.79329    -1.83443   -15.89922     0.02060     0.05151    -0.04593
  largest force 7.9 meV/Å
```

The last point's cell, positions and forces are:

```
  volume of cell :      348.40
      direct lattice vectors                 reciprocal lattice vectors
     6.726276292 -0.057650547 -0.008135923     0.149227229  0.060103608  0.034239454
    -2.625972454  6.505734599  0.024780513     0.001371607  0.154104244  0.041988258
    -0.959078341 -2.166646649  7.983301412     0.000147823 -0.000417094  0.125166022

 POSITION                                       TOTAL-FORCE (eV/Angst)
 -----------------------------------------------------------------------------------
     -0.44881      5.42828      3.00485         0.001215     -0.007259      0.001573
     -0.94181      4.46863      4.20767         0.000433      0.004520     -0.004339
      3.06773     -0.27035      1.88053        -0.001001      0.000479     -0.000161
      0.13483     -1.34623      7.37787         0.000262      0.000009      0.000037
      3.87710      3.66248      3.52014         0.001527      0.000540     -0.002187
      1.94331      1.42949      1.26042        -0.000506     -0.001317     -0.000464
      3.57051      3.12530      7.28927        -0.001976      0.002186     -0.001223
      1.64935     -0.72698      5.92548        -0.000518      0.000257     -0.001318
      4.82536      0.49267      2.88619         0.000737      0.000452     -0.000512
      1.22848      4.95262      0.45334         0.000893     -0.000502      0.001430
      0.38062      2.91089      4.70303         0.001082      0.002951      0.000060
      5.09414     -0.27975      7.11466         0.000860     -0.002843     -0.001311
      3.86759      1.72261      4.25112         0.001128     -0.000787     -0.001087
      1.29304      4.14615      6.66130        -0.003086      0.002327      0.006920
     -1.17048      2.04741      6.46478        -0.001050     -0.001013      0.002583
 -----------------------------------------------------------------------------------
    total drift:                               -0.002202      0.002457      0.014059
```

The levels, in eV, are:

```
on the mesh  k = 0.0000 -0.2500 0.2500  spin 2  highest filled 2.7524  lowest empty 5.3495
on the mesh  k = 0.0000 0.0000 0.5000  spin 1  highest filled 2.5081  lowest empty 5.0529
```

The gap is 5.0529 − 2.7524 = 2.3005 eV.

Step 2:

```
point 1
DAV:  22    -0.146656572163E+03   -0.28618E-06   -0.54113E-07  6916   0.176E-02
   1 F= -.14665657E+03 E0= -.14665657E+03  d E =-.230682E-29  mag=    -0.0000
  in kB      -1.22214    -0.85651   -28.39163    -0.17473    -0.31150    -0.71653
  largest force 49.1 meV/Å
point 2
DAV:  14    -0.146659631029E+03   -0.31646E-06   -0.60696E-07  7214   0.195E-02
   1 F= -.14665963E+03 E0= -.14665963E+03  d E =-.526989E-86  mag=     0.0000
  in kB      -2.30381    -2.27959   -30.52761    -0.06167     0.29067     0.08137
  largest force 50.4 meV/Å
point 3
DAV:  11    -0.146659931716E+03    0.44390E-06   -0.42137E-07  6796   0.146E-02
   1 F= -.14665993E+03 E0= -.14665993E+03  d E =-.150520E-18  mag=     0.0000
  in kB      -1.87680    -1.83541   -30.06014    -0.00390     0.08754    -0.00181
  largest force 4.7 meV/Å
point 4
DAV:  12    -0.146659825881E+03   -0.31914E-06   -0.33869E-07  6176   0.145E-02
   1 F= -.14665983E+03 E0= -.14665983E+03  d E =-.333544E-58  mag=     0.0000
  in kB      -1.61812    -1.60549   -29.67174    -0.00126     0.03144    -0.05688
  largest force 17.9 meV/Å
point 5
DAV:   9    -0.146659937344E+03    0.63031E-06   -0.47302E-07  6652   0.128E-02
   1 F= -.14665994E+03 E0= -.14665994E+03  d E =-.130587E-57  mag=     0.0000
  in kB      -1.71443    -1.71066   -29.75494    -0.00410     0.06883    -0.04746
  largest force 5.3 meV/Å
```

The last point's cell, positions and forces are:

```
  volume of cell :      354.99
      direct lattice vectors                 reciprocal lattice vectors
     6.697432872 -0.107563740  0.003845634     0.150279028  0.061444839  0.032643864
    -2.663094199  6.484221854  0.054688360     0.002464755  0.154895836  0.039952076
    -0.923525902 -2.102787269  8.209567310    -0.000086815 -0.001060628  0.121527666

 POSITION                                       TOTAL-FORCE (eV/Angst)
 -----------------------------------------------------------------------------------
     -0.42860      5.43558      3.17549        -0.003584     -0.002773      0.002784
     -0.94262      4.49614      4.38955         0.000050      0.001203     -0.000090
      3.06138     -0.27739      1.93984         0.003354      0.001064     -0.000877
      0.16829     -1.33097      7.56581        -0.000033      0.000621     -0.000646
      3.84280      3.65580      3.70605        -0.000426      0.002780     -0.000600
      1.88475      1.36715      1.25750         0.000515      0.002807     -0.001363
      3.51991      3.07654      7.47155        -0.000335      0.000123      0.000067
      1.67982     -0.69563      6.10618        -0.000211      0.000795      0.000200
      4.82033      0.54301      2.90712         0.002867     -0.002109     -0.000145
      1.14410      4.91204      0.52419         0.000251     -0.000871     -0.001202
      0.36470      2.93033      4.92001         0.000391     -0.000133      0.000123
      5.10579     -0.29947      7.32066        -0.001694     -0.000772      0.000613
      3.85559      1.68668      4.34545        -0.000922     -0.000510      0.001753
      1.23520      4.13144      6.91767        -0.000014     -0.000520      0.000250
     -1.17360      2.07915      6.68182        -0.000211     -0.001704     -0.000867
 -----------------------------------------------------------------------------------
    total drift:                               -0.003700     -0.003978      0.011231
```

The levels, in eV, are:

```
on the mesh  k = 0.0000 -0.2500 0.2500  spin 2  highest filled 2.4853  lowest empty 5.2083
on the mesh  k = 0.0000 0.0000 0.2500  spin 1  highest filled 2.2966  lowest empty 4.9660
```

The gap is 4.9660 − 2.4853 = 2.4807 eV.

Step 3:

```
point 1
DAV:  22    -0.146426521529E+03   -0.19475E-06   -0.43216E-07  6744   0.161E-02
   1 F= -.14642652E+03 E0= -.14642652E+03  d E =-.123621E-69  mag=     0.0000
  in kB      -1.04595    -0.65870   -41.56078    -0.21413    -0.23185    -0.65542
  largest force 57.4 meV/Å
point 2
DAV:  12    -0.146429439000E+03   -0.10632E-06   -0.45076E-07  6730   0.234E-02
   1 F= -.14642944E+03 E0= -.14642944E+03  d E =-.754092E-22  mag=    -0.0000
  in kB      -2.14063    -2.11829   -43.78938     0.01438     0.40647     0.14218
  largest force 43.8 meV/Å
point 3
DAV:   9    -0.146430104164E+03    0.40886E-06   -0.47343E-06 12088   0.518E-02
   1 F= -.14643010E+03 E0= -.14643010E+03  d E =-.364842E-18  mag=     0.0000
  in kB      -1.87798    -1.71743   -43.36525     0.00858     0.17125    -0.06554
  largest force 13.6 meV/Å
point 4
DAV:   8    -0.146430080373E+03    0.44609E-06   -0.45868E-06 11552   0.424E-02
   1 F= -.14643008E+03 E0= -.14643008E+03  d E =-.281547E-14  mag=     0.0000
  in kB      -1.63782    -1.66823   -42.97174     0.05402    -0.03201    -0.19979
  largest force 13.2 meV/Å
point 5
DAV:   8    -0.146430182830E+03   -0.36823E-06   -0.12316E-06  8562   0.299E-02
   1 F= -.14643018E+03 E0= -.14643018E+03  d E =-.311244E-13  mag=     0.0000
  in kB      -1.79596    -1.74400   -43.23459     0.00062     0.14800    -0.02901
  largest force 4.9 meV/Å
point 6
DAV:   9    -0.146430148018E+03   -0.74809E-06   -0.23267E-06  9368   0.198E-02
   1 F= -.14643015E+03 E0= -.14643015E+03  d E =-.106869E-12  mag=     0.0000
  in kB      -1.72008    -1.73591   -43.05746     0.01382     0.07635    -0.03193
  largest force 6.4 meV/Å
```

The last point's cell, positions and forces are:

```
  volume of cell :      362.17
      direct lattice vectors                 reciprocal lattice vectors
     6.671337071 -0.155156180  0.022073871     0.151249223  0.062596434  0.030700318
    -2.699018367  6.469108121  0.106882556     0.003490921  0.155419627  0.037383931
    -0.880550540 -2.008989089  8.434379571    -0.000440077 -0.002133339  0.118008281

 POSITION                                       TOTAL-FORCE (eV/Angst)
 -----------------------------------------------------------------------------------
     -0.41216      5.44768      3.35259        -0.000991      0.001220      0.000537
     -0.94595      4.53744      4.58657         0.000168     -0.000499     -0.001780
      3.05831     -0.27697      2.00191         0.000485     -0.001664      0.000269
      0.20842     -1.28850      7.75182        -0.000666      0.000402      0.000081
      3.81127      3.66246      3.90878         0.000801      0.000945     -0.000981
      1.82931      1.30358      1.24997         0.002008      0.000458      0.001064
      3.48212      3.06616      7.67403         0.001185      0.000616      0.001011
      1.71045     -0.64316      6.27475         0.001744     -0.000655      0.000156
      4.80710      0.60900      2.93618         0.001330     -0.003355     -0.000238
      1.08729      4.88894      0.62469        -0.003533      0.001101      0.004417
      0.34833      2.97153      5.16710         0.001734      0.002490     -0.002361
      5.12812     -0.28493      7.54435        -0.000092     -0.000679     -0.006360
      3.84414      1.66667      4.44609         0.000107      0.000522      0.001476
      1.18908      4.16608      7.18545         0.000113     -0.001889      0.003879
     -1.14644      2.15158      6.96603        -0.004394      0.000987     -0.001170
 -----------------------------------------------------------------------------------
    total drift:                               -0.003524     -0.002013      0.007641
```

The levels, in eV, are:

```
on the mesh  k = 0.0000 0.0000 0.0000  spin 2  highest filled 2.2092  lowest empty 4.8969
on the mesh  k = 0.0000 0.0000 0.2500  spin 1  highest filled 2.1170  lowest empty 4.8675
```

The gap is 4.8675 − 2.2092 = 2.6583 eV.

Step 4:

```
point 1
DAV:  21    -0.146119718840E+03   -0.63316E-06   -0.19306E-06  8936   0.152E-02
   1 F= -.14611972E+03 E0= -.14611972E+03  d E =-.111091E-13  mag=     0.0000
  in kB      -0.68210    -0.91510   -50.23029    -0.58859     0.63514    -0.10283
  largest force 92.6 meV/Å
point 2
DAV:  13    -0.146127554502E+03    0.43662E-06   -0.13980E-06  7382   0.176E-02
   1 F= -.14612755E+03 E0= -.14612755E+03  d E =-.575737E-78  mag=     0.0000
  in kB      -2.69934    -2.38629   -52.46206     0.03634     0.54634    -0.00384
  largest force 117.5 meV/Å
point 3
DAV:  12    -0.146129194308E+03    0.18998E-06   -0.64703E-07  6340   0.235E-02
   1 F= -.14612919E+03 E0= -.14612919E+03  d E =-.355737E-13  mag=     0.0000
  in kB      -1.62320    -1.78793   -51.01336     0.05780     0.08565     0.00055
  largest force 30.3 meV/Å
point 4
DAV:  10    -0.146129500218E+03    0.59202E-06   -0.94603E-07  6898   0.188E-02
   1 F= -.14612950E+03 E0= -.14612950E+03  d E =-.121758E-65  mag=     0.0000
  in kB      -1.43544    -1.55726   -50.90887    -0.08099    -0.14595    -0.03779
  largest force 30.7 meV/Å
point 5
DAV:  10    -0.146129954476E+03   -0.86864E-07   -0.12040E-06  7918   0.191E-02
   1 F= -.14612995E+03 E0= -.14612995E+03  d E =-.161045E-55  mag=     0.0000
  in kB      -1.48393    -1.67166   -50.78649    -0.11697    -0.14222     0.06038
  largest force 23.8 meV/Å
point 6
DAV:  12    -0.146130718818E+03    0.27618E-06   -0.11152E-06  7476   0.226E-02
   1 F= -.14613072E+03 E0= -.14613072E+03  d E =-.118122E-32  mag=    -0.0000
  in kB      -1.89065    -2.51410   -49.86238    -0.18316    -0.26822     0.33399
  largest force 67.5 meV/Å
point 7
DAV:  11    -0.146130604114E+03    0.52547E-06   -0.10671E-06  8768   0.240E-02
   1 F= -.14613060E+03 E0= -.14613060E+03  d E =-.315934E-44  mag=    -0.0000
  in kB      -1.71673    -1.60190   -50.46346     0.04330    -0.01985     0.18960
  largest force 21.6 meV/Å
point 8
DAV:  12    -0.146130920274E+03   -0.10135E-06   -0.57595E-07  6804   0.231E-02
   1 F= -.14613092E+03 E0= -.14613092E+03  d E =-.851829E-36  mag=     0.0000
  in kB      -1.96953    -1.82438   -50.05708     0.10689    -0.02063     0.19222
  largest force 32.3 meV/Å
point 9
DAV:   8    -0.146131072133E+03   -0.69252E-06   -0.13261E-06  7578   0.246E-02
   1 F= -.14613107E+03 E0= -.14613107E+03  d E =-.238129E-35  mag=     0.0000
  in kB      -1.74255    -1.69454   -49.98931     0.03392    -0.15670     0.17151
  largest force 11.8 meV/Å
```

The last point's cell, positions and forces are:

```
  volume of cell :      373.09
      direct lattice vectors                 reciprocal lattice vectors
     6.712852617 -0.245784808 -0.041548771     0.151484211  0.063894872  0.028563906
    -2.807680527  6.482411093  0.389528013     0.005861688  0.154987131  0.030209506
    -0.931537462 -1.644898331  8.619752115     0.000465291 -0.006695909  0.114785128

 POSITION                                       TOTAL-FORCE (eV/Angst)
 -----------------------------------------------------------------------------------
     -0.39871      5.57263      3.75373         0.007871      0.006044     -0.006342
     -1.04078      4.71144      4.98114        -0.001513     -0.000080     -0.001633
      3.07003     -0.19008      2.04232        -0.005252     -0.002322      0.005056
      0.17314     -1.05756      7.81227         0.003586     -0.001608      0.000223
      3.75274      3.84886      4.13779         0.001434     -0.001285      0.000434
      1.68415      1.20163      1.17186         0.002789     -0.003117      0.000051
      3.36095      3.22601      7.94629         0.000429      0.000937     -0.000415
      1.73649     -0.45556      6.38602        -0.001461     -0.000215     -0.001304
      4.75455      0.89584      2.85410        -0.004660      0.000201      0.001015
      1.05837      4.91816      1.02137        -0.000038      0.001104      0.000893
      0.15563      3.11556      5.67542        -0.002434     -0.000864      0.001495
      5.19893     -0.11019      7.34715         0.000243     -0.000291     -0.000577
      3.75428      1.81618      4.44716         0.000305      0.001150     -0.001987
      1.03080      4.40645      7.61611        -0.003135     -0.002598      0.001723
     -1.20985      2.46666      7.68334         0.001837      0.002946      0.001369
 -----------------------------------------------------------------------------------
    total drift:                                0.002000      0.001956     -0.001821
```

The levels, in eV, are:

```
on the mesh  k = 0.0000 0.0000 0.5000  spin 1  highest filled 2.0699  lowest empty 4.7165
on the mesh  k = 0.2500 0.0000 0.0000  spin 1  highest filled 1.9208  lowest empty 4.7033
```

The gap is 4.7033 − 2.0699 = 2.6334 eV.

Step 5:

```
point 1
DAV:  23    -0.145753438540E+03    0.42113E-06   -0.49535E-07  7196   0.164E-02
   1 F= -.14575344E+03 E0= -.14575344E+03  d E =-.200846E-79  mag=    -0.0000
  in kB      -0.76125    -0.95062   -61.54676    -0.14929    -0.04694     0.29902
  largest force 46.0 meV/Å
point 2
DAV:  11    -0.145754824906E+03    0.66457E-06   -0.74734E-07  7088   0.226E-02
   1 F= -.14575482E+03 E0= -.14575482E+03  d E =-.113282E-39  mag=    -0.0000
  in kB      -1.77301    -1.72300   -62.62449     0.05942     0.18040    -0.27548
  largest force 15.9 meV/Å
point 3
DAV:   9    -0.145754848473E+03    0.70727E-06   -0.88741E-07  8046   0.181E-02
   1 F= -.14575485E+03 E0= -.14575485E+03  d E =-.606559E-28  mag=    -0.0000
  in kB      -1.67933    -1.69903   -62.47347     0.00161     0.16526    -0.20965
  largest force 6.9 meV/Å
```

The last point's cell, positions and forces are:

```
  volume of cell :      378.77
      direct lattice vectors                 reciprocal lattice vectors
     6.693738285 -0.290297195 -0.014751586     0.152281579  0.065275092  0.026021598
    -2.842133145  6.436603523  0.486312773     0.006839881  0.156347220  0.026926665
    -0.875244571 -1.485700659  8.848913696    -0.000122041 -0.008483611  0.111571783

 POSITION                                       TOTAL-FORCE (eV/Angst)
 -----------------------------------------------------------------------------------
     -0.38027      5.57933      3.96123        -0.006804      0.000327     -0.001057
     -1.02585      4.75763      5.22533         0.000407     -0.000125      0.000236
      3.05885     -0.17081      2.09735         0.001023     -0.000040     -0.000067
      0.21607     -0.94984      7.99938         0.002908     -0.000733      0.001928
      3.74134      3.83882      4.41802        -0.000208      0.000295      0.000622
      1.63117      1.14144      1.15359        -0.001256      0.002629      0.001046
      3.34149      3.25014      8.23970         0.001739     -0.000982      0.001543
      1.76493     -0.34545      6.54503         0.000400     -0.002013      0.000387
      4.72946      0.99479      2.83672        -0.002354      0.001568      0.001780
      1.01216      4.87599      1.17496        -0.001393      0.001051     -0.001006
      0.15834      3.18508      5.99354         0.003196      0.001463     -0.001529
      5.23585     -0.02499      7.56370         0.001721      0.004236     -0.003989
      3.82418      1.79092      4.55791         0.000117     -0.001597      0.000217
      1.00424      4.48041      7.94339         0.002245     -0.004412      0.001204
     -1.18784      2.56579      8.06185        -0.001741     -0.001667     -0.001316
 -----------------------------------------------------------------------------------
    total drift:                                0.000466     -0.006112     -0.003025
```

The levels, in eV, are:

```
on the mesh  k = 0.0000 0.0000 0.5000  spin 1  highest filled 2.0170  lowest empty 4.5808
on the mesh  k = 0.2500 0.0000 0.0000  spin 1  highest filled 1.8612  lowest empty 4.5465
```

The gap is 4.5465 − 2.0170 = 2.5295 eV.

Step 6:

```
point 1
DAV:  21    -0.145210800632E+03    0.59565E-06   -0.49811E-07  7120   0.182E-02
   1 F= -.14521080E+03 E0= -.14521080E+03  d E =-.179828E-56  mag=     0.0000
  in kB      -9.55603   -10.73686   -93.20611    -0.99255     0.88366     2.75214
  largest force 582.4 meV/Å
point 2
DAV:  12    -0.145281354476E+03   -0.67198E-06   -0.27833E-06 10332   0.282E-02
   1 F= -.14528135E+03 E0= -.14528135E+03  d E =-.809650E-45  mag=    -0.0000
  in kB      -1.87053    -3.04448   -75.25579    -0.21230    -0.19695    -0.21362
  largest force 114.9 meV/Å
point 3
DAV:  12    -0.145290223210E+03    0.25594E-06   -0.16679E-06  8594   0.253E-02
   1 F= -.14529022E+03 E0= -.14529022E+03  d E =-.242563E-29  mag=    -0.0000
  in kB      -0.97328    -1.85540   -73.64477     0.12870    -0.31004    -0.32165
  largest force 126.3 meV/Å
point 4
DAV:  12    -0.145295231459E+03    0.47414E-06   -0.62916E-07  6302   0.175E-02
   1 F= -.14529523E+03 E0= -.14529523E+03  d E =-.218254E-30  mag=    -0.0000
  in kB      -1.50419    -1.89897   -73.78131     0.38849    -0.72060    -0.24485
  largest force 131.2 meV/Å
point 5
DAV:  12    -0.145301752947E+03    0.25759E-07   -0.11110E-06  7656   0.233E-02
   1 F= -.14530175E+03 E0= -.14530175E+03  d E =-.214745E-32  mag=     0.0000
  in kB      -2.63510    -3.17003   -72.34315     0.36618    -1.50852    -0.22717
  largest force 163.6 meV/Å
point 6
DAV:  12    -0.145311432526E+03   -0.10401E-07   -0.98992E-07  7224   0.357E-02
   1 F= -.14531143E+03 E0= -.14531143E+03  d E =-.307731E-34  mag=    -0.0000
  in kB      -3.48081    -3.96034   -70.24266     0.29725    -1.96695    -0.31139
  largest force 187.6 meV/Å
point 7
DAV:  12    -0.145326450215E+03    0.18785E-06   -0.18693E-06  8204   0.219E-02
   1 F= -.14532645E+03 E0= -.14532645E+03  d E =-.226842E-32  mag=    -0.0000
  in kB      -3.21218    -3.06668   -65.55012    -0.37139    -1.42764    -0.34761
  largest force 180.0 meV/Å
point 8
DAV:  12    -0.145342029175E+03    0.46226E-06   -0.13059E-06  7982   0.235E-02
   1 F= -.14534203E+03 E0= -.14534203E+03  d E =-.371781E-38  mag=     0.0000
  in kB      -2.96874    -3.76993   -64.08761     0.02994    -1.28196    -0.06022
  largest force 222.6 meV/Å
point 9
DAV:  13    -0.145356691159E+03   -0.64703E-07   -0.86993E-07  7264   0.224E-02
   1 F= -.14535669E+03 E0= -.14535669E+03  d E =-.439137E-54  mag=    -0.0000
  in kB      -2.73550    -4.31739   -63.94043     0.46410    -2.92517    -1.12808
  largest force 362.3 meV/Å
point 10
DAV:  13    -0.145349406263E+03    0.71780E-06   -0.17374E-06  8408   0.231E-02
   1 F= -.14534941E+03 E0= -.14534941E+03  d E =-.130089E-48  mag=    -0.0000
  in kB       4.52222     0.21634   -59.91816    -1.78745    -2.31652    -2.35370
  largest force 353.0 meV/Å
point 11
DAV:  13    -0.145372032019E+03   -0.22172E-07   -0.65017E-07  7078   0.194E-02
   1 F= -.14537203E+03 E0= -.14537203E+03  d E =-.121232E-48  mag=    -0.0000
  in kB      -1.26366    -2.25247   -61.55637    -0.10317    -2.09057    -0.82256
  largest force 89.8 meV/Å
point 12
DAV:  12    -0.145382731180E+03    0.62695E-06   -0.98538E-07  6952   0.210E-02
   1 F= -.14538273E+03 E0= -.14538273E+03  d E =-.263972E-49  mag=    -0.0000
  in kB      -0.32231    -1.71074   -60.48838    -0.70395    -1.71374    -0.49153
  largest force 92.5 meV/Å
point 13
DAV:  12    -0.145401817012E+03    0.25849E-06   -0.24649E-06  8740   0.353E-02
   1 F= -.14540182E+03 E0= -.14540182E+03  d E =-.128113E-54  mag=    -0.0000
  in kB      -0.32477    -1.85002   -59.29282    -0.75512    -1.61732    -0.48768
  largest force 121.1 meV/Å
point 14
DAV:  12    -0.145429056600E+03   -0.18555E-06   -0.17160E-06  8664   0.242E-02
   1 F= -.14542906E+03 E0= -.14542906E+03  d E =-.401828E-56  mag=    -0.0000
  in kB      -1.47413    -2.77272   -58.13648    -0.54077    -1.38235    -0.51709
  largest force 131.0 meV/Å
point 15
DAV:  12    -0.145451777589E+03   -0.49506E-06   -0.83697E-07  7772   0.216E-02
   1 F= -.14545178E+03 E0= -.14545178E+03  d E =-.142848E-59  mag=    -0.0000
  in kB      -3.32703    -3.77053   -57.96339     0.28517    -1.03452    -0.45170
  largest force 191.9 meV/Å
point 16
DAV:   5    -0.145473903086E+03   -0.24076E-06   -0.17120E-06  7920   0.296E-02
   1 F= -.14547390E+03 E0= -.14547390E+03  d E =-.704699E-47  mag=    -0.0000
  in kB      -4.66948    -6.34013   -57.84517     1.00356    -2.26446    -0.54742
  largest force 220.0 meV/Å
point 17
DAV:   5    -0.145473903015E+03   -0.24320E-06   -0.17249E-06  7928   0.297E-02
   1 F= -.14547390E+03 E0= -.14547390E+03  d E =-.702312E-47  mag=    -0.0000
  in kB      -4.66898    -6.33974   -57.84488     1.00358    -2.26443    -0.54742
  largest force 220.0 meV/Å
point 18
DAV:  12    -0.145527370020E+03    0.20564E-06   -0.20294E-06  9416   0.296E-02
   1 F= -.14552737E+03 E0= -.14552737E+03  d E =-.121487E-54  mag=     0.0000
  in kB      -3.07590    -3.19842   -56.13175     0.86702     0.51618    -0.51031
  largest force 75.6 meV/Å
point 19
DAV:  13    -0.145554032033E+03    0.23097E-06   -0.28936E-06  9264   0.338E-02
   1 F= -.14555403E+03 E0= -.14555403E+03  d E =-.137023E-63  mag=     0.0000
  in kB      -3.10774    -3.37346   -56.98168     1.20749     1.30594    -0.21488
  largest force 95.5 meV/Å
```

The last point's cell, positions and forces are:

```
  volume of cell :      364.01
      direct lattice vectors                 reciprocal lattice vectors
     6.814244023 -0.374585744 -0.073741921     0.150885729  0.071451902  0.019084303
    -3.006513798  6.049530606  1.120793250     0.009348887  0.168012374  0.010449346
    -0.895374241 -0.508968936  8.984660977     0.000072171 -0.020372292  0.110153934

 POSITION                                       TOTAL-FORCE (eV/Angst)
 -----------------------------------------------------------------------------------
     -0.63297      5.65443      4.54193         0.018814      0.006757     -0.034701
     -1.26081      4.99224      5.92009        -0.002220      0.043526      0.025344
      3.06469      0.06502      2.01782        -0.059652      0.030573      0.006520
      0.09497      0.02841      7.77869        -0.014687      0.059542      0.016369
      3.86158      3.39436      5.23673        -0.032522      0.003958     -0.004441
      1.98177      1.34713      0.59265         0.042053     -0.082567     -0.023316
      3.37982      3.68922      8.98333        -0.029591      0.005105      0.004837
      1.07073      0.63935      5.93995        -0.011585     -0.027498     -0.012333
      4.63829      1.50256      2.48758         0.016318     -0.003905      0.051669
      0.80560      4.37670      2.15512         0.022053     -0.007754      0.019636
      0.07925      3.83174      7.09473        -0.011438      0.002684     -0.017742
      5.04265      0.69670      7.70658         0.024749     -0.001754     -0.000047
      4.77688      1.64156      4.56368        -0.018371      0.006764     -0.040829
      1.09898      4.60745      9.15220         0.060467     -0.001043      0.010400
     -1.30270      2.97483      9.15540        -0.004387     -0.034388     -0.001366
 -----------------------------------------------------------------------------------
    total drift:                                0.001538     -0.004283     -0.011326
```

The levels, in eV, are:

```
on the mesh  k = -0.2500 0.2500 0.5000  spin 1  highest filled 2.2241  lowest empty 4.8179
on the mesh  k = 0.5000 0.0000 0.0000  spin 1  highest filled 2.0386  lowest empty 4.7209
```

The gap is 4.7209 − 2.2241 = 2.4968 eV.

The table follows the longest of each kind of bond that the unstrained crystal has, which are the contacts within 1.2 times an atom's nearest distance and under 1 Å longer than the sum of the covalent radii, or else under 1.1 times that sum, counting only a cation's distances to anions. Together, the steps are:

| strain (%) | stress (GPa) | energy (meV/atom) | volume (Å³/atom) | space group | gap on the mesh (eV) | cell's moment (μB) | largest atom's moment (μB) | longest Mn–S (Å) | longest Si–O (Å) | longest Si–S (Å) |
| --- | --- | --- | --- | --- | --- | --- | --- | --- | --- | --- |
| 0.00 | -0.014 | 0.00 | 22.848 | P1 | 2.154 | 0.00 | 4.34 | 2.909 | 1.624 | 2.181 |
| 3.00 | 1.387 | 2.95 | 23.227 | P1 | 2.300 | 0.00 | 4.33 | 2.885 | 1.629 | 2.188 |
| 6.09 | 2.776 | 12.05 | 23.666 | P1 | 2.481 | 0.00 | 4.31 | 2.888 | 1.635 | 2.195 |
| 9.28 | 4.110 | 27.37 | 24.145 | P1 | 2.658 | 0.00 | 4.30 | 3.065 | 1.642 | 2.210 |
| 12.65 | 4.809 | 47.31 | 24.873 | P1 | 2.633 | 0.00 | 4.28 | 3.664 | 1.644 | 2.225 |
| 16.12 | 6.060 | 72.39 | 25.251 | P1 | 2.530 | 0.00 | 4.28 | 3.904 | 1.651 | 2.246 |
| 20.39 | 5.504 | 85.78 | 24.267 | P1 | 2.497 | 0.00 | 4.26 | 4.677 | 1.653 | 2.208 |

At step 6 the atoms were still moving when the relaxation stopped, with a force of 96 meV/Å, so that row is no relaxed state. In the relaxed steps the other five stresses stay within 0.031 GPa of the unstrained cell's. The first step's rise in stress over its strain is 46.7 GPa, where the elastic tensor, calculated separately, gives 47.5 for a very small one. The work of a step is the mean of stress times volume at its two ends, times its logarithmic strain, summed over the components. Up to step 5 that comes to 72.4 meV per atom, against a rise in energy of 72.4.

The stress was at its highest in the last relaxed step, and the next step did not settle, so that stress, 6.06 GPa at a strain of 16.1%, is only a lower bound on this path's strength.

### The pull along [0 1 0]

In Cartesian axes the pull is along (-0.37, 0.93, 0.00). Each step adds a strain of 3% to the last cell. At step 7 the stress fell when the relaxation started from the guess, so that run is set aside, and from that step on the listings are of runs without one.

Step 1:

```
point 1
DAV:  22    -0.146804253431E+03   -0.52685E-07   -0.51121E-07  6640   0.125E-02
   1 F= -.14680425E+03 E0= -.14680425E+03  d E =-.395276E-13  mag=    -0.0000
  in kB      -1.85226    -6.28934    -0.43223     2.75363    -0.03429    -0.04963
  largest force 81.5 meV/Å
point 2
DAV:  13    -0.146806639238E+03    0.76823E-07   -0.58273E-06 12548   0.298E-02
   1 F= -.14680664E+03 E0= -.14680664E+03  d E =-.871148E-58  mag=    -0.0000
  in kB      -4.35757   -11.92347    -3.51028     2.23293     0.48177     0.66394
  largest force 152.7 meV/Å
point 3
DAV:  12    -0.146814996514E+03    0.15932E-06   -0.73697E-07  7300   0.209E-02
   1 F= -.14681500E+03 E0= -.14681500E+03  d E =-.555101E-35  mag=     0.0000
  in kB      -2.87498    -8.62635    -1.76825     2.88433     0.03935    -0.23340
  largest force 19.9 meV/Å
point 4
DAV:  10    -0.146815151545E+03   -0.39346E-06   -0.57622E-07  6390   0.182E-02
   1 F= -.14681515E+03 E0= -.14681515E+03  d E =-.205116E-26  mag=    -0.0000
  in kB      -2.89828    -8.84513    -1.84404     2.82450     0.01912    -0.00204
  largest force 8.0 meV/Å
```

The last point's cell, positions and forces are:

```
  volume of cell :      350.75
      direct lattice vectors                 reciprocal lattice vectors
     6.804573315 -0.138801755 -0.056941035     0.148488081  0.060123130  0.036051973
    -2.736144734  6.709077739  0.080831324     0.003414098  0.149931962  0.042511727
    -0.999425438 -2.170924727  7.736762533     0.001057173 -0.001123949  0.129074216

 POSITION                                       TOTAL-FORCE (eV/Angst)
 -----------------------------------------------------------------------------------
     -0.59301      5.55139      2.88237        -0.005546     -0.005272      0.002321
     -1.05788      4.57793      4.08184         0.001086      0.000403      0.000321
      3.09228     -0.29052      1.81039        -0.000043      0.001239     -0.005499
      0.12581     -1.33620      7.13387         0.000737     -0.002037     -0.000493
      3.85371      3.66855      3.33823        -0.000212     -0.002442      0.000398
      1.99688      1.44505      1.24336        -0.001120      0.000478      0.002237
      3.52381      3.25626      7.08849         0.003928     -0.001712     -0.000665
      1.66509     -0.78244      5.70075         0.000991      0.000654     -0.000696
      4.80956      0.45777      2.88223        -0.001950     -0.000112      0.000497
      1.20608      5.13191      0.48067        -0.001467      0.003012      0.002652
      0.27039      3.02438      4.55710         0.003496      0.002421     -0.001937
      5.18084     -0.32326      6.80307        -0.001406      0.001234     -0.002934
      3.81815      1.76081      4.15288        -0.001920      0.001114     -0.001194
      1.24563      4.30348      6.44968         0.000579     -0.000455      0.002531
     -1.29732      2.17291      6.35289         0.002847      0.001477      0.002461
 -----------------------------------------------------------------------------------
    total drift:                                0.006328     -0.002368      0.012956
```

The levels, in eV, are:

```
on the mesh  k = 0.0000 -0.2500 0.2500  spin 2  highest filled 2.7072  lowest empty 5.2696
on the mesh  k = 0.0000 0.0000 0.5000  spin 1  highest filled 2.4406  lowest empty 4.9394
```

The gap is 4.9394 − 2.7072 = 2.2322 eV.

Step 2:

```
point 1
DAV:  22    -0.146732250435E+03    0.16744E-07   -0.65988E-07  7284   0.150E-02
   1 F= -.14673225E+03 E0= -.14673225E+03  d E =-.152096E-11  mag=    -0.0000
  in kB      -2.74389   -13.81848    -0.99204     5.48992    -0.00294     0.13059
  largest force 67.3 meV/Å
point 2
DAV:  11    -0.146736334592E+03    0.71750E-06   -0.65117E-06 13946   0.423E-02
   1 F= -.14673633E+03 E0= -.14673633E+03  d E =-.121754E-16  mag=     0.0000
  in kB      -4.27987   -16.15135    -2.00238     5.50667    -0.33665     0.01501
  largest force 50.9 meV/Å
point 3
DAV:  11    -0.146737350241E+03    0.53391E-06   -0.92000E-07  7438   0.173E-02
   1 F= -.14673735E+03 E0= -.14673735E+03  d E =-.131018E-13  mag=     0.0000
  in kB      -3.97901   -15.33297    -1.82207     5.42110     0.08473     0.02822
  largest force 19.3 meV/Å
point 4
DAV:  10    -0.146737444825E+03   -0.18108E-06   -0.47274E-07  6776   0.144E-02
   1 F= -.14673744E+03 E0= -.14673744E+03  d E =-.102146E-60  mag=     0.0000
  in kB      -3.77995   -15.33065    -1.77364     5.39615     0.01989    -0.05226
  largest force 19.1 meV/Å
point 5
DAV:   8    -0.146737482896E+03   -0.13217E-07   -0.16864E-06  9126   0.351E-02
   1 F= -.14673748E+03 E0= -.14673748E+03  d E =-.562301E-52  mag=     0.0000
  in kB      -3.92398   -15.42690    -1.78693     5.39813     0.02882     0.01397
  largest force 11.8 meV/Å
point 6
DAV:   8    -0.146737513278E+03    0.52627E-06   -0.57700E-07  7470   0.226E-02
   1 F= -.14673751E+03 E0= -.14673751E+03  d E =-.377958E-49  mag=     0.0000
  in kB      -3.89766   -15.50550    -1.81720     5.39531     0.00219     0.03670
  largest force 9.7 meV/Å
```

The last point's cell, positions and forces are:

```
  volume of cell :      358.78
      direct lattice vectors                 reciprocal lattice vectors
     6.836560657 -0.263372084 -0.088779744     0.149111919  0.061424051  0.036441878
    -2.869618451  6.890136354  0.128265298     0.006203929  0.146940147  0.041829394
    -0.999349903 -2.156665277  7.724247915     0.001610820 -0.001734034  0.129186693

 POSITION                                       TOTAL-FORCE (eV/Angst)
 -----------------------------------------------------------------------------------
     -0.71957      5.66955      2.90832         0.001056     -0.000863      0.000251
     -1.16163      4.69325      4.11507         0.000445      0.000252     -0.001064
      3.09216     -0.33062      1.80241         0.000654     -0.000091     -0.001632
      0.14982     -1.34485      7.09028        -0.003649      0.003168     -0.000033
      3.78950      3.64576      3.33628        -0.000271     -0.001315     -0.000780
      1.98365      1.39888      1.23485         0.000964     -0.000687     -0.000478
      3.42844      3.30856      7.04735         0.000154      0.000562     -0.000856
      1.71825     -0.83614      5.67830        -0.001550      0.000085     -0.000916
      4.78454      0.44426      2.89452        -0.001029     -0.000754     -0.000750
      1.09046      5.26962      0.53080        -0.000668     -0.001308      0.001552
      0.16301      3.13765      4.59280         0.003067      0.002936      0.000337
     -1.56657     -0.14366      6.78242        -0.000280     -0.008222     -0.000292
      3.75680      1.73780      4.14991        -0.001958      0.000266     -0.000301
      1.14501      4.42005      6.47316         0.000941      0.008324      0.004941
     -1.41390      2.28243      6.40416         0.002124     -0.002352      0.000019
 -----------------------------------------------------------------------------------
    total drift:                               -0.002157      0.001716      0.002052
```

The levels, in eV, are:

```
on the mesh  k = 0.0000 0.5000 0.5000  spin 2  highest filled 2.4477  lowest empty 5.3651
on the mesh  k = 0.0000 0.0000 0.5000  spin 1  highest filled 2.2465  lowest empty 4.7604
```

The gap is 4.7604 − 2.4477 = 2.3127 eV.

Step 3:

```
point 1
DAV:  22    -0.146604956089E+03   -0.39816E-07   -0.70220E-07  7144   0.160E-02
   1 F= -.14660496E+03 E0= -.14660496E+03  d E =-.515697E-33  mag=    -0.0000
  in kB      -3.42562   -20.97666    -1.10937     8.03941     0.01180    -0.05530
  largest force 50.4 meV/Å
point 2
DAV:  11    -0.146606782378E+03   -0.16893E-06   -0.34329E-06 10454   0.211E-02
   1 F= -.14660678E+03 E0= -.14660678E+03  d E =-.497409E-15  mag=    -0.0000
  in kB      -4.99137   -22.33722    -1.84795     8.20989     0.00109     0.08471
  largest force 24.3 meV/Å
point 3
DAV:   9    -0.146607163962E+03   -0.19635E-06   -0.16320E-06  9010   0.214E-02
   1 F= -.14660716E+03 E0= -.14660716E+03  d E =-.136650E-66  mag=    -0.0000
  in kB      -4.92559   -21.95310    -1.75521     8.08331     0.01210    -0.00674
  largest force 5.8 meV/Å
```

The last point's cell, positions and forces are:

```
  volume of cell :      366.44
      direct lattice vectors                 reciprocal lattice vectors
     6.861591928 -0.391309559 -0.113834684     0.149929020  0.062768985  0.036804679
    -3.003410777  7.079121432  0.161641589     0.008904867  0.144092343  0.041436000
    -0.990267040 -2.156413760  7.711673545     0.002026502 -0.002093713  0.129348301

 POSITION                                       TOTAL-FORCE (eV/Angst)
 -----------------------------------------------------------------------------------
     -0.85128      5.78813      2.92068         0.001652      0.001640      0.000158
     -1.26450      4.80935      4.13711         0.000352     -0.000175      0.002265
      3.08716     -0.37923      1.79472        -0.000845     -0.000623     -0.000338
      0.17451     -1.36349      7.05147         0.002154     -0.001518      0.000342
      3.72324      3.60931      3.33181        -0.000530      0.000971     -0.000124
      1.97191      1.34802      1.22906         0.000029     -0.000560      0.002234
      3.33415      3.35409      6.99916         0.001662     -0.000550     -0.001644
      1.76777     -0.89633      5.65757         0.000639      0.000958      0.000026
      4.75766      0.41753      2.90599         0.000564     -0.000596      0.002397
      0.97125      5.41007      0.56551        -0.002814     -0.001561      0.000728
      0.06435      3.25829      4.61649        -0.000110      0.000550     -0.001911
     -1.50601     -0.10831      6.72142        -0.000836      0.003558      0.003663
      3.69998      1.70259      4.14881         0.000226      0.000659      0.000285
      1.05191      4.53707      6.49058        -0.001039     -0.002637     -0.002370
     -1.51637      2.38014      6.43714        -0.001103     -0.000115     -0.005712
 -----------------------------------------------------------------------------------
    total drift:                               -0.001800     -0.004512     -0.009543
```

The levels, in eV, are:

```
on the mesh  k = 0.0000 0.5000 0.5000  spin 2  highest filled 2.2113  lowest empty 5.1534
on the mesh  k = 0.0000 0.0000 0.5000  spin 1  highest filled 2.0761  lowest empty 4.5983
```

The gap is 4.5983 − 2.2113 = 2.3870 eV.

Step 4:

```
point 1
DAV:  22    -0.146420152283E+03    0.39463E-07   -0.90162E-07  7400   0.173E-02
   1 F= -.14642015E+03 E0= -.14642015E+03  d E =-.519722E-65  mag=    -0.0000
  in kB      -4.60871   -27.40530    -0.73109    10.64475    -0.27568    -0.25584
  largest force 45.9 meV/Å
point 2
DAV:  12    -0.146422427907E+03    0.29356E-06   -0.76084E-07  7972   0.320E-02
   1 F= -.14642243E+03 E0= -.14642243E+03  d E =-.648589E-22  mag=    -0.0000
  in kB      -6.01851   -28.38604    -2.00366    10.47312     0.06715     0.05920
  largest force 22.3 meV/Å
point 3
DAV:   9    -0.146422688066E+03   -0.24834E-06   -0.41577E-06 12220   0.254E-02
   1 F= -.14642269E+03 E0= -.14642269E+03  d E =-.986608E-12  mag=    -0.0000
  in kB      -5.84376   -28.05046    -1.66988    10.54190    -0.05199    -0.02694
  largest force 6.5 meV/Å
```

The last point's cell, positions and forces are:

```
  volume of cell :      373.90
      direct lattice vectors                 reciprocal lattice vectors
     6.882899719 -0.518361226 -0.134182593     0.150836299  0.064041846  0.037220245
    -3.134215524  7.276810976  0.180897775     0.011449525  0.141326480  0.041344876
    -0.976784805 -2.172431965  7.696380240     0.002360644 -0.002205237  0.129608346

 POSITION                                       TOTAL-FORCE (eV/Angst)
 -----------------------------------------------------------------------------------
     -0.98368      5.90832      2.92036        -0.002737     -0.001252      0.002849
     -1.36223      4.92502      4.14599        -0.001408     -0.002033      0.002753
      3.07614     -0.43432      1.78782         0.002721      0.003909     -0.004431
      0.19747     -1.39565      7.01466        -0.001069      0.000885      0.000590
      3.66127      3.56642      3.31953        -0.000503      0.001508     -0.001000
      1.95547      1.29212      1.22954         0.001245      0.000132      0.000024
      3.23990      3.39599      6.94057         0.000072      0.000039      0.001396
      1.81840     -0.96980      5.64113         0.000624      0.000556     -0.000079
      4.72827      0.37950      2.91775         0.002793      0.003383     -0.000601
      0.84968      5.55756      0.58322         0.000321     -0.002380     -0.000499
     -0.02323      3.38204      4.62115        -0.000952     -0.001114     -0.000025
     -1.44234     -0.08088      6.67019         0.000854      0.001401      0.000320
      3.64837      1.66292      4.14614         0.000440     -0.000522      0.000784
      0.96627      4.65489      6.49589         0.001216     -0.001476      0.000424
     -1.60598      2.47557      6.44333        -0.003617     -0.003038     -0.002504
 -----------------------------------------------------------------------------------
    total drift:                               -0.000958     -0.003004     -0.002076
```

The levels, in eV, are:

```
on the mesh  k = 0.0000 0.5000 0.5000  spin 2  highest filled 1.9881  lowest empty 4.9469
on the mesh  k = 0.0000 0.0000 0.5000  spin 1  highest filled 1.9230  lowest empty 4.4385
```

The gap is 4.4385 − 1.9881 = 2.4504 eV.

Step 5:

```
point 1
DAV:  22    -0.146187113621E+03    0.29456E-06   -0.86581E-07  7492   0.170E-02
   1 F= -.14618711E+03 E0= -.14618711E+03  d E =-.474416E-62  mag=    -0.0000
  in kB      -5.65850   -32.78274    -0.94742    12.65712    -0.10786    -0.03841
  largest force 33.7 meV/Å
point 2
DAV:  11    -0.146188447540E+03    0.74529E-06   -0.10691E-06  7948   0.171E-02
   1 F= -.14618845E+03 E0= -.14618845E+03  d E =-.108775E-21  mag=     0.0000
  in kB      -6.64413   -33.40983    -1.75374    12.63438    -0.07468     0.01690
  largest force 11.5 meV/Å
point 3
DAV:  10    -0.146188602600E+03   -0.39559E-06   -0.45173E-07  6430   0.178E-02
   1 F= -.14618860E+03 E0= -.14618860E+03  d E =-.106506E-19  mag=    -0.0000
  in kB      -6.65369   -33.12361    -1.68657    12.55668    -0.02821    -0.00014
  largest force 6.9 meV/Å
```

The last point's cell, positions and forces are:

```
  volume of cell :      380.85
      direct lattice vectors                 reciprocal lattice vectors
     6.899895175 -0.646734911 -0.145597674     0.151842764  0.065292060  0.037586449
    -3.263720978  7.482463755  0.186954067     0.013871982  0.138660234  0.041475999
    -0.953525134 -2.199939988  7.673630071     0.002543064 -0.002139369  0.130019089

 POSITION                                       TOTAL-FORCE (eV/Angst)
 -----------------------------------------------------------------------------------
     -1.12165      6.02884      2.90077         0.001585      0.003732      0.003243
     -1.45665      5.04011      4.13683        -0.000110      0.001148      0.001339
      3.06253     -0.49371      1.78178         0.000410      0.000946     -0.001838
      0.22431     -1.43844      6.97798        -0.000074      0.000801     -0.000767
      3.59937      3.51524      3.30525        -0.000844      0.000588      0.000045
      1.94557      1.23670      1.23264         0.000763      0.000685      0.000957
      3.14699      3.43443      6.88418         0.000998     -0.000820     -0.000477
      1.87363     -1.05693      5.62305         0.000949      0.001224     -0.001084
      4.69624      0.32979      2.93719         0.000360      0.001849      0.000485
      0.73201      5.71351      0.58718        -0.000459     -0.002485      0.000932
     -0.10096      3.50818      4.60144        -0.000501     -0.000515     -0.001412
     -1.36943     -0.06456      6.62464        -0.000746      0.002489      0.000510
      3.59956      1.61741      4.14923         0.000287      0.001242     -0.000150
      0.88984      4.77402      6.47768        -0.000950     -0.006834     -0.000341
     -1.67961      2.58315      6.42886        -0.001668     -0.004053     -0.001441
 -----------------------------------------------------------------------------------
    total drift:                               -0.008409     -0.009476     -0.002785
```

The levels, in eV, are:

```
on the mesh  k = 0.0000 0.2500 0.0000  spin 1  highest filled 1.7992  lowest empty 4.4948
on the mesh  k = 0.0000 0.0000 0.5000  spin 1  highest filled 1.7978  lowest empty 4.2839
```

The gap is 4.2839 − 1.7992 = 2.4847 eV.

Step 6:

```
point 1
DAV:  22    -0.145917691522E+03    0.63405E-07   -0.69253E-07  6922   0.180E-02
   1 F= -.14591769E+03 E0= -.14591769E+03  d E =-.237759E-11  mag=    -0.0000
  in kB      -6.29563   -34.38488    -1.21318    13.41537     0.00638    -0.28457
  largest force 42.0 meV/Å
point 2
DAV:  12    -0.145919879168E+03   -0.48485E-06   -0.55721E-07  6686   0.132E-02
   1 F= -.14591988E+03 E0= -.14591988E+03  d E =-.709032E-18  mag=     0.0000
  in kB      -6.83234   -34.82814    -1.75919    13.20246    -0.02927     0.05833
  largest force 18.2 meV/Å
point 3
DAV:  13    -0.145920047384E+03    0.24858E-06   -0.27120E-07  6804   0.112E-02
   1 F= -.14592005E+03 E0= -.14592005E+03  d E =-.304447E-13  mag=     0.0000
  in kB      -6.87989   -34.53943    -1.66198    13.11155    -0.12699     0.08437
  largest force 8.1 meV/Å
```

The last point's cell, positions and forces are:

```
  volume of cell :      388.19
      direct lattice vectors                 reciprocal lattice vectors
     6.923213555 -0.775220619 -0.149536255     0.152707019  0.066503577  0.037906264
    -3.395683937  7.694701685  0.179906623     0.016142990  0.136106450  0.041788144
    -0.923968178 -2.239603638  7.651455158     0.002604865 -0.001900522  0.130452362

 POSITION                                       TOTAL-FORCE (eV/Angst)
 -----------------------------------------------------------------------------------
     -1.25661      6.15947      2.87546         0.003464      0.001247     -0.005023
     -1.54480      5.15902      4.11486        -0.002090     -0.002061      0.002370
      3.05414     -0.55344      1.77928         0.001058     -0.000175     -0.001239
      0.25263     -1.50264      6.94645        -0.000025     -0.000549      0.000421
      3.54718      3.46768      3.28977         0.001349     -0.001008      0.000275
      1.93847      1.17652      1.23721        -0.000004     -0.001942      0.000353
      3.06270      3.45203      6.84238        -0.000772     -0.002225     -0.002858
      1.93982     -1.16857      5.61958        -0.001392      0.001204     -0.000250
      4.67151      0.27973      2.95753         0.000707     -0.000076     -0.000619
      0.61495      5.86728      0.58532        -0.001611     -0.001012     -0.003187
     -0.17290      3.63378      4.55929         0.000802     -0.000904      0.002833
     -1.29045     -0.08873      6.57649         0.004228      0.001059      0.000261
      3.55987      1.57391      4.15035        -0.000247     -0.000068     -0.000695
      0.82860      4.86866      6.44852        -0.004479      0.005674      0.003676
     -1.76466      2.75946      6.39655        -0.000988      0.000838      0.003680
 -----------------------------------------------------------------------------------
    total drift:                               -0.001939      0.009469      0.000422
```

The levels, in eV, are:

```
on the mesh  k = 0.0000 0.2500 0.0000  spin 1  highest filled 1.6966  lowest empty 4.3064
on the mesh  k = 0.0000 0.0000 0.5000  spin 1  highest filled 1.6753  lowest empty 4.1145
```

The gap is 4.1145 − 1.6966 = 2.4179 eV.

Step 7:

```
point 1
DAV:  21    -0.145510270240E+03    0.22599E-06   -0.19855E-06 10656   0.252E-02
   1 F= -.14551027E+03 E0= -.14551027E+03  d E =-.224963E-81  mag=     0.0000
  in kB     -19.14772   -66.29244   -11.34609    22.42572     0.33681     0.28870
  largest force 800.8 meV/Å
point 2
DAV:  13    -0.145662199048E+03   -0.48448E-06   -0.58505E-07  7640   0.235E-02
   1 F= -.14566220E+03 E0= -.14566220E+03  d E =-.492182E-66  mag=     0.0000
  in kB      -6.00980   -32.74479    -1.85708    11.08816    -0.63171     0.08932
  largest force 156.8 meV/Å
point 3
DAV:  12    -0.145675689323E+03   -0.49215E-07   -0.28297E-06 10216   0.269E-02
   1 F= -.14567569E+03 E0= -.14567569E+03  d E =-.239627E-45  mag=    -0.0000
  in kB      -4.67762   -27.08137    -1.58472     9.02366    -0.13316    -0.33976
  largest force 184.8 meV/Å
point 4
DAV:  12    -0.145676767465E+03   -0.15474E-07   -0.10842E-06  8816   0.291E-02
   1 F= -.14567677E+03 E0= -.14567677E+03  d E =-.207449E-29  mag=     0.0000
  in kB      -6.96815   -24.61703    -1.19891    10.12918     0.05238     0.50237
  largest force 133.2 meV/Å
point 5
DAV:  12    -0.145682296878E+03    0.17101E-06   -0.82516E-07  6350   0.191E-02
   1 F= -.14568230E+03 E0= -.14568230E+03  d E =-.528723E-28  mag=     0.0000
  in kB      -5.29594   -24.66081    -1.65968     9.30959    -0.01117    -0.04534
  largest force 32.1 meV/Å
point 6
DAV:  10    -0.145682424524E+03   -0.60194E-06   -0.19755E-06  8352   0.213E-02
   1 F= -.14568242E+03 E0= -.14568242E+03  d E =-.366174E-25  mag=     0.0000
  in kB      -5.15544   -24.54644    -1.53160     9.19121     0.08536    -0.05159
  largest force 19.2 meV/Å
point 7
DAV:  11    -0.145682355245E+03   -0.52812E-06   -0.84662E-07  8084   0.168E-02
   1 F= -.14568236E+03 E0= -.14568236E+03  d E =-.717827E-26  mag=     0.0000
  in kB      -5.19273   -24.50950    -1.43723     9.27677     0.11358    -0.00118
  largest force 23.3 meV/Å
point 8
DAV:  11    -0.145682456884E+03    0.27643E-06   -0.72165E-07  6784   0.185E-02
   1 F= -.14568246E+03 E0= -.14568246E+03  d E =-.199822E-24  mag=     0.0000
  in kB      -5.23156   -24.54469    -1.53774     9.26499     0.04513    -0.02445
  largest force 16.2 meV/Å
point 9
DAV:  11    -0.145682466166E+03    0.33800E-06   -0.40022E-07  6752   0.138E-02
   1 F= -.14568247E+03 E0= -.14568247E+03  d E =-.486613E-24  mag=     0.0000
  in kB      -5.22596   -24.33816    -1.58352     9.15328     0.05040    -0.02725
  largest force 8.6 meV/Å
```

The last point's cell, positions and forces are:

```
  volume of cell :      397.38
      direct lattice vectors                 reciprocal lattice vectors
     6.974695096 -0.903600947 -0.123081621     0.152840546  0.067882308  0.038004780
    -3.541731145  7.909106057  0.116610376     0.018103065  0.133913163  0.042730155
    -0.869762653 -2.321876011  7.645072514     0.002184526 -0.000949710  0.130763300

 POSITION                                       TOTAL-FORCE (eV/Angst)
 -----------------------------------------------------------------------------------
     -1.37481      6.29708      2.82535        -0.002986     -0.001515     -0.002674
     -1.60542      5.25998      4.04431        -0.000428      0.001520      0.000210
      3.07383     -0.61761      1.79408         0.002141     -0.001052      0.000522
      0.29569     -1.64900      6.95580         0.001700     -0.003113      0.001115
      3.53619      3.41416      3.27429        -0.000984      0.000623      0.000419
      1.94404      1.09807      1.25562         0.000260      0.001873     -0.000942
      2.98592      3.39254      6.84636         0.003128      0.000455     -0.002208
      2.04124     -1.36834      5.67390        -0.002146     -0.000297     -0.001786
      4.68593      0.22173      2.98046         0.001005     -0.002461      0.000621
      0.48834      6.00883      0.53670         0.001023      0.000651     -0.001818
     -0.21858      3.73903      4.45548         0.001158     -0.000006      0.001391
     -1.17437     -0.22282      6.53399        -0.001415      0.004990      0.001226
      3.56380      1.52285      4.15264        -0.001192      0.000356      0.003459
      0.78951      4.90243      6.38780        -0.003796      0.006082     -0.000961
     -1.88534      3.10225      6.31516         0.002531     -0.008106      0.001425
 -----------------------------------------------------------------------------------
    total drift:                               -0.004428      0.013891     -0.004965
```

The levels, in eV, are:

```
on the mesh  k = 0.0000 0.5000 0.0000  spin 1  highest filled 1.5562  lowest empty 4.1619
on the mesh  k = 0.0000 0.0000 0.5000  spin 1  highest filled 1.5163  lowest empty 3.9041
```

The gap is 3.9041 − 1.5562 = 2.3479 eV.

The table follows the longest of each kind of bond that the unstrained crystal has, which are the contacts within 1.2 times an atom's nearest distance and under 1 Å longer than the sum of the covalent radii, or else under 1.1 times that sum, counting only a cation's distances to anions. Together, the steps are:

| strain (%) | stress (GPa) | energy (meV/atom) | volume (Å³/atom) | space group | gap on the mesh (eV) | cell's moment (μB) | largest atom's moment (μB) | longest Mn–S (Å) | longest Si–O (Å) | longest Si–S (Å) |
| --- | --- | --- | --- | --- | --- | --- | --- | --- | --- | --- |
| 0.00 | -0.017 | 0.00 | 22.848 | P1 | 2.154 | 0.00 | 4.34 | 2.909 | 1.624 | 2.181 |
| 2.99 | 0.795 | 1.70 | 23.383 | P1 | 2.232 | 0.00 | 4.35 | 2.907 | 1.623 | 2.175 |
| 6.08 | 1.565 | 6.88 | 23.918 | P1 | 2.313 | 0.00 | 4.36 | 2.896 | 1.623 | 2.171 |
| 9.28 | 2.325 | 15.57 | 24.430 | P1 | 2.387 | 0.00 | 4.37 | 2.897 | 1.623 | 2.172 |
| 12.58 | 3.036 | 27.87 | 24.927 | P1 | 2.450 | 0.00 | 4.38 | 2.897 | 1.623 | 2.173 |
| 15.98 | 3.627 | 43.47 | 25.390 | P1 | 2.485 | 0.00 | 4.39 | 2.893 | 1.624 | 2.173 |
| 19.48 | 3.794 | 61.38 | 25.879 | P1 | 2.418 | 0.00 | 4.39 | 2.896 | 1.625 | 2.172 |
| 23.07 | 2.623 | 77.21 | 26.492 | P1 | 2.348 | 0.00 | 4.35 | 3.407 | 1.627 | 2.184 |

In the relaxed steps the other five stresses stay within 0.008 GPa of the unstrained cell's. The first step's rise in stress over its strain is 27.2 GPa, where the elastic tensor, calculated separately, gives 29.2 for a very small one. The work of a step is the mean of stress times volume at its two ends, times its logarithmic strain, summed over the components. Up to step 6 that comes to 60.9 meV per atom, against a rise in energy of 61.4.

The highest stress is 3.79 GPa, at step 6, so the peak lies at a strain between 16.0 and 23.1%. If the curve bends downwards, no step rises by more than the one before it, so the peak is at most 2 × 3.627 − 3.036 = 4.22 GPa. The strength is then 3.79 to 4.22 GPa. At step 7 the bond that has stretched most in proportion, which need not be the longest, is Mn–S, from 2.42 Å at rest to 3.41.

### The pull along [1 0 0]

In Cartesian axes the pull is along (1.00, 0.00, 0.00). Each step adds a strain of 3% to the last cell. Step 8, where the stress falls, started without a guess.

Step 1:

```
point 1
DAV:  22    -0.146723773419E+03    0.51959E-07   -0.59128E-07  6872   0.142E-02
   1 F= -.14672377E+03 E0= -.14672377E+03  d E =-.228459E-34  mag=    -0.0000
  in kB     -37.57783   -13.84513   -12.51594    -1.09726     1.33346    -2.49607
  largest force 726.8 meV/Å
point 2
DAV:  13    -0.146807540092E+03   -0.73455E-06   -0.12335E-06  8108   0.331E-02
   1 F= -.14680754E+03 E0= -.14680754E+03  d E =-.853875E-32  mag=    -0.0000
  in kB      -7.55404    -1.94037    -1.22369    -0.10072     0.33266     0.86155
  largest force 144.8 meV/Å
point 3
DAV:  12    -0.146810335378E+03    0.37686E-06   -0.56587E-07  6590   0.274E-02
   1 F= -.14681034E+03 E0= -.14681034E+03  d E =-.186792E-19  mag=     0.0000
  in kB     -11.03709    -1.35933    -1.91341     0.05296    -0.24129    -0.01482
  largest force 50.7 meV/Å
point 4
DAV:  10    -0.146811027604E+03   -0.69374E-06   -0.12230E-06  8524   0.204E-02
   1 F= -.14681103E+03 E0= -.14681103E+03  d E =-.236907E-18  mag=     0.0000
  in kB     -11.50237    -1.93670    -1.94489     0.09432     0.06468    -0.11690
  largest force 18.5 meV/Å
point 5
DAV:   8    -0.146811153236E+03    0.62592E-06   -0.21447E-06  9280   0.300E-02
   1 F= -.14681115E+03 E0= -.14681115E+03  d E =-.343112E-18  mag=    -0.0000
  in kB     -10.89838    -1.81904    -1.84117     0.02862     0.05914     0.04397
  largest force 8.0 meV/Å
```

The last point's cell, positions and forces are:

```
  volume of cell :      350.28
      direct lattice vectors                 reciprocal lattice vectors
     6.968551357 -0.076837592 -0.049091860     0.144420126  0.060166574  0.036177336
    -2.736347194  6.536384226  0.052844220     0.001996214  0.153476673  0.043142464
    -1.035655095 -2.157176759  7.721944284     0.000904483 -0.000667794  0.129435819

 POSITION                                       TOTAL-FORCE (eV/Angst)
 -----------------------------------------------------------------------------------
     -0.51671      5.43929      2.87046        -0.000187      0.000651      0.000606
     -1.02039      4.48152      4.06487         0.002327     -0.002012     -0.000609
      3.15392     -0.25020      1.79618         0.000064     -0.002662      0.000026
      0.10179     -1.33069      7.13279        -0.000017     -0.001346      0.002652
      4.03005      3.68033      3.33412         0.000114      0.000102      0.001089
      2.02118      1.46705      1.24626         0.000261     -0.000817     -0.001980
      3.67240      3.14287      7.10513         0.001327     -0.001559     -0.000249
      1.65828     -0.73997      5.72695         0.000882     -0.000648     -0.000424
      4.90843      0.47310      2.81571        -0.000738     -0.001736      0.000846
      1.25932      4.99183      0.43726         0.003294      0.002317     -0.003318
      0.30116      2.91349      4.52099        -0.000643      0.000935      0.002584
      5.28492     -0.31694      6.79109        -0.002450      0.003189     -0.001294
      3.97122      1.76786      4.13033         0.000018     -0.000780      0.000627
      1.38423      4.11287      6.41755        -0.004803      0.004920     -0.004148
     -1.29136      2.08570      6.29340         0.000551     -0.000553      0.003591
 -----------------------------------------------------------------------------------
    total drift:                               -0.000097      0.009191     -0.001532
```

The levels, in eV, are:

```
on the mesh  k = 0.0000 -0.2500 0.2500  spin 2  highest filled 2.7547  lowest empty 5.3048
on the mesh  k = 0.0000 0.0000 0.5000  spin 1  highest filled 2.3720  lowest empty 5.0117
```

The gap is 5.0117 − 2.7547 = 2.2570 eV.

Step 2:

```
point 1
DAV:  22    -0.146636303423E+03    0.19592E-06   -0.99828E-07  8080   0.127E-02
   1 F= -.14663630E+03 E0= -.14663630E+03  d E =-.355766E-11  mag=    -0.0000
  in kB     -45.34654   -13.40215   -12.21595    -1.24227     1.39349    -2.34608
  largest force 739.8 meV/Å
point 2
DAV:  12    -0.146724489912E+03    0.33712E-06   -0.37132E-06  9746   0.472E-02
   1 F= -.14672449E+03 E0= -.14672449E+03  d E =-.542441E-61  mag=     0.0000
  in kB     -14.23180    -1.68515    -1.50713     0.01855     0.05943     0.75679
  largest force 127.6 meV/Å
point 3
DAV:  11    -0.146727082305E+03    0.11158E-06   -0.14956E-06  8896   0.307E-02
   1 F= -.14672708E+03 E0= -.14672708E+03  d E =-.124374E-54  mag=     0.0000
  in kB     -18.56347    -1.52522    -1.68121     0.19931    -0.02108    -0.02073
  largest force 32.9 meV/Å
point 4
DAV:  13    -0.146727691714E+03   -0.51361E-06   -0.23725E-07  6832   0.138E-02
   1 F= -.14672769E+03 E0= -.14672769E+03  d E =-.416788E-31  mag=     0.0000
  in kB     -18.45119    -1.84721    -1.95978     0.06475     0.06454    -0.01046
  largest force 14.6 meV/Å
point 5
DAV:   9    -0.146727699477E+03   -0.19787E-06   -0.43539E-07  6578   0.141E-02
   1 F= -.14672770E+03 E0= -.14672770E+03  d E =-.153590E-20  mag=     0.0000
  in kB     -18.01229    -1.79565    -1.83760     0.10478     0.03723     0.08067
  largest force 3.5 meV/Å
```

The last point's cell, positions and forces are:

```
  volume of cell :      357.58
      direct lattice vectors                 reciprocal lattice vectors
     7.178067331 -0.142593678 -0.084197299     0.140966036  0.061547156  0.036669346
    -2.878480932  6.531762765  0.102445854     0.003557498  0.153999532  0.042478833
    -1.084398822 -2.094564153  7.684289462     0.001497147 -0.001378723  0.129971116

 POSITION                                       TOTAL-FORCE (eV/Angst)
 -----------------------------------------------------------------------------------
     -0.57324      5.44839      2.89648         0.000465     -0.000162      0.000723
     -1.10934      4.51503      4.09494         0.001959      0.000097     -0.000005
      3.23297     -0.24205      1.76414        -0.000951     -0.001097     -0.000373
      0.09112     -1.29624      7.07382         0.001151     -0.001193      0.001455
      4.14411      3.66911      3.31736        -0.001252     -0.000626     -0.000337
      2.06230      1.45551      1.22104        -0.000463     -0.000272      0.000065
      3.73497      3.09650      7.08647         0.000815     -0.000897     -0.000007
      1.65385     -0.69336      5.68641         0.001363      0.000275     -0.000547
      4.99405      0.47397      2.76793         0.001929      0.000928      0.000865
      1.20251      4.97606      0.47016         0.000733     -0.000108     -0.000643
      0.20089      2.93304      4.54912         0.001336      0.000004      0.000709
      5.45885     -0.38215      6.69082        -0.001793      0.000608      0.000009
      4.06631      1.75566      4.10175        -0.000283     -0.000859     -0.000021
      1.43256      4.02208      6.42325        -0.003363      0.000748     -0.000535
     -1.41525      2.12050      6.31202        -0.001649      0.002553     -0.001356
 -----------------------------------------------------------------------------------
    total drift:                               -0.007915      0.002461     -0.002479
```

The levels, in eV, are:

```
on the mesh  k = 0.0000 -0.2500 0.2500  spin 2  highest filled 2.5415  lowest empty 5.1541
on the mesh  k = 0.0000 0.0000 0.5000  spin 1  highest filled 2.1240  lowest empty 4.9036
```

The gap is 4.9036 − 2.5415 = 2.3621 eV.

Step 3:

```
point 1
DAV:  22    -0.146505270977E+03    0.47188E-06   -0.12239E-06  8328   0.127E-02
   1 F= -.14650527E+03 E0= -.14650527E+03  d E =-.135324E-37  mag=    -0.0000
  in kB     -51.36385   -12.91716   -12.02714    -1.25249     1.42607    -2.16090
  largest force 748.0 meV/Å
point 2
DAV:  12    -0.146594681216E+03    0.68335E-06   -0.33355E-06  9526   0.451E-02
   1 F= -.14659468E+03 E0= -.14659468E+03  d E =-.146284E-36  mag=    -0.0000
  in kB     -20.77812    -1.56754    -1.07829     0.28133     0.26162     0.68236
  largest force 121.5 meV/Å
point 3
DAV:  11    -0.146597383671E+03    0.40798E-06   -0.22143E-06  9280   0.285E-02
   1 F= -.14659738E+03 E0= -.14659738E+03  d E =-.116615E-28  mag=    -0.0000
  in kB     -25.00641    -1.64649    -1.60376     0.14711     0.03550     0.19475
  largest force 29.2 meV/Å
point 4
DAV:  11    -0.146597748708E+03   -0.22302E-06   -0.20742E-06  8584   0.182E-02
   1 F= -.14659775E+03 E0= -.14659775E+03  d E =-.229290E-26  mag=     0.0000
  in kB     -25.01267    -1.78777    -1.93207     0.14586     0.01014    -0.07128
  largest force 17.1 meV/Å
point 5
DAV:   8    -0.146597855695E+03   -0.36193E-06   -0.10851E-06  8070   0.276E-02
   1 F= -.14659786E+03 E0= -.14659786E+03  d E =-.491407E-25  mag=     0.0000
  in kB     -24.52863    -1.74986    -1.75128     0.13422     0.06369     0.18538
  largest force 7.4 meV/Å
```

The last point's cell, positions and forces are:

```
  volume of cell :      365.43
      direct lattice vectors                 reciprocal lattice vectors
     7.394557808 -0.201110922 -0.131483820     0.137601411  0.062656259  0.037272518
    -3.017027570  6.529247297  0.162292252     0.004940412  0.154403941  0.041676945
    -1.148790580 -2.028357355  7.650797530     0.002259969 -0.002198500  0.130461809

 POSITION                                       TOTAL-FORCE (eV/Angst)
 -----------------------------------------------------------------------------------
     -0.62428      5.46228      2.93477        -0.002342      0.001076      0.001532
     -1.20072      4.55161      4.13111         0.002116      0.002161     -0.000030
      3.31377     -0.23516      1.73056        -0.002029     -0.001090      0.001488
      0.06519     -1.25727      7.01340         0.001500     -0.001038      0.001489
      4.27108      3.66134      3.28178        -0.001356      0.001071      0.000463
      2.10734      1.44188      1.18985         0.000969      0.000995      0.000464
      3.79328      3.06646      7.05040         0.006245     -0.000749      0.003900
      1.62574     -0.63607      5.63465         0.002160     -0.000167     -0.002537
      5.08403      0.47410      2.71549         0.000667      0.001059      0.000434
      1.14825      4.96570      0.50797         0.001443      0.000613     -0.002235
      0.10005      2.96409      4.59986        -0.003062     -0.001611     -0.003111
      5.62645     -0.43025      6.59470        -0.005112      0.003259     -0.000610
      4.16964      1.75096      4.06284        -0.002029     -0.000735      0.000397
      1.45793      3.95687      6.45533        -0.000046     -0.003663     -0.001622
     -1.54735      2.15695      6.33713         0.000877     -0.001181     -0.000023
 -----------------------------------------------------------------------------------
    total drift:                                0.007174     -0.003899     -0.001841
```

The levels, in eV, are:

```
on the mesh  k = 0.0000 -0.2500 0.2500  spin 2  highest filled 2.3322  lowest empty 5.0033
on the mesh  k = 0.0000 0.0000 0.5000  spin 1  highest filled 1.9094  lowest empty 4.7848
```

The gap is 4.7848 − 2.3322 = 2.4526 eV.

Step 4:

```
point 1
DAV:  22    -0.146418615965E+03    0.58187E-06   -0.15376E-06  8408   0.134E-02
   1 F= -.14641862E+03 E0= -.14641862E+03  d E =-.112355E-13  mag=    -0.0000
  in kB     -30.60549    -0.84687    -0.52029     0.48597     0.04329     0.05196
  largest force 27.4 meV/Å
point 2
DAV:  13    -0.146419821402E+03   -0.60270E-06   -0.58140E-07  6636   0.185E-02
   1 F= -.14641982E+03 E0= -.14641982E+03  d E =-.100137E-37  mag=    -0.0000
  in kB     -31.62848    -1.87962    -1.66293     0.13115    -0.14272    -0.01508
  largest force 15.5 meV/Å
point 3
DAV:  10    -0.146420239155E+03   -0.66316E-06   -0.25326E-06  9006   0.247E-02
   1 F= -.14642024E+03 E0= -.14642024E+03  d E =-.104684E-28  mag=     0.0000
  in kB     -31.62248    -1.80884    -2.11326    -0.03457     0.03206     0.04634
  largest force 9.6 meV/Å
point 4
DAV:  10    -0.146420331285E+03    0.33600E-06   -0.40206E-07  6430   0.148E-02
   1 F= -.14642033E+03 E0= -.14642033E+03  d E =-.310480E-25  mag=     0.0000
  in kB     -31.45731    -1.58921    -1.65349     0.02576     0.04916     0.04704
  largest force 5.7 meV/Å
```

The last point's cell, positions and forces are:

```
  volume of cell :      373.37
      direct lattice vectors                 reciprocal lattice vectors
     7.617599428 -0.244726565 -0.176531385     0.134188259  0.063430372  0.037779736
    -3.145583651  6.521964630  0.222599560     0.005919516  0.154788756  0.040851565
    -1.215933427 -1.963237955  7.615005707     0.002937720 -0.003054293  0.131001316

 POSITION                                       TOTAL-FORCE (eV/Angst)
 -----------------------------------------------------------------------------------
     -0.65555      5.47656      2.98330        -0.000423      0.004480     -0.002414
     -1.27792      4.58110      4.16688         0.001230     -0.000780      0.003459
      3.39695     -0.22317      1.70056         0.000626      0.000195      0.001305
      0.03626     -1.22121      6.95279        -0.000400      0.000895     -0.000747
      4.42089      3.66747      3.24045         0.000371      0.001697      0.001644
      2.14731      1.42769      1.16267        -0.000753      0.000101      0.000642
      3.85958      3.04826      7.00964         0.001659     -0.001195     -0.001045
      1.60472     -0.58764      5.58735        -0.000786     -0.000179      0.000253
      5.17941      0.48513      2.65819        -0.002587     -0.001391     -0.001899
      1.10536      4.96182      0.54473        -0.001767     -0.000394     -0.000276
      0.00940      2.98822      4.65435         0.001315      0.000255      0.000349
      5.80259     -0.46065      6.49204        -0.000678     -0.002037      0.002865
      4.28688      1.76152      4.02035        -0.001026      0.001283     -0.001254
      1.47249      3.91778      6.48941         0.000317     -0.001349      0.001795
     -1.67456      2.19172      6.36444         0.002902     -0.001581     -0.004676
 -----------------------------------------------------------------------------------
    total drift:                                0.009134     -0.000332     -0.004607
```

The levels, in eV, are:

```
on the mesh  k = 0.0000 -0.2500 0.2500  spin 2  highest filled 2.1412  lowest empty 4.8587
on the mesh  k = 0.0000 0.0000 0.2500  spin 1  highest filled 1.6101  lowest empty 4.6577
```

The gap is 4.6577 − 2.1412 = 2.5165 eV.

Step 5:

```
point 1
DAV:  22    -0.146100135200E+03    0.47917E-06   -0.84046E-07  7238   0.123E-02
   1 F= -.14610014E+03 E0= -.14610014E+03  d E =-.490328E-49  mag=    -0.0000
  in kB     -62.87963   -12.05346   -11.57967    -1.48883     1.49504    -1.80774
  largest force 767.2 meV/Å
point 2
DAV:  13    -0.146185456700E+03   -0.26386E-06   -0.56266E-06 11520   0.369E-02
   1 F= -.14618546E+03 E0= -.14618546E+03  d E =-.104966E-40  mag=     0.0000
  in kB     -34.90782    -0.89121    -1.29717     0.51923     0.55873     1.06030
  largest force 126.1 meV/Å
point 3
DAV:  14    -0.146187611911E+03   -0.20654E-06   -0.15753E-06  7784   0.161E-02
   1 F= -.14618761E+03 E0= -.14618761E+03  d E =-.292910E-25  mag=    -0.0000
  in kB     -37.96560    -1.67680    -0.82592     0.16147    -0.48299     0.08147
  largest force 57.5 meV/Å
point 4
DAV:  12    -0.146190105667E+03    0.25929E-06   -0.12297E-06  7612   0.252E-02
   1 F= -.14619011E+03 E0= -.14619011E+03  d E =-.392468E-18  mag=    -0.0000
  in kB     -39.37173    -1.62882    -1.99094     0.13787     0.10905    -0.01404
  largest force 38.4 meV/Å
point 5
DAV:  11    -0.146190482392E+03    0.11880E-06   -0.10011E-06  7008   0.158E-02
   1 F= -.14619048E+03 E0= -.14619048E+03  d E =-.224728E-16  mag=    -0.0000
  in kB     -38.19001    -1.64394    -1.66407     0.19933     0.09894     0.25122
  largest force 13.9 meV/Å
point 6
DAV:   9    -0.146190542468E+03   -0.73862E-07   -0.62739E-07  6718   0.200E-02
   1 F= -.14619054E+03 E0= -.14619054E+03  d E =-.135406E-15  mag=    -0.0000
  in kB     -38.28845    -1.63032    -1.64371     0.20433     0.04003     0.22679
  largest force 4.9 meV/Å
```

The last point's cell, positions and forces are:

```
  volume of cell :      381.79
      direct lattice vectors                 reciprocal lattice vectors
     7.848236408 -0.292723628 -0.226523085     0.130914803  0.064204430  0.038213182
    -3.280780339  6.516047967  0.291615761     0.006937413  0.155177686  0.039829411
    -1.287623072 -1.889531830  7.586000878     0.003642521 -0.004048045  0.131431739

 POSITION                                       TOTAL-FORCE (eV/Angst)
 -----------------------------------------------------------------------------------
     -0.67998      5.50198      3.05740         0.001499     -0.000288     -0.003796
     -1.35489      4.61654      4.21869         0.001072      0.001309     -0.000233
      3.48158     -0.21038      1.67100        -0.003912     -0.001868      0.001033
      0.00290     -1.18596      6.89360         0.001977     -0.000686      0.001416
      4.58068      3.68140      3.20327        -0.001657     -0.001145     -0.001293
      2.17736      1.40415      1.13447         0.001108     -0.001221     -0.001600
      3.92073      3.02834      6.96329        -0.000940      0.000621      0.000440
      1.58646     -0.53955      5.54906         0.000735      0.002834     -0.000580
      5.27932      0.50675      2.58676         0.003512      0.002977      0.000407
      1.05138      4.95781      0.58987         0.000973     -0.000804     -0.000373
     -0.08551      3.01590      4.72580        -0.000363     -0.000638      0.001447
      5.98395     -0.49175      6.38638        -0.002620      0.001325     -0.001648
      4.41145      1.77669      3.97134        -0.000028     -0.000959     -0.000410
      1.46762      3.89271      6.54356        -0.000453     -0.001368      0.000409
     -1.81134      2.22664      6.40257        -0.000903     -0.000089      0.004782
 -----------------------------------------------------------------------------------
    total drift:                                0.002370     -0.003004      0.007424
```

The levels, in eV, are:

```
on the mesh  k = 0.0000 -0.2500 0.2500  spin 2  highest filled 1.9492  lowest empty 4.7107
on the mesh  k = 0.0000 0.0000 0.2500  spin 1  highest filled 1.4312  lowest empty 4.5035
```

The gap is 4.5035 − 1.9492 = 2.5543 eV.

Step 6:

```
point 1
DAV:  22    -0.145817513122E+03    0.70433E-06   -0.57556E-07  6766   0.141E-02
   1 F= -.14581751E+03 E0= -.14581751E+03  d E =-.127144E-19  mag=    -0.0000
  in kB     -68.70451   -11.79412   -11.31115    -1.43819     1.48702    -1.39315
  largest force 770.0 meV/Å
point 2
DAV:  14    -0.145901305736E+03    0.61054E-06   -0.83886E-07  6564   0.206E-02
   1 F= -.14590131E+03 E0= -.14590131E+03  d E =-.748824E-21  mag=     0.0000
  in kB     -43.16760    -1.26635    -1.01554     0.31810     0.08026     0.83053
  largest force 121.6 meV/Å
point 3
DAV:  11    -0.145903707755E+03    0.72496E-06   -0.13940E-06  8086   0.186E-02
   1 F= -.14590371E+03 E0= -.14590371E+03  d E =-.162663E-16  mag=    -0.0000
  in kB     -45.85524    -1.52062    -1.67986     0.17062     0.03757     0.10461
  largest force 17.9 meV/Å
point 4
DAV:  10    -0.145904198675E+03    0.65880E-07   -0.13674E-06  8728   0.174E-02
   1 F= -.14590420E+03 E0= -.14590420E+03  d E =-.263002E-17  mag=    -0.0000
  in kB     -46.09697    -1.76182    -1.87184     0.14783     0.09682     0.15751
  largest force 22.5 meV/Å
point 5
DAV:  14    -0.145905882563E+03   -0.39584E-06   -0.15346E-06  7802   0.121E-02
   1 F= -.14590588E+03 E0= -.14590588E+03  d E =-.308098E-26  mag=     0.0000
  in kB     -47.90306    -3.64332    -3.58988    -0.22669     0.85269     0.75905
  largest force 152.3 meV/Å
point 6
DAV:  12    -0.145908656490E+03    0.39431E-06   -0.13829E-06  8594   0.184E-02
   1 F= -.14590866E+03 E0= -.14590866E+03  d E =-.101569E-31  mag=     0.0000
  in kB     -48.08033    -4.18040    -3.86836    -0.31918     0.96518     0.84522
  largest force 159.5 meV/Å
point 7
DAV:  14    -0.145916765135E+03   -0.32252E-06   -0.85890E-07  6950   0.168E-02
   1 F= -.14591677E+03 E0= -.14591677E+03  d E =-.415869E-52  mag=    -0.0000
  in kB     -42.45035    -1.31915     1.55994     0.52740    -0.96274    -0.57555
  largest force 380.0 meV/Å
point 8
DAV:  15    -0.145937613643E+03    0.30642E-06   -0.32507E-06 10308   0.136E-02
   1 F= -.14593761E+03 E0= -.14593761E+03  d E =-.164064E-47  mag=    -0.0000
  in kB     -44.62867    -4.03851    -2.59741    -0.28146     0.85502     0.55402
  largest force 130.9 meV/Å
point 9
DAV:  15    -0.145944922808E+03    0.37545E-06   -0.36056E-06 11360   0.171E-02
   1 F= -.14594492E+03 E0= -.14594492E+03  d E =-.333890E-30  mag=    -0.0000
  in kB     -48.15226    -5.72374    -7.65341    -0.89625     2.40495     1.36379
  largest force 470.4 meV/Å
point 10
DAV:  11    -0.145948276403E+03    0.25230E-06   -0.60694E-06 14264   0.185E-02
   1 F= -.14594828E+03 E0= -.14594828E+03  d E =-.342480E-33  mag=    -0.0000
  in kB     -45.38509    -1.47677    -4.40618     0.30849     1.14834     0.75296
  largest force 310.7 meV/Å
point 11
DAV:  12    -0.145954672349E+03   -0.55676E-06   -0.20059E-06  7636   0.334E-02
   1 F= -.14595467E+03 E0= -.14595467E+03  d E =-.213715E-33  mag=    -0.0000
  in kB     -43.66098    -3.49835     0.08017     0.85762    -1.20062    -0.86152
  largest force 473.4 meV/Å
point 12
DAV:  14    -0.145965865691E+03   -0.60396E-06   -0.19156E-06  9252   0.236E-02
   1 F= -.14596587E+03 E0= -.14596587E+03  d E =-.325232E-16  mag=     0.0000
  in kB     -45.47838    -4.76489    -1.50086    -1.27664     0.89766     0.16211
  largest force 211.6 meV/Å
point 13
DAV:  14    -0.145966273991E+03   -0.83948E-07   -0.82231E-07  7340   0.154E-02
   1 F= -.14596627E+03 E0= -.14596627E+03  d E =-.885114E-84  mag=    -0.0000
  in kB     -43.73569    -0.92239    -6.77336     0.85567     0.52606    -0.25289
  largest force 526.6 meV/Å
point 14
DAV:  12    -0.145971571205E+03    0.65723E-06   -0.32480E-07  6668   0.106E-02
   1 F= -.14597157E+03 E0= -.14597157E+03  d E =-.243102E-15  mag=    -0.0000
  in kB     -42.41635    -0.45640    -1.22064     0.05104     0.07195     0.03362
  largest force 97.6 meV/Å
point 15
DAV:  12    -0.145973357147E+03   -0.15427E-06   -0.37470E-06 10802   0.304E-02
   1 F= -.14597336E+03 E0= -.14597336E+03  d E =-.485313E-85  mag=    -0.0000
  in kB     -43.43771    -2.97947    -1.15267    -0.25316    -0.02422    -0.21894
  largest force 87.5 meV/Å
point 16
DAV:  10    -0.145974383127E+03   -0.52316E-06   -0.75775E-07  6950   0.162E-02
   1 F= -.14597438E+03 E0= -.14597438E+03  d E =-.932772E-86  mag=    -0.0000
  in kB     -42.68214    -1.67421    -1.73137     0.33178     0.03667    -0.26747
  largest force 37.1 meV/Å
point 17
DAV:   9    -0.145974428811E+03   -0.64627E-07   -0.12565E-06  7160   0.194E-02
   1 F= -.14597443E+03 E0= -.14597443E+03  d E =-.992077E-82  mag=    -0.0000
  in kB     -42.75547    -1.50003    -1.91665     0.09207     0.08117    -0.11505
  largest force 36.8 meV/Å
point 18
DAV:   9    -0.145974545739E+03   -0.56386E-06   -0.72713E-07  6660   0.135E-02
   1 F= -.14597455E+03 E0= -.14597455E+03  d E =-.354368E-82  mag=    -0.0000
  in kB     -42.60835    -1.64528    -1.60312     0.18130     0.01981    -0.20043
  largest force 9.1 meV/Å
```

The last point's cell, positions and forces are:

```
  volume of cell :      375.64
      direct lattice vectors                 reciprocal lattice vectors
     8.082298043 -0.331070189 -0.105998120     0.126910902  0.066227737  0.035903545
    -3.409911060  6.353238885  0.334068836     0.007017783  0.159170889  0.037954256
    -1.202475858 -1.714719454  7.413454088     0.001498343 -0.006225710  0.133692927

 POSITION                                       TOTAL-FORCE (eV/Angst)
 -----------------------------------------------------------------------------------
      3.27082     -0.67164      3.22845         0.004676      0.006705     -0.004064
     -1.14399      4.70125      4.37634        -0.002737     -0.003547      0.003916
      3.59733     -0.13621      1.71596         0.002675     -0.001814      0.001568
     -0.02795     -1.25681      6.76530        -0.001099     -0.001679      0.000341
     -2.98623      4.36396      3.29155        -0.001810     -0.006894      0.000291
      1.75066      0.92981      1.35963        -0.003981      0.002540      0.001559
      4.02357      2.76087      6.74670         0.000577      0.000281     -0.000729
      1.74564     -0.49181      5.77263         0.001194      0.000539      0.001738
      5.36722      1.03248      1.94384        -0.004605      0.002431     -0.001548
      0.88332      4.65417      0.81319        -0.002285      0.000409     -0.000673
     -0.07479      2.92960      4.76781         0.002796     -0.002002     -0.002981
      6.22114     -0.61121      6.18342        -0.001918      0.001525      0.003155
      4.71443      2.06575      3.64259         0.003001      0.003223     -0.003029
      1.51704      3.62357      6.59895         0.002029     -0.000906     -0.001135
     -1.83119      2.14495      6.36293         0.001484     -0.000811      0.001592
 -----------------------------------------------------------------------------------
    total drift:                                0.003801     -0.004588     -0.002038
```

The levels, in eV, are:

```
on the mesh  k = 0.5000 0.0000 0.0000  spin 2  highest filled 2.0968  lowest empty 4.8116
on the mesh  k = 0.0000 0.0000 0.0000  spin 1  highest filled 1.7345  lowest empty 4.5995
```

The gap is 4.5995 − 2.0968 = 2.5027 eV.

Step 7:

```
point 1
DAV:  21    -0.145660042251E+03    0.69581E-06   -0.42338E-06 11784   0.313E-02
   1 F= -.14566004E+03 E0= -.14566004E+03  d E =-.979058E-25  mag=    -0.0000
  in kB     -49.40616    -0.93810    -1.17524     0.17631    -0.15211    -0.09361
  largest force 44.8 meV/Å
point 2
DAV:  12    -0.145661293865E+03   -0.98697E-07   -0.69809E-07  6912   0.208E-02
   1 F= -.14566129E+03 E0= -.14566129E+03  d E =-.535970E-75  mag=     0.0000
  in kB     -50.36817    -1.90104    -1.64360     0.06345     0.17324     0.35166
  largest force 31.9 meV/Å
point 3
DAV:  11    -0.145662126144E+03   -0.21412E-06   -0.10186E-06  7380   0.186E-02
   1 F= -.14566213E+03 E0= -.14566213E+03  d E =-.505316E-13  mag=     0.0000
  in kB     -49.69567    -1.71092    -1.53864     0.10740     0.09705     0.15894
  largest force 33.6 meV/Å
point 4
DAV:  11    -0.145662063493E+03    0.30651E-06   -0.78665E-07  6964   0.266E-02
   1 F= -.14566206E+03 E0= -.14566206E+03  d E =-.107916E-60  mag=    -0.0000
  in kB     -49.64899    -1.51402    -1.57045     0.12425    -0.00631     0.09999
  largest force 16.5 meV/Å
point 5
DAV:  10    -0.145662284868E+03   -0.46624E-06   -0.40858E-07  6664   0.175E-02
   1 F= -.14566228E+03 E0= -.14566228E+03  d E =-.133732E-57  mag=     0.0000
  in kB     -49.74262    -1.57883    -1.53022     0.12801     0.00955     0.14942
  largest force 9.7 meV/Å
```

The last point's cell, positions and forces are:

```
  volume of cell :      382.46
      direct lattice vectors                 reciprocal lattice vectors
     8.325534703 -0.346441469 -0.127670472     0.123440131  0.066718069  0.035961231
    -3.525918134  6.318924197  0.379669274     0.007230220  0.160055892  0.037169497
    -1.252919300 -1.655372848  7.371933484     0.001765421 -0.007087744  0.134358113

 POSITION                                       TOTAL-FORCE (eV/Angst)
 -----------------------------------------------------------------------------------
      3.36180     -0.62797      3.22856        -0.000166      0.006371     -0.001247
     -1.19856      4.71299      4.39376         0.001221      0.000974      0.000475
      3.68556     -0.12604      1.70190         0.003849     -0.000389     -0.000266
     -0.03985     -1.23232      6.70835         0.000704     -0.000889      0.001916
     -3.00763      4.37804      3.25419        -0.003310     -0.002752      0.004919
      1.81368      0.90115      1.34022         0.003101      0.004560      0.000300
      4.15390      2.74282      6.68335        -0.002379      0.003804      0.003338
      1.72984     -0.44117      5.71883         0.003413      0.001727      0.000099
      5.46294      1.03478      1.88797         0.002190     -0.003217     -0.003582
      0.87596      4.62638      0.85867        -0.000373      0.002846     -0.000372
     -0.12783      2.94757      4.81312         0.000320      0.001400     -0.001620
      6.42537     -0.61091      6.16003         0.002514     -0.007158     -0.003807
      4.88411      2.08046      3.60653         0.001932     -0.001112     -0.002512
      1.52240      3.63719      6.61809        -0.006502      0.000879      0.000761
     -1.91105      2.16706      6.39439        -0.006514     -0.007044      0.001600
 -----------------------------------------------------------------------------------
    total drift:                               -0.004176     -0.008790      0.007010
```

The levels, in eV, are:

```
on the mesh  k = 0.5000 0.0000 0.0000  spin 2  highest filled 2.0147  lowest empty 4.6265
on the mesh  k = 0.0000 0.0000 0.0000  spin 1  highest filled 1.6274  lowest empty 4.3593
```

The gap is 4.3593 − 2.0147 = 2.3446 eV.

Step 8:

```
point 1
DAV:  22    -0.145208779927E+03    0.76070E-08   -0.67759E-07  7092   0.213E-02
   1 F= -.14520878E+03 E0= -.14520878E+03  d E =-.146784E-24  mag=    -0.0000
  in kB     -79.42053   -12.00457   -10.37543    -1.96584     1.79037    -0.62098
  largest force 715.5 meV/Å
point 2
DAV:  13    -0.145307423666E+03   -0.63358E-06   -0.17246E-06  8992   0.484E-02
   1 F= -.14530742E+03 E0= -.14530742E+03  d E =-.346565E-83  mag=     0.0000
  in kB     -51.75531    -3.69627    -2.69354    -0.54576     0.16955     1.17846
  largest force 213.7 meV/Å
point 3
DAV:  17    -0.145332057839E+03   -0.57300E-06   -0.24601E-07  6684   0.131E-02
   1 F= -.14533206E+03 E0= -.14533206E+03  d E =-.180431E-60  mag=     0.0000
  in kB     -46.08621    -4.23722    -2.12765    -0.47820     0.15141     0.79306
  largest force 197.5 meV/Å
point 4
DAV:  13    -0.145357511028E+03   -0.24597E-06   -0.17568E-06  8904   0.479E-02
   1 F= -.14535751E+03 E0= -.14535751E+03  d E =-.955738E-59  mag=     0.0000
  in kB     -41.43937    -3.65682     0.08723     0.37957     0.22759     0.23182
  largest force 144.9 meV/Å
point 5
DAV:  13    -0.145370447187E+03    0.26075E-06   -0.88380E-07  7852   0.402E-02
   1 F= -.14537045E+03 E0= -.14537045E+03  d E =-.640782E-55  mag=    -0.0000
  in kB     -37.94419    -3.81951    -1.06991    -0.18770     0.17148    -0.48726
  largest force 170.4 meV/Å
point 6
DAV:  12    -0.145378679636E+03    0.23812E-06   -0.16139E-06  8280   0.274E-02
   1 F= -.14537868E+03 E0= -.14537868E+03  d E =-.262367E-52  mag=     0.0000
  in kB     -38.74230    -1.43998    -2.88409     0.23707     0.50467     0.09032
  largest force 90.8 meV/Å
point 7
DAV:  15    -0.145379971964E+03    0.18259E-06   -0.42753E-07  6958   0.158E-02
   1 F= -.14537997E+03 E0= -.14537997E+03  d E =-.315766E-49  mag=    -0.0000
  in kB     -37.22210    -1.34794    -1.77997     0.62288     0.02762     0.03696
  largest force 103.9 meV/Å
point 8
DAV:  11    -0.145382062592E+03    0.35547E-06   -0.14413E-06  9460   0.206E-02
   1 F= -.14538206E+03 E0= -.14538206E+03  d E =-.386525E-46  mag=    -0.0000
  in kB     -37.26421    -0.85463    -0.85694     0.04865    -0.02489     0.01882
  largest force 34.7 meV/Å
point 9
DAV:  11    -0.145382492638E+03   -0.57473E-06   -0.62895E-07  6868   0.196E-02
   1 F= -.14538249E+03 E0= -.14538249E+03  d E =-.266420E-43  mag=     0.0000
  in kB     -37.74371    -1.32802    -1.52093     0.32878    -0.04371    -0.14271
  largest force 27.6 meV/Å
point 10
DAV:  10    -0.145382652559E+03    0.35550E-06   -0.83080E-07  7980   0.152E-02
   1 F= -.14538265E+03 E0= -.14538265E+03  d E =-.497814E-43  mag=     0.0000
  in kB     -37.97647    -1.51034    -1.75088     0.23909     0.10667     0.00785
  largest force 16.9 meV/Å
```

The last point's cell, positions and forces are:

```
  volume of cell :      399.08
      direct lattice vectors                 reciprocal lattice vectors
     8.577827977 -0.428735945 -0.075842423     0.120307289  0.068610291  0.033747970
    -3.692527346  6.272910328  0.410446947     0.008410395  0.162075577  0.035010741
    -1.224226437 -1.567669985  7.551318142     0.000751177 -0.008120417  0.130863176

 POSITION                                       TOTAL-FORCE (eV/Angst)
 -----------------------------------------------------------------------------------
      3.39620     -0.59290      3.29126         0.002936      0.010152     -0.007362
     -1.32042      4.72091      4.52930         0.005027     -0.011133      0.001876
      3.73971     -0.12172      1.76462         0.001398     -0.003508      0.000048
      0.13627     -1.32498      6.84081        -0.011564      0.006719      0.004849
     -3.12722      4.38185      3.40695         0.003720      0.005411      0.000978
      1.88526      0.86225      1.28425         0.006892     -0.005690     -0.002047
      4.63168      2.51575      6.87000        -0.008035     -0.004416     -0.001131
      1.84946     -0.38279      5.84082        -0.000571     -0.001569     -0.000920
      5.53461      1.01138      1.92615        -0.006565     -0.001745      0.002467
      0.85578      4.55941      1.02128         0.010278      0.009927     -0.002891
     -0.17305      3.01539      5.01913         0.002517      0.012633      0.006174
      6.81499     -0.78888      6.33415         0.000560     -0.005776      0.003446
      5.07215      1.97671      3.72909        -0.002717     -0.000022     -0.001938
      1.06606      4.10273      6.89588        -0.005241     -0.015713      0.003276
     -1.73834      2.06716      6.71008         0.001364      0.004730     -0.006823
 -----------------------------------------------------------------------------------
    total drift:                               -0.000870     -0.009497      0.003218
```

The levels, in eV, are:

```
on the mesh  k = 0.5000 0.0000 0.0000  spin 2  highest filled 1.7345  lowest empty 4.1805
on the mesh  k = 0.0000 0.0000 0.0000  spin 1  highest filled 1.3970  lowest empty 4.1059
```

The gap is 4.1059 − 1.7345 = 2.3714 eV.

The table follows the longest of each kind of bond that the unstrained crystal has, which are the contacts within 1.2 times an atom's nearest distance and under 1 Å longer than the sum of the covalent radii, or else under 1.1 times that sum, counting only a cation's distances to anions. Together, the steps are:

| strain (%) | stress (GPa) | energy (meV/atom) | volume (Å³/atom) | space group | gap on the mesh (eV) | cell's moment (μB) | largest atom's moment (μB) | longest Mn–S (Å) | longest Si–O (Å) | longest Si–S (Å) |
| --- | --- | --- | --- | --- | --- | --- | --- | --- | --- | --- |
| 0.00 | -0.017 | 0.00 | 22.848 | P1 | 2.154 | 0.00 | 4.34 | 2.909 | 1.624 | 2.181 |
| 3.00 | 0.888 | 1.97 | 23.352 | P1 | 2.257 | 0.00 | 4.35 | 3.050 | 1.623 | 2.179 |
| 6.10 | 1.603 | 7.53 | 23.839 | P1 | 2.362 | 0.00 | 4.36 | 3.281 | 1.621 | 2.175 |
| 9.30 | 2.259 | 16.19 | 24.362 | P1 | 2.453 | 0.00 | 4.37 | 3.507 | 1.620 | 2.173 |
| 12.60 | 2.956 | 28.02 | 24.891 | P1 | 2.517 | 0.00 | 4.38 | 3.689 | 1.619 | 2.174 |
| 16.02 | 3.643 | 43.34 | 25.453 | P1 | 2.554 | 0.00 | 4.40 | 3.852 | 1.619 | 2.176 |
| 19.47 | 4.072 | 57.74 | 25.042 | P1 | 2.503 | 0.00 | 4.40 | 3.921 | 1.637 | 2.172 |
| 23.07 | 4.789 | 78.56 | 25.497 | P1 | 2.345 | 0.00 | 4.42 | 4.038 | 1.639 | 2.176 |
| 26.80 | 3.620 | 97.20 | 26.605 | P1 | 2.371 | 0.00 | 4.38 | 3.903 | 1.634 | 2.196 |

In the relaxed steps the other five stresses stay within 0.030 GPa of the unstrained cell's. The first step's rise in stress over its strain is 30.1 GPa, where the elastic tensor, calculated separately, gives 33.2 for a very small one. The work of a step is the mean of stress times volume at its two ends, times its logarithmic strain, summed over the components. Up to step 7 that comes to 82.0 meV per atom, against a rise in energy of 78.6.

The highest stress is 4.79 GPa, at step 7, so the peak lies at a strain between 19.5 and 26.8%. The curve doesn't bend steadily downwards before it, so the steps set no upper limit, and the strength is at least that. At step 8 the bond that has stretched most in proportion, which need not be the longest, is Mn–S, from 2.58 Å at rest to 3.90.

### The shear on (0 0 −1) along [1 0 0]

In Cartesian axes the plane's normal is (0.00, 0.00, -1.00), and the side that it faces slides along (1.00, 0.00, 0.00). Each step adds a strain of 4% to the last cell. At step 12 the stress fell when the relaxation started from the guess, so that run is set aside, and from that step on the listings are of runs without one.

Step 1:

```
point 1
DAV:  22    -0.146817921224E+03   -0.18845E-06   -0.46219E-07  6466   0.131E-02
   1 F= -.14681792E+03 E0= -.14681792E+03  d E =-.129903E-15  mag=    -0.0000
  in kB      -2.15239    -1.60883    -1.18141     0.00981     0.17685     2.74540
  largest force 64.1 meV/Å
point 2
DAV:  14    -0.146818915508E+03   -0.21577E-06   -0.66975E-07  6576   0.187E-02
   1 F= -.14681892E+03 E0= -.14681892E+03  d E =-.116419E-45  mag=     0.0000
  in kB      -2.30447    -2.87939    -3.13811    -0.21040    -0.44988     4.54183
  largest force 83.9 meV/Å
point 3
DAV:  12    -0.146822740430E+03   -0.13121E-06   -0.63374E-07  6648   0.281E-02
   1 F= -.14682274E+03 E0= -.14682274E+03  d E =-.138308E-28  mag=     0.0000
  in kB      -1.94925    -2.06003    -1.68927     0.22549    -0.00325     4.15039
  largest force 24.4 meV/Å
point 4
DAV:  10    -0.146822851889E+03    0.46426E-06   -0.61413E-07  7112   0.181E-02
   1 F= -.14682285E+03 E0= -.14682285E+03  d E =-.331963E-24  mag=     0.0000
  in kB      -1.78995    -1.66289    -1.85007    -0.04910    -0.02587     3.88536
  largest force 18.6 meV/Å
point 5
DAV:   9    -0.146822980202E+03    0.20949E-06   -0.11256E-06  7266   0.193E-02
   1 F= -.14682298E+03 E0= -.14682298E+03  d E =-.224983E-19  mag=     0.0000
  in kB      -1.88365    -1.86544    -1.88861    -0.00632    -0.00908     4.07901
  largest force 7.0 meV/Å
```

The last point's cell, positions and forces are:

```
  volume of cell :      345.17
      direct lattice vectors                 reciprocal lattice vectors
     6.788868941 -0.035727152 -0.018093251     0.147718062  0.058675036  0.041024662
    -2.628977998  6.568581029  0.071561925     0.000913292  0.152145075  0.042253915
    -1.298679091 -2.141493638  7.739017467     0.000336909 -0.001269692  0.128920564

 POSITION                                       TOTAL-FORCE (eV/Angst)
 -----------------------------------------------------------------------------------
     -0.58306      5.47455      2.89681        -0.000219      0.001342      0.001327
     -1.12990      4.50998      4.06888         0.000248      0.000220      0.000778
      3.03613     -0.25684      1.84597         0.000219      0.001010     -0.000517
     -0.16846     -1.30071      7.12710        -0.000526     -0.000400     -0.000466
      3.78590      3.71212      3.30414        -0.002115     -0.003588      0.005611
      1.98164      1.48327      1.23223        -0.001478     -0.000209     -0.000822
      3.33483      3.25257      7.12803         0.001381      0.000396     -0.005971
      1.38815     -0.72279      5.70826         0.001570     -0.001052      0.001451
      4.73600      0.48889      2.94224        -0.001457      0.000937     -0.001830
      1.29534      5.03194      0.52365        -0.001113     -0.002005      0.001507
      0.17829      2.95880      4.59746         0.001711      0.000122      0.001992
      4.86162     -0.20960      6.83949         0.001875      0.001934     -0.004422
      3.71748      1.82266      4.15658         0.000364      0.001190     -0.001196
      1.04478      4.26341      6.52340         0.000602      0.000662      0.002880
     -1.44788      2.13751      6.33840        -0.001061     -0.000559     -0.000321
 -----------------------------------------------------------------------------------
    total drift:                               -0.007676      0.004180      0.001738
```

The levels, in eV, are:

```
on the mesh  k = 0.0000 -0.2500 0.2500  spin 2  highest filled 2.8944  lowest empty 5.4139
on the mesh  k = 0.0000 0.0000 0.5000  spin 1  highest filled 2.6058  lowest empty 5.0527
```

The gap is 5.0527 − 2.8944 = 2.1583 eV.

Step 2:

```
point 1
DAV:  23    -0.146700327098E+03   -0.38741E-06   -0.37085E-07  6716   0.113E-02
   1 F= -.14670033E+03 E0= -.14670033E+03  d E =-.299780E-80  mag=     0.0000
  in kB       2.20399    -4.07579    -4.68972    -1.54310     2.87697    24.49080
  largest force 875.1 meV/Å
point 2
DAV:  13    -0.146763505392E+03    0.73848E-06   -0.15572E-06  8488   0.248E-02
   1 F= -.14676351E+03 E0= -.14676351E+03  d E =-.335570E-39  mag=    -0.0000
  in kB      -1.50234    -1.90389    -1.54026    -0.05205     0.98341     6.20485
  largest force 71.8 meV/Å
point 3
DAV:  14    -0.146766926347E+03   -0.23719E-06   -0.47955E-07  6528   0.210E-02
   1 F= -.14676693E+03 E0= -.14676693E+03  d E =-.407483E-29  mag=    -0.0000
  in kB      -1.68592    -1.16921    -1.25326     0.16547    -0.56057     7.94157
  largest force 76.0 meV/Å
point 4
DAV:  12    -0.146769221528E+03   -0.22561E-06   -0.69037E-07  6442   0.190E-02
   1 F= -.14676922E+03 E0= -.14676922E+03  d E =-.237292E-25  mag=    -0.0000
  in kB      -1.78749    -1.73675    -1.94615     0.02609     0.01954     8.68236
  largest force 14.8 meV/Å
point 5
DAV:   8    -0.146769322507E+03   -0.41624E-06   -0.14905E-06  8548   0.345E-02
   1 F= -.14676932E+03 E0= -.14676932E+03  d E =-.178804E-24  mag=    -0.0000
  in kB      -1.77012    -1.86083    -1.97790    -0.01737    -0.00251     8.35947
  largest force 10.5 meV/Å
point 6
DAV:   8    -0.146769327571E+03    0.35848E-06   -0.14032E-06  7384   0.248E-02
   1 F= -.14676933E+03 E0= -.14676933E+03  d E =-.559526E-23  mag=    -0.0000
  in kB      -1.80955    -1.86159    -1.91428     0.03640     0.00089     8.40244
  largest force 7.5 meV/Å
```

The last point's cell, positions and forces are:

```
  volume of cell :      347.79
      direct lattice vectors                 reciprocal lattice vectors
     6.812481640 -0.066704879 -0.018375705     0.147489871  0.058771860  0.046347575
    -2.669964906  6.599210587  0.128267742     0.001592613  0.151382531  0.040906750
    -1.604040320 -2.072681754  7.732768450     0.000324069 -0.002371404  0.128751386

 POSITION                                       TOTAL-FORCE (eV/Angst)
 -----------------------------------------------------------------------------------
     -0.70859      5.51448      2.95477        -0.004253     -0.001507      0.002275
     -1.32084      4.56442      4.10824        -0.000181     -0.001144     -0.001050
      2.98593     -0.25839      1.87073         0.001079      0.002041     -0.001511
     -0.43715     -1.25640      7.06987        -0.001529     -0.000343      0.000635
      3.64438      3.73569      3.28268         0.001437     -0.000007      0.003150
      1.96215      1.47601      1.19728         0.001487      0.000298     -0.001136
      3.04203      3.29857      7.13294        -0.000970      0.002088      0.003447
      1.15893     -0.69419      5.68455         0.002632     -0.001538     -0.000917
      4.63697      0.51726      3.01318         0.000302     -0.000510      0.000868
      1.25593      5.05596      0.63841         0.001545      0.000330      0.000123
     -0.04524      3.00905      4.69861        -0.002308      0.001270      0.000103
      4.62982     -0.18186      6.76586         0.001589     -0.004921     -0.005478
      3.54774      1.85982      4.15858        -0.000616     -0.000891     -0.000052
      0.73521      4.33243      6.63857         0.001852     -0.000203     -0.000555
     -1.73277      2.22529      6.40294        -0.002067      0.005037      0.000099
 -----------------------------------------------------------------------------------
    total drift:                                0.001183      0.003110     -0.010490
```

The levels, in eV, are:

```
on the mesh  k = 0.0000 -0.2500 0.2500  spin 2  highest filled 2.7982  lowest empty 5.3556
on the mesh  k = 0.0000 0.0000 0.5000  spin 1  highest filled 2.5454  lowest empty 4.9871
```

The gap is 4.9871 − 2.7982 = 2.1889 eV.

Step 3:

```
point 1
DAV:  21    -0.146606023143E+03   -0.65390E-06   -0.88203E-07  7792   0.174E-02
   1 F= -.14660602E+03 E0= -.14660602E+03  d E =-.803560E-18  mag=    -0.0000
  in kB       1.63614    -4.04774    -4.19846    -1.57533     2.63743    29.27328
  largest force 886.5 meV/Å
point 2
DAV:  14    -0.146674397394E+03   -0.30923E-07   -0.86313E-07  7356   0.196E-02
   1 F= -.14667440E+03 E0= -.14667440E+03  d E =-.110400E-57  mag=    -0.0000
  in kB      -1.18229    -1.79827    -1.34996    -0.17429     0.29459    10.75280
  largest force 65.7 meV/Å
point 3
DAV:  12    -0.146677541424E+03    0.19190E-06   -0.11508E-06  7434   0.176E-02
   1 F= -.14667754E+03 E0= -.14667754E+03  d E =-.201875E-40  mag=     0.0000
  in kB      -1.73324    -1.43692    -1.76695     0.16005     0.03722    12.83717
  largest force 27.4 meV/Å
point 4
DAV:   8    -0.146677998553E+03    0.24561E-06   -0.17721E-06  8576   0.406E-02
   1 F= -.14667800E+03 E0= -.14667800E+03  d E =-.162661E-34  mag=     0.0000
  in kB      -1.75094    -1.86813    -1.98983     0.01448    -0.02806    12.82611
  largest force 8.7 meV/Å
```

The last point's cell, positions and forces are:

```
  volume of cell :      350.39
      direct lattice vectors                 reciprocal lattice vectors
     6.837954916 -0.106406541 -0.018922390     0.147305294  0.059115096  0.051617323
    -2.722472229  6.624371757  0.182771974     0.002457401  0.150874744  0.039611189
    -1.908293402 -2.000083472  7.736488936     0.000302233 -0.003419778  0.128448049

 POSITION                                       TOTAL-FORCE (eV/Angst)
 -----------------------------------------------------------------------------------
     -0.83745      5.55614      3.03028         0.004821      0.002147     -0.003092
     -1.51329      4.62009      4.16206         0.000036      0.002796     -0.000146
      2.93092     -0.25857      1.89670        -0.002594     -0.003073      0.003453
     -0.70250     -1.21688      7.01542        -0.000112      0.004012      0.000068
      3.50196      3.75887      3.27627        -0.000019      0.003823     -0.004485
      1.92780      1.46127      1.16005         0.002185     -0.001301     -0.003027
      2.74194      3.32584      7.14262        -0.000137     -0.003745      0.002462
      0.94055     -0.66469      5.67798        -0.004097      0.000490      0.003796
      4.54203      0.55679      3.06082        -0.001150      0.000623      0.003667
      1.19019      5.06643      0.75514        -0.001174      0.002265      0.000881
     -0.27986      3.05713      4.81407        -0.001066     -0.001859      0.003893
      4.40424     -0.17309      6.66952        -0.000775      0.002724      0.002236
      3.38205      1.88821      4.15427         0.001175      0.000097     -0.000215
      0.41616      4.38545      6.77585         0.000947     -0.001178     -0.006174
     -2.03086      2.30329      6.47498         0.001960     -0.007822     -0.003317
 -----------------------------------------------------------------------------------
    total drift:                                0.000594     -0.004650     -0.005415
```

The levels, in eV, are:

```
on the mesh  k = 0.0000 -0.2500 0.2500  spin 2  highest filled 2.7026  lowest empty 5.3102
on the mesh  k = 0.0000 0.0000 0.5000  spin 1  highest filled 2.4834  lowest empty 4.9447
```

The gap is 4.9447 − 2.7026 = 2.2421 eV.

Step 4:

```
point 1
DAV:  21    -0.146473205474E+03    0.37706E-07   -0.83386E-07  8216   0.171E-02
   1 F= -.14647321E+03 E0= -.14647321E+03  d E =-.121227E-16  mag=    -0.0000
  in kB       1.04592    -3.93785    -3.78898    -1.76666     2.33963    34.05098
  largest force 901.9 meV/Å
point 2
DAV:  13    -0.146539638162E+03    0.54486E-06   -0.33401E-06  9736   0.243E-02
   1 F= -.14653964E+03 E0= -.14653964E+03  d E =-.642641E-12  mag=    -0.0000
  in kB      -1.00841    -2.59348    -0.91196    -0.36446     0.84225    16.52161
  largest force 117.3 meV/Å
point 3
DAV:  14    -0.146524818210E+03    0.39904E-06   -0.61623E-07  6506   0.163E-02
   1 F= -.14652482E+03 E0= -.14652482E+03  d E =-.141035E-61  mag=     0.0000
  in kB       1.25914     1.60551     0.42850     1.56154    -0.68513    16.30455
  largest force 202.6 meV/Å
point 4
DAV:  15    -0.146543864100E+03    0.25171E-06   -0.40721E-07  6624   0.164E-02
   1 F= -.14654386E+03 E0= -.14654386E+03  d E =-.880087E-56  mag=     0.0000
  in kB      -1.96999    -1.90583    -2.44707    -0.16537     0.00031    17.60626
  largest force 60.7 meV/Å
point 5
DAV:  13    -0.146544683626E+03    0.38564E-06   -0.28325E-07  6728   0.125E-02
   1 F= -.14654468E+03 E0= -.14654468E+03  d E =-.626095E-45  mag=     0.0000
  in kB      -1.08934    -1.44220    -1.65565     0.17989    -0.08290    18.18195
  largest force 54.0 meV/Å
point 6
DAV:   9    -0.146545684926E+03    0.48799E-06   -0.46498E-06 10372   0.273E-02
   1 F= -.14654568E+03 E0= -.14654568E+03  d E =-.375716E-41  mag=     0.0000
  in kB      -1.51553    -1.69119    -1.79554     0.13148    -0.09447    17.55929
  largest force 16.7 meV/Å
point 7
DAV:   8    -0.146545852011E+03    0.10630E-06   -0.48933E-07  6712   0.194E-02
   1 F= -.14654585E+03 E0= -.14654585E+03  d E =-.231925E-37  mag=     0.0000
  in kB      -1.66832    -1.80766    -1.91070     0.11552    -0.07263    17.61152
  largest force 7.1 meV/Å
point 8
DAV:   9    -0.146546033709E+03   -0.62635E-06   -0.36116E-06 10040   0.205E-02
   1 F= -.14654603E+03 E0= -.14654603E+03  d E =-.376282E-34  mag=     0.0000
  in kB      -1.84029    -1.88441    -1.97806     0.05330    -0.02948    17.63540
  largest force 12.3 meV/Å
point 9
DAV:   9    -0.146546175469E+03    0.14872E-06   -0.96273E-07  7390   0.233E-02
   1 F= -.14654618E+03 E0= -.14654618E+03  d E =-.285025E-33  mag=     0.0000
  in kB      -1.78306    -1.86156    -1.92353     0.01085    -0.06217    17.51231
  largest force 5.0 meV/Å
```

The last point's cell, positions and forces are:

```
  volume of cell :      352.47
      direct lattice vectors                 reciprocal lattice vectors
     6.864592935 -0.144865829 -0.019736593     0.147094187  0.059489815  0.056933488
    -2.776564989  6.642166356  0.233172416     0.003288305  0.150577166  0.038476268
    -2.214880807 -1.928847933  7.737851878     0.000276097 -0.004385754  0.128220608

 POSITION                                       TOTAL-FORCE (eV/Angst)
 -----------------------------------------------------------------------------------
     -0.96192      5.59315      3.11129         0.000437     -0.000353     -0.000226
     -1.70436      4.67443      4.21856         0.001492      0.002411      0.000169
      2.87332     -0.25830      1.92191        -0.001311     -0.000590      0.001683
     -0.97107     -1.18245      6.95775        -0.000655     -0.000787      0.000645
      3.36865      3.78312      3.26286        -0.000808     -0.002497      0.000636
      1.88401      1.44123      1.12275         0.000828     -0.000875      0.001657
      2.44231      3.34088      7.14163         0.003046     -0.000083     -0.001743
      0.71621     -0.62934      5.67333         0.000236     -0.000642      0.000956
      4.45058      0.60102      3.09394        -0.000766     -0.000148     -0.000970
      1.11324      5.07185      0.86298        -0.001998     -0.001513     -0.001479
     -0.52042      3.10267      4.93348         0.000855     -0.001843      0.000462
      4.17238     -0.17194      6.57173         0.000922      0.004809      0.001097
      3.22288      1.91633      4.13800         0.001935     -0.000435     -0.000371
      0.09898      4.43309      6.91361         0.000045      0.002608     -0.002364
     -2.33355      2.36066      6.53720        -0.004259     -0.000063     -0.000150
 -----------------------------------------------------------------------------------
    total drift:                               -0.005767      0.003501     -0.003655
```

The levels, in eV, are:

```
on the mesh  k = 0.0000 -0.2500 0.2500  spin 2  highest filled 2.6311  lowest empty 5.2855
on the mesh  k = 0.0000 0.0000 0.5000  spin 1  highest filled 2.4286  lowest empty 4.9269
```

The gap is 4.9269 − 2.6311 = 2.2958 eV.

Step 5:

```
point 1
DAV:  22    -0.146368276468E+03   -0.54364E-06   -0.61982E-07  6548   0.134E-02
   1 F= -.14636828E+03 E0= -.14636828E+03  d E =-.668396E-31  mag=    -0.0000
  in kB      -0.70976    -1.41594    -1.98375     0.01124     0.15211    21.85685
  largest force 55.5 meV/Å
point 2
DAV:  13    -0.146369734655E+03   -0.28612E-06   -0.64740E-07  6696   0.183E-02
   1 F= -.14636973E+03 E0= -.14636973E+03  d E =-.895918E-13  mag=    -0.0000
  in kB      -2.03844    -1.89460    -1.99846    -0.12511    -0.04177    22.98574
  largest force 11.9 meV/Å
point 3
DAV:   8    -0.146369945654E+03   -0.23358E-06   -0.35079E-06 10792   0.391E-02
   1 F= -.14636995E+03 E0= -.14636995E+03  d E =-.692257E-17  mag=    -0.0000
  in kB      -1.76779    -1.80997    -1.88885    -0.06565    -0.01896    22.88664
  largest force 5.8 meV/Å
```

The last point's cell, positions and forces are:

```
  volume of cell :      353.87
      direct lattice vectors                 reciprocal lattice vectors
     6.897851333 -0.183204586 -0.020712134     0.146754468  0.060035574  0.062364794
    -2.835568362  6.646848884  0.273951653     0.004114232  0.150651663  0.037624694
    -2.525440206 -1.863152861  7.736337327     0.000247210 -0.005174000  0.128094771

 POSITION                                       TOTAL-FORCE (eV/Angst)
 -----------------------------------------------------------------------------------
     -1.06564      5.62358      3.21743         0.003399      0.001743      0.002691
     -1.88693      4.72363      4.28702        -0.002047      0.002006     -0.003278
      2.81099     -0.25358      1.94745        -0.004093     -0.000963     -0.002067
     -1.24595     -1.16452      6.89443         0.000252      0.001665      0.002732
      3.24780      3.82470      3.25400        -0.000229     -0.000191     -0.000045
      1.78629      1.40169      1.09711        -0.001651     -0.001526     -0.000345
      2.14455      3.32412      7.11528         0.002156      0.000119     -0.000715
      0.50144     -0.59844      5.69498         0.001629      0.000906      0.000547
      4.37318      0.67368      3.07894         0.000374     -0.000125      0.003182
      1.01503      5.06519      0.95672        -0.002125      0.001535     -0.001012
     -0.77072      3.12784      5.05010        -0.001479     -0.000421     -0.000143
      3.94227     -0.19604      6.43543        -0.003600     -0.002315     -0.003980
      3.07814      1.95058      4.09595         0.001479     -0.000933      0.002712
     -0.21116      4.45050      7.04828         0.005122      0.000619      0.002544
     -2.64616      2.38662      6.58288         0.000813     -0.002121     -0.002822
 -----------------------------------------------------------------------------------
    total drift:                               -0.002104     -0.002484     -0.006834
```

The levels, in eV, are:

```
on the mesh  k = 0.0000 -0.2500 0.2500  spin 2  highest filled 2.5895  lowest empty 5.2933
on the mesh  k = 0.0000 0.0000 0.5000  spin 1  highest filled 2.3792  lowest empty 4.9433
```

The gap is 4.9433 − 2.5895 = 2.3538 eV.

Step 6:

```
point 1
DAV:  22    -0.146139177224E+03   -0.61701E-06   -0.39033E-07  6706   0.136E-02
   1 F= -.14613918E+03 E0= -.14613918E+03  d E =-.428575E-62  mag=    -0.0000
  in kB      -0.76817    -1.58359    -1.51281     0.15073     0.09814    28.13626
  largest force 39.1 meV/Å
point 2
DAV:  11    -0.146141110436E+03   -0.74047E-06   -0.14762E-06  8258   0.221E-02
   1 F= -.14614111E+03 E0= -.14614111E+03  d E =-.156962E-41  mag=     0.0000
  in kB      -2.10798    -1.93554    -2.09930    -0.09292     0.08611    29.12048
  largest force 22.8 meV/Å
point 3
DAV:  10    -0.146141572425E+03   -0.38908E-07   -0.39652E-07  6236   0.165E-02
   1 F= -.14614157E+03 E0= -.14614157E+03  d E =-.102926E-41  mag=     0.0000
  in kB      -1.99793    -1.96770    -2.12986    -0.10361     0.00723    29.16242
  largest force 10.5 meV/Å
point 4
DAV:  10    -0.146141657532E+03    0.38168E-07   -0.32261E-07  6432   0.155E-02
   1 F= -.14614166E+03 E0= -.14614166E+03  d E =-.144442E-42  mag=     0.0000
  in kB      -1.74620    -1.86576    -2.07030    -0.04994    -0.01906    29.07070
  largest force 4.9 meV/Å
```

The last point's cell, positions and forces are:

```
  volume of cell :      354.31
      direct lattice vectors                 reciprocal lattice vectors
     6.907040844 -0.224728180 -0.021649537     0.146964581  0.060616023  0.067818261
    -2.889062300  6.658271587  0.309531428     0.005017292  0.150649474  0.036927299
    -2.826802139 -1.802267585  7.736649120     0.000210518 -0.005857631  0.127967297

 POSITION                                       TOTAL-FORCE (eV/Angst)
 -----------------------------------------------------------------------------------
     -1.20058      5.64527      3.28629        -0.001758      0.000987     -0.004506
     -2.08108      4.77307      4.33725         0.001834     -0.000044     -0.000207
      2.73974     -0.26232      1.97085        -0.001533      0.000468      0.003774
     -1.50769     -1.13655      6.83580         0.001267      0.000668      0.000583
      3.10117      3.82971      3.24156         0.000663     -0.000729      0.001923
      1.72765      1.36961      1.06255         0.001877     -0.003075     -0.001435
      1.84663      3.32223      7.07974        -0.001428     -0.000653      0.000730
      0.27338     -0.55472      5.68760        -0.000829     -0.000233      0.001857
      4.27310      0.70262      3.10561        -0.002692      0.000045     -0.001677
      0.92425      5.06989      1.03523         0.001406      0.000897      0.000115
     -1.02089      3.17019      5.15811         0.002279      0.001616     -0.001872
      3.68839     -0.20877      6.35972         0.002008      0.001991      0.002358
      2.91551      1.95752      4.07441         0.000007      0.000969     -0.001640
     -0.52604      4.49116      7.17010        -0.000308     -0.001160     -0.001772
     -2.94184      2.41887      6.62154        -0.002794     -0.001745      0.001770
 -----------------------------------------------------------------------------------
    total drift:                               -0.002632      0.005920     -0.008947
```

The levels, in eV, are:

```
on the mesh  k = 0.0000 -0.2500 0.2500  spin 2  highest filled 2.5898  lowest empty 5.3083
on the mesh  k = 0.5000 0.0000 0.5000  spin 2  highest filled 2.5890  lowest empty 4.9635
```

The gap is 4.9635 − 2.5898 = 2.3737 eV.

Step 7:

```
point 1
DAV:  21    -0.145853734644E+03   -0.78824E-07   -0.29548E-06 11488   0.202E-02
   1 F= -.14585373E+03 E0= -.14585373E+03  d E =-.212385E-11  mag=    -0.0000
  in kB      -0.80822    -1.90363    -1.60621    -0.26348    -0.13816    35.78811
  largest force 41.7 meV/Å
point 2
DAV:  11    -0.145854473196E+03   -0.19970E-06   -0.83764E-07  7290   0.171E-02
   1 F= -.14585447E+03 E0= -.14585447E+03  d E =-.299856E-11  mag=    -0.0000
  in kB      -1.75567    -1.84143    -2.05645    -0.03798    -0.08252    36.03593
  largest force 9.8 meV/Å
point 3
DAV:   8    -0.145854509643E+03    0.37137E-06   -0.15324E-06  8364   0.253E-02
   1 F= -.14585451E+03 E0= -.14585451E+03  d E =-.106709E-59  mag=    -0.0000
  in kB      -1.56578    -1.73917    -1.97915    -0.07630    -0.06659    35.93414
  largest force 7.6 meV/Å
```

The last point's cell, positions and forces are:

```
  volume of cell :      354.66
      direct lattice vectors                 reciprocal lattice vectors
     6.902143343 -0.279271485 -0.022595309     0.147608135  0.061430892  0.073316549
    -2.950335494  6.686034959  0.337774077     0.006207270  0.150464242  0.036427734
    -3.118816071 -1.745630851  7.741748527     0.000159989 -0.006385492  0.127794420

 POSITION                                       TOTAL-FORCE (eV/Angst)
 -----------------------------------------------------------------------------------
     -1.36094      5.66631      3.33112        -0.001758      0.000735     -0.000365
     -2.28734      4.82697      4.37679        -0.001374      0.002152     -0.002364
      2.66321     -0.28194      1.99456         0.000617      0.000627      0.001340
     -1.75482     -1.11124      6.78467        -0.000300      0.000933     -0.000069
      2.92835      3.81126      3.23300        -0.000599      0.001546      0.002132
      1.68512      1.33481      1.02608        -0.002404      0.000755      0.000141
      1.54278      3.32297      7.03811        -0.000280      0.000465      0.000366
      0.05052     -0.51432      5.67253         0.000892      0.000516      0.000806
      4.15869      0.71185      3.14952        -0.001794      0.001181      0.000063
      0.83014      5.09314      1.10227        -0.001130     -0.000203     -0.001525
     -1.28068      3.22548      5.25970        -0.002031     -0.000675     -0.000754
      3.43593     -0.22653      6.30913        -0.000438     -0.001026     -0.002225
      2.73738      1.94311      4.06306        -0.000191     -0.001145      0.001427
     -0.86045      4.55740      7.27468         0.006901     -0.003159      0.000562
     -3.23847      2.45787      6.66466         0.003889     -0.002703      0.000467
 -----------------------------------------------------------------------------------
    total drift:                                0.003202     -0.007049      0.004195
```

The levels, in eV, are:

```
on the mesh  k = 0.5000 0.0000 0.5000  spin 2  highest filled 2.6388  lowest empty 4.9790
```

The gap is 4.9790 − 2.6388 = 2.3402 eV.

Step 8:

```
point 1
DAV:  21    -0.145434933419E+03    0.12951E-07   -0.22888E-06  9544   0.135E-02
   1 F= -.14543493E+03 E0= -.14543493E+03  d E =-.220642E-12  mag=    -0.0000
  in kB      -1.72799    -3.19950    -1.76686    -2.42769     1.15741    58.79567
  largest force 885.2 meV/Å
point 2
DAV:  13    -0.145504454258E+03   -0.55031E-06   -0.12950E-06  8736   0.218E-02
   1 F= -.14550445E+03 E0= -.14550445E+03  d E =-.228699E-22  mag=    -0.0000
  in kB       0.83408    -1.54723    -2.67536    -0.74794    -0.27325    40.30643
  largest force 129.4 meV/Å
point 3
DAV:  11    -0.145509459480E+03   -0.53196E-06   -0.22243E-06  9658   0.225E-02
   1 F= -.14550946E+03 E0= -.14550946E+03  d E =-.839088E-15  mag=    -0.0000
  in kB      -1.82805    -1.58979    -1.67345    -0.14762    -0.23063    41.48518
  largest force 74.1 meV/Å
point 4
DAV:  11    -0.145512652063E+03    0.27420E-06   -0.40164E-06 10732   0.223E-02
   1 F= -.14551265E+03 E0= -.14551265E+03  d E =-.642474E-12  mag=     0.0000
  in kB      -1.53139    -1.98808    -2.17417    -0.30969    -0.33422    41.47953
  largest force 37.9 meV/Å
point 5
DAV:  11    -0.145516610968E+03   -0.48040E-07   -0.28166E-06 10016   0.240E-02
   1 F= -.14551661E+03 E0= -.14551661E+03  d E =-.207719E-79  mag=     0.0000
  in kB      -1.08602    -1.99955    -2.30151    -0.61400    -0.36545    40.29897
  largest force 37.2 meV/Å
point 6
DAV:  13    -0.145524231921E+03   -0.40706E-06   -0.13942E-06  8022   0.233E-02
   1 F= -.14552423E+03 E0= -.14552423E+03  d E =-.896077E-14  mag=    -0.0000
  in kB      -0.39842    -2.18753    -2.49662    -1.14265    -0.47534    37.92011
  largest force 93.9 meV/Å
point 7
DAV:  13    -0.145524185891E+03   -0.69519E-06   -0.51131E-06 11104   0.222E-02
   1 F= -.14552419E+03 E0= -.14552419E+03  d E =-.332610E-62  mag=     0.0000
  in kB      -0.73042    -2.38392    -2.29313    -0.12123    -0.44050    34.64467
  largest force 159.6 meV/Å
point 8
DAV:  13    -0.145528088711E+03   -0.58733E-07   -0.95540E-07  7144   0.227E-02
   1 F= -.14552809E+03 E0= -.14552809E+03  d E =-.696488E-11  mag=     0.0000
  in kB      -0.97610    -1.58199    -2.02319    -0.03998    -0.33514    36.56245
  largest force 45.4 meV/Å
point 9
DAV:  12    -0.145530000471E+03   -0.64171E-06   -0.88314E-07  7488   0.209E-02
   1 F= -.14553000E+03 E0= -.14553000E+03  d E =-.732817E-68  mag=    -0.0000
  in kB      -1.37215    -1.71492    -2.07746    -0.33863    -0.43052    36.23895
  largest force 34.3 meV/Å
point 10
DAV:  10    -0.145530679191E+03   -0.47415E-06   -0.34386E-07  6454   0.214E-02
   1 F= -.14553068E+03 E0= -.14553068E+03  d E =-.232176E-67  mag=    -0.0000
  in kB      -1.69334    -1.86594    -2.12216    -0.02682    -0.49699    35.72594
  largest force 17.9 meV/Å
```

The last point's cell, positions and forces are:

```
  volume of cell :      360.31
      direct lattice vectors                 reciprocal lattice vectors
     6.969605006 -0.447392237 -0.024106587     0.147886804  0.064408856  0.078675022
    -3.150766417  6.786843665  0.366367118     0.009748572  0.149930525  0.035921456
    -3.416482541 -1.637720575  7.762773661    -0.000000839 -0.006876014  0.127368926

 POSITION                                       TOTAL-FORCE (eV/Angst)
 -----------------------------------------------------------------------------------
     -1.62327      5.72098      3.38648        -0.001672     -0.002792      0.004567
     -2.60554      4.93757      4.42698         0.003468     -0.000535     -0.001350
      2.63383     -0.36440      2.02861        -0.005361     -0.006993      0.005520
     -2.01489     -1.14386      6.73248        -0.007114      0.012074     -0.000212
      2.74403      3.69663      3.23313         0.003107     -0.001217      0.005182
      1.67919      1.20337      0.96497         0.000480      0.003450      0.002611
      1.28910      3.21778      6.87792        -0.000483     -0.002510      0.001157
     -0.20144     -0.43177      5.61788         0.007558     -0.011017      0.000828
      4.09040      0.66158      3.19599         0.000451      0.001060      0.001010
      0.68382      5.14336      1.21292         0.002687     -0.002490      0.000207
     -1.61232      3.42833      5.47018         0.003118      0.005178     -0.001198
      3.27935     -0.33355      6.29176        -0.004984     -0.003325      0.003284
      2.60389      1.83526      4.08010         0.002304      0.005263     -0.000844
     -1.61738      4.98102      7.39183        -0.005817      0.008567     -0.014645
     -3.55652      2.53137      6.75357         0.002257     -0.004713     -0.006115
 -----------------------------------------------------------------------------------
    total drift:                                0.001547     -0.001664     -0.007108
```

The levels, in eV, are:

```
on the mesh  k = 0.2500 0.2500 0.5000  spin 2  highest filled 2.6227  lowest empty 5.2344
on the mesh  k = 0.5000 0.0000 0.5000  spin 2  highest filled 2.6105  lowest empty 4.9890
```

The gap is 4.9890 − 2.6227 = 2.3663 eV.

Step 9:

```
point 1
DAV:  21    -0.145185472378E+03    0.42396E-06   -0.37244E-06 11392   0.191E-02
   1 F= -.14518547E+03 E0= -.14518547E+03  d E =-.189800E-41  mag=    -0.0000
  in kB      -0.73619    -1.41947    -1.98136     0.19761    -0.58977    39.58344
  largest force 46.1 meV/Å
point 2
DAV:  11    -0.145188403959E+03    0.30401E-06   -0.15478E-06  9308   0.183E-02
   1 F= -.14518840E+03 E0= -.14518840E+03  d E =-.281591E-27  mag=    -0.0000
  in kB      -2.16803    -2.08671    -2.12676    -0.15366     0.14798    40.60377
  largest force 31.9 meV/Å
point 3
DAV:  10    -0.145188744396E+03   -0.43287E-06   -0.81659E-07  6552   0.214E-02
   1 F= -.14518874E+03 E0= -.14518874E+03  d E =-.172271E-21  mag=    -0.0000
  in kB      -1.71321    -1.79999    -2.06381    -0.15227    -0.06536    40.56167
  largest force 8.7 meV/Å
```

The last point's cell, positions and forces are:

```
  volume of cell :      360.54
      direct lattice vectors                 reciprocal lattice vectors
     6.944204783 -0.528480671 -0.023198824     0.149297533  0.065821623  0.084796898
    -3.226783788  6.864431703  0.352876404     0.011476322  0.149190640  0.036620907
    -3.692130867 -1.620374738  7.758323002    -0.000075557 -0.006588907  0.127481742

 POSITION                                       TOTAL-FORCE (eV/Angst)
 -----------------------------------------------------------------------------------
     -1.80715      5.74754      3.38506        -0.001844      0.003066      0.001182
     -2.82822      5.00168      4.42275         0.000216      0.002874      0.000082
      2.54613     -0.41835      2.05353        -0.001452      0.001629     -0.002277
     -2.25693     -1.15579      6.67886         0.001671      0.001100      0.003653
      2.53812      3.63843      3.19952        -0.000727      0.000237     -0.001779
      1.60921      1.12942      0.94558         0.002835     -0.000101     -0.002425
      1.00654      3.19549      6.75621         0.001491      0.000037     -0.000653
     -0.42472     -0.41903      5.58960         0.000455     -0.001133      0.001855
      3.96154      0.64106      3.23789        -0.000921     -0.001503      0.000507
      0.58058      5.20798      1.23852         0.000891      0.001153     -0.003711
     -1.87800      3.51623      5.53561        -0.002180     -0.002157      0.000279
      3.02411     -0.39078      6.25323        -0.001198      0.000846     -0.000199
      2.41719      1.78537      4.06130         0.000511      0.000942      0.002030
      1.22388     -1.76252      7.07535         0.000510     -0.008376      0.002443
     -3.82558      2.56476      6.74476        -0.000258      0.001385     -0.000989
 -----------------------------------------------------------------------------------
    total drift:                               -0.000761     -0.014652     -0.008091
```

The levels, in eV, are:

```
on the mesh  k = 0.2500 0.2500 0.5000  spin 2  highest filled 2.6697  lowest empty 5.2683
on the mesh  k = 0.0000 0.5000 0.0000  spin 2  highest filled 2.4776  lowest empty 4.9865
```

The gap is 4.9865 − 2.6697 = 2.3168 eV.

Step 10:

```
point 1
DAV:  23    -0.144803646996E+03    0.28676E-06   -0.30757E-06 10512   0.161E-02
   1 F= -.14480365E+03 E0= -.14480365E+03  d E =-.413002E-37  mag=     0.0000
  in kB      -0.93821    -1.64171    -1.75986    -0.02583    -0.21166    43.93090
  largest force 51.7 meV/Å
point 2
DAV:  13    -0.144806192990E+03    0.17861E-06   -0.50589E-07  6724   0.164E-02
   1 F= -.14480619E+03 E0= -.14480619E+03  d E =-.453356E-12  mag=    -0.0000
  in kB      -2.21992    -1.84724    -2.39420    -0.18567     0.05276    44.49714
  largest force 40.1 meV/Å
point 3
DAV:  11    -0.144806522182E+03    0.62285E-06   -0.34222E-07  6608   0.143E-02
   1 F= -.14480652E+03 E0= -.14480652E+03  d E =-.987797E-58  mag=    -0.0000
  in kB      -1.70567    -1.83844    -2.12715    -0.09075    -0.10694    44.50891
  largest force 5.6 meV/Å
```

The last point's cell, positions and forces are:

```
  volume of cell :      359.84
      direct lattice vectors                 reciprocal lattice vectors
     6.880727367 -0.621380554 -0.021393965     0.151705120  0.067418701  0.091095685
    -3.294440615  6.969875946  0.328045444     0.013489681  0.148079414  0.037634441
    -3.941014295 -1.612257774  7.756331907    -0.000152089 -0.006076896  0.127586481

 POSITION                                       TOTAL-FORCE (eV/Angst)
 -----------------------------------------------------------------------------------
     -1.99004      5.78156      3.37290        -0.002177      0.000571     -0.002076
     -3.04888      5.07668      4.40878         0.001978      0.002495     -0.000668
      2.44284     -0.47957      2.07926        -0.001245      0.000075     -0.000012
     -2.47176     -1.17120      6.63065         0.001153      0.002677      0.003783
      2.28971      3.57758      3.16489        -0.000692     -0.000480      0.000634
      1.49725      1.03265      0.93225         0.001291     -0.002837     -0.003066
      0.71579      3.18807      6.62626        -0.001185     -0.000065     -0.001379
     -0.62611     -0.41956      5.57034         0.000397     -0.002117      0.001932
      3.80634      0.62866      3.27554         0.000887     -0.000767     -0.000415
      0.47823      5.30224      1.25451         0.004425      0.002149     -0.001805
     -2.14320      3.61052      5.58179         0.001182      0.000981     -0.000526
      2.77661     -0.44355      6.21083        -0.002689     -0.001610      0.002102
      2.20047      1.72995      4.03939        -0.001726      0.001420      0.003041
      0.95967     -1.75262      7.12089        -0.003367     -0.004406     -0.001065
     -4.07719      2.61570      6.74048         0.001766      0.001914     -0.000480
 -----------------------------------------------------------------------------------
    total drift:                               -0.007296      0.003624     -0.003176
```

The levels, in eV, are:

```
on the mesh  k = 0.5000 0.2500 0.2500  spin 2  highest filled 2.7178  lowest empty 5.3256
on the mesh  k = 0.0000 0.5000 0.0000  spin 2  highest filled 2.5591  lowest empty 4.9880
```

The gap is 4.9880 − 2.7178 = 2.2702 eV.

Step 11:

```
point 1
DAV:  22    -0.144398767789E+03   -0.71006E-06   -0.22964E-06 10396   0.234E-02
   1 F= -.14439877E+03 E0= -.14439877E+03  d E =-.212936E-81  mag=     0.0000
  in kB      -1.05625    -2.12459    -1.52389     0.42687    -0.07680    44.30045
  largest force 60.3 meV/Å
point 2
DAV:  10    -0.144401351881E+03   -0.24531E-06   -0.20160E-06  8960   0.411E-02
   1 F= -.14440135E+03 E0= -.14440135E+03  d E =-.607309E-65  mag=     0.0000
  in kB      -1.93421    -1.72351    -2.20277    -0.11807    -0.01931    44.77330
  largest force 20.9 meV/Å
point 3
DAV:   9    -0.144401523830E+03   -0.33253E-06   -0.10732E-06  6998   0.188E-02
   1 F= -.14440152E+03 E0= -.14440152E+03  d E =-.554247E-43  mag=     0.0000
  in kB      -1.61078    -1.82829    -2.04341    -0.06951    -0.01044    44.90903
  largest force 9.3 meV/Å
```

The last point's cell, positions and forces are:

```
  volume of cell :      358.04
      direct lattice vectors                 reciprocal lattice vectors
     6.786435467 -0.715458934 -0.016851981     0.154883238  0.069121142  0.098015640
    -3.344659519  7.104928711  0.274761312     0.015547064  0.146542628  0.039396787
    -4.167752808 -1.639144654  7.741770589    -0.000214633 -0.005050449  0.127984553

 POSITION                                       TOTAL-FORCE (eV/Angst)
 -----------------------------------------------------------------------------------
     -2.15453      5.82622      3.36523         0.002887      0.004001      0.005703
     -3.25132      5.15783      4.39074         0.000221      0.000853     -0.001154
      2.30339     -0.55667      2.10290        -0.001418     -0.001556     -0.000339
     -2.66239     -1.21429      6.56724        -0.000012      0.002369      0.003244
      2.03185      3.54112      3.10970         0.002176     -0.000130     -0.000643
      1.24894      0.85453      0.92047        -0.001996     -0.003336     -0.003632
      0.44653      3.18780      6.41758         0.000020     -0.000409     -0.002374
     -0.79155     -0.44681      5.59101         0.001000     -0.002778      0.002729
      3.62340      0.64604      3.24947         0.000688     -0.002231     -0.001603
      0.36489      5.42386      1.24258         0.001258      0.002302     -0.000878
     -2.39129      3.69670      5.60108         0.002620      0.001829      0.001786
      2.55714     -0.49949      6.13008        -0.001958     -0.002557      0.001635
      1.96848      1.69273      3.98317        -0.000027      0.002061     -0.000819
      0.78677     -1.79887      7.18711        -0.007310     -0.001734     -0.005458
     -4.30435      2.65869      6.70728         0.001851      0.001318      0.001803
 -----------------------------------------------------------------------------------
    total drift:                               -0.005041      0.006345     -0.000704
```

The levels, in eV, are:

```
on the mesh  k = 0.0000 0.0000 0.0000  spin 2  highest filled 2.8195  lowest empty 5.0682
on the mesh  k = 0.0000 0.5000 0.0000  spin 2  highest filled 2.7284  lowest empty 5.0495
```

The gap is 5.0495 − 2.8195 = 2.2300 eV.

Step 12:

```
point 1
DAV:  22    -0.143904719665E+03   -0.58018E-06   -0.42626E-06 13498   0.164E-02
   1 F= -.14390472E+03 E0= -.14390472E+03  d E =-.317821E-11  mag=     0.0000
  in kB      -6.47609    -0.83175    -1.53229    -2.71254    -0.63893    66.06108
  largest force 880.3 meV/Å
point 2
DAV:  13    -0.143991539085E+03   -0.47334E-06   -0.53228E-06 11152   0.304E-02
   1 F= -.14399154E+03 E0= -.14399154E+03  d E =-.815957E-28  mag=    -0.0000
  in kB      -0.49271    -0.55401    -3.19220     1.16773    -1.55750    44.94011
  largest force 128.0 meV/Å
point 3
DAV:  12    -0.144005674299E+03   -0.78036E-07   -0.15615E-06  8692   0.218E-02
   1 F= -.14400567E+03 E0= -.14400567E+03  d E =-.122090E-14  mag=     0.0000
  in kB      -2.24999    -0.86619    -1.44027    -0.48203    -0.48808    43.37372
  largest force 127.9 meV/Å
point 4
DAV:  14    -0.144015724021E+03   -0.35891E-06   -0.57466E-07  6280   0.133E-02
   1 F= -.14401572E+03 E0= -.14401572E+03  d E =-.851482E-70  mag=     0.0000
  in kB      -3.54333    -1.81972    -2.33534    -0.37687    -0.37458    42.70499
  largest force 95.1 meV/Å
point 5
DAV:  13    -0.144018097914E+03   -0.44862E-06   -0.53023E-07  7288   0.259E-02
   1 F= -.14401810E+03 E0= -.14401810E+03  d E =-.275722E-11  mag=     0.0000
  in kB      -1.86477    -2.58536    -2.74118    -0.30955    -0.45685    40.43504
  largest force 77.8 meV/Å
point 6
DAV:  12    -0.144020020319E+03    0.34835E-06   -0.64486E-07  6578   0.254E-02
   1 F= -.14402002E+03 E0= -.14402002E+03  d E =-.139769E-12  mag=     0.0000
  in kB      -1.28850    -1.70363    -1.87853    -0.25307    -0.41138    41.52765
  largest force 52.9 meV/Å
point 7
DAV:  10    -0.144020389678E+03   -0.13515E-07   -0.84951E-07  6308   0.180E-02
   1 F= -.14402039E+03 E0= -.14402039E+03  d E =-.101262E-10  mag=     0.0000
  in kB      -1.90559    -1.70673    -2.27150    -0.12114    -0.28092    41.12240
  largest force 27.7 meV/Å
point 8
DAV:   8    -0.144020528186E+03   -0.42373E-06   -0.11030E-06  7844   0.293E-02
   1 F= -.14402053E+03 E0= -.14402053E+03  d E =-.860250E-11  mag=     0.0000
  in kB      -1.45942    -1.79029    -1.95129    -0.18430    -0.25671    41.09264
  largest force 5.2 meV/Å
```

The last point's cell, positions and forces are:

```
  volume of cell :      355.49
      direct lattice vectors                 reciprocal lattice vectors
     6.703664417 -0.795005670 -0.012218864     0.157704677  0.070325691  0.105567139
    -3.382439603  7.244871673  0.226641943     0.017246144  0.144788653  0.041293461
    -4.401281025 -1.667791337  7.686020377    -0.000257835 -0.004157663  0.129056525

 POSITION                                       TOTAL-FORCE (eV/Angst)
 -----------------------------------------------------------------------------------
     -2.31848      5.89287      3.36417         0.000179      0.000731     -0.002229
     -3.44221      5.24808      4.38138         0.000129     -0.001852      0.002236
      2.14291     -0.64386      2.11033         0.002265     -0.001072      0.001210
     -2.84795     -1.23563      6.45207        -0.000864      0.003925      0.000858
      1.82393      3.53872      3.02772         0.002308     -0.001033     -0.001449
      0.99811      0.65616      0.86729        -0.000870      0.002347      0.000021
      0.20462      3.24177      6.14416         0.002642     -0.003880     -0.002144
     -0.93581     -0.47037      5.61077        -0.000266      0.003409     -0.001754
      3.42382      0.67064      3.17075        -0.001258     -0.000570     -0.001376
      0.22328      5.52877      1.22919         0.000126      0.001415      0.002504
     -2.63723      3.77991      5.61803        -0.002325      0.001643      0.000576
      2.35551     -0.52522      6.03579        -0.000710     -0.002129      0.003944
      1.74566      1.68816      3.88903         0.000558      0.001716     -0.000375
      0.68939     -1.88242      7.27644        -0.004779     -0.001234     -0.000997
     -4.55914      2.71488      6.63589         0.002866     -0.003417     -0.001026
 -----------------------------------------------------------------------------------
    total drift:                               -0.008719      0.002330      0.002155
```

The levels, in eV, are:

```
on the mesh  k = 0.0000 0.0000 0.0000  spin 2  highest filled 3.1067  lowest empty 5.1307
on the mesh  k = 0.0000 0.5000 0.0000  spin 2  highest filled 3.0106  lowest empty 5.1269
```

The gap is 5.1269 − 3.1067 = 2.0202 eV.

The table follows the longest of each kind of bond that the unstrained crystal has, which are the contacts within 1.2 times an atom's nearest distance and under 1 Å longer than the sum of the covalent radii, or else under 1.1 times that sum, counting only a cation's distances to anions. Together, the steps are:

| strain (%) | stress (GPa) | energy (meV/atom) | volume (Å³/atom) | space group | gap on the mesh (eV) | cell's moment (μB) | largest atom's moment (μB) | longest Mn–S (Å) | longest Si–O (Å) | longest Si–S (Å) |
| --- | --- | --- | --- | --- | --- | --- | --- | --- | --- | --- |
| 0.00 | -0.001 | 0.00 | 22.848 | P1 | 2.154 | 0.00 | 4.34 | 2.909 | 1.624 | 2.181 |
| 4.01 | 0.408 | 1.18 | 23.011 | P1 | 2.158 | 0.00 | 4.33 | 2.878 | 1.625 | 2.184 |
| 8.04 | 0.840 | 4.76 | 23.186 | P1 | 2.189 | 0.00 | 4.33 | 2.864 | 1.627 | 2.187 |
| 12.10 | 1.283 | 10.85 | 23.360 | P1 | 2.242 | 0.00 | 4.32 | 2.854 | 1.629 | 2.189 |
| 16.20 | 1.751 | 19.63 | 23.498 | P1 | 2.296 | 0.00 | 4.32 | 2.859 | 1.631 | 2.191 |
| 20.34 | 2.289 | 31.38 | 23.592 | P1 | 2.354 | 0.00 | 4.32 | 2.868 | 1.633 | 2.194 |
| 24.42 | 2.907 | 46.60 | 23.620 | P1 | 2.374 | 0.00 | 4.33 | 2.888 | 1.637 | 2.198 |
| 28.47 | 3.593 | 65.74 | 23.644 | P1 | 2.340 | 0.00 | 4.33 | 2.892 | 1.642 | 2.203 |
| 32.94 | 3.573 | 87.33 | 24.021 | P1 | 2.366 | 0.00 | 4.31 | 3.438 | 1.643 | 2.245 |
| 36.91 | 4.056 | 110.13 | 24.036 | P1 | 2.317 | 0.00 | 4.32 | 3.625 | 1.648 | 2.255 |
| 40.64 | 4.451 | 135.61 | 23.989 | P1 | 2.270 | 0.00 | 4.32 | 3.755 | 1.652 | 2.269 |
| 44.12 | 4.491 | 162.61 | 23.870 | P1 | 2.230 | 0.00 | 4.33 | 3.822 | 1.654 | 2.282 |
| 47.59 | 4.109 | 188.01 | 23.699 | P1 | 2.020 | 0.00 | 4.34 | 3.839 | 1.649 | 2.284 |

In the relaxed steps the other five stresses stay within 0.045 GPa of the unstrained cell's. The first step's rise in stress over its strain is 10.2 GPa, where the elastic tensor, calculated separately, gives 10.5 for a very small one. The work of a step is the mean of stress times volume at its two ends, times its logarithmic strain, summed over the components. Up to step 11 that comes to 162.2 meV per atom, against a rise in energy of 162.6.

The highest stress is 4.49 GPa, at step 11, so the peak lies at a strain between 40.6 and 47.6%. If the curve bends downwards, no step rises by more than the one before it, so the peak is at most 2 × 4.451 − 4.056 = 4.85 GPa. The strength is then 4.49 to 4.85 GPa. At step 12 the bond that has stretched most in proportion, which need not be the longest, is Mn–S, from 2.58 Å at rest to 3.84. By the last relaxed step a new bond has formed, Mn–S, from 4.89 Å at rest to 2.90, so the structure is rearranging and not only stretching. A contact that was no bond at rest counts as a new one once it comes from beyond 1.25 to within 1.15 times its atom's nearest distance at rest, or from beyond 1.5 to within 1.2, if it is then under 1 Å longer than the sum of the covalent radii.

### All the loads

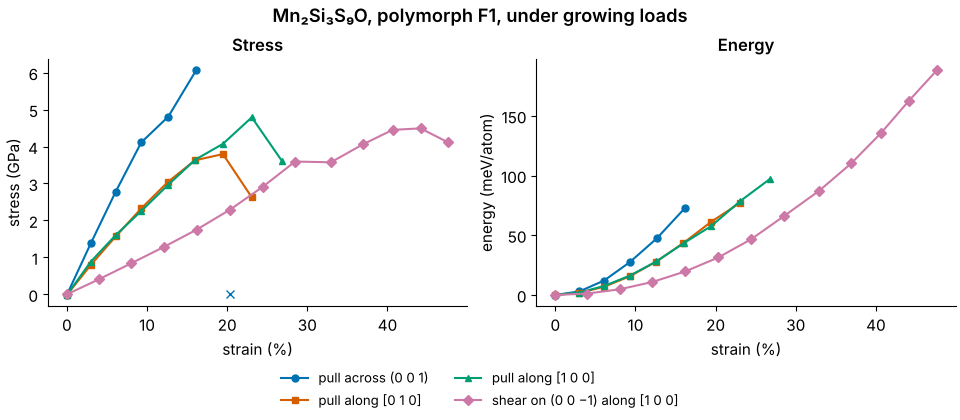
The stress (left) and the energy (right) of polymorph F1 along each load, with the other strains and the atoms relaxed at every step. A curve's peak, which lies near its highest point, is its ideal strength. A curve that ends without a peak gives only a lower bound on its strength. A cross at zero stress marks the strain of a further step, which isn't drawn since its atoms didn't settle.

In the pull across (0 0 1), the atoms were still moving when the last step stopped, with a force of 96 meV/Å. By then the volume had changed by -3.9% in that step, so the structure may have been changing into another. The shear on (0 0 −1) along [1 0 0] passes a shallow first maximum of 3.59 GPa near 28.5%, and then dips by 0.02 GPa before it rises again. Unless that dip is noise, the crystal first gives way there. These strengths are for a perfect crystal at 0 K, with its symmetry kept, and along these loads alone. The weakest direction may be another, and vibrations and flaws would lower them all. Their ranges come from the steps' size alone, and leave out the k-mesh and the functional's error.

## Vibrations at the zone centre, in DFT: polymorph F1 of Mn2Si3S9O

The state of this polymorph that was run is F1-1.

### The relaxed cell

A calculation with spin can converge on a state that isn't the lowest. With a U, here 3.35 eV on Mn, several fillings of a partly filled shell can each be self-consistent too. So a single point in r²SCAN+rVV10+U came before the relaxation, on a coarse k-mesh and with scf.lower_state_search set to standard. At that setting our DFT code can try other magnetic orders of the same cell and keep a lower one. It doesn't always try any, and no setting proves that a state is the lowest.

That run ended at an energy of -18447.3118 eV, with a net moment of 0.00 μB in its cell. It left the order that it started from, going from parallel moments on 2 Mn to opposed moments (1 Mn up, 1 Mn down). The relaxed cell has a net moment of 0.00 μB, with opposed moments (1 Mn up, 1 Mn down). The table has each atom that was given a starting moment or ended either run with at least 0.3 μB. These moments needn't add up to the cell's.

| Atom | Start (μB) | After the single point (μB) | Relaxed (μB) |
|---|---:|---:|---:|
| Mn1 | 4.27 | 4.38 | 4.42 |
| Mn2 | 4.27 | -4.34 | -4.38 |

Frequencies are curvatures of the energy at its minimum, and a low one moves a lot with a small error in the structure. So the cell and the atoms were relaxed again with the settings that give the forces: r²SCAN+rVV10 with a Hubbard U of 3.35 eV on Mn in our DFT code, with projector-augmented waves up to 500 eV and a mesh of 4×4×3 k-points through Γ. All the runs here are without spin–orbit coupling. Our DFT code's steps follow, between which the energy can also shift slightly as the basis follows the cell. The aim was forces under 0.004 eV/Å and stresses under 0.01 GPa.

| Step | Energy above the lowest (meV/atom) | Largest force component (eV/Å) | Pressure (GPa) |
| --- | --- | --- | --- |
| 1 | 2.362 | 0.3529 | 0.787 |
| 2 | 0.339 | 0.0636 | 0.077 |
| 3 | 0.170 | 0.0432 | -0.028 |
| 4 | 0.122 | 0.0216 | -0.020 |
| 5 | 0.097 | 0.0168 | -0.001 |
| 6 | 0.097 | 0.0156 | -0.009 |
| 7 | 0.084 | 0.0105 | 0.004 |
| 8 | 0.081 | 0.0090 | 0.003 |
| 9 | 0.079 | 0.0155 | 0.003 |
| 10 | 0.077 | 0.0066 | 0.001 |
| 11 | 0.076 | 0.0057 | -0.001 |
| 12 | 0.075 | 0.0033 | -0.001 |
| 13 | 0.000 | 0.0033 | 0.000 |

The volume went from 22.729 to 23.117 Å³ per atom. The total energy at rest is -1229.8234 eV per atom, which compares only with runs of the same build and settings and the same U. The space group is P1 and the point group 1. The gap on this mesh is 2.40 eV. The primitive cell that it returned, averaged over that symmetry, has these vectors, as rows in Å. They fix the Cartesian axes x, y and z of every tensor below:

```
 6.8097  -0.0107  -0.0027
-2.6130   6.5751   0.0107
-0.9813  -2.2176   7.7466
```

| Atom | Fractional coordinates in the primitive cell | Moment (μB) |
| --- | --- | --- |
| O1 | 0.35030 0.95399 0.36494 | 0.00 |
| Si1 | 0.26503 0.85742 0.51888 | 0.00 |
| Si2 | 0.50502 0.04046 0.23588 | 0.00 |
| Si3 | 0.19358 0.10777 0.92815 | 0.00 |
| S1 | 0.91682 0.70939 0.43041 | 0.00 |
| S2 | 0.42955 0.28208 0.16341 | 0.00 |
| S3 | 0.97998 0.80359 0.92039 | 0.00 |
| S4 | 0.39785 0.13607 0.73898 | 0.01 |
| S5 | 0.84082 0.19682 0.37240 | 0.00 |
| S6 | 0.50570 0.78537 0.05287 | 0.00 |
| S7 | 0.38889 0.64330 0.57929 | 0.00 |
| S8 | 0.98946 0.26727 0.89891 | 0.00 |
| S9 | 0.82666 0.45522 0.53694 | -0.01 |
| Mn1 | 0.67694 0.92322 0.82579 | 4.42 |
| Mn2 | 0.17041 0.58495 0.80995 | -4.38 |

The spins are collinear and not all parallel, with 0.0 μB in the cell: opposed moments (1 Mn up, 1 Mn down), reached from a parallel start; the lowest order of the magnetic calculations needs a larger cell.

The U is the same as in the magnetic calculations, where it is calculated by linear response. A U belongs to its program's projectors, so this one is our DFT code's alone.

The tensors are averaged over the crystal's symmetry without its spins, which this order may break slightly.

### Displaced cells and force constants

Each atom that symmetry doesn't relate to an earlier one was moved by 0.015 Å, in as many directions as its site's symmetry needs, and in both senses unless symmetry turns one into the other. That takes 90 cells, where there would be 90 without symmetry. Our DFT code returned these energies in eV (at zero smearing) and forces along x, y and z in eV/Å, with the shifts in Å:

```
at rest; energy -18447.350386
O1 -0.00304 -0.00124 -0.00013
Si1 0.00181 0.00328 0.00000
Si2 -0.00026 0.00019 -0.00019
Si3 0.00109 0.00082 -0.00112
S1 -0.00035 0.00019 0.00018
S2 0.00126 -0.00012 0.00074
S3 -0.00065 0.00015 0.00061
S4 -0.00137 0.00077 0.00055
S5 0.00079 -0.00012 0.00015
S6 -0.00034 -0.00067 0.00018
S7 0.00035 -0.00182 -0.00019
S8 -0.00050 -0.00220 -0.00032
S9 -0.00018 -0.00066 0.00012
Mn1 0.00017 0.00107 0.00006
Mn2 0.00121 0.00033 -0.00063

O1 moved by 0.01500 -0.00002 -0.00001; energy -18447.348623
O1 -0.23317 -0.20032 0.24227
Si1 0.06021 0.06555 -0.07527
Si2 0.13898 0.10161 -0.12480
Si3 -0.00397 0.00062 0.00301
S1 0.00518 0.02237 -0.01034
S2 -0.00241 0.00017 -0.00309
S3 0.00056 0.00089 0.00075
S4 0.00028 0.00428 -0.01295
S5 0.01859 0.01968 0.00162
S6 0.00798 0.00322 -0.01944
S7 -0.00495 -0.00422 0.00118
S8 -0.00026 -0.00256 -0.00099
S9 0.00915 -0.00986 -0.00645
Mn1 -0.00090 -0.00246 0.00284
Mn2 0.00473 0.00102 0.00166

O1 moved by -0.01500 0.00002 0.00001; energy -18447.348742
O1 0.22147 0.19176 -0.23540
Si1 -0.05544 -0.06017 0.07670
Si2 -0.13542 -0.09417 0.11623
Si3 0.00605 0.00097 -0.00523
S1 -0.00604 -0.02223 0.01082
S2 0.00489 -0.00046 0.00459
S3 -0.00185 -0.00057 0.00048
S4 -0.00282 -0.00266 0.01401
S5 -0.01659 -0.01945 -0.00124
S6 -0.00861 -0.00461 0.01943
S7 0.00567 0.00075 -0.00176
S8 -0.00073 -0.00185 0.00035
S9 -0.00949 0.00842 0.00661
Mn1 0.00126 0.00462 -0.00270
Mn2 -0.00235 -0.00035 -0.00290

O1 moved by -0.00554 0.01394 0.00002; energy -18447.349112
O1 -0.10002 -0.22245 0.20051
Si1 0.03710 0.12502 -0.11442
Si2 0.03846 0.06884 -0.05404
Si3 0.00883 0.00614 0.01093
S1 0.00823 0.00589 -0.00568
S2 0.00024 0.01705 -0.02390
S3 -0.00230 -0.00178 -0.00172
S4 -0.00034 -0.00449 0.00049
S5 0.00900 0.00162 0.00122
S6 -0.00214 -0.00697 0.00451
S7 0.00320 0.01359 -0.02132
S8 -0.00221 -0.00181 -0.00207
S9 0.00346 -0.00467 -0.00104
Mn1 0.00227 0.00499 0.00360
Mn2 -0.00376 -0.00095 0.00294

O1 moved by 0.00554 -0.01394 -0.00002; energy -18447.349104
O1 0.09618 0.22278 -0.20554
Si1 -0.03671 -0.12011 0.11976
Si2 -0.03781 -0.06955 0.05302
Si3 -0.00669 -0.00446 -0.01312
S1 -0.00910 -0.00548 0.00604
S2 0.00225 -0.01688 0.02497
S3 0.00100 0.00208 0.00296
S4 -0.00231 0.00609 0.00047
S5 -0.00750 -0.00197 -0.00087
S6 0.00141 0.00562 -0.00405
S7 -0.00240 -0.01768 0.02145
S8 0.00120 -0.00261 0.00144
S9 -0.00381 0.00343 0.00126
Mn1 -0.00193 -0.00286 -0.00354
Mn2 0.00622 0.00161 -0.00423

O1 moved by -0.00181 -0.00410 0.01431; energy -18447.345412
O1 0.30435 0.41387 -0.54061
Si1 -0.10492 -0.21261 0.27457
Si2 -0.14602 -0.13041 0.17785
Si3 0.00992 0.00479 -0.02330
S1 -0.00696 -0.01405 0.00730
S2 0.00317 -0.02422 0.02989
S3 -0.00225 -0.00192 0.00548
S4 -0.02121 -0.00684 0.03898
S5 -0.00923 -0.00756 -0.00420
S6 -0.02074 -0.00494 0.03096
S7 0.00169 -0.02133 0.01993
S8 -0.00092 -0.00287 0.00270
S9 -0.00697 0.00341 0.00178
Mn1 -0.00257 0.00578 -0.01044
Mn2 0.00265 -0.00111 -0.01089

O1 moved by 0.00181 0.00410 -0.01431; energy -18447.345452
O1 -0.31504 -0.40808 0.53011
Si1 0.09722 0.19708 -0.25149
Si2 0.16153 0.14471 -0.19159
Si3 -0.00764 -0.00303 0.02105
S1 0.00608 0.01426 -0.00699
S2 -0.00065 0.02447 -0.02853
S3 0.00092 0.00219 -0.00426
S4 0.01821 0.00843 -0.03699
S5 0.01058 0.00710 0.00462
S6 0.02051 0.00348 -0.03103
S7 -0.00088 0.01743 -0.02027
S8 -0.00014 -0.00154 -0.00333
S9 0.00659 -0.00467 -0.00155
Mn1 0.00288 -0.00364 0.01056
Mn2 -0.00019 0.00179 0.00968

Si1 moved by 0.01500 -0.00002 -0.00001; energy -18447.348006
O1 0.05412 0.06173 -0.08083
Si1 -0.31804 -0.03195 0.03277
Si2 0.02594 0.02602 -0.01605
Si3 -0.00104 -0.00930 -0.00422
S1 0.12417 0.01820 0.05637
S2 0.00024 -0.00302 0.00211
S3 -0.00163 0.00046 0.00315
S4 0.02380 0.00616 -0.00034
S5 -0.00115 -0.01353 -0.00830
S6 -0.00213 -0.00472 -0.00566
S7 0.09943 -0.08319 0.00949
S8 0.00267 -0.00130 -0.00088
S9 -0.00169 0.02777 -0.00268
Mn1 0.01069 0.00725 0.01224
Mn2 -0.01539 -0.00059 0.00284

Si1 moved by -0.01500 0.00002 0.00001; energy -18447.347919
O1 -0.06151 -0.06353 0.07965
Si1 0.32819 0.04672 -0.02899
Si2 -0.02694 -0.02567 0.01560
Si3 0.00347 0.01101 0.00200
S1 -0.13263 -0.02115 -0.05959
S2 0.00229 0.00285 -0.00063
S3 0.00028 -0.00020 -0.00196
S4 -0.02669 -0.00517 0.00065
S5 0.00275 0.01342 0.00874
S6 0.00154 0.00338 0.00592
S7 -0.09585 0.07486 -0.00863
S8 -0.00371 -0.00313 0.00023
S9 0.00137 -0.02958 0.00307
Mn1 -0.01033 -0.00513 -0.01198
Mn2 0.01780 0.00132 -0.00407

Si1 moved by -0.00554 0.01394 0.00002; energy -18447.347667
O1 0.03564 0.12224 -0.12254
Si1 0.07760 -0.36014 0.12374
Si2 0.02372 0.01406 -0.02490
Si3 -0.02251 -0.00893 0.01126
S1 -0.02577 0.01451 -0.00597
S2 0.00190 0.00068 -0.00561
S3 0.00381 0.00582 0.00246
S4 -0.00028 0.07491 0.05234
S5 -0.00195 -0.00142 0.00131
S6 -0.00621 0.00396 0.01516
S7 -0.10781 0.13312 -0.01107
S8 0.00297 -0.00340 -0.00026
S9 0.00608 0.01053 -0.00064
Mn1 -0.00165 -0.01554 -0.01736
Mn2 0.01447 0.00958 -0.01791

Si1 moved by 0.00554 -0.01394 -0.00002; energy -18447.347546
O1 -0.03859 -0.12306 0.11724
Si1 -0.08709 0.37227 -0.12516
Si2 -0.02422 -0.01380 0.02451
Si3 0.02464 0.01064 -0.01348
S1 0.02610 -0.01376 0.00655
S2 0.00063 -0.00090 0.00712
S3 -0.00512 -0.00551 -0.00123
S4 -0.00221 -0.07172 -0.04837
S5 0.00365 0.00121 -0.00100
S6 0.00559 -0.00532 -0.01501
S7 0.11726 -0.14592 0.01387
S8 -0.00399 -0.00101 -0.00039
S9 -0.00654 -0.01191 0.00100
Mn1 0.00204 0.01775 0.01756
Mn2 -0.01213 -0.00896 0.01679

Si1 moved by -0.00181 -0.00410 0.01431; energy -18447.346677
O1 -0.09449 -0.19054 0.25295
Si1 0.07498 0.24795 -0.43157
Si2 -0.04239 -0.04714 0.06200
Si3 -0.01013 -0.00215 0.02930
S1 0.02478 0.00253 0.02652
S2 -0.00256 0.00747 -0.01109
S3 0.00275 0.00368 -0.00399
S4 -0.00256 0.04223 0.05172
S5 0.01182 0.00792 0.00005
S6 0.00606 0.00035 -0.01707
S7 0.03069 -0.04774 0.02644
S8 0.00214 -0.00255 -0.00390
S9 -0.01015 -0.01047 -0.00196
Mn1 0.01018 -0.00405 0.01042
Mn2 -0.00112 -0.00749 0.01017

Si1 moved by 0.00181 0.00410 -0.01431; energy -18447.346564
O1 0.09964 0.21010 -0.27669
Si1 -0.08446 -0.26672 0.45336
Si2 0.04229 0.04831 -0.06289
Si3 0.01242 0.00410 -0.03144
S1 -0.02475 -0.00168 -0.02570
S2 0.00505 -0.00773 0.01259
S3 -0.00401 -0.00345 0.00522
S4 -0.00022 -0.03822 -0.04846
S5 -0.01026 -0.00822 0.00029
S6 -0.00677 -0.00176 0.01746
S7 -0.02936 0.04384 -0.02735
S8 -0.00317 -0.00187 0.00327
S9 0.00984 0.00911 0.00208
Mn1 -0.00980 0.00621 -0.01037
Mn2 0.00355 0.00797 -0.01137

Si2 moved by 0.01500 -0.00002 -0.00001; energy -18447.347566
O1 0.13195 0.09104 -0.11211
Si1 0.02832 0.03955 -0.03047
Si2 -0.37582 -0.03636 0.10468
Si3 0.02486 0.00518 0.02077
S1 -0.00488 -0.01444 -0.00005
S2 0.04559 -0.06322 0.01084
S3 -0.00291 -0.00577 -0.00573
S4 -0.00589 -0.00522 0.00135
S5 0.13128 0.02735 0.04761
S6 0.05057 -0.04640 -0.04034
S7 0.00048 -0.01215 0.01047
S8 -0.00407 0.00101 -0.00119
S9 -0.01931 0.01616 0.00470
Mn1 0.00316 0.00290 -0.00666
Mn2 -0.00332 0.00036 -0.00385

Si2 moved by -0.01500 0.00002 0.00001; energy -18447.347577
O1 -0.14243 -0.10038 0.12003
Si1 -0.02459 -0.03313 0.03065
Si2 0.37463 0.03952 -0.11590
Si3 -0.02258 -0.00328 -0.02306
S1 0.00415 0.01472 0.00046
S2 -0.04376 0.06543 -0.01003
S3 0.00166 0.00597 0.00705
S4 0.00309 0.00676 -0.00018
S5 -0.12362 -0.02499 -0.04324
S6 -0.05139 0.04403 0.03959
S7 0.00022 0.00850 -0.01082
S8 0.00301 -0.00546 0.00054
S9 0.01869 -0.01719 -0.00434
Mn1 -0.00293 -0.00078 0.00674
Mn2 0.00583 0.00028 0.00252

Si2 moved by -0.00554 0.01394 0.00002; energy -18447.347676
O1 0.03673 0.06933 -0.04899
Si1 0.01601 0.01346 -0.02541
Si2 0.10558 -0.34865 0.01799
Si3 -0.01914 -0.02061 -0.04595
S1 0.00043 0.00120 0.00289
S2 -0.07187 0.15377 -0.01167
S3 0.00346 0.00956 0.00496
S4 -0.00566 0.00783 0.01316
S5 -0.01914 0.01097 -0.00738
S6 -0.06025 0.10403 0.07493
S7 -0.00227 -0.00089 -0.00464
S8 0.00743 -0.00362 0.00607
S9 0.00242 0.00757 0.00690
Mn1 -0.00623 -0.01255 0.00749
Mn2 0.01250 0.00863 0.00966

Si2 moved by 0.00554 -0.01394 -0.00002; energy -18447.347711
O1 -0.04357 -0.07063 0.04887
Si1 -0.01246 -0.00667 0.02519
Si2 -0.10063 0.34204 -0.00836
Si3 0.02117 0.02224 0.04344
S1 -0.00114 -0.00082 -0.00251
S2 0.06807 -0.14405 0.00958
S3 -0.00473 -0.00919 -0.00367
S4 0.00288 -0.00624 -0.01180
S5 0.01988 -0.01152 0.00704
S6 0.06233 -0.10924 -0.08040
S7 0.00300 -0.00281 0.00431
S8 -0.00848 -0.00082 -0.00670
S9 -0.00286 -0.00898 -0.00655
Mn1 0.00663 0.01474 -0.00746
Mn2 -0.01007 -0.00804 -0.01099

Si2 moved by -0.00181 -0.00410 0.01431; energy -18447.347002
O1 -0.16956 -0.15176 0.18886
Si1 -0.02391 -0.03976 0.06615
Si2 0.16900 0.17460 -0.40425
Si3 0.00682 -0.00567 0.02488
S1 -0.00162 0.00027 -0.00734
S2 0.02836 -0.04902 0.02638
S3 -0.00184 -0.00099 -0.00417
S4 0.00395 0.00188 -0.01539
S5 0.02529 -0.00098 0.02353
S6 -0.03815 0.05349 0.07101
S7 -0.00214 0.00584 -0.01397
S8 -0.00171 -0.00143 -0.00491
S9 0.00347 0.01212 0.01418
Mn1 -0.00284 -0.00195 0.01823
Mn2 0.00487 0.00338 0.01682

Si2 moved by 0.00181 0.00410 -0.01431; energy -18447.347095
O1 0.14767 0.13563 -0.17582
Si1 0.02690 0.04582 -0.06586
Si2 -0.15350 -0.15828 0.39217
Si3 -0.00483 0.00741 -0.02707
S1 0.00091 0.00011 0.00771
S2 -0.02675 0.04984 -0.02467
S3 0.00054 0.00130 0.00540
S4 -0.00663 -0.00030 0.01642
S5 -0.02378 0.00070 -0.02355
S6 0.03897 -0.05770 -0.07243
S7 0.00288 -0.00944 0.01358
S8 0.00064 -0.00299 0.00423
S9 -0.00385 -0.01339 -0.01385
Mn1 0.00325 0.00406 -0.01819
Mn2 -0.00242 -0.00275 -0.01808

Si3 moved by 0.01500 -0.00002 -0.00001; energy -18447.348122
O1 -0.00804 0.00506 0.01023
Si1 -0.00042 -0.02292 -0.01964
Si2 0.02334 -0.01193 0.00551
Si3 -0.30218 -0.02381 -0.02796
S1 0.00150 0.00422 -0.00044
S2 0.03356 0.02169 0.05410
S3 0.04332 0.05291 0.00005
S4 0.06848 0.03934 -0.04646
S5 -0.00268 -0.00031 -0.00168
S6 -0.00307 0.00478 0.00393
S7 -0.00283 0.00562 -0.00147
S8 0.13024 -0.06821 0.00885
S9 0.00092 -0.00113 0.00023
Mn1 0.03191 0.01446 0.00732
Mn2 -0.01404 -0.01977 0.00743

Si3 moved by -0.01500 0.00002 0.00001; energy -18447.348065
O1 0.00195 -0.00760 -0.01054
Si1 0.00415 0.02953 0.01961
Si2 -0.02402 0.01252 -0.00570
Si3 0.30925 0.01784 0.02913
S1 -0.00218 -0.00381 0.00080
S2 -0.03094 -0.02146 -0.05110
S3 -0.04419 -0.05293 0.00114
S4 -0.06838 -0.03632 0.04397
S5 0.00432 0.00006 0.00198
S6 0.00237 -0.00618 -0.00368
S7 0.00355 -0.00929 0.00113
S8 -0.13924 0.06980 -0.01070
S9 -0.00129 -0.00020 0.00009
Mn1 -0.03176 -0.01252 -0.00737
Mn2 0.01642 0.02056 -0.00876

Si3 moved by -0.00554 0.01394 0.00002; energy -18447.348020
O1 -0.00131 0.00165 0.00121
Si1 -0.00682 -0.00042 -0.00078
Si2 -0.00516 -0.01507 -0.01369
Si3 0.10059 -0.29984 -0.00372
S1 0.00137 -0.00083 -0.00092
S2 0.00347 0.03596 0.02421
S3 0.03234 0.15198 -0.00233
S4 0.00285 0.02215 0.00135
S5 -0.00210 -0.00055 -0.00536
S6 -0.00011 0.00050 0.00156
S7 0.00050 0.00188 -0.00057
S8 -0.11924 0.09301 -0.01066
S9 -0.00186 0.00391 0.00527
Mn1 0.00553 -0.02509 0.00249
Mn2 -0.01003 0.03073 0.00193

Si3 moved by 0.00554 -0.01394 -0.00002; energy -18447.348011
O1 -0.00471 -0.00417 -0.00163
Si1 0.01040 0.00722 0.00086
Si2 0.00449 0.01571 0.01350
Si3 -0.08538 0.30632 0.00319
S1 -0.00208 0.00120 0.00126
S2 -0.00125 -0.03676 -0.02347
S3 -0.03753 -0.16005 0.00323
S4 -0.00613 -0.02115 0.00029
S5 0.00373 0.00028 0.00565
S6 -0.00052 -0.00189 -0.00131
S7 0.00025 -0.00555 0.00023
S8 0.11007 -0.09310 0.00892
S9 0.00149 -0.00521 -0.00495
Mn1 -0.00520 0.02729 -0.00245
Mn2 0.01237 -0.03015 -0.00331

Si3 moved by -0.00181 -0.00410 0.01431; energy -18447.348608
O1 0.00156 0.01043 -0.02073
Si1 0.00205 0.02198 0.03800
Si2 0.01668 -0.03019 0.02046
Si3 0.01192 0.07895 -0.22244
S1 -0.00232 -0.00492 -0.00029
S2 0.03774 0.03587 0.10241
S3 -0.01943 -0.05537 0.01993
S4 -0.05754 -0.04028 0.05837
S5 -0.00337 0.00115 -0.00404
S6 -0.00382 0.00307 0.00550
S7 0.00251 -0.01107 -0.00346
S8 0.01833 -0.02209 0.01868
S9 -0.00338 0.00213 -0.00048
Mn1 -0.00995 0.01494 -0.00883
Mn2 0.00903 -0.00462 -0.00306

Si3 moved by 0.00181 0.00410 -0.01431; energy -18447.348640
O1 -0.00764 -0.01285 0.02025
Si1 0.00180 -0.01529 -0.03809
Si2 -0.01703 0.03044 -0.02068
Si3 -0.01901 -0.08085 0.22016
S1 0.00160 0.00531 0.00063
S2 -0.03231 -0.03398 -0.09660
S3 0.01826 0.05589 -0.01929
S4 0.05981 0.04347 -0.06141
S5 0.00497 -0.00138 0.00436
S6 0.00315 -0.00437 -0.00512
S7 -0.00182 0.00744 0.00308
S8 -0.01855 0.01711 -0.01894
S9 0.00301 -0.00346 0.00077
Mn1 0.01044 -0.01276 0.00899
Mn2 -0.00669 0.00527 0.00190

S1 moved by 0.01500 -0.00002 -0.00001; energy -18447.349051
O1 0.00265 0.01040 -0.00292
Si1 0.13389 0.02816 0.05055
Si2 -0.00481 -0.00075 -0.00242
Si3 0.00295 0.00341 -0.00221
S1 -0.17897 -0.03667 -0.06514
S2 0.00158 0.00075 0.00227
S3 -0.00058 0.00018 -0.00129
S4 0.00027 0.00341 0.00226
S5 -0.00023 -0.00408 0.01016
S6 0.00012 0.00056 0.00330
S7 0.01843 -0.00119 0.01150
S8 -0.00037 -0.00305 0.00044
S9 0.02281 -0.00046 -0.00415
Mn1 -0.00233 -0.00084 -0.00170
Mn2 0.00458 0.00017 -0.00065

S1 moved by -0.01500 0.00002 0.00001; energy -18447.349099
O1 -0.00855 -0.01270 0.00269
Si1 -0.12291 -0.01792 -0.04708
Si2 0.00418 0.00113 0.00189
Si3 -0.00073 -0.00177 -0.00006
S1 0.17067 0.03254 0.06199
S2 0.00093 -0.00102 -0.00082
S3 -0.00070 0.00011 0.00248
S4 -0.00296 -0.00179 -0.00107
S5 0.00169 0.00403 -0.00977
S6 -0.00080 -0.00188 -0.00290
S7 -0.01740 -0.00255 -0.01159
S8 -0.00064 -0.00135 -0.00107
S9 -0.02332 -0.00030 0.00416
Mn1 0.00267 0.00296 0.00176
Mn2 -0.00213 0.00051 -0.00060

S1 moved by -0.00554 0.01394 0.00002; energy -18447.349168
O1 0.01569 0.00839 -0.00628
Si1 -0.02769 0.01618 -0.00758
Si2 -0.01215 -0.00388 -0.00230
Si3 0.00415 0.00034 -0.00511
S1 0.03224 -0.16091 0.06535
S2 0.00300 0.00017 0.00287
S3 -0.00169 -0.00094 0.00180
S4 0.00501 0.00246 0.00643
S5 -0.00770 0.03396 0.01395
S6 0.00036 -0.00045 0.00117
S7 -0.00737 -0.00140 -0.00714
S8 -0.00137 -0.00141 0.00022
S9 -0.00220 0.10334 -0.06035
Mn1 0.00072 0.00292 -0.00021
Mn2 -0.00099 0.00121 -0.00282

S1 moved by 0.00554 -0.01394 -0.00002; energy -18447.349117
O1 -0.02160 -0.01091 0.00596
Si1 0.03041 -0.00962 0.00737
Si2 0.01162 0.00416 0.00191
Si3 -0.00195 0.00131 0.00284
S1 -0.03192 0.17061 -0.06906
S2 -0.00048 -0.00041 -0.00139
S3 0.00041 0.00120 -0.00063
S4 -0.00769 -0.00089 -0.00524
S5 0.00940 -0.03486 -0.01349
S6 -0.00106 -0.00088 -0.00086
S7 0.00823 -0.00230 0.00685
S8 0.00037 -0.00298 -0.00083
S9 0.00117 -0.11308 0.06464
Mn1 -0.00037 -0.00079 0.00030
Mn2 0.00346 -0.00056 0.00166

S1 moved by -0.00181 -0.00410 0.01431; energy -18447.349540
O1 -0.01983 -0.01672 0.00529
Si1 0.03593 0.00967 0.02824
Si2 0.00406 0.00427 -0.00586
Si3 -0.00084 -0.00100 -0.00058
S1 -0.03004 0.10443 -0.09260
S2 0.00246 0.00029 0.00133
S3 0.00023 -0.00017 0.00506
S4 0.00100 0.00427 0.00030
S5 0.00735 -0.00713 -0.01706
S6 -0.00072 -0.00105 0.00077
S7 0.00104 -0.00363 -0.00222
S8 0.00046 -0.00312 -0.00022
S9 -0.00231 -0.09042 0.07453
Mn1 0.00117 0.00160 0.00135
Mn2 0.00004 -0.00133 0.00167

S1 moved by 0.00181 0.00410 -0.01431; energy -18447.349544
O1 0.01395 0.01436 -0.00558
Si1 -0.03293 -0.00318 -0.02890
Si2 -0.00452 -0.00389 0.00550
Si3 0.00299 0.00262 -0.00157
S1 0.02982 -0.09913 0.09251
S2 0.00006 -0.00053 0.00014
S3 -0.00152 0.00045 -0.00364
S4 -0.00381 -0.00270 0.00074
S5 -0.00585 0.00693 0.01728
S6 0.00003 -0.00031 -0.00047
S7 -0.00034 -0.00004 0.00177
S8 -0.00145 -0.00132 -0.00042
S9 0.00204 0.08426 -0.07324
Mn1 -0.00084 0.00054 -0.00120
Mn2 0.00237 0.00195 -0.00290

S2 moved by 0.01500 -0.00002 -0.00001; energy -18447.349608
O1 -0.00673 -0.00374 0.00068
Si1 0.00078 0.00353 -0.00405
Si2 0.04472 -0.05872 0.01837
Si3 0.03326 0.01588 0.04313
S1 -0.00002 0.00220 0.00206
S2 -0.10493 0.05660 -0.08974
S3 0.00148 0.00835 0.00911
S4 -0.00230 0.00168 -0.00053
S5 0.01320 -0.00621 0.01350
S6 0.00367 -0.01068 -0.00397
S7 0.00101 -0.00145 -0.00033
S8 0.01135 -0.00545 0.01240
S9 0.00343 -0.00335 -0.00040
Mn1 -0.00369 -0.00131 0.00107
Mn2 0.00477 0.00264 -0.00129

S2 moved by -0.01500 0.00002 0.00001; energy -18447.349573
O1 0.00057 0.00136 -0.00099
Si1 0.00282 0.00296 0.00402
Si2 -0.04466 0.05677 -0.01778
Si3 -0.03122 -0.01454 -0.04691
S1 -0.00068 -0.00179 -0.00168
S2 0.10695 -0.05412 0.09162
S3 -0.00272 -0.00815 -0.00794
S4 -0.00044 -0.00006 0.00175
S5 -0.01137 0.00591 -0.01290
S6 -0.00434 0.00921 0.00429
S7 -0.00028 -0.00216 -0.00006
S8 -0.01262 0.00112 -0.01328
S9 -0.00370 0.00201 0.00076
Mn1 0.00405 0.00348 -0.00092
Mn2 -0.00237 -0.00201 0.00003

S2 moved by -0.00554 0.01394 0.00002; energy -18447.348664
O1 -0.00140 0.01654 -0.01891
Si1 -0.00051 0.00280 0.00838
Si2 -0.07326 0.14187 -0.02494
Si3 0.00940 0.03986 0.03180
S1 0.00035 0.00007 0.00018
S2 0.08821 -0.20933 0.01511
S3 0.00530 0.00139 0.00777
S4 -0.00073 -0.00510 -0.00209
S5 -0.00298 0.00189 -0.00291
S6 -0.00947 0.01228 0.00495
S7 0.00026 -0.00174 0.00039
S8 -0.01530 -0.00323 -0.01360
S9 -0.00046 -0.00078 -0.00147
Mn1 0.00094 0.00808 -0.00217
Mn2 -0.00035 -0.00463 -0.00249

S2 moved by 0.00554 -0.01394 -0.00002; energy -18447.348624
O1 -0.00471 -0.01949 0.01916
Si1 0.00418 0.00364 -0.00849
Si2 0.07895 -0.15112 0.02812
Si3 -0.00718 -0.03754 -0.03365
S1 -0.00105 0.00030 0.00019
S2 -0.09213 0.21880 -0.01829
S3 -0.00666 -0.00103 -0.00653
S4 -0.00204 0.00680 0.00347
S5 0.00462 -0.00206 0.00337
S6 0.00901 -0.01389 -0.00476
S7 0.00044 -0.00189 -0.00073
S8 0.01420 -0.00128 0.01292
S9 0.00016 -0.00056 0.00171
Mn1 -0.00061 -0.00598 0.00229
Mn2 0.00282 0.00530 0.00124

S2 moved by -0.00181 -0.00410 0.01431; energy -18447.349141
O1 -0.00633 -0.03280 0.02643
Si1 0.00403 -0.00262 -0.01495
Si2 0.02234 -0.03718 0.02823
Si3 0.04005 0.02917 0.09538
S1 0.00084 0.00252 0.00133
S2 -0.08667 0.03503 -0.17490
S3 0.00133 0.00338 0.00058
S4 -0.00265 0.01309 0.02625
S5 0.01363 -0.00326 0.00896
S6 -0.00054 0.00036 -0.00297
S7 0.00034 -0.00061 0.00370
S8 0.00749 -0.00264 0.00593
S9 0.00336 -0.00392 -0.00129
Mn1 0.00079 -0.00187 -0.00027
Mn2 0.00199 0.00135 -0.00241

S2 moved by 0.00181 0.00410 -0.01431; energy -18447.349107
O1 0.00036 0.02984 -0.02667
Si1 -0.00041 0.00927 0.01496
Si2 -0.02182 0.03639 -0.02867
Si3 -0.04098 -0.02970 -0.10187
S1 -0.00156 -0.00218 -0.00097
S2 0.09112 -0.03143 0.18118
S3 -0.00260 -0.00306 0.00075
S4 -0.00003 -0.01174 -0.02578
S5 -0.01191 0.00304 -0.00862
S6 -0.00021 -0.00157 0.00336
S7 0.00038 -0.00305 -0.00404
S8 -0.00867 -0.00178 -0.00666
S9 -0.00364 0.00261 0.00157
Mn1 -0.00046 0.00406 0.00034
Mn2 0.00043 -0.00071 0.00112

S3 moved by 0.01500 -0.00002 -0.00001; energy -18447.349349
O1 -0.00184 -0.00251 -0.00201
Si1 0.00088 0.00767 0.00468
Si2 -0.00249 0.00364 -0.00071
Si3 0.04463 0.05582 0.00039
S1 -0.00030 -0.00091 0.00080
S2 0.00330 0.00715 0.00514
S3 -0.13763 -0.02251 0.01060
S4 0.00418 0.00941 -0.00440
S5 -0.00002 -0.00018 0.00079
S6 0.02505 -0.00103 -0.00095
S7 0.00582 -0.00329 0.00112
S8 -0.00093 -0.02531 0.00155
S9 -0.00054 -0.00210 -0.00369
Mn1 0.01300 -0.00759 0.00768
Mn2 0.04689 -0.01827 -0.02100

S3 moved by -0.01500 0.00002 0.00001; energy -18447.349367
O1 -0.00424 0.00007 0.00175
Si1 0.00278 -0.00115 -0.00468
Si2 0.00204 -0.00333 0.00035
Si3 -0.04288 -0.05351 -0.00267
S1 -0.00042 0.00130 -0.00041
S2 -0.00090 -0.00737 -0.00365
S3 0.13646 0.02275 -0.00765
S4 -0.00688 -0.00772 0.00541
S5 0.00161 -0.00007 -0.00052
S6 -0.02579 -0.00039 0.00149
S7 -0.00516 -0.00034 -0.00154
S8 -0.00003 0.02093 -0.00222
S9 0.00013 0.00082 0.00403
Mn1 -0.01441 0.01066 -0.00820
Mn2 -0.04231 0.01734 0.01851

S3 moved by -0.00554 0.01394 0.00002; energy -18447.348655
O1 -0.00281 -0.00241 -0.00183
Si1 0.00250 0.00743 0.00342
Si2 -0.00482 0.00613 0.00028
Si3 0.03636 0.16043 0.00087
S1 -0.00036 -0.00045 -0.00061
S2 0.00817 0.00144 0.00444
S3 0.02608 -0.23942 -0.01621
S4 0.00339 0.00184 -0.00274
S5 0.00371 0.00106 0.00474
S6 -0.01051 -0.00399 -0.00102
S7 -0.00127 -0.00360 -0.00027
S8 -0.00872 0.04121 -0.00300
S9 -0.00145 0.00232 0.00314
Mn1 -0.01762 0.01748 -0.00686
Mn2 -0.03265 0.01052 0.01566

S3 moved by 0.00554 -0.01394 -0.00002; energy -18447.348675
O1 -0.00327 -0.00005 0.00155
Si1 0.00115 -0.00088 -0.00344
Si2 0.00440 -0.00572 -0.00062
Si3 -0.03027 -0.15030 -0.00278
S1 -0.00037 0.00085 0.00103
S2 -0.00564 -0.00174 -0.00297
S3 -0.03223 0.23100 0.01854
S4 -0.00609 -0.00039 0.00384
S5 -0.00214 -0.00133 -0.00450
S6 0.01001 0.00266 0.00133
S7 0.00203 -0.00002 -0.00009
S8 0.00754 -0.04477 0.00228
S9 0.00107 -0.00364 -0.00293
Mn1 0.01676 -0.01490 0.00660
Mn2 0.03707 -0.01078 -0.01782

S3 moved by -0.00181 -0.00410 0.01431; energy -18447.349950
O1 -0.00324 -0.00295 0.00505
Si1 0.00428 0.00394 -0.00558
Si2 -0.00450 -0.00036 -0.00520
Si3 -0.01931 -0.06062 0.01708
S1 -0.00215 0.00116 0.00447
S2 0.00691 0.00834 0.00262
S3 0.03091 0.06045 -0.04049
S4 -0.00786 -0.00685 0.00224
S5 0.00306 0.00009 0.00107
S6 -0.00186 -0.00010 0.00188
S7 0.00049 -0.00119 0.00048
S8 0.00253 -0.00951 -0.00529
S9 -0.00140 0.00155 0.00702
Mn1 0.01081 -0.00606 0.00690
Mn2 -0.01867 0.01211 0.00776

S3 moved by 0.00181 0.00410 -0.01431; energy -18447.349937
O1 -0.00280 0.00048 -0.00524
Si1 -0.00065 0.00266 0.00553
Si2 0.00395 0.00069 0.00480
Si3 0.02140 0.06211 -0.01848
S1 0.00148 -0.00079 -0.00429
S2 -0.00438 -0.00856 -0.00114
S3 -0.03217 -0.05973 0.04061
S4 0.00523 0.00849 -0.00114
S5 -0.00149 -0.00032 -0.00076
S6 0.00115 -0.00123 -0.00155
S7 0.00022 -0.00246 -0.00087
S8 -0.00355 0.00502 0.00470
S9 0.00103 -0.00295 -0.00693
Mn1 -0.01052 0.00814 -0.00658
Mn2 0.02109 -0.01158 -0.00867

S4 moved by 0.01500 -0.00002 -0.00001; energy -18447.349475
O1 -0.00162 0.00045 -0.02005
Si1 0.02731 0.01440 0.00528
Si2 -0.00475 -0.00616 0.00294
Si3 0.06823 0.03214 -0.04283
S1 0.00128 0.00765 0.00503
S2 0.00034 0.00019 -0.00063
S3 0.00488 0.00741 -0.00342
S4 -0.11974 -0.03441 0.07082
S5 0.00213 0.00210 0.00115
S6 0.00074 -0.00218 0.00198
S7 0.00159 -0.01986 -0.00540
S8 0.02410 -0.00269 -0.00717
S9 -0.00143 -0.00227 -0.00037
Mn1 -0.00972 0.00009 -0.00436
Mn2 0.00666 0.00313 -0.00296

S4 moved by -0.01500 0.00002 0.00001; energy -18447.349504
O1 -0.00471 -0.00298 0.01988
Si1 -0.02319 -0.00741 -0.00473
Si2 0.00423 0.00664 -0.00336
Si3 -0.06861 -0.03200 0.04433
S1 -0.00197 -0.00728 -0.00468
S2 0.00220 -0.00051 0.00221
S3 -0.00617 -0.00720 0.00469
S4 0.11931 0.03739 -0.07456
S5 -0.00054 -0.00234 -0.00083
S6 -0.00142 0.00082 -0.00159
S7 -0.00097 0.01606 0.00500
S8 -0.02528 -0.00157 0.00680
S9 0.00105 0.00098 0.00057
Mn1 0.01031 0.00188 0.00454
Mn2 -0.00423 -0.00250 0.00174

S4 moved by -0.00554 0.01394 0.00002; energy -18447.349588
O1 -0.00045 -0.00589 -0.00090
Si1 -0.00218 0.07401 0.05803
Si2 -0.00417 0.00739 0.00041
Si3 0.01110 0.02503 -0.01124
S1 0.00147 0.00011 0.00286
S2 0.00245 -0.00596 0.01183
S3 0.00526 0.00175 -0.00312
S4 0.00898 -0.11175 -0.07299
S5 0.00115 -0.00038 0.00113
S6 0.00026 -0.00011 -0.00318
S7 -0.00933 0.01836 0.01038
S8 -0.01694 -0.00562 0.00494
S9 0.00084 -0.00140 -0.00106
Mn1 0.00121 0.01000 0.00182
Mn2 0.00035 -0.00555 0.00111

S4 moved by 0.00554 -0.01394 -0.00002; energy -18447.349544
O1 -0.00569 0.00339 0.00058
Si1 0.00566 -0.06871 -0.06125
Si2 0.00362 -0.00701 -0.00071
Si3 -0.00858 -0.02255 0.00859
S1 -0.00217 0.00035 -0.00247
S2 0.00015 0.00558 -0.01042
S3 -0.00657 -0.00141 0.00434
S4 -0.01240 0.11458 0.07786
S5 0.00044 0.00017 -0.00081
S6 -0.00091 -0.00127 0.00357
S7 0.01030 -0.02239 -0.01107
S8 0.01574 0.00112 -0.00552
S9 -0.00123 0.00004 0.00130
Mn1 -0.00050 -0.00805 -0.00162
Mn2 0.00213 0.00616 -0.00239

S4 moved by -0.00181 -0.00410 0.01431; energy -18447.349027
O1 -0.01689 -0.00546 0.03905
Si1 -0.00319 0.03012 0.04506
Si2 0.00266 0.01265 -0.01311
Si3 -0.06315 -0.03105 0.06336
S1 0.00033 0.00510 0.00017
S2 0.00002 -0.00179 0.02300
S3 -0.00843 -0.00729 0.00224
S4 0.09462 -0.00523 -0.18035
S5 0.00069 0.00043 0.00140
S6 -0.00114 -0.00302 0.00552
S7 -0.00051 0.00862 -0.00170
S8 -0.00869 -0.00113 -0.00027
S9 0.00135 -0.00194 0.00265
Mn1 0.00423 0.00014 0.00840
Mn2 -0.00189 -0.00015 0.00457

S4 moved by 0.00181 0.00410 -0.01431; energy -18447.349028
O1 0.01110 0.00291 -0.04034
Si1 0.00682 -0.02584 -0.04713
Si2 -0.00319 -0.01232 0.01277
Si3 0.06046 0.03107 -0.06183
S1 -0.00105 -0.00480 0.00020
S2 0.00243 0.00162 -0.02097
S3 0.00697 0.00748 -0.00101
S4 -0.09251 0.01098 0.18002
S5 0.00089 -0.00067 -0.00110
S6 0.00051 0.00164 -0.00516
S7 0.00119 -0.01219 0.00148
S8 0.00753 -0.00328 -0.00044
S9 -0.00172 0.00066 -0.00244
Mn1 -0.00371 0.00190 -0.00825
Mn2 0.00429 0.00082 -0.00580

S5 moved by 0.01500 -0.00002 -0.00001; energy -18447.348807
O1 0.01435 0.01443 -0.00374
Si1 -0.00010 -0.00050 0.01021
Si2 0.12412 0.02838 0.04804
Si3 -0.00243 -0.00366 -0.00723
S1 -0.00137 -0.00952 0.00425
S2 0.01345 0.00067 0.01575
S3 -0.00145 0.00295 0.00370
S4 -0.00003 0.00167 0.00086
S5 -0.21008 0.01381 -0.01146
S6 -0.00545 -0.00476 -0.00617
S7 0.00076 -0.00028 -0.00178
S8 0.00247 -0.00299 0.00193
S9 0.06614 -0.04173 -0.05445
Mn1 0.00041 0.00124 0.00138
Mn2 -0.00078 0.00027 -0.00128

S5 moved by -0.01500 0.00002 0.00001; energy -18447.348746
O1 -0.02081 -0.01731 0.00346
Si1 0.00375 0.00709 -0.01024
Si2 -0.13079 -0.03077 -0.05266
Si3 0.00459 0.00538 0.00499
S1 0.00057 0.00979 -0.00385
S2 -0.01114 -0.00086 -0.01457
S3 0.00017 -0.00268 -0.00248
S4 -0.00270 -0.00015 0.00022
S5 0.21896 -0.01285 0.01464
S6 0.00479 0.00352 0.00669
S7 -0.00005 -0.00334 0.00145
S8 -0.00349 -0.00140 -0.00258
S9 -0.06699 0.04229 0.05619
Mn1 -0.00005 0.00094 -0.00127
Mn2 0.00321 0.00035 0.00002

S5 moved by -0.00554 0.01394 0.00002; energy -18447.349239
O1 0.00866 0.00196 -0.00106
Si1 -0.01004 -0.00162 0.00072
Si2 -0.02255 0.01024 -0.01023
Si3 0.00220 0.00200 0.00220
S1 -0.00383 0.03699 0.00089
S2 -0.00895 -0.00066 -0.00877
S3 -0.00038 0.00029 0.00002
S4 0.00021 0.00098 0.00139
S5 0.09375 -0.12788 -0.07387
S6 0.00488 0.00719 0.01366
S7 0.00119 -0.00321 0.00113
S8 -0.00238 -0.00115 -0.00230
S9 -0.06420 0.07246 0.07709
Mn1 0.00107 0.00173 -0.00097
Mn2 0.00038 0.00067 0.00011

S5 moved by 0.00554 -0.01394 -0.00002; energy -18447.349281
O1 -0.01471 -0.00436 0.00079
Si1 0.01361 0.00819 -0.00066
Si2 0.02282 -0.00974 0.01034
Si3 -0.00004 -0.00035 -0.00443
S1 0.00285 -0.03601 -0.00030
S2 0.01135 0.00042 0.01011
S3 -0.00089 0.00001 0.00124
S4 -0.00293 0.00057 -0.00027
S5 -0.08907 0.12224 0.06801
S6 -0.00559 -0.00858 -0.01344
S7 -0.00049 -0.00042 -0.00149
S8 0.00134 -0.00324 0.00165
S9 0.06047 -0.06915 -0.07124
Mn1 -0.00073 0.00042 0.00105
Mn2 0.00203 -0.00001 -0.00139

S5 moved by -0.00181 -0.00410 0.01431; energy -18447.349783
O1 -0.00905 -0.00413 -0.00285
Si1 -0.00246 0.00353 -0.00427
Si2 0.02053 0.00007 0.02325
Si3 -0.00018 -0.00483 -0.00694
S1 0.01051 0.00965 -0.01180
S2 0.01397 0.00165 0.01095
S3 0.00010 0.00446 0.00252
S4 -0.00119 0.00188 0.00200
S5 0.01103 -0.04493 -0.09579
S6 0.00167 0.00535 0.00693
S7 0.00068 -0.00247 0.00064
S8 0.00146 -0.00205 0.00417
S9 -0.04705 0.02920 0.07275
Mn1 0.00148 0.00066 -0.00098
Mn2 -0.00148 0.00195 -0.00058

S5 moved by 0.00181 0.00410 -0.01431; energy -18447.349783
O1 0.00317 0.00177 0.00250
Si1 0.00597 0.00300 0.00430
Si2 -0.02102 -0.00002 -0.02339
Si3 0.00238 0.00647 0.00469
S1 -0.01097 -0.00910 0.01210
S2 -0.01159 -0.00185 -0.00943
S3 -0.00140 -0.00416 -0.00128
S4 -0.00154 -0.00032 -0.00089
S5 -0.00850 0.04286 0.09513
S6 -0.00239 -0.00678 -0.00671
S7 0.00004 -0.00114 -0.00103
S8 -0.00241 -0.00234 -0.00479
S9 0.04554 -0.02858 -0.07157
Mn1 -0.00115 0.00147 0.00106
Mn2 0.00388 -0.00125 -0.00070

S6 moved by 0.01500 -0.00002 -0.00001; energy -18447.349564
O1 0.00522 0.00020 -0.02012
Si1 -0.00001 -0.00382 0.00446
Si2 0.05084 -0.04507 -0.04673
Si3 -0.00164 -0.00004 -0.00537
S1 0.00011 0.00113 0.00012
S2 0.00527 -0.00843 -0.00132
S3 0.02480 -0.00077 0.00189
S4 -0.00028 0.00184 0.00013
S5 -0.00430 0.00343 0.00260
S6 -0.10914 0.02888 0.06114
S7 -0.00114 -0.00019 -0.00282
S8 0.00190 0.00057 0.00048
S9 0.00169 -0.00063 0.00314
Mn1 0.00556 0.01587 -0.01603
Mn2 0.02112 0.00702 0.01842

S6 moved by -0.01500 0.00002 0.00001; energy -18447.349573
O1 -0.01136 -0.00265 0.02019
Si1 0.00366 0.01038 -0.00446
Si2 -0.05111 0.04656 0.04763
Si3 0.00383 0.00169 0.00313
S1 -0.00081 -0.00076 0.00024
S2 -0.00275 0.00831 0.00280
S3 -0.02604 0.00111 -0.00086
S4 -0.00245 -0.00029 0.00097
S5 0.00590 -0.00373 -0.00239
S6 0.10865 -0.03136 -0.06078
S7 0.00179 -0.00345 0.00247
S8 -0.00289 -0.00494 -0.00112
S9 -0.00208 -0.00067 -0.00286
Mn1 -0.00532 -0.01348 0.01570
Mn2 -0.01902 -0.00673 -0.02066

S6 moved by -0.00554 0.01394 0.00002; energy -18447.349165
O1 -0.00247 -0.00662 0.00230
Si1 -0.00128 0.00907 -0.00022
Si2 -0.06239 0.10885 0.09500
Si3 0.00722 0.00440 0.00569
S1 0.00062 0.00051 0.00018
S2 -0.00957 0.01251 0.00403
S3 -0.01036 -0.00294 -0.00035
S4 -0.00316 0.00042 -0.00175
S5 -0.00115 0.00495 0.00655
S6 0.06894 -0.14783 -0.09434
S7 0.00230 -0.00556 0.00526
S8 0.00287 0.00445 0.00003
S9 0.00193 -0.00176 0.00283
Mn1 0.01140 0.02148 -0.01842
Mn2 -0.00489 -0.00194 -0.00678

S6 moved by 0.00554 -0.01394 -0.00002; energy -18447.349202
O1 -0.00355 0.00412 -0.00261
Si1 0.00489 -0.00250 0.00020
Si2 0.05905 -0.10482 -0.08921
Si3 -0.00500 -0.00268 -0.00784
S1 -0.00132 -0.00014 0.00018
S2 0.01185 -0.01250 -0.00242
S3 0.00902 0.00325 0.00161
S4 0.00042 0.00114 0.00279
S5 0.00276 -0.00512 -0.00610
S6 -0.06717 0.14266 0.08833
S7 -0.00160 0.00195 -0.00552
S8 -0.00395 -0.00895 -0.00070
S9 -0.00226 0.00044 -0.00256
Mn1 -0.01066 -0.01941 0.01816
Mn2 0.00753 0.00255 0.00568

S6 moved by -0.00181 -0.00410 0.01431; energy -18447.349178
O1 -0.02390 -0.00290 0.03182
Si1 -0.00237 0.01656 -0.01514
Si2 -0.03280 0.04516 0.06988
Si3 0.00356 0.00290 0.00443
S1 0.00223 0.00211 0.00184
S2 -0.00042 0.00150 -0.00246
S3 -0.00475 -0.00039 0.00172
S4 0.00059 -0.00215 0.00606
S5 -0.00359 0.00910 0.00707
S6 0.06300 -0.03766 -0.17158
S7 0.00341 -0.00552 0.01645
S8 -0.00174 -0.00293 -0.00046
S9 0.00380 -0.00153 0.00310
Mn1 -0.01864 -0.02946 0.03516
Mn2 0.01161 0.00519 0.01211

S6 moved by 0.00181 0.00410 -0.01431; energy -18447.349157
O1 0.01733 0.00062 -0.03158
Si1 0.00599 -0.00995 0.01509
Si2 0.03092 -0.04199 -0.06838
Si3 -0.00138 -0.00124 -0.00675
S1 -0.00292 -0.00171 -0.00145
S2 0.00299 -0.00184 0.00386
S3 0.00356 0.00070 -0.00041
S4 -0.00337 0.00373 -0.00498
S5 0.00515 -0.00923 -0.00671
S6 -0.06303 0.03151 0.17254
S7 -0.00267 0.00187 -0.01708
S8 0.00075 -0.00147 -0.00015
S9 -0.00413 0.00025 -0.00284
Mn1 0.02056 0.03366 -0.03727
Mn2 -0.00977 -0.00493 -0.01388

S7 moved by 0.01500 -0.00002 -0.00001; energy -18447.349226
O1 -0.00832 -0.00041 0.00086
Si1 0.09809 -0.07679 0.01960
Si2 -0.00012 -0.00255 -0.00360
Si3 -0.00211 -0.00035 0.00044
S1 0.01737 -0.00105 0.00273
S2 0.00190 0.00003 0.00084
S3 0.00487 0.00056 0.00159
S4 -0.00002 -0.00929 -0.00309
S5 0.00119 0.00094 0.00084
S6 -0.00180 0.00083 0.00353
S7 -0.15426 0.07746 -0.01818
S8 0.00085 -0.00085 0.00052
S9 0.01180 -0.00369 0.00514
Mn1 0.00616 0.00715 0.00884
Mn2 0.02440 0.00801 -0.02004

S7 moved by -0.01500 0.00002 0.00001; energy -18447.349197
O1 0.00229 -0.00218 -0.00105
Si1 -0.09720 0.08819 -0.02101
Si2 -0.00038 0.00300 0.00323
Si3 0.00429 0.00194 -0.00266
S1 -0.01846 0.00150 -0.00254
S2 0.00061 -0.00028 0.00063
S3 -0.00612 -0.00026 -0.00032
S4 -0.00261 0.01087 0.00417
S5 0.00038 -0.00120 -0.00055
S6 0.00112 -0.00220 -0.00333
S7 0.15861 -0.08561 0.01815
S8 -0.00182 -0.00349 -0.00116
S9 -0.01236 0.00235 -0.00500
Mn1 -0.00581 -0.00482 -0.00842
Mn2 -0.02255 -0.00781 0.01987

S7 moved by -0.00554 0.01394 0.00002; energy -18447.348597
O1 -0.00341 0.01332 -0.01558
Si1 -0.11187 0.14861 -0.03143
Si2 -0.00995 -0.00161 0.00651
Si3 0.00926 0.00778 -0.00800
S1 -0.00637 0.00133 -0.00227
S2 0.00136 0.00002 0.00198
S3 -0.00406 -0.00233 0.00004
S4 -0.01868 0.01846 0.01402
S5 0.00207 -0.00134 -0.00081
S6 0.00172 -0.00438 -0.00547
S7 0.13804 -0.20211 0.01898
S8 -0.00221 -0.00072 -0.00020
S9 0.00177 0.00151 0.00227
Mn1 0.00672 0.01964 0.01763
Mn2 -0.00439 0.00182 0.00235

S7 moved by 0.00554 -0.01394 -0.00002; energy -18447.348713
O1 -0.00276 -0.01544 0.01495
Si1 0.10681 -0.13303 0.02809
Si2 0.00930 0.00207 -0.00678
Si3 -0.00697 -0.00602 0.00571
S1 0.00556 -0.00101 0.00260
S2 0.00117 -0.00028 -0.00052
S3 0.00274 0.00263 0.00118
S4 0.01560 -0.01646 -0.01256
S5 -0.00047 0.00110 0.00110
S6 -0.00237 0.00302 0.00563
S7 -0.12853 0.18872 -0.01597
S8 0.00113 -0.00375 -0.00042
S9 -0.00200 -0.00282 -0.00202
Mn1 -0.00614 -0.01756 -0.01722
Mn2 0.00694 -0.00117 -0.00376

S7 moved by -0.00181 -0.00410 0.01431; energy -18447.349529
O1 -0.00044 -0.02689 0.01821
Si1 0.01992 -0.02844 0.02955
Si2 0.01271 0.00079 -0.01399
Si3 -0.00183 -0.00187 -0.00311
S1 0.00831 -0.00266 -0.00109
S2 0.00096 0.00032 0.00433
S3 0.00036 0.00121 0.00152
S4 -0.00151 0.00695 -0.00220
S5 -0.00122 0.00073 0.00112
S6 -0.00311 0.00460 0.01891
S7 -0.01939 0.04798 -0.10912
S8 -0.00055 -0.00307 -0.00009
S9 -0.00288 -0.00282 -0.00016
Mn1 0.01128 0.01535 0.02648
Mn2 -0.02260 -0.01218 0.02963

S7 moved by 0.00181 0.00410 -0.01431; energy -18447.349534
O1 -0.00581 0.02488 -0.01863
Si1 -0.01683 0.03531 -0.02926
Si2 -0.01321 -0.00048 0.01366
Si3 0.00397 0.00346 0.00094
S1 -0.00902 0.00305 0.00150
S2 0.00157 -0.00056 -0.00290
S3 -0.00166 -0.00090 -0.00029
S4 -0.00111 -0.00550 0.00321
S5 0.00280 -0.00096 -0.00082
S6 0.00244 -0.00591 -0.01828
S7 0.02188 -0.05196 0.10618
S8 -0.00045 -0.00136 -0.00056
S9 0.00258 0.00152 0.00042
Mn1 -0.01044 -0.01258 -0.02584
Mn2 0.02330 0.01197 -0.02932

S8 moved by 0.01500 -0.00002 -0.00001; energy -18447.348922
O1 -0.00280 -0.00299 -0.00102
Si1 0.00503 0.00834 0.00465
Si2 -0.00382 0.00739 0.00021
Si3 0.13980 -0.07227 0.01593
S1 -0.00022 -0.00069 0.00094
S2 0.01336 -0.01134 0.00763
S3 -0.00109 -0.00884 0.00118
S4 0.02346 -0.00708 -0.00716
S5 0.00379 -0.00094 0.00233
S6 0.00206 0.00392 0.00050
S7 0.00168 -0.00312 -0.00043
S8 -0.19597 0.05050 -0.02506
S9 -0.00059 -0.00201 0.00031
Mn1 0.00740 0.02041 0.00572
Mn2 0.00792 0.01870 -0.00572

S8 moved by -0.01500 0.00002 0.00001; energy -18447.348978
O1 -0.00326 0.00049 0.00074
Si1 -0.00137 -0.00168 -0.00460
Si2 0.00325 -0.00692 -0.00053
Si3 -0.12968 0.06778 -0.01687
S1 -0.00048 0.00109 -0.00059
S2 -0.01059 0.01091 -0.00596
S3 -0.00024 0.00914 0.00004
S4 -0.02590 0.00844 0.00804
S5 -0.00217 0.00070 -0.00201
S6 -0.00275 -0.00529 -0.00015
S7 -0.00098 -0.00058 0.00006
S8 0.18675 -0.04762 0.02318
S9 0.00026 0.00066 -0.00001
Mn1 -0.00712 -0.01900 -0.00580
Mn2 -0.00571 -0.01811 0.00448

S8 moved by -0.00554 0.01394 0.00002; energy -18447.348512
O1 -0.00345 -0.00032 -0.00041
Si1 0.00146 0.00056 -0.00221
Si2 0.00406 -0.00269 0.00074
Si3 -0.10849 0.09212 -0.01441
S1 -0.00119 0.00100 -0.00096
S2 -0.00621 0.00186 -0.00321
S3 -0.02172 0.03755 0.00049
S4 -0.01099 0.00009 0.00333
S5 -0.00106 0.00093 -0.00039
S6 0.00138 0.00539 0.00189
S7 0.00111 0.00069 -0.00019
S8 0.11107 -0.22153 0.02882
S9 -0.00066 0.00218 -0.00247
Mn1 0.01522 0.03814 0.00955
Mn2 0.01947 0.04403 -0.02054

S8 moved by 0.00554 -0.01394 -0.00002; energy -18447.348537
O1 -0.00262 -0.00213 0.00016
Si1 0.00213 0.00596 0.00216
Si2 -0.00456 0.00299 -0.00114
Si3 0.11897 -0.09474 0.01332
S1 0.00048 -0.00060 0.00129
S2 0.00870 -0.00196 0.00466
S3 0.02080 -0.03799 0.00078
S4 0.00831 0.00151 -0.00219
S5 0.00262 -0.00117 0.00066
S6 -0.00200 -0.00663 -0.00152
S7 -0.00037 -0.00426 -0.00017
S8 -0.12066 0.22050 -0.02924
S9 0.00028 -0.00340 0.00272
Mn1 -0.01593 -0.03737 -0.00983
Mn2 -0.01615 -0.04071 0.01837

S8 moved by -0.00181 -0.00410 0.01431; energy -18447.349997
O1 -0.00361 -0.00316 0.00250
Si1 0.00065 0.00278 -0.00413
Si2 -0.00152 0.00563 -0.00344
Si3 0.01259 -0.01673 0.01722
S1 0.00059 0.00099 0.00077
S2 0.01302 -0.00688 0.00569
S3 0.00751 -0.01087 -0.00487
S4 -0.01085 0.00548 0.00151
S5 0.00278 -0.00142 0.00423
S6 -0.00063 -0.00284 -0.00027
S7 0.00064 -0.00181 0.00032
S8 -0.01352 0.07124 -0.03588
S9 0.00143 -0.00456 0.00308
Mn1 0.00187 -0.00266 0.00170
Mn2 -0.01093 -0.03520 0.01157

S8 moved by 0.00181 0.00410 -0.01431; energy -18447.349982
O1 -0.00246 0.00070 -0.00276
Si1 0.00298 0.00377 0.00411
Si2 0.00103 -0.00524 0.00306
Si3 -0.01110 0.01888 -0.01976
S1 -0.00129 -0.00061 -0.00041
S2 -0.01037 0.00666 -0.00418
S3 -0.00879 0.01122 0.00599
S4 0.00813 -0.00395 -0.00039
S5 -0.00124 0.00119 -0.00392
S6 -0.00007 0.00147 0.00061
S7 0.00008 -0.00180 -0.00071
S8 0.01278 -0.07780 0.03541
S9 -0.00184 0.00329 -0.00292
Mn1 -0.00138 0.00521 -0.00150
Mn2 0.01354 0.03701 -0.01262

S9 moved by 0.01500 -0.00002 -0.00001; energy -18447.349598
O1 0.00628 0.00636 -0.00385
Si1 0.00016 0.00949 -0.00889
Si2 -0.01936 -0.00453 -0.00007
Si3 0.00220 -0.00054 -0.00470
S1 0.02264 0.00692 0.00324
S2 0.00481 0.00095 0.00511
S3 -0.00091 -0.00135 -0.00118
S4 -0.00257 0.00140 0.00217
S5 0.06746 -0.04151 -0.05234
S6 0.00157 0.00234 0.00543
S7 0.01264 0.00515 0.00051
S8 -0.00092 -0.00284 0.00113
S9 -0.10486 0.01656 0.05080
Mn1 0.00061 -0.00022 -0.00281
Mn2 0.01025 0.00181 0.00546

S9 moved by -0.01500 0.00002 0.00001; energy -18447.349607
O1 -0.01241 -0.00892 0.00364
Si1 0.00330 -0.00285 0.00889
Si2 0.01871 0.00495 -0.00015
Si3 0.00000 0.00220 0.00251
S1 -0.02352 -0.00743 -0.00238
S2 -0.00233 -0.00122 -0.00377
S3 -0.00024 0.00163 0.00233
S4 -0.00010 0.00015 -0.00109
S5 -0.06567 0.03982 0.05125
S6 -0.00221 -0.00365 -0.00507
S7 -0.01155 -0.00852 -0.00076
S8 -0.00009 -0.00149 -0.00180
S9 0.10387 -0.01598 -0.05036
Mn1 -0.00026 0.00239 0.00287
Mn2 -0.00749 -0.00109 -0.00608

S9 moved by -0.00554 0.01394 0.00002; energy -18447.348794
O1 -0.01487 -0.01143 0.00194
Si1 0.02897 0.02297 0.00329
Si2 0.02233 0.01624 0.01827
Si3 0.00030 0.00571 0.00414
S1 -0.00839 0.11006 -0.05674
S2 -0.00253 -0.00160 -0.00468
S3 -0.00188 0.00313 0.00401
S4 -0.00243 -0.00076 -0.00183
S5 -0.06116 0.06779 0.05580
S6 -0.00105 -0.00291 -0.00305
S7 -0.00697 -0.00331 -0.00259
S8 -0.00160 0.00031 -0.00414
S9 0.05115 -0.20791 -0.01614
Mn1 -0.00135 0.00356 0.00325
Mn2 -0.00051 -0.00185 -0.00151

S9 moved by 0.00554 -0.01394 -0.00002; energy -18447.348820
O1 0.00905 0.00909 -0.00229
Si1 -0.02551 -0.01609 -0.00346
Si2 -0.02277 -0.01610 -0.01876
Si3 0.00196 -0.00408 -0.00637
S1 0.00849 -0.10097 0.05324
S2 0.00509 0.00140 0.00621
S3 0.00059 -0.00285 -0.00273
S4 -0.00031 0.00234 0.00303
S5 0.06604 -0.07287 -0.06077
S6 0.00030 0.00147 0.00317
S7 0.00755 -0.00038 0.00221
S8 0.00057 -0.00478 0.00358
S9 -0.05569 0.20267 0.02572
Mn1 0.00163 -0.00145 -0.00308
Mn2 0.00302 0.00259 0.00030

S9 moved by -0.00181 -0.00410 0.01431; energy -18447.348991
O1 -0.00785 -0.00362 -0.00009
Si1 -0.00861 -0.00571 -0.00188
Si2 0.00191 0.00509 0.01141
Si3 0.00123 0.00504 -0.00096
S1 -0.00706 -0.09583 0.06953
S2 0.00095 -0.00179 -0.00076
S3 -0.00394 0.00120 0.00701
S4 -0.00124 -0.00031 0.00302
S5 -0.04775 0.04237 0.07541
S6 0.00228 0.00314 0.00426
S7 0.00453 0.00115 0.00187
S8 0.00004 -0.00545 0.00280
S9 0.05523 0.05268 -0.17243
Mn1 -0.00103 0.00149 -0.00266
Mn2 0.01132 0.00056 0.00347

S9 moved by 0.00181 0.00410 -0.01431; energy -18447.348963
O1 0.00187 0.00117 -0.00023
Si1 0.01221 0.01248 0.00188
Si2 -0.00223 -0.00477 -0.01173
Si3 0.00109 -0.00327 -0.00131
S1 0.00666 0.10130 -0.07062
S2 0.00147 0.00152 0.00213
S3 0.00254 -0.00101 -0.00577
S4 -0.00153 0.00185 -0.00184
S5 0.05078 -0.04504 -0.07663
S6 -0.00301 -0.00457 -0.00406
S7 -0.00389 -0.00483 -0.00227
S8 -0.00108 0.00096 -0.00335
S9 -0.05771 -0.05659 0.17548
Mn1 0.00131 0.00064 0.00278
Mn2 -0.00847 0.00017 -0.00445

Mn1 moved by 0.01500 -0.00002 -0.00001; energy -18447.349823
O1 -0.00414 0.00060 -0.00257
Si1 0.01235 0.00543 0.01233
Si2 0.00280 -0.00555 -0.00464
Si3 0.03301 0.01942 -0.00242
S1 -0.00287 -0.00021 0.00081
S2 -0.00262 -0.00083 0.00069
S3 0.01394 -0.01338 0.01009
S4 -0.01152 -0.00223 0.00254
S5 0.00101 0.00095 0.00186
S6 0.00514 0.01325 -0.01542
S7 0.00634 0.00734 0.01443
S8 0.00681 0.01768 0.00798
S9 0.00025 -0.00210 -0.00146
Mn1 -0.07554 -0.04742 -0.01841
Mn2 0.01501 0.00705 -0.00581

Mn1 moved by -0.01500 0.00002 0.00001; energy -18447.349828
O1 -0.00199 -0.00306 0.00238
Si1 -0.00866 0.00102 -0.01254
Si2 -0.00327 0.00582 0.00423
Si3 -0.03067 -0.01752 0.00035
S1 0.00212 0.00062 -0.00042
S2 0.00512 0.00059 0.00076
S3 -0.01345 0.01282 -0.00826
S4 0.00852 0.00393 -0.00148
S5 0.00056 -0.00116 -0.00155
S6 -0.00573 -0.01481 0.01614
S7 -0.00564 -0.01113 -0.01506
S8 -0.00772 -0.02143 -0.00847
S9 -0.00062 0.00076 0.00170
Mn1 0.07401 0.05006 0.01764
Mn2 -0.01258 -0.00652 0.00458

Mn1 moved by -0.00554 0.01394 0.00002; energy -18447.349946
O1 -0.00594 0.00072 0.00571
Si1 0.00372 -0.01198 -0.01300
Si2 0.00034 -0.01071 -0.00498
Si3 0.00174 -0.02723 0.00839
S1 -0.00120 0.00150 0.00059
S2 0.00046 0.00630 -0.00067
S3 -0.01357 0.01763 -0.00690
S4 0.00136 0.01073 0.00130
S5 0.00084 0.00020 -0.00065
S6 0.01116 0.02006 -0.01537
S7 0.00365 0.01563 0.01457
S8 0.01576 0.03624 0.00824
S9 -0.00155 0.00190 0.00153
Mn1 -0.01839 -0.07152 0.00050
Mn2 0.00163 0.01054 0.00074

Mn1 moved by 0.00554 -0.01394 -0.00002; energy -18447.349920
O1 -0.00018 -0.00317 -0.00592
Si1 0.00001 0.01838 0.01292
Si2 -0.00077 0.01099 0.00453
Si3 0.00023 0.02883 -0.01059
S1 0.00049 -0.00111 -0.00021
S2 0.00204 -0.00652 0.00211
S3 0.01343 -0.01769 0.00848
S4 -0.00438 -0.00893 -0.00029
S5 0.00072 -0.00043 0.00096
S6 -0.01209 -0.02130 0.01600
S7 -0.00314 -0.01917 -0.01512
S8 -0.01566 -0.03938 -0.00847
S9 0.00120 -0.00320 -0.00131
Mn1 0.01727 0.07254 -0.00114
Mn2 0.00084 -0.00985 -0.00193

Mn1 moved by -0.00181 -0.00410 0.01431; energy -18447.349790
O1 0.00070 0.00251 -0.01007
Si1 0.01038 -0.00611 0.00901
Si2 -0.00755 0.00976 0.02113
Si3 0.00054 0.01015 -0.01013
S1 -0.00122 -0.00103 0.00072
S2 0.00334 -0.00376 0.00043
S3 0.00777 -0.00594 0.00730
S4 -0.00418 -0.00134 0.00763
S5 0.00199 -0.00100 -0.00102
S6 -0.02100 -0.03588 0.03676
S7 0.00601 0.01177 0.02504
S8 -0.00138 -0.00588 0.00106
S9 -0.00260 0.00111 -0.00237
Mn1 0.00663 0.02916 -0.07414
Mn2 0.00056 -0.00353 -0.01133

Mn1 moved by 0.00181 0.00410 -0.01431; energy -18447.349812
O1 -0.00679 -0.00497 0.00984
Si1 -0.00678 0.01269 -0.00898
Si2 0.00693 -0.00946 -0.02145
Si3 0.00157 -0.00854 0.00781
S1 0.00045 0.00139 -0.00037
S2 -0.00079 0.00351 0.00107
S3 -0.00902 0.00626 -0.00618
S4 0.00140 0.00290 -0.00660
S5 -0.00040 0.00074 0.00132
S6 0.01874 0.03251 -0.03410
S7 -0.00582 -0.01604 -0.02600
S8 0.00017 0.00108 -0.00178
S9 0.00222 -0.00240 0.00263
Mn1 -0.00374 -0.02389 0.07269
Mn2 0.00189 0.00421 0.01010

Mn2 moved by 0.01500 -0.00002 -0.00001; energy -18447.349693
O1 0.00049 -0.00521 0.00067
Si1 -0.01477 0.01097 -0.00232
Si2 -0.00479 0.01050 0.00600
Si3 -0.01420 -0.01731 0.00000
S1 0.00300 -0.00087 -0.00091
S2 0.00482 -0.00042 0.00191
S3 0.04291 -0.01884 -0.01968
S4 0.00408 0.00200 -0.00165
S5 -0.00122 -0.00180 -0.00339
S6 0.01994 0.00080 0.01469
S7 0.02410 0.00170 -0.02078
S8 0.00645 0.01972 -0.00602
S9 0.00856 0.00094 0.01184
Mn1 0.01402 0.00702 0.00283
Mn2 -0.09339 -0.00920 0.01681

Mn2 moved by -0.01500 0.00002 0.00001; energy -18447.349651
O1 -0.00657 0.00273 -0.00094
Si1 0.01839 -0.00446 0.00235
Si2 0.00432 -0.01012 -0.00637
Si3 0.01626 0.01901 -0.00223
S1 -0.00370 0.00125 0.00128
S2 -0.00231 0.00015 -0.00046
S3 -0.04629 0.02072 0.02207
S4 -0.00681 -0.00043 0.00275
S5 0.00278 0.00156 0.00371
S6 -0.02019 -0.00176 -0.01350
S7 -0.02284 -0.00483 0.01946
S8 -0.00719 -0.02389 0.00530
S9 -0.00918 -0.00228 -0.01207
Mn1 -0.01357 -0.00476 -0.00266
Mn2 0.09692 0.00711 -0.01868

Mn2 moved by -0.00554 0.01394 0.00002; energy -18447.349631
O1 -0.00372 -0.00077 -0.00205
Si1 0.00712 0.00928 -0.00431
Si2 0.00152 0.00470 0.00292
Si3 -0.01206 0.03049 -0.00202
S1 -0.00175 0.00141 -0.00079
S2 0.00208 -0.00411 0.00038
S3 -0.03468 0.01196 0.01942
S4 -0.00079 -0.00446 -0.00013
S5 0.00148 0.00084 0.00311
S6 -0.00144 -0.00088 0.00070
S7 -0.00108 0.00137 -0.00217
S8 0.01365 0.03752 -0.01661
S9 -0.00207 -0.00296 -0.00437
Mn1 0.00143 0.01156 -0.00028
Mn2 0.03032 -0.09598 0.00619

Mn2 moved by 0.00554 -0.01394 -0.00002; energy -18447.349631
O1 -0.00239 -0.00167 0.00182
Si1 -0.00339 -0.00283 0.00410
Si2 -0.00193 -0.00441 -0.00332
Si3 0.01405 -0.02893 0.00000
S1 0.00104 -0.00102 0.00116
S2 0.00041 0.00390 0.00106
S3 0.03137 -0.01079 -0.01723
S4 -0.00197 0.00607 0.00127
S5 0.00007 -0.00105 -0.00281
S6 0.00056 -0.00052 -0.00056
S7 0.00162 -0.00506 0.00199
S8 -0.01565 -0.04470 0.01697
S9 0.00177 0.00160 0.00469
Mn1 -0.00101 -0.00949 0.00045
Mn2 -0.02454 0.09888 -0.00958

Mn2 moved by -0.00181 -0.00410 0.01431; energy -18447.349705
O1 -0.00148 0.00411 -0.00846
Si1 0.00738 -0.01670 0.00817
Si2 -0.00270 0.00585 0.01722
Si3 0.01615 0.00196 -0.00092
S1 -0.00075 -0.00221 0.00231
S2 -0.00044 -0.00104 -0.00189
S3 -0.01998 0.01105 0.00848
S4 -0.00502 0.00293 0.00640
S5 0.00040 0.00050 0.00020
S6 0.01427 0.00027 0.01268
S7 -0.02285 -0.00752 0.03002
S8 -0.01139 -0.04182 0.01105
S9 0.00370 0.00085 0.00357
Mn1 -0.00833 -0.00397 -0.01196
Mn2 0.03105 0.04571 -0.07688

Mn2 moved by 0.00181 0.00410 -0.01431; energy -18447.349719
O1 -0.00462 -0.00657 0.00819
Si1 -0.00369 0.02348 -0.00829
Si2 0.00227 -0.00549 -0.01761
Si3 -0.01400 -0.00042 -0.00130
S1 0.00002 0.00265 -0.00201
S2 0.00297 0.00081 0.00338
S3 0.01872 -0.01071 -0.00753
S4 0.00231 -0.00140 -0.00534
S5 0.00114 -0.00075 0.00006
S6 -0.01442 -0.00123 -0.01177
S7 0.02525 0.00483 -0.03204
S8 0.01016 0.03626 -0.01183
S9 -0.00438 -0.00225 -0.00364
Mn1 0.00866 0.00609 0.01212
Mn2 -0.03037 -0.04529 0.07760
```

The force constants are Φ(iα, jβ) = −ΔF(jβ)/Δu(iα), with the forces at rest taken off. In the first cell the force on O1 changes by -0.22992 eV/Å along its shift, so its spring that way is 0.22992/0.015 = 15.328 eV/Å² from this one sense. The two senses are averaged, and symmetry supplies the other atoms.

An exact Φ is symmetric, and each row sums to zero over the atoms, since moving the whole crystal costs nothing. The raw one is asymmetric by 0.0022 eV/Å² in root mean square and 0.031 at most, and its sums miss zero by up to 0.00012. Both faults were taken out. That repair, weighted by the masses and applied to a mode's eigenvector, measures the mode's noise, which is taken as no less than the root-mean-square asymmetry divided by the mode's mean mass, weighted by the squared displacements. For the lowest mode its size is 0.000204 eV/Å²/amu, which is worth 521.47 × √0.000204 = 7.4 cm⁻¹. A mode whose frequency is under its own noise can't be told from zero.

Each site's own block of Φ gives the springs that hold it when all other atoms stand still, and the frequencies at which it would rattle alone:

| Site | Atoms | Principal springs (eV/Å²) | Lone frequencies (cm⁻¹) |
| --- | --- | --- | --- |
| O1 | 1 | 3.94 4.96 56.87 | 259 290 983 |
| Si1 | 1 | 17.72 20.93 38.07 | 414 450 607 |
| Si2 | 1 | 17.92 23.61 35.06 | 417 478 583 |
| Si3 | 1 | 15.24 19.93 23.50 | 384 439 477 |
| S1 | 1 | 2.38 13.56 14.64 | 142 339 352 |
| S2 | 1 | 2.22 14.82 17.46 | 137 355 385 |
| S3 | 1 | 2.89 8.96 17.81 | 157 276 389 |
| S4 | 1 | 2.63 10.98 16.40 | 149 305 373 |
| S5 | 1 | 2.91 13.90 14.44 | 157 343 350 |
| S6 | 1 | 5.00 6.52 18.26 | 206 235 394 |
| S7 | 1 | 5.58 7.34 16.82 | 218 249 378 |
| S8 | 1 | 1.96 10.31 17.33 | 129 296 383 |
| S9 | 1 | 5.14 13.19 14.70 | 209 334 353 |
| Mn1 | 1 | 2.23 5.26 9.36 | 105 161 215 |
| Mn2 | 1 | 4.13 6.20 8.18 | 143 175 201 |

### The modes

Dividing Φ by the square roots of the two masses gives the dynamical matrix, whose eigenvalues are the squared frequencies. Three are the crystal's rigid translations, which leaves 42 optical modes. The matrix was first split by the point group's representations, so that each mode has a label however close two frequencies lie. By symmetry the optical modes are 42A, allowed in both Raman and infrared spectra.

For the highest mode the eigenvalue is 4.3515 eV/Å²/amu, and 521.47 × √4.3515 = 1087.8 cm⁻¹. These are transverse frequencies, without the field of a long polar wave. The number of atoms that take part is the inverse of the sum of the squares of their shares of the kinetic energy.

| Mode | cm⁻¹ | THz | Symmetry | Allowed in | Atoms taking part | Kinetic energy and motion |
| --- | --- | --- | --- | --- | --- | --- |
| 1 | 48.3 | 1.45 | A | Raman and infrared | 8.0 | S 78% |
| 2 | 65.4 | 1.96 | A | Raman and infrared | 7.4 | S 60%, Mn 31% |
| 3 | 71.0 | 2.13 | A | Raman and infrared | 5.2 | S 51%, Mn 42% |
| 4 | 89.1 | 2.67 | A | Raman and infrared | 6.7 | S 52%, Mn 41% |
| 5 | 95.3 | 2.86 | A | Raman and infrared | 7.5 | S 57%, Mn 31% |
| 6 | 102.8 | 3.08 | A | Raman and infrared | 7.5 | S 55%, Mn 39% |
| 7 | 109.3 | 3.28 | A | Raman and infrared | 3.5 | S 73%, Mn 23% |
| 8 | 112.8 | 3.38 | A | Raman and infrared | 5.8 | S 73%, Mn 24% |
| 9 | 121.8 | 3.65 | A | Raman and infrared | 10.8 | S 61%, Si 16% |
| 10 | 142.5 | 4.27 | A | Raman and infrared | 8.5 | S 61%, Mn 26% |
| 11 | 148.6 | 4.45 | A | Raman and infrared | 7.0 | S 74%, Mn 17% |
| 12 | 154.0 | 4.62 | A | Raman and infrared | 11.0 | S 56%, Si 28% |
| 13 | 158.4 | 4.75 | A | Raman and infrared | 11.6 | S 66%, Si 16% |
| 14 | 182.3 | 5.47 | A | Raman and infrared | 6.6 | S 56%, Mn 28% |
| 15 | 185.1 | 5.55 | A | Raman and infrared | 11.7 | S 63%, Si 20% |
| 16 | 199.8 | 5.99 | A | Raman and infrared | 10.7 | S 60%, Si 21% |
| 17 | 222.1 | 6.66 | A | Raman and infrared | 7.2 | S 75%, Mn 21% |
| 18 | 227.3 | 6.81 | A | Raman and infrared | 10.8 | S 71%, Si 17% |
| 19 | 230.1 | 6.90 | A | Raman and infrared | 9.1 | S 66% |
| 20 | 240.3 | 7.20 | A | Raman and infrared | 5.4 | S 77% |
| 21 | 246.5 | 7.39 | A | Raman and infrared | 7.0 | S 77% |
| 22 | 248.2 | 7.44 | A | Raman and infrared | 8.1 | S 46%, O 25%, Mn 22% |
| 23 | 269.7 | 8.09 | A | Raman and infrared | 8.7 | S 65%, Si 26% |
| 24 | 281.4 | 8.44 | A | Raman and infrared | 4.4 | S 72%, Mn 19% |
| 25 | 291.5 | 8.74 | A | Raman and infrared | 5.0 | S 73%, Mn 17% |
| 26 | 305.6 | 9.16 | A | Raman and infrared | 6.1 | S 50%, O 33% |
| 27 | 321.8 | 9.65 | A | Raman and infrared | 7.5 | S 59%, O 25% |
| 28 | 348.6 | 10.45 | A | Raman and infrared | 5.8 | S 77% |
| 29 | 375.8 | 11.27 | A | Raman and infrared | 7.0 | S 89% |
| 30 | 404.5 | 12.13 | A | Raman and infrared | 8.1 | S 82% |
| 31 | 412.7 | 12.37 | A | Raman and infrared | 8.6 | S 83%; stretches Si–S |
| 32 | 437.3 | 13.11 | A | Raman and infrared | 4.3 | S 88%; stretches S–S |
| 33 | 466.2 | 13.98 | A | Raman and infrared | 4.6 | S 87%; stretches S–S |
| 34 | 469.6 | 14.08 | A | Raman and infrared | 6.3 | S 65%, Si 35%; stretches Si–S |
| 35 | 510.4 | 15.30 | A | Raman and infrared | 3.8 | Si 53%, S 47%; stretches Si–S |
| 36 | 519.5 | 15.58 | A | Raman and infrared | 4.0 | Si 60%, S 39%; stretches Si–S |
| 37 | 538.2 | 16.13 | A | Raman and infrared | 2.9 | Si 63%, S 36%; stretches Si–S |
| 38 | 548.6 | 16.45 | A | Raman and infrared | 3.3 | Si 64%, S 35%; stretches Si–S |
| 39 | 560.4 | 16.80 | A | Raman and infrared | 5.5 | Si 65%, S 35%; stretches Si–S |
| 40 | 603.4 | 18.09 | A | Raman and infrared | 4.0 | Si 69%, S 30%; stretches Si–S |
| 41 | 671.6 | 20.14 | A | Raman and infrared | 2.5 | Si 89%; stretches Si–O symmetrically |
| 42 | 1087.8 | 32.61 | A | Raman and infrared | 1.5 | O 80%, Si 19%; stretches Si–O out of phase |

The eigenvectors of the lowest and highest modes follow, weighted by mass and of unit length, with one partner of any degenerate set:

| Atom | 48 cm⁻¹ (A) | 65 cm⁻¹ (A) | 71 cm⁻¹ (A) | 672 cm⁻¹ (A) | 1088 cm⁻¹ (A) |
| --- | --- | --- | --- | --- | --- |
| O1 | 0.156 0.103 0.175 | 0.170 0.047 0.131 | -0.001 -0.089 -0.019 | -0.191 0.034 -0.043 | -0.395 -0.512 0.622 |
| Si1 | 0.097 0.059 0.110 | 0.106 -0.014 0.047 | 0.091 -0.195 -0.056 | -0.093 -0.469 0.460 | 0.095 0.209 -0.242 |
| Si2 | -0.002 0.117 0.023 | 0.113 -0.042 -0.002 | -0.013 -0.025 0.042 | 0.430 0.259 -0.444 | 0.165 0.145 -0.181 |
| Si3 | -0.032 -0.086 0.007 | -0.084 -0.040 0.047 | 0.049 -0.088 -0.025 | -0.057 -0.045 -0.014 | -0.005 0.001 0.027 |
| S1 | 0.029 0.266 0.079 | 0.250 -0.046 -0.253 | 0.040 -0.064 -0.006 | 0.006 0.033 -0.018 | 0.005 0.016 -0.009 |
| S2 | -0.322 -0.032 0.115 | -0.043 -0.124 0.060 | -0.078 -0.069 0.031 | 0.024 -0.037 0.043 | -0.002 0.010 -0.023 |
| S3 | -0.025 -0.114 0.082 | -0.133 -0.006 -0.194 | -0.157 -0.001 -0.019 | 0.012 0.028 0.007 | 0.001 0.001 -0.004 |
| S4 | 0.171 -0.111 0.234 | -0.121 0.019 0.039 | 0.311 -0.325 0.096 | 0.030 0.017 -0.042 | 0.011 0.003 -0.024 |
| S5 | 0.091 0.357 -0.305 | 0.248 -0.002 -0.242 | -0.057 -0.049 0.106 | -0.083 -0.028 -0.022 | 0.005 0.010 0.003 |
| S6 | -0.138 -0.021 0.069 | -0.099 -0.136 -0.021 | 0.067 0.082 0.005 | -0.070 0.069 0.107 | 0.008 0.005 -0.017 |
| S7 | -0.012 -0.084 -0.013 | 0.124 0.044 0.144 | 0.086 -0.185 -0.025 | -0.088 0.128 -0.046 | 0.005 0.002 -0.012 |
| S8 | 0.010 -0.124 -0.374 | -0.072 0.063 0.294 | 0.231 0.080 -0.340 | 0.007 -0.007 0.000 | -0.001 0.000 -0.003 |
| S9 | 0.043 0.170 -0.148 | 0.207 -0.030 -0.239 | -0.050 -0.021 0.079 | 0.031 0.007 0.005 | 0.008 -0.013 -0.002 |
| Mn1 | 0.041 -0.310 0.048 | -0.333 0.272 0.297 | -0.386 0.405 -0.059 | -0.002 -0.004 -0.001 | 0.002 -0.002 0.009 |
| Mn2 | -0.054 -0.043 -0.043 | -0.131 -0.063 -0.119 | -0.005 0.285 0.152 | 0.005 0.007 -0.003 | -0.001 -0.001 0.008 |

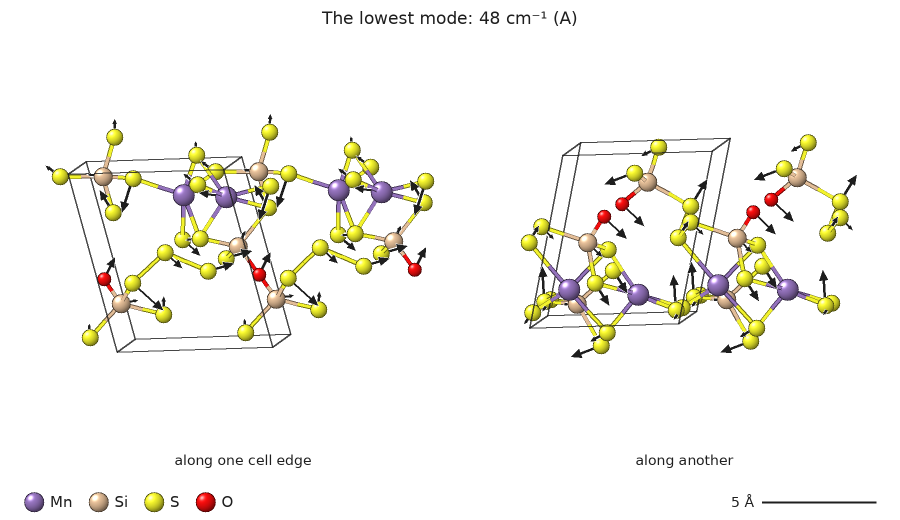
The lowest mode of polymorph F1 of Mn2Si3S9O, at 48 cm⁻¹ (A). Its kinetic energy and motion: S 78%. The arrows give the atoms' displacements, much enlarged and seen along two edges of the cell. Those under 15% of the largest are left out.

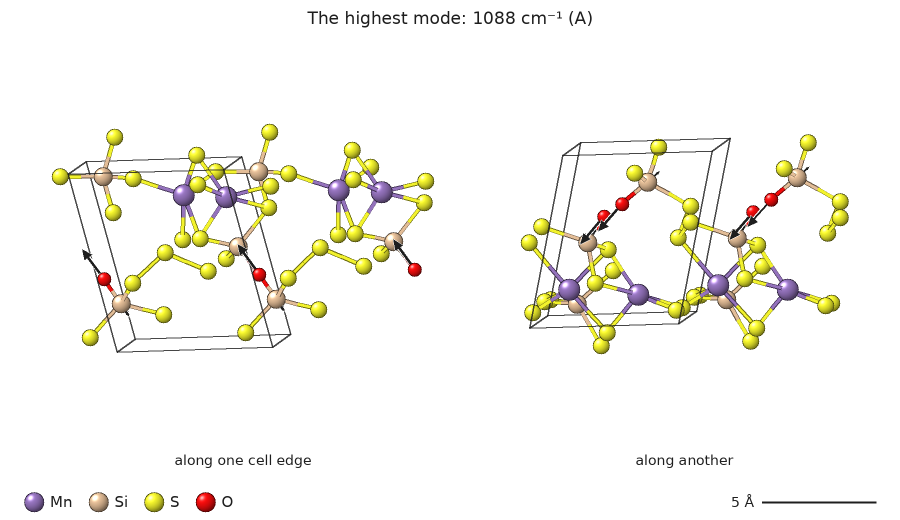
The highest mode of polymorph F1 of Mn2Si3S9O, at 1088 cm⁻¹ (A). Its kinetic energy and motion: O 80%, Si 19%; stretches Si–O out of phase. The arrows give the atoms' displacements, much enlarged and seen along two edges of the cell. Those under 15% of the largest are left out.

### Convergence and error bars

To test the settings, a mode was frozen in, by 0.03 Å for the atom that moves most, in both senses. The table has its normal coordinate Q in Å √amu, and the returned forces projected on it, in eV/(Å √amu). The frequency is 521.47 times the root of (F₋ − F₊)/2Q.

| Mode | k-mesh | Cutoff (eV) | Q | F₊ | F₋ | cm⁻¹ |
| --- | --- | --- | --- | --- | --- | --- |
| 71 cm⁻¹ (A) | 4×4×3 | 500 | 0.36946 | -0.007619 | 0.006256 | 71.46 |
| 71 cm⁻¹ (A) | 6×6×5 | 500 | 0.36946 | -0.007626 | 0.006250 | 71.46 |
| 71 cm⁻¹ (A) | 4×4×3 | 650 | 0.36946 | -0.007560 | 0.006311 | 71.45 |
| 1088 cm⁻¹ (A) | 4×4×3 | 500 | 0.13378 | -0.591950 | 0.581030 | 1091.87 |
| 1088 cm⁻¹ (A) | 6×6×5 | 500 | 0.13378 | -0.591951 | 0.581027 | 1091.86 |
| 1088 cm⁻¹ (A) | 4×4×3 | 650 | 0.13378 | -0.592044 | 0.581171 | 1091.97 |

So the mode at 71 cm⁻¹ (A) moves by 0.00 for the finer mesh, 0.01 for the higher cutoff, 0.47 for freezing the mode in place of single atoms and 0.11 for the noise in the force constants, which add in quadrature to ±0.5 cm⁻¹.

So the mode at 1088 cm⁻¹ (A) moves by 0.00 for the finer mesh, 0.11 for the higher cutoff, 4.06 for freezing the mode in place of single atoms and 0.19 for the noise in the force constants, which add in quadrature to ±4.1 cm⁻¹.

A frozen mode moves its atoms further than the force constants' step does, so in a stiff bond the change from freezing it is largely that longer step's anharmonicity, and overstates the error.

The error bars are numerical, and rounded up. They leave out the functional's own error, which is usually the larger, and all effects of temperature.

### Against the learned potential

The search for structures calculated the same modes in its learned interatomic potential, which is neither PET-MAD nor PET-OMat, and returned the frequencies in the last column.

| Place | DFT (cm⁻¹) | Potential (cm⁻¹) |
| --- | --- | --- |
| 1 | 48 | 47 |
| 2 | 65 | 65 |
| 3 | 71 | 76 |
| 4 | 89 | 90 |
| 5 | 95 | 96 |
| 6 | 103 | 104 |
| 7 | 109 | 111 |
| 8 | 113 | 116 |
| 9 | 122 | 123 |
| 10 | 142 | 143 |
| 11 | 149 | 148 |
| 12 | 154 | 156 |
| 13 | 158 | 161 |
| 14 | 182 | 184 |
| 15 | 185 | 188 |
| 16 | 200 | 202 |
| 17 | 222 | 224 |
| 18 | 227 | 231 |
| 19 | 230 | 232 |
| 20 | 240 | 244 |
| 21 | 246 | 250 |
| 22 | 248 | 252 |
| 23 | 270 | 274 |
| 24 | 281 | 285 |
| 25 | 291 | 298 |
| 26 | 306 | 310 |
| 27 | 322 | 326 |
| 28 | 349 | 353 |
| 29 | 376 | 382 |
| 30 | 404 | 412 |
| 31 | 413 | 422 |
| 32 | 437 | 472 |
| 33 | 466 | 482 |
| 34 | 470 | 487 |
| 35 | 510 | 523 |
| 36 | 520 | 533 |
| 37 | 538 | 550 |
| 38 | 549 | 561 |
| 39 | 560 | 572 |
| 40 | 603 | 613 |
| 41 | 672 | 678 |
| 42 | 1088 | 1103 |

Paired in order of frequency, the learned potential's 42 optical modes differ from DFT's by 9 cm⁻¹ in root mean square, and by 34 at most. Above 100 cm⁻¹ the potential is 1.5% higher at the median. Its lowest is 47 cm⁻¹ and its highest 1103. Each method is on its own relaxed cell.

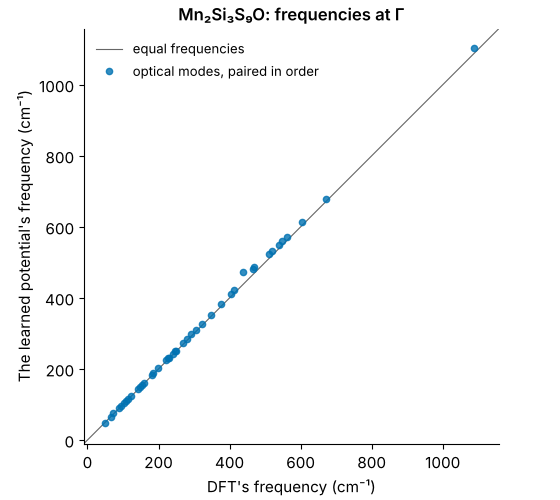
The optical frequencies at Γ of polymorph F1 of Mn2Si3S9O, in the learned potential against DFT, paired in order of frequency and not by symmetry. An imaginary frequency is drawn as negative.


```
Our DFT code, r²SCAN+rVV10+U with spin, the search for a lower electronic state: 15 atoms (P1 at rest), 3×3×2 k-points, 500 eV, 6 s on one NVIDIA GB200 GPU
Our DFT code, r²SCAN+rVV10+U with spin, a relaxation of the cell and the atoms: 15 atoms (P1 at rest), 4×4×3 k-points, 500 eV, 37 s on one NVIDIA GB200 GPU
Our DFT code, r²SCAN+rVV10+U with spin, the forces and stress at rest: 15 atoms (P1 at rest), 4×4×3 k-points, 500 eV, 5 s on one NVIDIA GB200 GPU
Our DFT code, r²SCAN+rVV10+U with spin, the forces of a displaced cell: 15 atoms (P1 at rest), 4×4×3 k-points, 500 eV, 4 s (median of 90 runs) on one NVIDIA GB200 GPU
Our DFT code, r²SCAN+rVV10+U with spin, the forces of a frozen mode: 15 atoms (P1 at rest), 4×4×3 k-points, 500 eV, 4 s (median of 4 runs) on one NVIDIA GB200 GPU
Our DFT code, r²SCAN+rVV10+U with spin, the forces of a frozen mode: 15 atoms (P1 at rest), 6×6×5 k-points, 500 eV, 8 s (median of 4 runs) on one NVIDIA GB200 GPU
Our DFT code, r²SCAN+rVV10+U with spin, the forces of a frozen mode: 15 atoms (P1 at rest), 4×4×3 k-points, 650 eV, 5 s (median of 4 runs) on one NVIDIA GB200 GPU
```

### Limits

Only Γ was calculated, so these modes say nothing of distortions that enlarge the cell. They are harmonic, at 0 K.

## Permittivity and Born charges: polymorph F1 of Mn2Si3S9O

The state of this polymorph that was run is F1-1.

### The electrons' response

A steady field polarises the electrons while the nuclei stay where they are. Density-functional perturbation theory gives that response, local fields included, here in HSE06 in our DFT code, starting from a mesh of 4×4×3 k-points. The cell is the one that was relaxed for the vibrations, in r²SCAN+rVV10 with a Hubbard U of 3.35 eV on Mn, and the axes are its Cartesian ones. The gap in this run is 3.03 eV.

It printed the following, with the sites numbered from 0 in the order O1, Si1, Si2, Si3, S1, S2, S3, S4, S5, S6, S7, S8, S9, Mn1, Mn2.

```
  ε∞ (high-frequency dielectric tensor):
        4.056371     0.040010     0.277231
        0.040011     4.286567     0.378161
        0.277232     0.378160     4.031024
  Born effective charges Z* (e; rows j = field, columns β = displacement):
    site 0:
        -1.72400   -0.78998    1.03291
        -1.33882   -2.44334    1.57201
         1.06246    1.58940   -3.31319
    site 1:
         2.49050    0.04494   -0.22280
         0.97392    3.00080   -0.19294
         0.43122   -0.36112    3.36230
    site 2:
         2.68717   -0.31363   -0.11524
         0.84513    2.88411    0.12487
         0.07561   -0.25051    3.98202
    site 3:
         2.99519    0.12428    0.14961
        -0.55909    2.18130    0.17097
         0.28944    0.31222    2.61938
    site 4:
        -0.78390   -0.27882   -0.17317
        -0.66009   -1.11219   -0.03332
        -0.28401   -0.37748   -0.37495
    site 5:
        -1.20378    0.37898   -0.61395
         0.22157   -0.90848   -0.08423
        -0.87388    0.12772   -1.76491
    site 6:
        -1.96013    0.15037   -0.13764
         0.27834   -1.89977   -0.31414
        -0.09641   -0.39860   -0.96657
    site 7:
        -1.68066    0.14726    0.49858
         0.08994   -1.11426   -0.45679
         0.30052   -0.39149   -1.70135
    site 8:
        -0.62317   -0.07340   -0.32199
        -0.03814   -0.90876   -0.73224
        -0.29002   -0.30282   -0.97323
    site 9:
        -1.27479   -0.02932    0.10363
        -0.10773   -1.38881   -0.70593
         0.10540   -0.65793   -2.34076
    site 10:
        -1.48752    0.14385   -0.32421
        -0.07815   -1.19298   -0.02103
        -0.39311    0.13868   -1.34826
    site 11:
        -1.93147    0.11767   -0.30381
         0.19547   -2.34457    0.15626
        -0.28127    0.14079   -0.79852
    site 12:
        -0.29065    0.09721   -0.28555
        -0.34977    1.14411    0.15435
        -0.57583    0.43668   -0.11209
    site 13:
         3.05328    0.39390    0.54098
         0.29882    1.59129    0.18081
         0.06405   -0.09796    1.58330
    site 14:
         1.73393   -0.11329    0.17265
         0.22861    2.51155    0.18134
         0.46582    0.09241    2.14683
  Z* charge neutrality: 1.493e-4 e pre-enforcement
```

The principal values of the electronic permittivity ε∞ are 3.648, 4.096 and 4.630, with a mean of 4.125. Their square roots, 1.910, 2.024 and 2.152, are the refractive indices well below the gap and above the vibrations.

The log of the vibrations tells of the spins and the U.

With spin, this code has no perturbation theory for an electric field in r²SCAN, so that is in the hybrid HSE06, without a U, on the same structure and in the same spin order.

### Born charges

A Born charge Z*(αβ) is the dipole along α that appears for each Å that the atom moves along β, which is also the force along β in a field along α. The charges have to sum to zero over the cell. Our DFT code's raw ones missed that by 0.00015 e, which it took off itself. The printed tensors come to the following in e, for one atom of each site:

| Site | Atoms | Mean | Principal values of the symmetric part |
| --- | --- | --- | --- |
| O1 | 1 | -2.494 | -5.16 -1.37 -0.95 |
| Si1 | 1 | 2.951 | 2.13 3.18 3.54 |
| Si2 | 1 | 3.184 | 2.50 3.06 3.99 |
| Si3 | 1 | 2.599 | 1.99 2.70 3.11 |
| S1 | 1 | -0.757 | -1.52 -0.47 -0.27 |
| S2 | 1 | -1.292 | -2.31 -1.04 -0.53 |
| S3 | 1 | -1.609 | -2.17 -1.84 -0.82 |
| S4 | 1 | -1.499 | -2.23 -1.38 -0.88 |
| S5 | 1 | -0.835 | -1.54 -0.66 -0.31 |
| S6 | 1 | -1.668 | -2.70 -1.31 -0.99 |
| S7 | 1 | -1.343 | -1.79 -1.19 -1.05 |
| S8 | 1 | -1.692 | -2.43 -1.92 -0.72 |
| S9 | 1 | 0.247 | -0.65 0.14 1.24 |
| Mn1 | 1 | 2.076 | 1.49 1.55 3.19 |
| Mn2 | 1 | 2.131 | 1.56 2.24 2.59 |

The mean Born charges are -2.49 on O (nominally -2), +2.91 on Si (nominally +4), -1.16 on S (nominally -2) and +2.10 on Mn (nominally +4). A Born charge differs from the ion's own charge because electrons shift along the bonds as their lengths change. The nominal charges are only those assumed for the formula, and needn't be the ions' own.

### The lattice's part

In a slow field the ions move too, along the modes that were calculated for the vibrations at Γ. A mode with the mass-weighted eigenvector e has the dipole p(α) = Σ Z*(αβ) e(β)/√m, summed over the atoms, and adds 4π(e²/4πε₀) p(α) p(β)/(V ω²) to the permittivity, where e²/4πε₀ = 14.400 eV Å.

For the mode that adds most, at 71 cm⁻¹ (A), |p|² is 0.05568 e²/amu, ω² is 0.01853 eV/Å²/amu and V is 346.76 Å³. So it adds 4π × 14.400 × 0.05568/(346.76 × 0.01853) = 1.568 to the trace, or 0.523 to the mean. All the real modes that carry a dipole follow.

| cm⁻¹ | Symmetry | Dipole p (e/√amu) | Δε xx | yy | zz | yz | xz | xy | Mean |
| --- | --- | --- | --- | --- | --- | --- | --- | --- | --- |
| 48.3 | A | 0.0252 -0.0076 0.0109 | 0.039 | 0.004 | 0.007 | -0.005 | 0.017 | -0.012 | 0.016 |
| 65.4 | A | -0.0809 -0.0040 -0.0089 | 0.217 | 0.001 | 0.003 | 0.001 | 0.024 | 0.011 | 0.073 |
| 71.0 | A | -0.2010 0.1164 0.0415 | 1.138 | 0.382 | 0.049 | 0.136 | -0.235 | -0.659 | 0.523 |
| 89.1 | A | 0.0672 0.0002 0.0174 | 0.081 | 0.000 | 0.005 | 0.000 | 0.021 | 0.000 | 0.029 |
| 95.3 | A | -0.0438 0.0146 -0.0294 | 0.030 | 0.003 | 0.013 | -0.007 | 0.020 | -0.010 | 0.016 |
| 102.8 | A | -0.0992 0.0091 0.1276 | 0.132 | 0.001 | 0.219 | 0.016 | -0.170 | -0.012 | 0.117 |
| 109.3 | A | -0.1248 -0.0347 -0.1183 | 0.185 | 0.014 | 0.166 | 0.049 | 0.175 | 0.051 | 0.122 |
| 112.8 | A | -0.0106 -0.0670 -0.0478 | 0.001 | 0.050 | 0.026 | 0.036 | 0.006 | 0.008 | 0.026 |
| 121.8 | A | -0.0940 -0.0158 -0.0526 | 0.085 | 0.002 | 0.026 | 0.008 | 0.047 | 0.014 | 0.038 |
| 142.5 | A | 0.0761 0.0940 -0.0442 | 0.040 | 0.062 | 0.014 | -0.029 | -0.024 | 0.050 | 0.039 |
| 148.6 | A | -0.0176 0.0696 -0.0159 | 0.002 | 0.031 | 0.002 | -0.007 | 0.002 | -0.008 | 0.012 |
| 154.0 | A | -0.0369 0.0389 -0.0194 | 0.008 | 0.009 | 0.002 | -0.005 | 0.004 | -0.009 | 0.006 |
| 158.4 | A | 0.0256 -0.0246 0.0492 | 0.004 | 0.003 | 0.014 | -0.007 | 0.007 | -0.004 | 0.007 |
| 182.3 | A | -0.2469 -0.0755 -0.0876 | 0.260 | 0.024 | 0.033 | 0.028 | 0.092 | 0.080 | 0.106 |
| 185.1 | A | 0.1516 0.0145 0.1039 | 0.095 | 0.001 | 0.045 | 0.006 | 0.065 | 0.009 | 0.047 |
| 199.8 | A | 0.0742 -0.0189 0.1031 | 0.020 | 0.001 | 0.038 | -0.007 | 0.027 | -0.005 | 0.020 |
| 222.1 | A | 0.1002 0.1180 0.2505 | 0.029 | 0.040 | 0.181 | 0.085 | 0.072 | 0.034 | 0.083 |
| 227.3 | A | 0.0477 -0.0983 0.0957 | 0.006 | 0.027 | 0.025 | -0.026 | 0.013 | -0.013 | 0.019 |
| 230.1 | A | -0.0573 0.0660 -0.1259 | 0.009 | 0.012 | 0.042 | -0.022 | 0.019 | -0.010 | 0.021 |
| 240.3 | A | -0.0957 0.0454 -0.2061 | 0.023 | 0.005 | 0.104 | -0.023 | 0.048 | -0.011 | 0.044 |
| 246.5 | A | -0.1399 0.0118 -0.0332 | 0.046 | 0.000 | 0.003 | -0.001 | 0.011 | -0.004 | 0.016 |
| 248.2 | A | 0.1945 -0.1391 -0.2657 | 0.087 | 0.045 | 0.163 | 0.085 | -0.119 | -0.062 | 0.098 |
| 269.7 | A | -0.2444 -0.1721 0.0455 | 0.116 | 0.058 | 0.004 | -0.015 | -0.022 | 0.082 | 0.059 |
| 281.4 | A | 0.2894 -0.0893 0.4012 | 0.150 | 0.014 | 0.288 | -0.064 | 0.208 | -0.046 | 0.151 |
| 291.5 | A | 0.1070 -0.2684 -0.1251 | 0.019 | 0.120 | 0.026 | 0.056 | -0.022 | -0.048 | 0.055 |
| 305.6 | A | 0.2066 0.2952 0.1738 | 0.065 | 0.132 | 0.046 | 0.078 | 0.055 | 0.093 | 0.081 |
| 321.8 | A | 0.0195 0.2094 0.0234 | 0.001 | 0.060 | 0.001 | 0.007 | 0.001 | 0.006 | 0.020 |
| 348.6 | A | 0.2738 0.0747 -0.1142 | 0.088 | 0.007 | 0.015 | -0.010 | -0.037 | 0.024 | 0.036 |
| 375.8 | A | 0.1378 0.0912 -0.0193 | 0.019 | 0.008 | 0.000 | -0.002 | -0.003 | 0.013 | 0.009 |
| 404.5 | A | -0.0965 -0.0138 -0.0769 | 0.008 | 0.000 | 0.005 | 0.001 | 0.006 | 0.001 | 0.004 |
| 412.7 | A | 0.2399 0.2459 -0.2252 | 0.048 | 0.050 | 0.042 | -0.046 | -0.045 | 0.049 | 0.047 |
| 437.3 | A | 0.1527 0.4464 0.5648 | 0.017 | 0.148 | 0.237 | 0.187 | 0.064 | 0.051 | 0.134 |
| 466.2 | A | -0.0478 0.0590 0.4530 | 0.001 | 0.002 | 0.134 | 0.017 | -0.014 | -0.002 | 0.046 |
| 469.6 | A | 0.1466 -0.0172 -0.4092 | 0.014 | 0.000 | 0.108 | 0.005 | -0.039 | -0.002 | 0.041 |
| 510.4 | A | 0.5730 -0.0481 0.4675 | 0.179 | 0.001 | 0.119 | -0.012 | 0.146 | -0.015 | 0.100 |
| 519.5 | A | -0.1360 0.4243 -0.0366 | 0.010 | 0.095 | 0.001 | -0.008 | 0.003 | -0.030 | 0.035 |
| 538.2 | A | -0.4262 0.3895 0.0550 | 0.089 | 0.074 | 0.001 | 0.010 | -0.011 | -0.081 | 0.055 |
| 548.6 | A | -0.2857 0.1622 -0.2159 | 0.038 | 0.012 | 0.022 | -0.017 | 0.029 | -0.022 | 0.024 |
| 560.4 | A | 0.5056 0.0805 -0.0398 | 0.116 | 0.003 | 0.001 | -0.001 | -0.009 | 0.018 | 0.040 |
| 603.4 | A | 0.0512 0.6575 0.4112 | 0.001 | 0.168 | 0.066 | 0.105 | 0.008 | 0.013 | 0.078 |
| 671.6 | A | 0.1991 -0.1390 -0.0741 | 0.012 | 0.006 | 0.002 | 0.003 | -0.005 | -0.009 | 0.007 |
| 1087.8 | A | 0.5601 0.9279 -1.0841 | 0.038 | 0.103 | 0.141 | -0.121 | -0.073 | 0.062 | 0.094 |

With ε∞, the static permittivity is:

```
 7.621  -0.364   0.641
-0.364   6.068   0.864
 0.641   0.864   6.469
```

Its principal values are 5.19, 7.06 and 7.91, with a mean of 6.72, of which the lattice gives 39%. It is the value at fixed cell shape, harmonic and at 0 K.

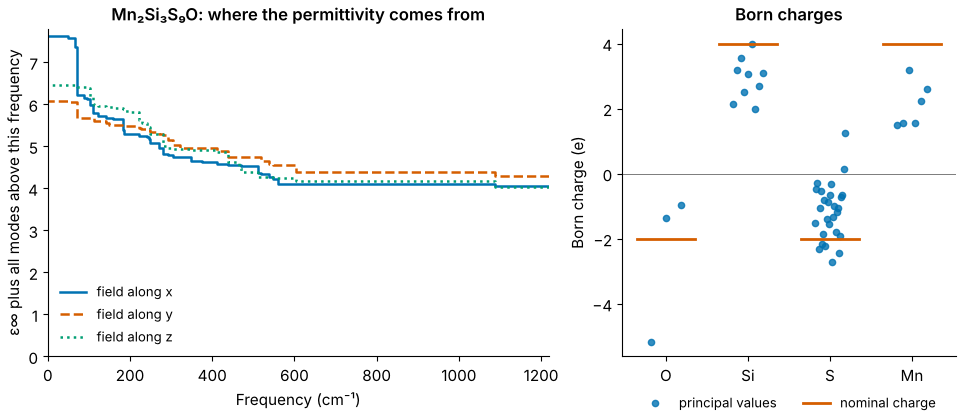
Left: the diagonal entries of the permittivity of polymorph F1 of Mn2Si3S9O, as ε∞ plus what each real polar mode adds, summed from the highest mode down, so that they reach the static values at zero frequency. Right: the three principal values of the Born charge of each site, by element.

### Longitudinal modes

A long longitudinal wave of polarisation carries its own field, which stiffens it. For a wave along the unit vector q, the dynamical matrix gains 4π(e²/4πε₀) (q·p)(q·p)′/(V q·ε∞·q) between any two polar modes. The table has the polar modes' frequencies in cm⁻¹, in order, without that field and for waves along each axis. A row needn't be one mode throughout, since the field mixes them.

| No field | q along x | q along y | q along z |
| --- | --- | --- | --- |
| 48.3 | 48.4 | 48.3 | 48.3 |
| 65.4 | 65.9 | 65.4 | 65.4 |
| 71.0 | 76.9 | 73.3 | 71.2 |
| 89.1 | 89.7 | 89.1 | 89.1 |
| 95.3 | 95.6 | 95.4 | 95.4 |
| 102.8 | 103.8 | 102.8 | 104.1 |
| 109.3 | 111.4 | 109.5 | 110.9 |
| 112.8 | 112.8 | 113.3 | 113.2 |
| 121.8 | 123.0 | 121.9 | 122.1 |
| 142.5 | 143.0 | 143.2 | 142.6 |
| 148.6 | 148.6 | 149.0 | 148.6 |
| 154.0 | 154.1 | 154.2 | 154.1 |
| 158.4 | 158.4 | 158.4 | 158.6 |
| 182.3 | 184.0 | 182.7 | 182.6 |
| 185.1 | 189.0 | 185.1 | 185.7 |
| 199.8 | 200.3 | 199.8 | 200.3 |
| 222.1 | 222.6 | 222.7 | 224.3 |
| 227.3 | 227.4 | 227.8 | 227.8 |
| 230.1 | 230.3 | 230.4 | 231.0 |
| 240.3 | 240.7 | 240.4 | 241.9 |
| 246.5 | 246.9 | 246.5 | 246.5 |
| 248.2 | 250.6 | 249.1 | 252.4 |
| 269.7 | 272.1 | 270.9 | 269.8 |
| 281.4 | 286.2 | 281.7 | 288.4 |
| 291.5 | 292.5 | 294.1 | 293.7 |
| 305.6 | 308.5 | 309.8 | 308.0 |
| 321.8 | 321.8 | 324.5 | 321.8 |
| 348.6 | 352.2 | 348.8 | 349.1 |
| 375.8 | 376.7 | 376.1 | 375.8 |
| 404.5 | 404.8 | 404.5 | 404.6 |
| 412.7 | 414.9 | 414.4 | 413.9 |
| 437.3 | 438.2 | 444.2 | 445.0 |
| 466.2 | 466.3 | 466.3 | 467.9 |
| 469.6 | 470.2 | 469.6 | 482.0 |
| 510.4 | 517.0 | 510.4 | 519.3 |
| 519.5 | 520.9 | 523.6 | 521.6 |
| 538.2 | 542.4 | 542.8 | 538.3 |
| 548.6 | 551.1 | 550.0 | 551.0 |
| 560.4 | 575.9 | 560.6 | 560.5 |
| 603.4 | 603.6 | 617.4 | 610.0 |
| 671.6 | 673.0 | 672.3 | 671.8 |
| 1087.8 | 1093.1 | 1101.5 | 1107.8 |

The Lyddane–Sachs–Teller relation checks the bookkeeping: the product of the squared frequencies with the field, over that without it, has to equal ε(0)/ε∞ along q. Along x the product is 1.879, and 7.621/4.056 = 1.879. Along y the product is 1.415, and 6.068/4.287 = 1.415. Along z the product is 1.605, and 6.469/4.031 = 1.605.

Over all directions the highest polar vibration reaches 1130 cm⁻¹, against 1088 without the field.

### Error bars

The response was calculated again on the same structure on a mesh of 3×3×2, to see how much rests on the k-points. That run printed:

```
  ε∞ (high-frequency dielectric tensor):
        4.035004     0.041955     0.277086
        0.041956     4.259079     0.378756
        0.277087     0.378756     3.989921
  Born effective charges Z* (e; rows j = field, columns β = displacement):
    site 0:
        -1.72461   -0.78888    1.03372
        -1.33773   -2.44500    1.57248
         1.06221    1.58613   -3.31241
    site 1:
         2.49120    0.04432   -0.22365
         0.97221    3.00118   -0.19394
         0.42875   -0.35881    3.36402
    site 2:
         2.68806   -0.31399   -0.11439
         0.84392    2.88490    0.12545
         0.07630   -0.24701    3.98083
    site 3:
         2.99485    0.12389    0.15065
        -0.55707    2.18146    0.17176
         0.28693    0.31016    2.62103
    site 4:
        -0.78376   -0.27867   -0.17249
        -0.65936   -1.11014   -0.03420
        -0.28392   -0.37879   -0.37368
    site 5:
        -1.20447    0.37925   -0.61503
         0.22137   -0.90877   -0.08530
        -0.87241    0.12611   -1.76498
    site 6:
        -1.96103    0.15127   -0.13735
         0.27858   -1.89872   -0.31380
        -0.09611   -0.39683   -0.96673
    site 7:
        -1.68005    0.14812    0.49848
         0.09047   -1.11421   -0.45638
         0.30048   -0.39113   -1.70431
    site 8:
        -0.62268   -0.07452   -0.32258
        -0.03889   -0.90892   -0.73241
        -0.29088   -0.30464   -0.97409
    site 9:
        -1.27437   -0.02980    0.10363
        -0.10744   -1.38872   -0.70563
         0.10461   -0.65708   -2.34004
    site 10:
        -1.48809    0.14438   -0.32419
        -0.07779   -1.19348   -0.02119
        -0.39234    0.13745   -1.34757
    site 11:
        -1.93112    0.11718   -0.30392
         0.19428   -2.34486    0.15654
        -0.27988    0.14148   -0.79907
    site 12:
        -0.29123    0.09695   -0.28566
        -0.34901    1.14194    0.15600
        -0.57394    0.43794   -0.11330
    site 13:
         3.05276    0.39339    0.54053
         0.29814    1.59167    0.18021
         0.06630   -0.09681    1.58380
    site 14:
         1.73454   -0.11290    0.17225
         0.22830    2.51166    0.18042
         0.46388    0.09182    2.14648
  Z* charge neutrality: 1.442e-4 e pre-enforcement
```

Its mean ε∞ is 4.0947, and its Born charges differ from the first run's by at most 0.004 e. Our DFT code warns that this run's mesh is coarse for a field.

The mean of ε∞ is 4.12 ± 0.03. Worked out again, it changes by 0.030 with the field's response from the other k-mesh.

The mean static permittivity is 6.72 ± 0.05. Worked out again, it changes by 0.039 with every frequency raised by 0.67%, as the tests moved the first frozen mode, with its noise added in quadrature; by 0.030 with the field's response from the other k-mesh. In quadrature those give 0.049.

The error bars are numerical, and rounded up. They leave out the functional's own error, which is usually the larger, and all effects of temperature.


```
Our DFT code, HSE06 with spin, ε∞ and the Born charges: 15 atoms (P1 at rest), 3×3×2 k-points, 500 eV, 33 s on one NVIDIA GB200 GPU
Our DFT code, HSE06 with spin, ε∞ and the Born charges on the finer mesh: 15 atoms (P1 at rest), 4×4×3 k-points, 500 eV, 77 s on one NVIDIA GB200 GPU
```

### Limits

The static value is harmonic, at 0 K and fixed cell shape, and leaves out any conduction by ions or electrons.

## Piezoelectricity, polarisation and second harmonics: polymorph F1 of Mn2Si3S9O

The state of this polymorph that was run is F1-1.

### Strained cells

The point group 1 has no inversion centre, so a strain can polarise the crystal. The relaxed cell was strained in each of the six ways, in both senses, with the atoms held at their fractional places. Each cell gave its polarisation as a Berry phase, its stress and its forces, in r²SCAN+rVV10 with a Hubbard U of 3.35 eV on Mn in our DFT code, on a mesh of 5×5×4 k-points. Shears are engineering strains, and a positive stress is a tension. The phases are along the cell's three vectors, in cycles, and only their changes mean anything. For each cell our DFT code printed the axis, the mesh, and the electronic, ionic and total phases, and returned the stress in GPa, as xx, yy, zz, yz, xz and xy, and the forces in eV/Å:

```
strain xx +1%
b1 5×5×4 0.41798076 56.32086029 56.73884105
b2 5×5×4 0.33380719 58.04366146 58.37746866
b3 5×5×4 0.19951935 61.61900038 61.81851974
stress 1.2373 0.4259 0.3813 -0.0409 0.0949 0.0382
O1 0.09732 0.04939 -0.08026
Si1 -0.03759 -0.06349 -0.04555
Si2 0.02850 -0.02454 0.09538
Si3 -0.09043 0.04750 -0.04225
S1 0.19445 0.04712 0.06611
S2 0.01953 -0.04659 -0.01035
S3 0.04457 0.02748 -0.02117
S4 -0.09597 -0.04304 0.06623
S5 -0.24410 -0.02211 -0.05566
S6 -0.05233 0.02722 -0.01314
S7 -0.13702 0.06399 0.00016
S8 0.18701 -0.10211 0.01257
S9 0.07875 0.00387 -0.00782
Mn1 0.03602 -0.00575 0.02120
Mn2 -0.02871 0.04104 0.01455

strain xx -1%
b1 5×5×4 0.41499856 56.32086029 56.73585885
b2 5×5×4 0.33446069 58.04366146 58.37812215
b3 5×5×4 0.19748506 61.61900038 61.81648544
stress -1.3063 -0.4551 -0.4076 0.0421 -0.1053 -0.0326
O1 -0.10592 -0.05485 0.08354
Si1 0.05153 0.07991 0.04969
Si2 -0.03483 0.02280 -0.10390
Si3 0.10145 -0.05515 0.04491
S1 -0.20912 -0.05333 -0.07206
S2 -0.01751 0.04773 0.01175
S3 -0.04424 -0.02605 0.02436
S4 0.09569 0.04584 -0.07050
S5 0.25686 0.02561 0.06282
S6 0.05121 -0.02918 0.01513
S7 0.14260 -0.07053 0.00109
S8 -0.20079 0.10812 -0.01423
S9 -0.08123 -0.00544 0.00723
Mn1 -0.03978 0.00869 -0.02293
Mn2 0.03410 -0.04417 -0.01687

strain yy +1%
b1 5×5×4 0.41734540 56.32086029 56.73820569
b2 5×5×4 0.33522010 58.04366146 58.37888156
b3 5×5×4 0.19811415 61.61900038 61.81711453
stress 0.4239 1.5816 0.4643 -0.0671 -0.0687 -0.0579
O1 0.01538 -0.03465 0.04475
Si1 0.10328 0.02353 -0.03667
Si2 -0.10046 -0.00811 -0.00504
Si3 -0.10488 -0.13283 -0.00808
S1 0.02998 -0.17941 0.06633
S2 0.07111 -0.22476 0.02842
S3 0.07580 0.29918 -0.00865
S4 -0.00665 -0.13448 -0.07202
S5 -0.06993 0.09334 0.06614
S6 -0.03643 0.12424 0.06098
S7 -0.09463 0.18224 -0.00054
S8 0.05536 -0.07885 -0.03783
S9 0.06489 0.10268 -0.14260
Mn1 0.02332 0.01985 0.02145
Mn2 -0.02612 -0.05197 0.02336

strain yy -1%
b1 5×5×4 0.41573260 56.32086029 56.73659289
b2 5×5×4 0.33311031 58.04366146 58.37677177
b3 5×5×4 0.19892842 61.61900038 61.81792881
stress -0.4572 -1.6768 -0.4956 0.0803 0.0740 0.0661
O1 -0.02095 0.03361 -0.04765
Si1 -0.10763 -0.01412 0.03573
Si2 0.10683 0.00115 0.00874
Si3 0.11789 0.15861 0.00711
S1 -0.03082 0.20107 -0.07375
S2 -0.07637 0.23471 -0.03119
S3 -0.08643 -0.32576 0.00945
S4 0.00316 0.13768 0.07728
S5 0.07454 -0.09851 -0.06882
S6 0.03784 -0.12724 -0.06409
S7 0.10287 -0.19300 0.00162
S8 -0.05829 0.07267 0.04194
S9 -0.06835 -0.12057 0.15493
Mn1 -0.02563 -0.02295 -0.02315
Mn2 0.03134 0.06266 -0.02813

strain zz +1%
b1 5×5×4 0.41428169 56.32086029 56.73514197
b2 5×5×4 0.33344475 58.04366146 58.37710621
b3 5×5×4 0.19831054 61.61900038 61.81731092
stress 0.3808 0.4636 1.2144 0.0555 -0.1035 0.0836
O1 0.00745 -0.06802 0.11665
Si1 0.07443 0.18004 -0.10986
Si2 -0.03140 -0.11446 0.04727
Si3 0.12170 0.05719 0.06739
S1 0.02435 -0.03513 0.07325
S2 -0.05797 -0.07223 -0.18837
S3 0.01069 -0.01449 -0.03373
S4 -0.03268 -0.07835 -0.02522
S5 -0.06504 0.03739 0.03823
S6 -0.05951 0.10130 0.03272
S7 -0.01088 0.02967 0.09970
S8 0.01249 0.00988 0.00044
S9 0.03217 -0.02497 -0.10832
Mn1 -0.05219 -0.04223 0.00050
Mn2 0.02640 0.03441 -0.01066

strain zz -1%
b1 5×5×4 0.41877310 56.32086029 56.73963339
b2 5×5×4 0.33481006 58.04366146 58.37847153
b3 5×5×4 0.19868382 61.61900038 61.81768420
stress -0.4082 -0.4964 -1.2780 -0.0653 0.1105 -0.0887
O1 -0.01236 0.07149 -0.12640
Si1 -0.07562 -0.18886 0.11085
Si2 0.03143 0.12187 -0.04690
Si3 -0.12998 -0.06085 -0.07791
S1 -0.02486 0.03645 -0.07424
S2 0.06670 0.07642 0.20509
S3 -0.01242 0.01534 0.03717
S4 0.03212 0.08651 0.03059
S5 0.06940 -0.03959 -0.03972
S6 0.06304 -0.10899 -0.03190
S7 0.01144 -0.03407 -0.10599
S8 -0.01370 -0.01412 -0.00070
S9 -0.03483 0.02587 0.10903
Mn1 0.05609 0.04853 0.00032
Mn2 -0.02644 -0.03600 0.01071

strain yz +2%
b1 5×5×4 0.41631910 56.32086029 56.73717938
b2 5×5×4 0.33457127 58.04366146 58.37823273
b3 5×5×4 0.19671093 61.61900038 61.81571131
stress -0.1007 -0.1784 0.0878 1.1426 0.1705 -0.1196
O1 -0.04274 0.08482 -0.12272
Si1 -0.19624 -0.13934 0.40588
Si2 0.37487 0.07292 -0.26773
Si3 0.02202 -0.00021 0.09897
S1 0.01347 0.14681 -0.05704
S2 -0.09987 0.01620 -0.19698
S3 0.04950 -0.02521 0.00787
S4 0.05239 -0.11835 -0.22716
S5 -0.07844 0.05288 0.07429
S6 -0.14943 0.12051 0.25703
S7 0.07361 -0.00246 0.08834
S8 -0.04929 -0.06793 0.00311
S9 0.03217 -0.24041 -0.05136
Mn1 0.02069 0.04849 -0.07069
Mn2 -0.02270 0.05125 0.05821

strain yz -2%
b1 5×5×4 0.41675979 56.32086029 56.73762007
b2 5×5×4 0.33381914 58.04366146 58.37748060
b3 5×5×4 0.20028883 61.61900038 61.81928921
stress 0.0651 0.1155 -0.1538 -1.1512 -0.1512 0.1187
O1 0.03732 -0.07449 0.10418
Si1 0.18501 0.11246 -0.39314
Si2 -0.36957 -0.05505 0.26830
Si3 -0.02673 -0.00033 -0.10518
S1 -0.01629 -0.13391 0.05359
S2 0.10426 -0.00844 0.20065
S3 -0.05374 0.02762 -0.00516
S4 -0.05354 0.13789 0.24389
S5 0.09216 -0.06622 -0.08351
S6 0.15479 -0.14164 -0.26669
S7 -0.07175 -0.00942 -0.09333
S8 0.04930 0.05970 -0.00184
S9 -0.04154 0.24212 0.06543
Mn1 -0.01416 -0.04015 0.07028
Mn2 0.02448 -0.05014 -0.05747

strain xz +2%
b1 5×5×4 0.41365238 56.32086029 56.73451266
b2 5×5×4 0.32909839 58.04366146 58.37275986
b3 5×5×4 0.19370588 61.61900038 61.81270627
stress 0.1722 -0.1612 -0.2394 0.1612 0.9681 -0.0789
O1 -0.12105 -0.04303 0.08312
Si1 -0.16402 -0.22405 0.13498
Si2 0.21063 0.37778 -0.11090
Si3 -0.06038 0.00530 0.23527
S1 0.18153 0.05225 0.08175
S2 -0.04245 -0.08214 -0.07939
S3 -0.04174 0.04769 0.03919
S4 0.13296 0.06246 -0.10685
S5 -0.09946 -0.11027 -0.19286
S6 0.01717 -0.14968 -0.14850
S7 -0.00403 0.08762 -0.06003
S8 0.01583 -0.05714 0.04662
S9 -0.08522 0.03102 0.11336
Mn1 0.03828 0.02649 -0.07332
Mn2 0.02197 -0.02431 0.03757

strain xz -2%
b1 5×5×4 0.41947908 56.32086029 56.74033937
b2 5×5×4 0.33913899 58.04366146 58.38280045
b3 5×5×4 0.20329360 61.61900038 61.82229398
stress -0.2277 0.1242 0.1884 -0.1608 -0.9669 0.0678
O1 0.10126 0.03366 -0.07146
Si1 0.17284 0.22814 -0.12670
Si2 -0.21262 -0.36399 0.09546
Si3 0.04252 -0.01416 -0.23814
S1 -0.19186 -0.05431 -0.08191
S2 0.04971 0.08745 0.09242
S3 0.03985 -0.04641 -0.03695
S4 -0.12082 -0.05435 0.09466
S5 0.11824 0.10806 0.19538
S6 -0.01068 0.14148 0.14785
S7 0.00985 -0.09152 0.05023
S8 -0.02020 0.05339 -0.04909
S9 0.08071 -0.02586 -0.10939
Mn1 -0.03602 -0.01911 0.07349
Mn2 -0.02276 0.01753 -0.03585

strain xy +2%
b1 5×5×4 0.41192740 56.32086029 56.73278769
b2 5×5×4 0.33420133 58.04366146 58.37786280
b3 5×5×4 0.19476521 61.61900038 61.81376560
stress 0.0429 -0.1602 0.1551 -0.1171 -0.0744 1.1361
O1 0.07537 0.03683 -0.01946
Si1 -0.14967 0.21872 -0.24662
Si2 -0.05512 -0.20320 0.34248
Si3 0.13330 -0.17413 0.02087
S1 0.05818 0.13792 0.02082
S2 -0.15323 0.14997 -0.09870
S3 0.07681 0.17366 0.05898
S4 -0.10602 -0.02872 0.07975
S5 -0.02092 -0.19757 -0.10030
S6 0.10299 -0.09344 -0.15711
S7 0.18002 -0.26559 0.10661
S8 -0.22314 0.15717 -0.05329
S9 0.02592 0.12041 0.05750
Mn1 -0.02806 0.02744 0.01595
Mn2 0.08357 -0.05948 -0.02748

strain xy -2%
b1 5×5×4 0.42104574 56.32086029 56.74190603
b2 5×5×4 0.33395618 58.04366146 58.37761764
b3 5×5×4 0.20216164 61.61900038 61.82116203
stress -0.0984 0.0883 -0.1891 0.1206 0.0723 -1.1186
O1 -0.09074 -0.04289 0.02572
Si1 0.14405 -0.19328 0.24786
Si2 0.06567 0.19907 -0.34835
Si3 -0.11220 0.17368 -0.01814
S1 -0.06990 -0.14104 -0.02326
S2 0.14653 -0.13179 0.09657
S3 -0.08389 -0.18538 -0.05303
S4 0.10503 0.03563 -0.08013
S5 0.03447 0.19306 0.09783
S6 -0.10155 0.08609 0.15416
S7 -0.16083 0.24089 -0.10202
S8 0.20634 -0.14319 0.05122
S9 -0.03030 -0.11658 -0.05097
Mn1 0.02449 -0.02976 -0.01971
Mn2 -0.07715 0.05549 0.02226
```

A change of one cycle is a polarisation of one electron's charge times that vector over the volume. For the strain xz the phases change by -0.00583, -0.01004, -0.00959 over 4%. Multiplying by the unstrained vectors, dividing by 346.76 Å³ and by the strain, and taking 1 e/Å² as 16.022 C/m² gives -0.005, -0.052, -0.086 C/m² along x, y and z. Here and below a 3×6 matrix has the polarisation along x, y and z as rows and the strains xx, yy, zz, yz, xz and xy as columns. With the atoms held, and averaged over the symmetry, the piezoelectric tensor e in C/m² is:

```
 0.046   0.014  -0.062  -0.002  -0.005  -0.064
-0.020   0.036  -0.019   0.015  -0.052   0.021
 0.036  -0.015  -0.007  -0.032  -0.086  -0.066
```

Real atoms don't stay put. The strain's forces on them, Λ, shift them by Φ⁻¹Λ, where Φ is the force constants, and the Born charges turn those shifts into a polarisation. The shifts, in Å for a strain of 1, are the following for one atom of each site, along x, y and z:

| Site | xx | yy | zz | yz | xz | xy |
| --- | --- | --- | --- | --- | --- | --- |
| O1 | 1.56 0.24 1.15 | 0.72 -1.11 0.78 | 2.37 0.75 3.00 | -0.43 0.28 -0.59 | -0.33 0.19 -0.03 | 0.70 -0.11 0.50 |
| Si1 | 1.01 0.22 0.73 | 0.72 -1.08 0.12 | 1.27 0.60 1.40 | -0.55 -0.21 -0.16 | 0.09 0.03 0.44 | 0.24 -0.19 -0.11 |
| Si2 | -0.92 0.71 0.07 | -0.62 -0.30 0.84 | -0.44 -0.03 0.38 | 0.61 0.61 -0.07 | -0.28 0.46 -0.61 | -0.06 -0.40 0.31 |
| Si3 | -0.11 -0.83 -0.39 | 0.09 -0.45 -0.55 | -0.03 -1.12 -0.91 | 0.11 -0.29 -0.39 | -0.09 0.05 0.92 | -0.93 0.06 0.20 |
| S1 | 2.27 1.61 0.24 | 1.46 -1.10 -1.33 | 1.12 1.33 1.25 | -0.23 -0.15 -0.35 | 0.25 -0.01 1.73 | 0.96 0.54 -1.08 |
| S2 | -2.48 -0.61 0.48 | -2.00 -2.62 1.08 | -2.79 -1.80 -0.84 | 0.89 0.68 -1.71 | -0.73 0.18 0.37 | -1.38 -0.17 0.28 |
| S3 | -0.13 -0.86 0.18 | -0.59 1.76 -1.76 | -0.83 -0.92 -2.23 | 0.17 -0.30 0.64 | 0.05 0.00 0.67 | 0.33 0.37 -0.08 |
| S4 | 0.37 -0.94 1.49 | 1.07 -1.96 0.17 | 0.87 -0.63 1.22 | -0.49 -0.36 -1.45 | 0.35 0.24 0.17 | -1.33 -0.20 0.09 |
| S5 | -1.83 1.38 -1.85 | -0.73 0.79 0.19 | 0.44 2.08 -3.10 | -0.13 0.00 1.04 | -0.43 0.14 -1.61 | 0.09 -0.89 -0.54 |
| S6 | -1.71 0.60 -0.09 | -0.22 1.69 0.33 | -2.04 0.00 0.57 | 0.39 0.61 1.06 | -0.35 0.21 -1.21 | 0.55 -0.35 -0.15 |
| S7 | -0.93 -0.42 0.68 | 0.38 0.63 1.27 | 0.49 0.12 2.17 | -0.21 -0.12 0.81 | 0.27 0.17 -0.85 | 1.00 -0.53 0.66 |
| S8 | 1.62 -1.21 -2.93 | 1.37 0.26 -2.36 | 0.59 -0.41 -2.26 | -0.16 -0.51 -0.14 | -0.23 -0.30 1.22 | -1.53 0.71 0.11 |
| S9 | 0.89 1.35 -0.50 | 0.21 1.01 -0.59 | 0.96 0.29 -2.01 | -0.32 -0.63 0.35 | 0.09 -0.60 0.47 | 1.07 0.76 -0.57 |
| Mn1 | 1.19 -1.63 0.42 | -1.43 2.19 0.86 | -1.72 -0.19 1.96 | 0.23 0.02 -0.71 | 1.19 -0.23 -1.70 | -0.69 0.69 0.56 |
| Mn2 | -0.79 0.38 0.31 | -0.43 0.29 0.98 | -0.25 -0.06 -0.59 | 0.10 0.37 1.67 | 0.16 -0.52 0.02 | 1.00 -0.31 -0.17 |

They add this to e, in C/m²:

```
 0.098  -0.242  -0.039   0.033   0.136   0.018
 0.063  -0.026   0.016   0.018   0.017  -0.067
 0.084   0.102   0.073   0.093   0.058   0.068
```

So the whole tensor is:

```
 0.144  -0.227  -0.101   0.031   0.131  -0.046
 0.043   0.011  -0.002   0.033  -0.034  -0.046
 0.120   0.087   0.066   0.061  -0.028   0.002
```

Its largest entry has a size of 0.23 ± 0.01 C/m². Worked out again, it changes by 0.004 with every frequency raised by 0.67%, as the tests moved the first frozen mode, with its noise added in quadrature.

The same shifts lower the elastic constants by ΛᵀΦ⁻¹Λ/V, from a mean of 138.2 GPa for C₁₁, C₂₂ and C₃₃ with the atoms held to 46.2. At zero field, in GPa, they are:

```
40.5   9.2  13.0  -0.6   3.4   7.1
 9.2  44.9  12.8  -2.8   4.3   2.2
13.0  12.8  53.3  -0.4   1.0   6.0
-0.6  -2.8  -0.4  15.0   5.5   3.5
 3.4   4.3   1.0   5.5  13.1   0.9
 7.1   2.2   6.0   3.5   0.9  11.2
```

The response to a stress is d = e C⁻¹, in pC/N:

```
 5.47  -6.85  -1.13  -2.06  12.16  -6.03
 2.70   0.97   0.06   6.25  -5.70  -7.49
 3.88   2.47   0.47   8.44  -7.13  -5.07
```

Over all directions, the largest longitudinal coefficient, the charge on two faces for a force across them, is 12.2 ± 1.3 pC/N, along (-0.47, 0.62, 0.63). Worked out again, it changes by 1.29 with every frequency raised by 0.67%, as the tests moved the first frozen mode, with its noise added in quadrature. The strained cells' mesh, cutoff and step weren't tested, and aren't in these error bars. In Kelvin's form, which doubles the shear constants, the lowest eigenvalue of the elastic constants is 11.9 GPa.

The log of the vibrations tells of the spins and the U.

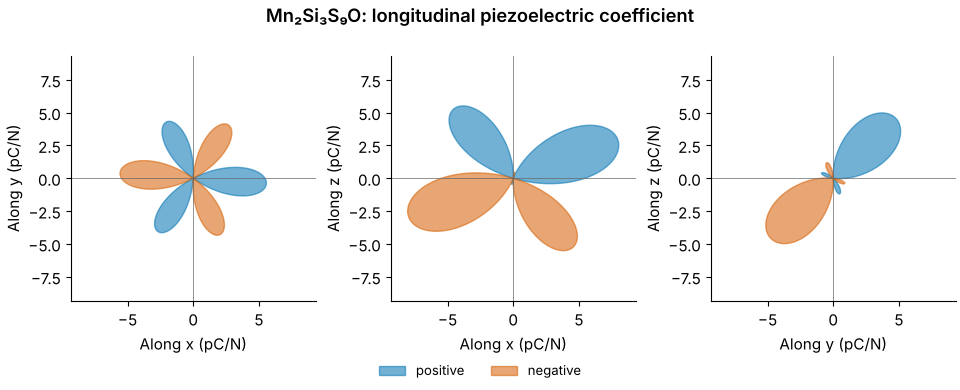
The longitudinal piezoelectric coefficient of polymorph F1 of Mn2Si3S9O in the three Cartesian planes. The distance from the centre is its size along that direction, and the colour its sign. A plane that looks empty has almost none.

### Polarisation

The point group 1 is polar. A polarisation has a meaning only against a non-polar reference, and the nearest centrosymmetric arrangement that was found in this cell needs an atom to move by 1.83 Å, so none is given.

### Second harmonics

The second-harmonic coefficients weren't calculated, since third-order perturbation theory was used only without spin.

The error bars are numerical, and rounded up. They leave out the functional's own error, which is usually the larger, and all effects of temperature.


```
Our DFT code, r²SCAN+rVV10+U with spin, the stress and forces of a strained cell: 15 atoms (P1 at rest), 5×5×4 k-points, 500 eV, 9 s (median of 12 runs) on one NVIDIA GB200 GPU
```

### Limits

All values are at 0 K, for a single domain.

## Infrared spectrum and reflectivity: polymorph F1 of Mn2Si3S9O

The state of this polymorph that was run is F1-1.

### The lines

A vibration absorbs infrared light if it moves charge. Its dipole p is the sum over the atoms of the Born charge times the mass-weighted eigenvector over the root of the mass. The modes are from r²SCAN+rVV10 with a Hubbard U of 3.35 eV on Mn and the Born charges from HSE06, both in our DFT code. A line's strength, averaged over directions, is 974.88 |p|² in km/mol of cells, with p in e/√amu. For the strongest, at 1088 cm⁻¹ (A), that is 974.88 × 2.35002 = 2291.0 km/mol, and the cell holds one formula unit.

The log of the vibrations tells of the spins and the U.

| cm⁻¹ | µm | Symmetry | Strength (km/mol per formula unit) | Share of all (%) | Share along x, y, z (%) | Kinetic energy and motion |
| --- | --- | --- | --- | --- | --- | --- |
| 48.3 | 207.1 | A | 0.790 | 0.0 | 78 7 15 | S 78% |
| 65.4 | 152.8 | A | 6.47 | 0.1 | 99 0 1 | S 60%, Mn 31% |
| 71.0 | 140.9 | A | 54.3 | 0.8 | 73 24 3 | S 51%, Mn 42% |
| 89.1 | 112.3 | A | 4.70 | 0.1 | 94 0 6 | S 52%, Mn 41% |
| 95.3 | 104.9 | A | 2.92 | 0.0 | 64 7 29 | S 57%, Mn 31% |
| 102.8 | 97.3 | A | 25.5 | 0.4 | 38 0 62 | S 55%, Mn 39% |
| 109.3 | 91.5 | A | 30.0 | 0.4 | 51 4 45 | S 73%, Mn 23% |
| 112.8 | 88.7 | A | 6.72 | 0.1 | 2 65 33 | S 73%, Mn 24% |
| 121.8 | 82.1 | A | 11.6 | 0.2 | 75 2 23 | S 61%, Si 16% |
| 142.5 | 70.2 | A | 16.2 | 0.2 | 35 53 12 | S 61%, Mn 26% |
| 148.6 | 67.3 | A | 5.26 | 0.1 | 6 90 5 | S 74%, Mn 17% |
| 154.0 | 64.9 | A | 3.17 | 0.0 | 42 47 12 | S 56%, Si 28% |
| 158.4 | 63.1 | A | 3.59 | 0.1 | 18 16 66 | S 66%, Si 16% |
| 182.3 | 54.9 | A | 72.5 | 1.1 | 82 8 10 | S 56%, Mn 28% |
| 185.1 | 54.0 | A | 33.1 | 0.5 | 68 1 32 | S 63%, Si 20% |
| 199.8 | 50.1 | A | 16.1 | 0.2 | 33 2 64 | S 60%, Si 21% |
| 222.1 | 45.0 | A | 84.5 | 1.2 | 12 16 72 | S 75%, Mn 21% |
| 227.3 | 44.0 | A | 20.6 | 0.3 | 11 46 43 | S 71%, Si 17% |
| 230.1 | 43.5 | A | 22.9 | 0.3 | 14 19 67 | S 66% |
| 240.3 | 41.6 | A | 52.4 | 0.8 | 17 4 79 | S 77% |
| 246.5 | 40.6 | A | 20.3 | 0.3 | 94 1 5 | S 77% |
| 248.2 | 40.3 | A | 125 | 1.8 | 30 15 55 | S 46%, O 25%, Mn 22% |
| 269.7 | 37.1 | A | 89.1 | 1.3 | 65 32 2 | S 65%, Si 26% |
| 281.4 | 35.5 | A | 246 | 3.6 | 33 3 64 | S 72%, Mn 19% |
| 291.5 | 34.3 | A | 96.6 | 1.4 | 12 73 16 | S 73%, Mn 17% |
| 305.6 | 32.7 | A | 156 | 2.3 | 27 54 19 | S 50%, O 33% |
| 321.8 | 31.1 | A | 43.7 | 0.6 | 1 98 1 | S 59%, O 25% |
| 348.6 | 28.7 | A | 91.2 | 1.3 | 80 6 14 | S 77% |
| 375.8 | 26.6 | A | 27.0 | 0.4 | 69 30 1 | S 89% |
| 404.5 | 24.7 | A | 15.0 | 0.2 | 60 1 38 | S 82% |
| 412.7 | 24.2 | A | 165 | 2.4 | 34 36 30 | S 83%; stretches Si–S |
| 437.3 | 22.9 | A | 528 | 7.7 | 4 37 59 | S 88%; stretches S–S |
| 466.2 | 21.4 | A | 206 | 3.0 | 1 2 97 | S 87%; stretches S–S |
| 469.6 | 21.3 | A | 184 | 2.7 | 11 0 88 | S 65%, Si 35%; stretches Si–S |
| 510.4 | 19.6 | A | 535 | 7.8 | 60 0 40 | Si 53%, S 47%; stretches Si–S |
| 519.5 | 19.2 | A | 195 | 2.8 | 9 90 1 | Si 60%, S 39%; stretches Si–S |
| 538.2 | 18.6 | A | 328 | 4.8 | 54 45 1 | Si 63%, S 36%; stretches Si–S |
| 548.6 | 18.2 | A | 151 | 2.2 | 53 17 30 | Si 64%, S 35%; stretches Si–S |
| 560.4 | 17.8 | A | 257 | 3.7 | 97 2 1 | Si 65%, S 35%; stretches Si–S |
| 603.4 | 16.6 | A | 589 | 8.6 | 0 72 28 | Si 69%, S 30%; stretches Si–S |
| 671.6 | 14.9 | A | 62.8 | 0.9 | 62 30 9 | Si 89%; stretches Si–O symmetrically |
| 1087.8 | 9.2 | A | 2291 | 33.3 | 13 37 50 | O 80%, Si 19%; stretches Si–O out of phase |

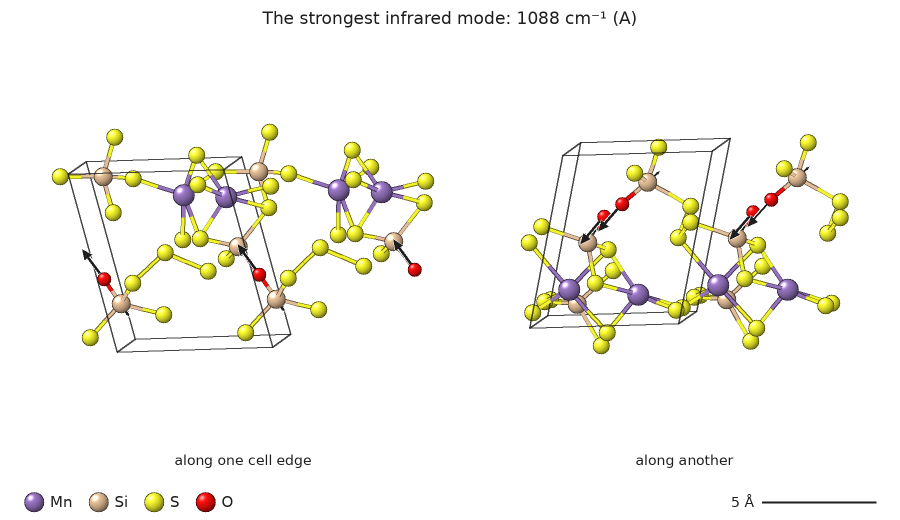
The strongest infrared mode of polymorph F1 of Mn2Si3S9O, at 1088 cm⁻¹ (A). Its kinetic energy and motion: O 80%, Si 19%; stretches Si–O out of phase. The arrows give the atoms' displacements, much enlarged and seen along two edges of the cell. Those under 15% of the largest are left out.

### The spectrum

A line's oscillator tensor is S(αβ) = 4π(e²/4πε₀) p(α) p(β)/V, with e²/4πε₀ = 14.400 eV Å and V = 346.76 Å³, times 521.47² to put it in cm⁻². With ε∞, from the permittivity's run, in the last row:

| cm⁻¹ | S xx | yy | zz | yz | xz | xy |
| --- | --- | --- | --- | --- | --- | --- |
| 48.3 | 90 | 8 | 17 | -12 | 39 | -27 |
| 65.4 | 928 | 2 | 11 | 5 | 102 | 46 |
| 71.0 | 5733 | 1923 | 245 | 686 | -1185 | -3320 |
| 89.1 | 641 | 0 | 43 | 1 | 166 | 2 |
| 95.3 | 272 | 30 | 123 | -61 | 183 | -91 |
| 102.8 | 1395 | 12 | 2311 | 165 | -1796 | -129 |
| 109.3 | 2211 | 171 | 1987 | 582 | 2096 | 614 |
| 112.8 | 16 | 638 | 324 | 455 | 72 | 101 |
| 121.8 | 1254 | 35 | 393 | 118 | 702 | 211 |
| 142.5 | 821 | 1254 | 278 | -590 | -478 | 1015 |
| 148.6 | 44 | 687 | 36 | -157 | 40 | -174 |
| 154.0 | 193 | 215 | 54 | -107 | 102 | -204 |
| 158.4 | 93 | 86 | 344 | -172 | 179 | -89 |
| 182.3 | 8647 | 810 | 1090 | 939 | 3070 | 2646 |
| 185.1 | 3259 | 30 | 1531 | 214 | 2234 | 313 |
| 199.8 | 782 | 51 | 1508 | -277 | 1086 | -199 |
| 222.1 | 1426 | 1975 | 8904 | 4193 | 3563 | 1678 |
| 227.3 | 322 | 1372 | 1299 | -1335 | 647 | -665 |
| 230.1 | 466 | 617 | 2249 | -1178 | 1024 | -537 |
| 240.3 | 1300 | 293 | 6029 | -1329 | 2800 | -617 |
| 246.5 | 2776 | 20 | 157 | -56 | 660 | -235 |
| 248.2 | 5369 | 2745 | 10017 | 5244 | -7333 | -3839 |
| 269.7 | 8473 | 4205 | 294 | -1112 | -1578 | 5969 |
| 281.4 | 11881 | 1131 | 22847 | -5083 | 16476 | -3666 |
| 291.5 | 1624 | 10222 | 2219 | 4763 | -1899 | -4075 |
| 305.6 | 6055 | 12366 | 4286 | 7280 | 5095 | 8653 |
| 321.8 | 54 | 6222 | 78 | 696 | 65 | 580 |
| 348.6 | 10640 | 792 | 1849 | -1210 | -4436 | 2904 |
| 375.8 | 2696 | 1179 | 53 | -250 | -378 | 1783 |
| 404.5 | 1321 | 27 | 839 | 151 | 1053 | 189 |
| 412.7 | 8170 | 8584 | 7195 | -7859 | -7667 | 8374 |
| 437.3 | 3307 | 28278 | 45270 | 35779 | 12236 | 9671 |
| 466.2 | 324 | 493 | 29120 | 3789 | -3069 | -399 |
| 469.6 | 3049 | 42 | 23761 | 1001 | -8511 | -358 |
| 510.4 | 46593 | 328 | 31015 | -3188 | 38014 | -3907 |
| 519.5 | 2624 | 25543 | 190 | -2203 | 706 | -8186 |
| 538.2 | 25782 | 21531 | 429 | 3038 | -3324 | -23561 |
| 548.6 | 11580 | 3734 | 6617 | -4971 | 8754 | -6575 |
| 560.4 | 36271 | 920 | 225 | -455 | -2855 | 5777 |
| 603.4 | 372 | 61344 | 23990 | 38362 | 2989 | 4780 |
| 671.6 | 5626 | 2740 | 780 | 1462 | -2095 | -3926 |
| 1087.8 | 44520 | 122168 | 166787 | -142745 | -86171 | 73749 |
| ε∞ | 4.056 | 4.287 | 4.031 | 0.378 | 0.277 | 0.040 |

Each line is a damped oscillator, which adds S/(ω₀² − ω² − iγω) to ε∞. A harmonic calculation gives no γ, so for drawing and tabulating the curves it is set to 3 cm⁻¹ plus 2% of ω₀, which is a setting and not a result. The peaks' heights rest on that, and their areas don't. With the complex index N = √ε, the reflectivity at normal incidence is |(N − 1)/(N + 1)|² and the absorption coefficient is 4πω Im N, with ω in cm⁻¹. Where a line is strong enough for its longitudinal frequency to lie well above it compared with the damping, the real part of the permittivity along its polarisation is negative over much of the range between the two, so light of that polarisation is strongly reflected there (a reststrahlen band), with a peak reflectivity that depends on the assumed damping. The permittivity has off-diagonal entries, which mix the polarisations, so these curves from its diagonal are approximate.

| cm⁻¹ | ε xx (real, imaginary) | ε yy (real, imaginary) | ε zz (real, imaginary) | Reflectivity along x, y, z (%) | Mean absorption (cm⁻¹) |
| --- | --- | --- | --- | --- | --- |
| 15 | 7.71, 0.03 | 6.09, 0.01 | 6.49, 0.01 | 22.1 17.9 19.0 | 0.504 |
| 30 | 8.02, 0.07 | 6.17, 0.02 | 6.54, 0.02 | 22.8 18.1 19.2 | 2.56 |
| 45 | 8.92, 0.31 | 6.38, 0.06 | 6.68, 0.05 | 24.9 18.7 19.6 | 14.1 |
| 60 | 11.56, 1.22 | 7.06, 0.25 | 6.88, 0.08 | 29.9 20.5 20.1 | 60.9 |
| 75 | -1.10, 4.47 | 3.35, 1.43 | 6.68, 0.26 | 35.8 10.8 19.6 | 667 |
| 90 | 4.89, 1.87 | 5.36, 0.13 | 7.69, 0.41 | 16.2 15.8 22.1 | 195 |
| 105 | 5.46, 2.77 | 5.99, 0.26 | 5.86, 3.53 | 19.3 17.7 21.7 | 585 |
| 120 | 5.12, 1.71 | 5.43, 0.24 | 5.11, 0.81 | 16.5 16.0 15.3 | 304 |
| 135 | 5.27, 0.37 | 6.20, 0.29 | 5.85, 0.20 | 15.5 18.3 17.2 | 102 |
| 150 | 5.60, 0.44 | 5.00, 0.96 | 6.25, 0.25 | 16.6 15.1 18.4 | 224 |
| 165 | 6.76, 0.45 | 5.45, 0.15 | 6.59, 0.24 | 19.8 16.0 19.3 | 114 |
| 180 | 9.99, 5.79 | 6.01, 0.54 | 7.82, 1.16 | 31.3 17.8 22.7 | 904 |
| 195 | 3.47, 1.03 | 5.83, 0.15 | 7.23, 0.79 | 10.2 17.2 21.1 | 368 |
| 210 | 4.93, 0.42 | 6.38, 0.24 | 8.14, 0.86 | 14.5 18.8 23.3 | 258 |
| 225 | 5.54, 1.10 | 6.11, 1.57 | 5.78, 4.80 | 16.9 18.9 24.5 | 1393 |
| 240 | 6.98, 1.89 | 6.19, 0.70 | 6.84, 4.80 | 21.4 18.4 25.8 | 1373 |
| 255 | 4.50, 1.49 | 5.83, 0.68 | 3.07, 1.93 | 14.4 17.4 11.7 | 1082 |
| 270 | 5.55, 4.59 | 6.34, 2.24 | 6.87, 1.67 | 23.8 20.4 20.9 | 1882 |
| 285 | 1.68, 3.57 | 7.35, 1.97 | 0.22, 6.08 | 19.2 22.3 33.2 | 3743 |
| 300 | 3.85, 1.42 | 5.77, 2.80 | 2.90, 1.39 | 12.2 20.1 9.3 | 1656 |
| 315 | 3.04, 0.68 | 3.55, 1.73 | 2.97, 0.59 | 7.9 12.2 7.5 | 1066 |
| 330 | 4.30, 0.41 | 3.13, 0.78 | 4.02, 0.27 | 12.3 8.5 11.3 | 532 |
| 345 | 5.48, 2.18 | 4.26, 0.39 | 4.74, 0.53 | 18.2 12.2 13.9 | 972 |
| 360 | 3.36, 0.66 | 4.65, 0.22 | 4.80, 0.26 | 9.1 13.5 14.0 | 439 |
| 375 | 4.14, 0.90 | 5.09, 0.46 | 5.42, 0.25 | 12.3 15.0 15.9 | 589 |
| 390 | 4.43, 0.35 | 5.48, 0.29 | 6.15, 0.37 | 12.8 16.2 18.1 | 357 |
| 405 | 5.16, 1.05 | 6.44, 0.90 | 7.25, 1.15 | 15.7 19.2 21.4 | 1054 |
| 420 | 3.80, 0.87 | 5.55, 1.32 | 7.28, 1.71 | 11.0 17.1 21.9 | 1430 |
| 435 | 4.61, 0.81 | 6.38, 4.95 | 8.66, 8.12 | 13.7 25.6 33.5 | 4329 |
| 450 | 4.71, 0.37 | 2.77, 1.11 | 3.82, 2.69 | 13.7 8.0 15.8 | 2006 |
| 465 | 5.43, 0.68 | 4.04, 0.46 | 5.70, 8.08 | 16.2 11.5 32.2 | 3325 |
| 480 | 5.71, 0.61 | 4.73, 0.32 | 0.17, 2.31 | 17.0 13.8 19.6 | 2487 |
| 495 | 7.30, 1.33 | 5.52, 0.46 | 3.00, 1.31 | 21.6 16.3 9.4 | 1476 |
| 510 | 5.82, 7.39 | 6.78, 1.55 | 2.54, 4.91 | 30.7 20.6 23.8 | 6102 |
| 525 | 3.62, 2.47 | 4.03, 2.97 | 1.19, 1.06 | 14.7 17.1 4.7 | 3880 |
| 540 | 3.43, 4.72 | 3.17, 3.39 | 2.47, 0.76 | 22.7 17.6 6.0 | 4964 |
| 555 | 2.94, 4.41 | 3.16, 1.06 | 2.25, 0.73 | 21.6 9.2 5.1 | 3773 |
| 570 | -0.31, 2.01 | 4.23, 0.63 | 2.90, 0.34 | 24.0 12.3 6.9 | 3182 |
| 585 | 1.25, 0.55 | 5.57, 1.11 | 3.60, 0.50 | 1.7 16.9 9.9 | 1491 |
| 600 | 2.01, 0.30 | 5.97, 5.70 | 3.89, 2.28 | 3.2 26.9 14.7 | 4349 |
| 615 | 2.42, 0.18 | 0.54, 2.07 | 1.87, 0.85 | 4.8 15.1 4.3 | 3230 |
| 630 | 2.73, 0.13 | 1.98, 0.56 | 2.51, 0.25 | 6.1 3.6 5.2 | 826 |
| 645 | 2.98, 0.12 | 2.68, 0.27 | 2.86, 0.13 | 7.1 6.0 6.6 | 427 |
| 660 | 3.23, 0.23 | 3.10, 0.23 | 3.08, 0.11 | 8.2 7.7 7.5 | 442 |
| 675 | 2.93, 0.48 | 3.14, 0.31 | 3.17, 0.12 | 7.2 7.9 7.9 | 741 |
| 690 | 3.02, 0.12 | 3.30, 0.11 | 3.28, 0.06 | 7.3 8.4 8.3 | 242 |
| 705 | 3.18, 0.06 | 3.47, 0.07 | 3.38, 0.04 | 7.9 9.1 8.7 | 144 |
| 720 | 3.28, 0.04 | 3.59, 0.05 | 3.47, 0.04 | 8.3 9.6 9.1 | 108 |
| 735 | 3.36, 0.03 | 3.69, 0.04 | 3.54, 0.03 | 8.6 9.9 9.4 | 89.2 |
| 750 | 3.43, 0.03 | 3.76, 0.04 | 3.60, 0.03 | 8.9 10.2 9.6 | 77.4 |
| 765 | 3.48, 0.02 | 3.83, 0.03 | 3.66, 0.03 | 9.1 10.5 9.8 | 69.5 |
| 780 | 3.53, 0.02 | 3.89, 0.03 | 3.71, 0.03 | 9.3 10.7 10.0 | 64.1 |
| 795 | 3.57, 0.02 | 3.94, 0.03 | 3.76, 0.03 | 9.5 10.9 10.2 | 60.6 |
| 810 | 3.61, 0.02 | 3.99, 0.03 | 3.81, 0.02 | 9.6 11.1 10.4 | 58.4 |
| 825 | 3.64, 0.02 | 4.04, 0.02 | 3.85, 0.03 | 9.8 11.2 10.6 | 57.5 |
| 840 | 3.68, 0.02 | 4.08, 0.02 | 3.90, 0.03 | 9.9 11.4 10.7 | 57.7 |
| 855 | 3.71, 0.01 | 4.12, 0.02 | 3.94, 0.03 | 10.0 11.6 10.9 | 59.1 |
| 870 | 3.74, 0.01 | 4.16, 0.02 | 3.99, 0.03 | 10.1 11.7 11.1 | 61.7 |
| 885 | 3.76, 0.01 | 4.20, 0.03 | 4.03, 0.03 | 10.2 11.8 11.2 | 65.7 |
| 900 | 3.79, 0.01 | 4.24, 0.03 | 4.08, 0.03 | 10.3 12.0 11.4 | 71.6 |
| 915 | 3.82, 0.02 | 4.29, 0.03 | 4.13, 0.04 | 10.4 12.2 11.6 | 79.7 |
| 930 | 3.85, 0.02 | 4.33, 0.03 | 4.19, 0.04 | 10.5 12.3 11.8 | 90.8 |
| 945 | 3.87, 0.02 | 4.38, 0.04 | 4.25, 0.05 | 10.6 12.5 12.0 | 106 |
| 960 | 3.90, 0.02 | 4.44, 0.05 | 4.33, 0.06 | 10.8 12.7 12.3 | 128 |
| 975 | 3.94, 0.02 | 4.51, 0.06 | 4.42, 0.08 | 10.9 13.0 12.6 | 159 |
| 990 | 3.98, 0.03 | 4.60, 0.08 | 4.53, 0.10 | 11.0 13.2 13.0 | 206 |
| 1005 | 4.02, 0.04 | 4.71, 0.10 | 4.68, 0.14 | 11.2 13.6 13.5 | 280 |
| 1020 | 4.08, 0.06 | 4.86, 0.15 | 4.88, 0.20 | 11.4 14.1 14.2 | 405 |
| 1035 | 4.17, 0.09 | 5.07, 0.24 | 5.17, 0.33 | 11.7 14.9 15.2 | 639 |
| 1050 | 4.30, 0.16 | 5.42, 0.44 | 5.64, 0.61 | 12.2 16.0 16.7 | 1154 |
| 1065 | 4.52, 0.38 | 5.99, 1.04 | 6.41, 1.42 | 13.1 18.1 19.5 | 2589 |
| 1080 | 4.57, 1.19 | 6.13, 3.27 | 6.60, 4.46 | 14.1 21.7 24.8 | 7879 |
| 1095 | 3.12, 1.23 | 2.12, 3.38 | 1.12, 4.61 | 9.5 17.6 25.3 | 12177 |
| 1110 | 3.14, 0.39 | 2.18, 1.07 | 1.20, 1.46 | 8.0 6.1 7.5 | 4895 |
| 1125 | 3.36, 0.17 | 2.75, 0.45 | 1.99, 0.62 | 8.7 6.5 3.9 | 1877 |
| 1140 | 3.49, 0.09 | 3.10, 0.24 | 2.46, 0.33 | 9.2 7.7 5.1 | 949 |
| 1155 | 3.57, 0.06 | 3.32, 0.15 | 2.75, 0.21 | 9.5 8.5 6.2 | 572 |
| 1170 | 3.63, 0.04 | 3.46, 0.10 | 2.95, 0.14 | 9.7 9.1 7.0 | 384 |
| 1185 | 3.67, 0.03 | 3.57, 0.07 | 3.09, 0.10 | 9.9 9.5 7.6 | 277 |
| 1200 | 3.70, 0.02 | 3.65, 0.06 | 3.20, 0.08 | 10.0 9.8 8.0 | 211 |
| 1215 | 3.73, 0.02 | 3.71, 0.04 | 3.28, 0.06 | 10.1 10.0 8.3 | 166 |
| 1230 | 3.75, 0.01 | 3.76, 0.04 | 3.35, 0.05 | 10.2 10.2 8.6 | 135 |
| 1245 | 3.77, 0.01 | 3.80, 0.03 | 3.40, 0.04 | 10.2 10.4 8.8 | 112 |
| 1260 | 3.78, 0.01 | 3.83, 0.03 | 3.45, 0.03 | 10.3 10.5 9.0 | 95.2 |
| 1275 | 3.80, 0.01 | 3.86, 0.02 | 3.49, 0.03 | 10.4 10.6 9.2 | 82.0 |
| 1290 | 3.81, 0.01 | 3.89, 0.02 | 3.52, 0.02 | 10.4 10.7 9.3 | 71.6 |
| 1305 | 3.82, 0.01 | 3.91, 0.02 | 3.55, 0.02 | 10.4 10.8 9.4 | 63.1 |

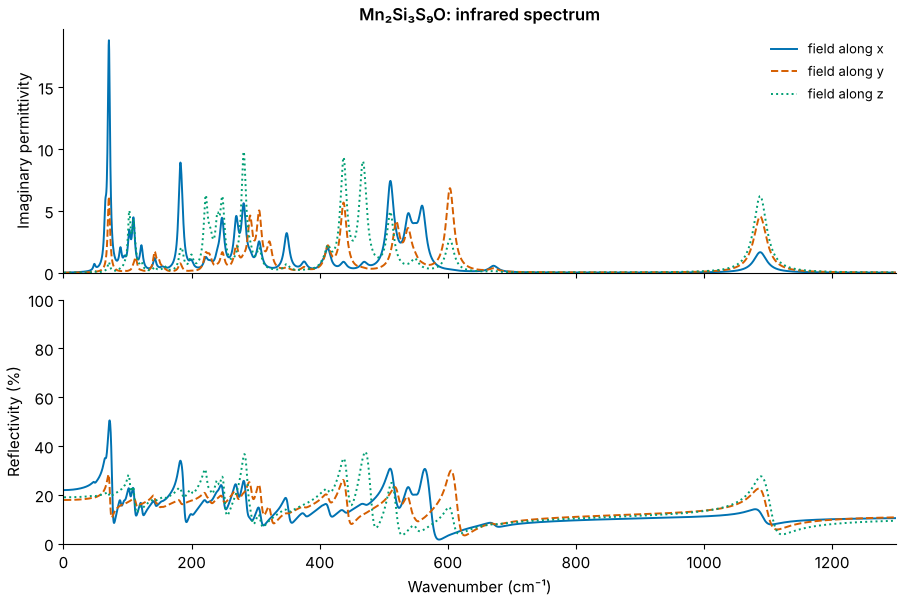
The imaginary permittivity (top) and the reflectivity at normal incidence (bottom) of polymorph F1 of Mn2Si3S9O, for light polarised along each Cartesian axis. Each line has an assumed width of 3 cm⁻¹ plus 2% of its frequency.

Without damping, the widest bands of negative permittivity are 561–576 cm⁻¹ along x; 604–617 cm⁻¹ along y; 1088–1108 cm⁻¹ along z.

### Error bars

The whole strength is 6874 ± 1 km/mol per formula unit. Worked out again, it changes by 0.4 with the field's response from the other k-mesh.

The error bars are numerical, and rounded up. They leave out the functional's own error, which is usually the larger, and all effects of temperature.

### Limits

Widths are assumed. Overtones, combinations, free carriers and the shifts that a powder's grains cause are left out.

## Phonon polaritons: polymorph F1 of Mn2Si3S9O

The state of this polymorph that was run is F1-1.

The modes are from r²SCAN+rVV10 with a Hubbard U of 3.35 eV on Mn, and the response to a field from HSE06, in our DFT code. The log of the vibrations tells of the spins and the U.

Light and a polar vibration of the same frequency mix into a phonon polariton. Its wave vector is k = 2πν√ε(ν), where ε(ν) is ε∞ plus each mode's S/(ν₀² − ν²). The strengths S follow from the Born charges and the modes, and are printed in the log of the infrared spectrum.

With ε∞ of 4.056, 4.287 and 4.031 along x, y and z, and without damping, these give the following. A dash marks a negative permittivity, at which no wave travels. Only the diagonal is used, which is approximate in a crystal of this low symmetry.

| cm⁻¹ | ε xx | ε yy | ε zz | k/2π along x, y, z's fields (cm⁻¹) |
| --- | --- | --- | --- | --- |
| 20.4 | 7.79 | 6.11 | 6.50 | 57 50 52 |
| 40.4 | 8.52 | 6.30 | 6.63 | 118 101 104 |
| 60.4 | 12.12 | 7.15 | 6.90 | 210 162 159 |
| 80.4 | 2.87 | 4.53 | 7.04 | 136 171 213 |
| 100.4 | 8.51 | 5.77 | 12.09 | 293 241 349 |
| 120.4 | 7.84 | 5.49 | 5.94 | 337 282 293 |
| 140.4 | 6.72 | 8.03 | 6.45 | 364 398 357 |
| 160.4 | 6.14 | 5.12 | 5.97 | 397 363 392 |
| 180.4 | 19.89 | 6.88 | 9.33 | 805 473 551 |
| 200.4 | 0.91 | 5.80 | 1.25 | 191 483 224 |
| 220.4 | 7.51 | 9.25 | 19.81 | 604 670 981 |
| 240.4 | -27.74 | -1.62 | -156.53 | – – – |
| 260.4 | 6.02 | 6.58 | 4.46 | 639 668 550 |
| 280.4 | 23.45 | 8.75 | 43.22 | 1358 829 1843 |
| 300.4 | 4.59 | 7.14 | 3.35 | 644 803 550 |
| 320.4 | 3.56 | 10.26 | 3.46 | 605 1026 596 |
| 340.4 | 5.76 | 4.01 | 4.64 | 817 681 734 |
| 360.4 | 3.22 | 4.66 | 4.78 | 647 778 788 |
| 380.4 | 3.48 | 4.89 | 5.65 | 710 841 904 |
| 400.4 | 5.43 | 6.26 | 7.24 | 933 1002 1077 |
| 420.4 | 3.40 | 5.33 | 7.30 | 775 971 1136 |
| 440.4 | 3.36 | -5.94 | -10.75 | 807 – – |
| 460.4 | 5.40 | 3.74 | 10.42 | 1070 891 1486 |
| 480.4 | 5.74 | 4.75 | -0.64 | 1151 1047 – |
| 500.4 | 9.61 | 6.06 | 4.73 | 1551 1231 1088 |
| 520.4 | -1.30 | -22.83 | -0.50 | – – – |
| 540.4 | -5.68 | -4.90 | 2.59 | – – 869 |
| 560.4 | -1868.89 | -44.02 | -9.24 | – – – |
| 580.4 | 0.66 | 5.28 | 3.44 | 471 1333 1076 |
| 600.4 | 2.07 | 20.18 | 9.45 | 864 2697 1846 |
| 620.4 | 2.53 | 0.67 | 1.95 | 986 507 866 |
| 640.4 | 2.91 | 2.45 | 2.75 | 1092 1003 1062 |
| 660.4 | 3.37 | 3.16 | 3.09 | 1212 1173 1161 |
| 680.4 | 2.67 | 3.05 | 3.17 | 1112 1189 1211 |
| 700.4 | 3.12 | 3.42 | 3.35 | 1238 1295 1282 |
| 720.4 | 3.28 | 3.59 | 3.47 | 1305 1365 1342 |
| 740.4 | 3.38 | 3.71 | 3.56 | 1362 1427 1398 |
| 760.4 | 3.46 | 3.81 | 3.64 | 1415 1484 1451 |
| 780.4 | 3.53 | 3.89 | 3.71 | 1466 1539 1504 |
| 800.4 | 3.58 | 3.96 | 3.78 | 1515 1593 1556 |
| 820.4 | 3.63 | 4.02 | 3.84 | 1564 1645 1607 |
| 840.4 | 3.68 | 4.08 | 3.90 | 1612 1697 1659 |
| 860.4 | 3.72 | 4.13 | 3.96 | 1659 1749 1712 |
| 880.4 | 3.76 | 4.19 | 4.02 | 1706 1802 1765 |
| 900.4 | 3.79 | 4.24 | 4.08 | 1753 1855 1819 |
| 920.4 | 3.83 | 4.30 | 4.15 | 1801 1909 1876 |
| 940.4 | 3.87 | 4.37 | 4.24 | 1849 1966 1936 |
| 960.4 | 3.91 | 4.45 | 4.34 | 1898 2026 2000 |
| 980.4 | 3.95 | 4.55 | 4.47 | 1949 2091 2072 |
| 1000.4 | 4.01 | 4.68 | 4.64 | 2004 2165 2156 |
| 1020.4 | 4.10 | 4.89 | 4.92 | 2065 2256 2263 |
| 1040.4 | 4.24 | 5.25 | 5.41 | 2142 2384 2420 |
| 1060.4 | 4.56 | 6.13 | 6.60 | 2266 2625 2725 |
| 1080.4 | 6.59 | 11.68 | 14.18 | 2774 3692 4068 |
| 1100.4 | 2.22 | -0.36 | -2.26 | 1638 – – |
| 1120.4 | 3.22 | 2.39 | 1.49 | 2011 1731 1366 |
| 1140.4 | 3.47 | 3.05 | 2.39 | 2124 1992 1763 |
| 1160.4 | 3.59 | 3.35 | 2.80 | 2197 2125 1942 |
| 1180.4 | 3.65 | 3.53 | 3.04 | 2256 2217 2057 |
| 1200.4 | 3.70 | 3.64 | 3.19 | 2309 2291 2144 |
| 1220.4 | 3.73 | 3.72 | 3.30 | 2358 2355 2217 |
| 1240.4 | 3.76 | 3.79 | 3.38 | 2406 2413 2281 |
| 1260.4 | 3.78 | 3.83 | 3.45 | 2452 2468 2340 |
| 1280.4 | 3.80 | 3.87 | 3.50 | 2496 2520 2395 |
| 1300.4 | 3.82 | 3.91 | 3.54 | 2541 2570 2447 |
| 1320.4 | 3.83 | 3.93 | 3.58 | 2584 2619 2498 |
| 1340.4 | 3.84 | 3.96 | 3.61 | 2627 2666 2546 |
| 1360.4 | 3.85 | 3.98 | 3.64 | 2670 2713 2594 |
| 1380.4 | 3.86 | 4.00 | 3.66 | 2713 2759 2641 |
| 1400.4 | 3.87 | 4.01 | 3.68 | 2755 2805 2687 |

Where some of the whole tensor's principal values are negative and others positive the crystal is hyperbolic, and guides light on cones. These are the ranges over which the number of negative values stays the same, leaving out those narrower than 3 cm⁻¹:

| From (cm⁻¹) | To (cm⁻¹) | Signs |
| --- | --- | --- |
| 71 | 79 | one principal value negative |
| 103 | 106 | one principal value negative |
| 185 | 189 | one principal value negative |
| 222 | 225 | one principal value negative |
| 248 | 255 | one principal value negative |
| 270 | 274 | one principal value negative |
| 281 | 291 | one principal value negative |
| 293 | 297 | one principal value negative |
| 306 | 313 | one principal value negative |
| 349 | 353 | one principal value negative |
| 413 | 419 | one principal value negative |
| 438 | 450 | one principal value negative |
| 470 | 485 | one principal value negative |
| 510 | 519 | one principal value negative |
| 520 | 523 | two negative |
| 523 | 526 | one principal value negative |
| 538 | 545 | one principal value negative |
| 549 | 557 | one principal value negative |
| 561 | 577 | one principal value negative |
| 604 | 623 | one principal value negative |
| 1088 | 1130 | one principal value negative |

A flat face binds a surface polariton near where ε rises through −1, and a small sphere resonates where it rises through −2. Taking each axis as if it were isotropic, and leaving out crossings that lie within 1 cm⁻¹ of a mode with strength along that axis:

| Axis | ε = −1 (cm⁻¹) | ε = −2 (cm⁻¹) |
| --- | --- | --- |
| x | 76, 111, 184, 188, 250, 272, 285, 308, 351, 414, 516, 542, 551, 572, 673, 1092 | 76, 111, 184, 188, 250, 272, 285, 307, 351, 414, 516, 541, 550, 569, 1091 |
| y | 73, 271, 294, 309, 324, 414, 443, 523, 542, 614, 1099 | 73, 294, 309, 324, 414, 442, 523, 541, 613, 1097 |
| z | 104, 111, 224, 242, 252, 288, 293, 307, 414, 444, 468, 480, 518, 550, 608, 1104 | 104, 111, 224, 242, 251, 287, 293, 307, 443, 468, 478, 517, 550, 607, 1101 |

With a break of under 0.5 cm⁻¹ taken as none, the widest band in which ε is under −1 is 560.4–571.6 cm⁻¹ along x, 603.4–614.5 cm⁻¹ along y and 1087.8–1103.7 cm⁻¹ along z. Such a band can end within 1 cm⁻¹ of a mode, and so at a crossing that the table leaves out.

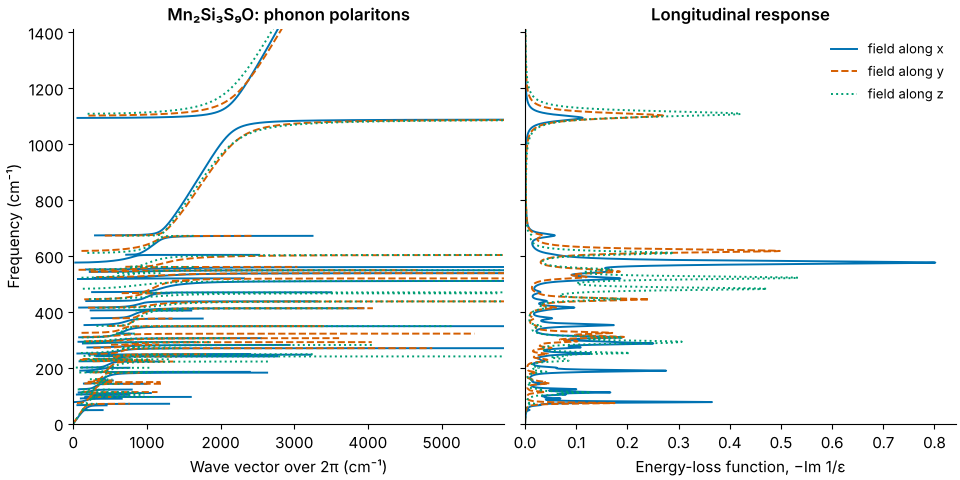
Left: the dispersion of light in polymorph F1 of Mn2Si3S9O, without damping, for a field along each Cartesian axis. No wave travels where a curve is missing. Right: the energy-loss function with the assumed widths, which peaks at the longitudinal frequencies.

The widest ranges over which it is hyperbolic without a break, on a grid with steps of 0.24 cm⁻¹, are 1088–1130, 604–623 and 561–577 cm⁻¹.

## Raman spectrum: polymorph F1 of Mn2Si3S9O

The state of this polymorph that was run is F1-1.

### The Raman tensors

A vibration scatters light if it changes the polarisability. The modes are from r²SCAN+rVV10 with a Hubbard U of 3.35 eV on Mn. Each allowed mode was frozen in, by 0.03 Å for the atom that moves most and in both senses, and ε∞ was calculated for both in HSE06, in our DFT code, on a mesh of 3×3×2 k-points. The slope of the polarisability is V/4π times that of ε∞, and was averaged over the symmetry. This took the place of third-order perturbation theory, which was used only without spin.

The log of the vibrations tells of the spins and the U.

Our DFT code returned these values of ε∞, as xx, yy, zz, yz, xz and xy, with the normal coordinate Q in Å √amu:

| cm⁻¹ | Symmetry | Q | At +Q | At −Q |
| --- | --- | --- | --- | --- |
| 48.3 | A | 0.3550 | 4.036868 4.253713 3.988802 0.381780 0.275699 0.041268 | 4.033746 4.264966 3.991610 0.375685 0.278422 0.042693 |
| 65.4 | A | 0.4257 | 4.032186 4.256700 3.988701 0.380303 0.276944 0.041168 | 4.038563 4.262035 3.992024 0.377388 0.276979 0.042683 |
| 71.0 | A | 0.3695 | 4.037696 4.252953 3.988931 0.376992 0.277852 0.042609 | 4.032489 4.265822 3.991304 0.380630 0.276188 0.041232 |
| 89.1 | A | 0.4156 | 4.039051 4.254541 3.991978 0.384825 0.272337 0.039576 | 4.031940 4.264552 3.989147 0.372722 0.281690 0.044199 |
| 95.3 | A | 0.4307 | 4.038216 4.257377 3.985284 0.372530 0.280285 0.042423 | 4.032844 4.261998 3.996184 0.385380 0.274025 0.041496 |
| 102.8 | A | 0.4035 | 4.032589 4.265410 3.984493 0.375950 0.278394 0.040975 | 4.038086 4.253585 3.996471 0.381801 0.275884 0.042734 |
| 109.3 | A | 0.2410 | 4.037735 4.262042 3.991964 0.382719 0.275912 0.041149 | 4.032688 4.256482 3.988401 0.374866 0.278308 0.042752 |
| 112.8 | A | 0.3441 | 4.034412 4.259770 3.991443 0.378433 0.276803 0.041384 | 4.036507 4.259203 3.989555 0.379250 0.277588 0.042442 |
| 121.8 | A | 0.4164 | 4.036860 4.256744 3.998740 0.380312 0.277349 0.041910 | 4.034089 4.262747 3.982603 0.377182 0.276798 0.042122 |
| 142.5 | A | 0.3604 | 4.038474 4.254783 3.990219 0.374677 0.272922 0.039593 | 4.032539 4.264474 3.990282 0.382857 0.281329 0.044327 |
| 148.6 | A | 0.3487 | 4.042149 4.259813 3.993856 0.384462 0.275975 0.038596 | 4.029267 4.259420 3.986824 0.373067 0.278043 0.045222 |
| 154.0 | A | 0.3963 | 4.036532 4.270408 3.996267 0.379900 0.284471 0.040501 | 4.034911 4.249466 3.985123 0.377695 0.269901 0.043218 |
| 158.4 | A | 0.4194 | 4.032125 4.257648 3.988970 0.379886 0.280668 0.046189 | 4.039301 4.262169 3.992681 0.378502 0.274093 0.037749 |
| 182.3 | A | 0.3275 | 4.039591 4.263446 4.001566 0.380105 0.278851 0.040777 | 4.031468 4.255700 3.979435 0.377699 0.275530 0.043147 |
| 185.1 | A | 0.4660 | 4.034219 4.250436 3.995029 0.379575 0.281974 0.042355 | 4.038353 4.270182 3.987636 0.378547 0.272777 0.042277 |
| 199.8 | A | 0.3943 | 4.033880 4.259363 3.981502 0.379831 0.279219 0.046021 | 4.038619 4.260718 4.001147 0.377749 0.275569 0.037524 |
| 222.1 | A | 0.3636 | 4.037187 4.273448 3.985975 0.381009 0.276850 0.037764 | 4.034525 4.248126 3.995821 0.377170 0.277617 0.045636 |
| 227.3 | A | 0.4228 | 4.031831 4.254374 4.000150 0.384400 0.277615 0.041942 | 4.041252 4.267317 3.982934 0.373757 0.276828 0.041932 |
| 230.1 | A | 0.3395 | 4.035909 4.257113 3.983634 0.374523 0.271639 0.047877 | 4.036247 4.263590 3.998492 0.383265 0.282745 0.036260 |
| 240.3 | A | 0.2954 | 4.026332 4.260668 3.995645 0.379084 0.282083 0.043888 | 4.045493 4.259178 3.986561 0.379017 0.272582 0.040335 |
| 246.5 | A | 0.3043 | 4.032456 4.263368 3.993215 0.381937 0.275980 0.034812 | 4.039064 4.257326 3.989267 0.376898 0.278687 0.049417 |
| 248.2 | A | 0.2410 | 4.035829 4.271464 3.987019 0.375626 0.278077 0.035579 | 4.035020 4.247898 3.994073 0.381849 0.276079 0.048440 |
| 269.7 | A | 0.3801 | 4.045152 4.247247 3.985857 0.373998 0.274433 0.039578 | 4.028281 4.274800 3.997701 0.384478 0.279916 0.044413 |
| 281.4 | A | 0.2579 | 4.034720 4.259735 3.991461 0.378666 0.270984 0.044025 | 4.036864 4.259500 3.989527 0.379016 0.283446 0.040049 |
| 291.5 | A | 0.2721 | 4.043222 4.267251 3.991050 0.373651 0.277144 0.043317 | 4.028512 4.252027 3.990426 0.384253 0.277188 0.040910 |
| 305.6 | A | 0.2086 | 4.040363 4.260013 3.993531 0.378347 0.278543 0.044327 | 4.030939 4.259320 3.987571 0.379061 0.275635 0.039934 |
| 321.8 | A | 0.2397 | 4.047599 4.269794 3.996122 0.380480 0.278125 0.041655 | 4.023649 4.249961 3.985700 0.376879 0.275983 0.042533 |
| 348.6 | A | 0.2935 | 4.061258 4.261267 3.999075 0.379337 0.274721 0.048342 | 4.012132 4.260277 3.982957 0.378072 0.279536 0.035627 |
| 375.8 | A | 0.3666 | 4.008379 4.223472 3.969712 0.378137 0.274661 0.050990 | 4.065689 4.299800 4.013696 0.380413 0.280453 0.033022 |
| 404.5 | A | 0.3874 | 4.034800 4.270959 4.002875 0.382739 0.279260 0.045333 | 4.040034 4.252951 3.982588 0.376020 0.276668 0.038585 |
| 412.7 | A | 0.3631 | 4.025015 4.242751 3.990579 0.387395 0.277937 0.041653 | 4.048208 4.281242 3.995407 0.372450 0.276785 0.042686 |
| 437.3 | A | 0.2698 | 4.035812 4.264959 4.006630 0.399554 0.277085 0.043128 | 4.035651 4.267971 3.979959 0.365022 0.278539 0.042298 |
| 466.2 | A | 0.3000 | 4.045677 4.295292 4.018943 0.383034 0.275984 0.037066 | 4.026979 4.231396 3.967502 0.376971 0.279491 0.047675 |
| 469.6 | A | 0.3021 | 4.046415 4.288592 4.030182 0.399430 0.281177 0.039841 | 4.025949 4.234795 3.958428 0.362667 0.274140 0.044632 |
| 510.4 | A | 0.2396 | 4.032852 4.268919 3.995972 0.378639 0.279403 0.043317 | 4.039485 4.251807 3.987505 0.380003 0.276122 0.040818 |
| 519.5 | A | 0.2430 | 4.039636 4.256093 3.993399 0.378631 0.281831 0.042553 | 4.032790 4.264225 3.989738 0.379971 0.273366 0.041798 |
| 538.2 | A | 0.2231 | 4.030214 4.251179 3.992580 0.383560 0.276286 0.042735 | 4.042510 4.268912 3.988699 0.374057 0.278521 0.040340 |
| 548.6 | A | 0.2260 | 4.036738 4.265154 4.000857 0.386626 0.274539 0.042071 | 4.035414 4.254991 3.981152 0.371516 0.280141 0.042034 |
| 560.4 | A | 0.3085 | 4.037129 4.257426 3.990661 0.379984 0.277334 0.034188 | 4.036222 4.264612 3.992369 0.378522 0.277479 0.050114 |
| 603.4 | A | 0.2673 | 4.044313 4.263544 3.991572 0.379702 0.272929 0.042021 | 4.028185 4.258082 3.991389 0.378758 0.281787 0.042090 |
| 671.6 | A | 0.2372 | 4.027744 4.254328 3.990650 0.373140 0.272752 0.045915 | 4.044002 4.265964 3.991795 0.383938 0.281181 0.038503 |
| 1087.8 | A | 0.1338 | 4.036036 4.257221 3.986934 0.379357 0.276330 0.041786 | 4.034241 4.261075 3.993142 0.378724 0.278178 0.041932 |

The mean of a mode's two senses misses the relaxed cell's ε∞ by up to 0.041, mostly because these runs sample the k-points differently. What the two senses share cancels in their difference.

So the Raman tensors, in Å²/√amu, are as follows, with one for each partner of a degenerate mode.

| cm⁻¹ | Symmetry | xx | yy | zz | yz | xz | xy |
| --- | --- | --- | --- | --- | --- | --- | --- |
| 48.3 | A | 0.121 | -0.437 | -0.109 | 0.237 | -0.106 | -0.055 |
| 65.4 | A | -0.207 | -0.173 | -0.108 | 0.094 | -0.001 | -0.049 |
| 71.0 | A | 0.194 | -0.481 | -0.089 | -0.136 | 0.062 | 0.051 |
| 89.1 | A | 0.236 | -0.332 | 0.094 | 0.402 | -0.311 | -0.153 |
| 95.3 | A | 0.172 | -0.148 | -0.349 | -0.412 | 0.201 | 0.030 |
| 102.8 | A | -0.188 | 0.404 | -0.410 | -0.200 | 0.086 | -0.060 |
| 109.3 | A | 0.289 | 0.318 | 0.204 | 0.449 | -0.137 | -0.092 |
| 112.8 | A | -0.084 | 0.023 | 0.076 | -0.033 | -0.031 | -0.042 |
| 121.8 | A | 0.092 | -0.199 | 0.535 | 0.104 | 0.018 | -0.007 |
| 142.5 | A | 0.227 | -0.371 | -0.002 | -0.313 | -0.322 | -0.181 |
| 148.6 | A | 0.510 | 0.016 | 0.278 | 0.451 | -0.082 | -0.262 |
| 154.0 | A | 0.056 | 0.729 | 0.388 | 0.077 | 0.507 | -0.095 |
| 158.4 | A | -0.236 | -0.149 | -0.122 | 0.046 | 0.216 | 0.278 |
| 182.3 | A | 0.342 | 0.326 | 0.932 | 0.101 | 0.140 | -0.100 |
| 185.1 | A | -0.122 | -0.585 | 0.219 | 0.030 | 0.272 | 0.002 |
| 199.8 | A | -0.166 | -0.047 | -0.687 | 0.073 | 0.128 | 0.297 |
| 222.1 | A | 0.101 | 0.961 | -0.374 | 0.146 | -0.029 | -0.299 |
| 227.3 | A | -0.307 | -0.422 | 0.562 | 0.347 | 0.026 | 0.000 |
| 230.1 | A | -0.014 | -0.263 | -0.604 | -0.355 | -0.451 | 0.472 |
| 240.3 | A | -0.895 | 0.070 | 0.424 | 0.003 | 0.444 | 0.166 |
| 246.5 | A | -0.300 | 0.274 | 0.179 | 0.228 | -0.123 | -0.662 |
| 248.2 | A | 0.046 | 1.349 | -0.404 | -0.356 | 0.114 | -0.736 |
| 269.7 | A | 0.612 | -1.000 | -0.430 | -0.380 | -0.199 | -0.176 |
| 281.4 | A | -0.115 | 0.013 | 0.103 | -0.019 | -0.667 | 0.213 |
| 291.5 | A | 0.746 | 0.772 | 0.032 | -0.538 | -0.002 | 0.122 |
| 305.6 | A | 0.623 | 0.046 | 0.394 | -0.047 | 0.192 | 0.291 |
| 321.8 | A | 1.379 | 1.142 | 0.600 | 0.207 | 0.123 | -0.051 |
| 348.6 | A | 2.309 | 0.047 | 0.758 | 0.059 | -0.226 | 0.598 |
| 375.8 | A | -2.157 | -2.872 | -1.655 | -0.086 | -0.218 | 0.676 |
| 404.5 | A | -0.186 | 0.641 | 0.723 | 0.239 | 0.092 | 0.240 |
| 412.7 | A | -0.881 | -1.462 | -0.183 | 0.568 | 0.044 | -0.039 |
| 437.3 | A | 0.008 | -0.154 | 1.364 | 1.766 | -0.074 | 0.042 |
| 466.2 | A | 0.860 | 2.939 | 2.366 | 0.279 | -0.161 | -0.488 |
| 469.6 | A | 0.935 | 2.457 | 3.277 | 1.679 | 0.321 | -0.219 |
| 510.4 | A | -0.382 | 0.985 | 0.488 | -0.079 | 0.189 | 0.144 |
| 519.5 | A | 0.389 | -0.462 | 0.208 | -0.076 | 0.481 | 0.043 |
| 538.2 | A | -0.761 | -1.097 | 0.240 | 0.588 | -0.138 | 0.148 |
| 548.6 | A | 0.081 | 0.620 | 1.203 | 0.922 | -0.342 | 0.002 |
| 560.4 | A | 0.041 | -0.321 | -0.076 | 0.065 | -0.007 | -0.712 |
| 603.4 | A | 0.833 | 0.282 | 0.009 | 0.049 | -0.457 | -0.004 |
| 671.6 | A | -0.946 | -0.677 | -0.067 | -0.628 | -0.490 | 0.431 |
| 1087.8 | A | 0.185 | -0.397 | -0.640 | 0.065 | -0.191 | -0.015 |

### The lines of a powder

A powder sees only a tensor's mean a and its anisotropy γ, summed in squares over any partners. The activity, here for each primitive cell, is 45a² + 7γ², and the depolarisation ratio is 3γ²/(45a² + 4γ²), which is 0.75 unless the mode keeps the whole symmetry. For the strongest line, at 376 cm⁻¹ (A), a² = 4.9647 and γ² = 2.6589 Å⁴/amu, so 45a² + 7γ² = 242.03. A line's area is the activity times (ν₀ − ν)⁴ (n + 1)/ν, where ν₀ is the laser's 18,797 cm⁻¹ and n is the mode's occupation, here 0.197 at 300 K. These modes include polar ones. Light that is sent straight back makes a wave along its own path, whose field mixes those modes and moves some of their scattering to other frequencies. So the waves were found for 300 directions, and each one's scattering was shared among the modes that it is made of, with a weight of 1/(1 + (Δ/15 cm⁻¹)⁴) for its distance Δ from each. That usually lowers a polar line's activity, and mixing can raise it. The depolarisation ratios are those of the plain tensors. For this line the activity that is seen becomes 232.93. As the share of the light that is sent straight back, this line's is 144 × 10⁻⁹ per cm and steradian.

| cm⁻¹ | Symmetry | a² | γ² | Activity (Å⁴/amu) | Activity seen | Depolarisation | Area (strongest = 100) | Kinetic energy and motion |
| --- | --- | --- | --- | --- | --- | --- | --- | --- |
| 48.3 | A | 0.0201 | 0.448 | 4.04 | 4.09 | 0.50 | 59.2 | S 78% |
| 65.4 | A | 0.0264 | 0.0416 | 1.48 | 1.42 | 0.09 | 11.6 | S 60%, Mn 31% |
| 71.0 | A | 0.0156 | 0.420 | 3.64 | 3.95 | 0.53 | 27.7 | S 51%, Mn 42% |
| 89.1 | A | 0 | 1.11 | 7.75 | 7.55 | 0.75 | 35.0 | S 52%, Mn 41% |
| 95.3 | A | 0.0117 | 0.839 | 6.40 | 7.10 | 0.65 | 29.0 | S 57%, Mn 31% |
| 102.8 | A | 0.0041 | 0.684 | 4.98 | 5.63 | 0.70 | 20.1 | S 55%, Mn 39% |
| 109.3 | A | 0.0731 | 0.698 | 8.18 | 6.28 | 0.34 | 20.1 | S 73%, Mn 23% |
| 112.8 | A | 0 | 0.0314 | 0.221 | 0.694 | 0.74 | 2.1 | S 73%, Mn 24% |
| 121.8 | A | 0.0203 | 0.443 | 4.01 | 3.80 | 0.49 | 10.0 | S 61%, Si 16% |
| 142.5 | A | 0.0024 | 0.977 | 6.95 | 6.91 | 0.73 | 13.9 | S 61%, Mn 26% |
| 148.6 | A | 0.0717 | 1.02 | 10.4 | 10.1 | 0.42 | 18.8 | S 74%, Mn 17% |
| 154.0 | A | 0.153 | 1.16 | 15.0 | 14.9 | 0.30 | 26.2 | S 56%, Si 28% |
| 158.4 | A | 0.0286 | 0.389 | 4.00 | 4.04 | 0.41 | 6.8 | S 66%, Si 16% |
| 182.3 | A | 0.285 | 0.477 | 16.2 | 13.8 | 0.10 | 18.2 | S 56%, Mn 28% |
| 185.1 | A | 0.0265 | 0.713 | 6.18 | 9.27 | 0.53 | 12.0 | S 63%, Si 20% |
| 199.8 | A | 0.0901 | 0.678 | 8.80 | 10.2 | 0.30 | 11.5 | S 60%, Si 21% |
| 222.1 | A | 0.0526 | 1.71 | 14.3 | 14.0 | 0.56 | 13.4 | S 75%, Mn 21% |
| 227.3 | A | 0.0031 | 1.23 | 8.77 | 7.95 | 0.73 | 7.3 | S 71%, Si 17% |
| 230.1 | A | 0.0862 | 1.92 | 17.3 | 21.8 | 0.50 | 19.7 | S 66% |
| 240.3 | A | 0.0179 | 2.07 | 15.3 | 15.5 | 0.68 | 13.1 | S 77% |
| 246.5 | A | 0.0026 | 1.80 | 12.7 | 13.9 | 0.74 | 11.3 | S 77% |
| 248.2 | A | 0.109 | 4.53 | 36.6 | 28.2 | 0.59 | 22.6 | S 46%, O 25%, Mn 22% |
| 269.7 | A | 0.0743 | 2.65 | 21.9 | 20.9 | 0.57 | 14.7 | S 65%, Si 26% |
| 281.4 | A | 0 | 1.51 | 10.5 | 10.0 | 0.75 | 6.6 | S 72%, Mn 19% |
| 291.5 | A | 0.267 | 1.44 | 22.1 | 23.5 | 0.24 | 14.7 | S 73%, Mn 17% |
| 305.6 | A | 0.126 | 0.625 | 10.0 | 8.22 | 0.23 | 4.8 | S 50%, O 33% |
| 321.8 | A | 1.08 | 0.660 | 53.3 | 51.8 | 0.04 | 27.9 | S 59%, O 25% |
| 348.6 | A | 1.08 | 5.25 | 85.3 | 90.3 | 0.23 | 43.3 | S 77% |
| 375.8 | A | 4.96 | 2.66 | 242 | 233 | 0.03 | 100.0 | S 89% |
| 404.5 | A | 0.154 | 1.13 | 14.8 | 15.5 | 0.30 | 6.0 | S 82% |
| 412.7 | A | 0.710 | 2.21 | 47.4 | 48.6 | 0.16 | 18.3 | S 83%; stretches Si–S |
| 437.3 | A | 0.165 | 11.5 | 87.6 | 86.3 | 0.65 | 29.9 | S 88%; stretches S–S |
| 466.2 | A | 4.22 | 4.48 | 221 | 284 | 0.06 | 90.2 | S 87%; stretches S–S |
| 469.6 | A | 4.94 | 13.1 | 314 | 241 | 0.14 | 75.8 | S 65%, Si 35%; stretches Si–S |
| 510.4 | A | 0.132 | 1.62 | 17.3 | 12.9 | 0.39 | 3.6 | Si 53%, S 47%; stretches Si–S |
| 519.5 | A | 0.0020 | 1.32 | 9.32 | 12.5 | 0.74 | 3.4 | Si 60%, S 39%; stretches Si–S |
| 538.2 | A | 0.291 | 2.61 | 31.4 | 32.2 | 0.33 | 8.4 | Si 63%, S 36%; stretches Si–S |
| 548.6 | A | 0.403 | 3.85 | 45.1 | 36.4 | 0.34 | 9.3 | Si 64%, S 35%; stretches Si–S |
| 560.4 | A | 0.0142 | 1.64 | 12.1 | 12.3 | 0.68 | 3.0 | Si 65%, S 35%; stretches Si–S |
| 603.4 | A | 0.140 | 1.16 | 14.5 | 10.5 | 0.32 | 2.4 | Si 69%, S 30%; stretches Si–S |
| 671.6 | A | 0.317 | 3.07 | 35.8 | 35.8 | 0.35 | 7.0 | Si 89%; stretches Si–O symmetrically |
| 1087.8 | A | 0.0808 | 0.662 | 8.27 | 5.43 | 0.32 | 0.6 | O 80%, Si 19%; stretches Si–O out of phase |

The Raman tensors are static ones, which hold for a laser well below the crystal's electronic transitions. On its k-mesh, r²SCAN+rVV10+U gives a gap of 2.40 eV and a smallest direct gap of 2.43 eV. The HSE06 run for the field gives a gap of 3.03 eV on its own mesh. The laser's 2.33 eV is 0.07 eV below the smallest calculated gap, where the approach to resonance can already strengthen some lines more than others.

These gaps are only a guide to where absorption starts, since semilocal functionals tend to make gaps too small, a k-mesh can miss the band edges, and excitons are left out. The modes' frequencies and symmetries don't depend on the laser, but the strengths are those of scattering far from resonance, and a spectrum measured with this laser may have different ones.

A band gap doesn't give the energies of any transitions within the d shell of Mn, which can lie below it. One near the laser's energy could change the lines' strengths.

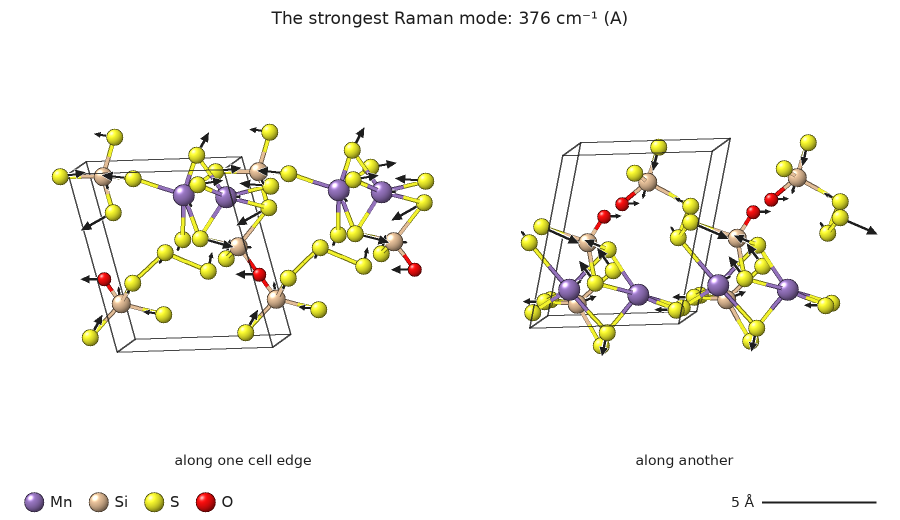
The strongest Raman mode of polymorph F1 of Mn2Si3S9O, at 376 cm⁻¹ (A). Its kinetic energy and motion: S 89%. The arrows give the atoms' displacements, much enlarged and seen along two edges of the cell. Those under 15% of the largest are left out.

With each line a Lorentzian of 6 cm⁻¹, an assumed width, the spectrum's peaks are as follows, in % of the tallest.

| cm⁻¹ | Height |
| --- | --- |
| 48 | 47.1 |
| 71 | 25.9 |
| 89 | 33.9 |
| 95 | 31.6 |
| 103 | 23.8 |
| 109 | 21.8 |
| 122 | 10.7 |
| 143 | 16.3 |
| 149 | 22.9 |
| 154 | 27.0 |
| 183 | 21.0 |
| 200 | 10.8 |
| 222 | 15.2 |
| 230 | 22.0 |
| 241 | 16.6 |
| 248 | 27.4 |
| 270 | 13.1 |
| 282 | 7.6 |
| 292 | 13.0 |
| 306 | 5.7 |
| 322 | 22.9 |
| 348 | 35.2 |
| 376 | 78.7 |
| 405 | 7.9 |
| 413 | 16.2 |
| 437 | 25.1 |
| 467 | 100.0 |
| 510 | 4.0 |
| 520 | 3.8 |
| 538 | 7.6 |
| 548 | 8.2 |
| 560 | 3.2 |
| 604 | 2.0 |
| 672 | 5.5 |
| 1088 | 0.5 |

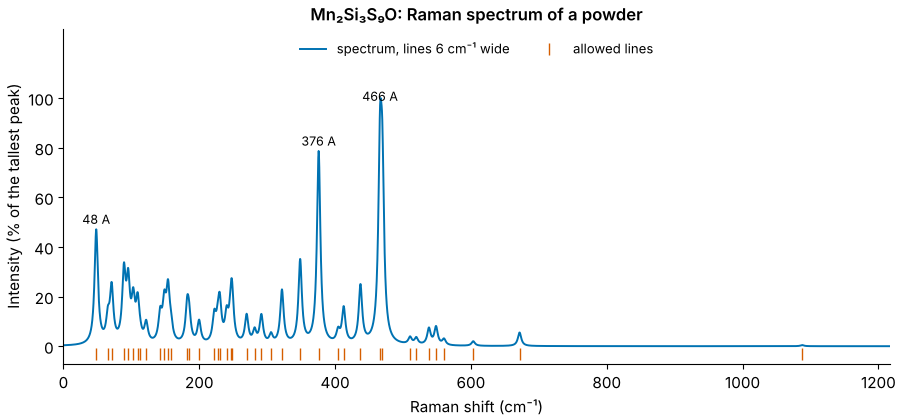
The Stokes Raman spectrum of a powder of polymorph F1 of Mn2Si3S9O, for a laser at 532 nm and 300 K, with resonance left out, with an assumed width of 6 cm⁻¹. The ticks mark every real line that symmetry allows.

### Error bars

Strong modes were repeated from a mesh of 4×4×3, which returned:

| cm⁻¹ | Symmetry | Q | At +Q | At −Q |
| --- | --- | --- | --- | --- |
| 469.6 | A | 0.3021 | 4.068318 4.317148 4.073793 0.399365 0.281752 0.037713 | 4.046893 4.261420 3.997581 0.361671 0.273932 0.042863 |
| 89.1 | A | 0.4156 | 4.060513 4.281944 4.033173 0.384299 0.272334 0.037617 | 4.053238 4.292153 4.030215 0.372051 0.281973 0.042267 |

For the mode at 470 cm⁻¹ (A), the tensor above, which is averaged over the symmetry, has a summed square of 23.58 Å⁴/amu. Times (8πQ/V)², with V = 346.76 Å³, that is 0.01131 for the change in ε∞. The repeat gives 0.01239, which differs by 10%, rounded up. For the mode at 89 cm⁻¹ (A), the tensor above, which is averaged over the symmetry, has a summed square of 0.7379 Å⁴/amu. Times (8πQ/V)², with V = 346.76 Å³, that is 0.0006694 for the change in ε∞. The repeat gives 0.000695, which differs by 4%, rounded up. So the strengths aren't converged with the k-points, and may be off by more than this. The order of the strongest lines isn't certain.

The error bars are numerical, and rounded up. They leave out the functional's own error, which is usually the larger, and all effects of temperature.


```
Our DFT code, HSE06 with spin, ε∞ of a frozen mode: 15 atoms (P1 at rest), 3×3×2 k-points, 500 eV, 32 s (median of 84 runs) on one NVIDIA GB200 GPU
Our DFT code, HSE06 with spin, ε∞ of a frozen mode, from a finer mesh: 15 atoms (P1 at rest), 4×4×3 k-points, 500 eV, 79 s (median of 4 runs) on one NVIDIA GB200 GPU
```

### Limits

The polarisability is the static one. Widths are assumed, and overtones and longitudinal lines are left out.

Further known sources of error: the mesh of k-points or wave vectors.

## The vibrations under pressure: polymorph F1 of Mn2Si3S9O

The state of this polymorph that was run is F1-1.

The modes are from r²SCAN+rVV10 with a Hubbard U of 3.35 eV on Mn, in our DFT code. The log of the vibrations tells of the spins and the U.

Pressure shortens bonds and usually raises their frequencies, and a mode that falls instead may point to a coming distortion. The elastic constants and the atoms' shifts under strain, from strained cells, gave the cell and the atoms for a small pressure of each sign. Each of those cells then had its force constants calculated as the relaxed one had, by displacements of 0.015 Å in r²SCAN+rVV10 with a Hubbard U of 3.35 eV on Mn, in our DFT code.

### The squeezed cell

Its vectors, as rows in Å, are:

```
 6.7741   0.0113   0.0113
-2.5781   6.5401  -0.0078
-0.9675  -2.2273   7.7277
```

It returned this stress in GPa, positive in tension:

```
-0.2214   0.0040   0.0009
 0.0040  -0.2176  -0.0015
 0.0009  -0.0015  -0.2212
```

So its pressure is +0.2198 GPa from the relaxed cell's 0.0003, at a volume -1.20% from it. The largest force left on an atom is 4.6 meV/Å. Its displaced cells returned these forces in eV/Å, with the shifts in Å:

```
at rest
O1 -0.00184 0.00001 -0.00109
Si1 0.00226 0.00296 -0.00024
Si2 -0.00204 0.00047 0.00061
Si3 -0.00100 0.00221 0.00021
S1 0.00068 -0.00006 0.00118
S2 0.00206 -0.00339 -0.00094
S3 0.00082 0.00167 -0.00014
S4 -0.00246 0.00066 0.00119
S5 -0.00026 -0.00005 -0.00024
S6 -0.00074 -0.00077 -0.00017
S7 -0.00155 -0.00052 0.00045
S8 0.00120 -0.00156 -0.00286
S9 0.00043 -0.00059 -0.00021
Mn1 0.00175 0.00337 0.00126
Mn2 0.00070 -0.00441 0.00094

O1 moved by 0.01500 0.00003 0.00002
O1 -0.23533 -0.20025 0.24213
Si1 0.05975 0.06477 -0.07492
Si2 0.14112 0.10366 -0.12545
Si3 -0.00583 0.00206 0.00448
S1 0.00619 0.02214 -0.00948
S2 -0.00169 -0.00284 -0.00504
S3 0.00205 0.00242 0.00008
S4 -0.00086 0.00406 -0.01233
S5 0.01774 0.01951 0.00134
S6 0.00765 0.00314 -0.01977
S7 -0.00681 -0.00304 0.00189
S8 0.00141 -0.00190 -0.00354
S9 0.00974 -0.00984 -0.00673
Mn1 0.00066 -0.00020 0.00407
Mn2 0.00421 -0.00369 0.00324

O1 moved by -0.01500 -0.00003 -0.00002
O1 0.22566 0.19388 -0.23684
Si1 -0.05409 -0.05995 0.07581
Si2 -0.14080 -0.09544 0.11823
Si3 0.00373 0.00231 -0.00403
S1 -0.00498 -0.02250 0.01196
S2 0.00576 -0.00398 0.00319
S3 -0.00041 0.00094 -0.00035
S4 -0.00386 -0.00265 0.01468
S5 -0.01783 -0.01916 -0.00174
S6 -0.00908 -0.00474 0.01906
S7 0.00372 0.00218 -0.00118
S8 0.00101 -0.00123 -0.00218
S9 -0.00885 0.00852 0.00624
Mn1 0.00286 0.00694 -0.00152
Mn2 -0.00285 -0.00512 -0.00134

O1 moved by -0.00550 0.01395 -0.00002
O1 -0.09969 -0.22243 0.20141
Si1 0.03768 0.12583 -0.11679
Si2 0.03749 0.06876 -0.05277
Si3 0.00682 0.00742 0.01221
S1 0.00919 0.00573 -0.00480
S2 0.00123 0.01416 -0.02551
S3 -0.00085 -0.00025 -0.00255
S4 -0.00146 -0.00455 0.00112
S5 0.00779 0.00153 0.00093
S6 -0.00255 -0.00705 0.00412
S7 0.00114 0.01505 -0.02084
S8 -0.00046 -0.00118 -0.00459
S9 0.00411 -0.00459 -0.00136
Mn1 0.00382 0.00728 0.00486
Mn2 -0.00426 -0.00570 0.00454

O1 moved by 0.00550 -0.01395 0.00002
O1 0.09831 0.22536 -0.20855
Si1 -0.03646 -0.12164 0.12182
Si2 -0.04044 -0.06895 0.05337
Si3 -0.00885 -0.00296 -0.01174
S1 -0.00800 -0.00583 0.00716
S2 0.00285 -0.02052 0.02323
S3 0.00250 0.00359 0.00229
S4 -0.00337 0.00593 0.00113
S5 -0.00838 -0.00176 -0.00136
S6 0.00101 0.00548 -0.00435
S7 -0.00414 -0.01654 0.02226
S8 0.00285 -0.00195 -0.00113
S9 -0.00324 0.00348 0.00093
Mn1 -0.00032 -0.00056 -0.00239
Mn2 0.00569 -0.00313 -0.00271

O1 moved by -0.00179 -0.00412 0.01431
O1 0.30648 0.41555 -0.54241
Si1 -0.10366 -0.21424 0.27684
Si2 -0.14968 -0.12941 0.17701
Si3 0.00761 0.00655 -0.02192
S1 -0.00587 -0.01427 0.00843
S2 0.00384 -0.02778 0.02796
S3 -0.00071 -0.00054 0.00491
S4 -0.02221 -0.00697 0.03985
S5 -0.01010 -0.00717 -0.00460
S6 -0.02112 -0.00501 0.03044
S7 -0.00011 -0.02003 0.02057
S8 0.00075 -0.00224 0.00013
S9 -0.00632 0.00340 0.00137
Mn1 -0.00107 0.00810 -0.00922
Mn2 0.00219 -0.00595 -0.00938

O1 moved by 0.00179 0.00412 -0.01431
O1 -0.31489 -0.40692 0.52945
Si1 0.09691 0.19797 -0.25401
Si2 0.16168 0.14403 -0.18882
Si3 -0.00949 -0.00202 0.02233
S1 0.00705 0.01398 -0.00611
S2 0.00029 0.02149 -0.02995
S3 0.00232 0.00385 -0.00519
S4 0.01703 0.00834 -0.03657
S5 0.00935 0.00683 0.00424
S6 0.02009 0.00334 -0.03119
S7 -0.00288 0.01873 -0.01962
S8 0.00160 -0.00088 -0.00584
S9 0.00716 -0.00452 -0.00180
Mn1 0.00454 -0.00137 0.01175
Mn2 -0.00077 -0.00285 0.01130

Si1 moved by 0.01500 0.00003 0.00002
O1 0.05441 0.06247 -0.08129
Si1 -0.31812 -0.03271 0.03186
Si2 0.02420 0.02624 -0.01518
Si3 -0.00330 -0.00786 -0.00259
S1 0.12603 0.01881 0.05745
S2 0.00098 -0.00621 0.00033
S3 -0.00006 0.00193 0.00239
S4 0.02243 0.00652 0.00047
S5 -0.00219 -0.01350 -0.00863
S6 -0.00250 -0.00474 -0.00612
S7 0.09817 -0.08208 0.01004
S8 0.00443 -0.00076 -0.00343
S9 -0.00110 0.02782 -0.00311
Mn1 0.01252 0.00950 0.01332
Mn2 -0.01590 -0.00545 0.00447

Si1 moved by -0.01500 -0.00003 -0.00002
O1 -0.05944 -0.06186 0.07828
Si1 0.32921 0.04702 -0.02863
Si2 -0.02878 -0.02534 0.01632
Si3 0.00155 0.01235 0.00303
S1 -0.13251 -0.02232 -0.05866
S2 0.00314 -0.00050 -0.00219
S3 0.00165 0.00137 -0.00270
S4 -0.02751 -0.00577 0.00113
S5 0.00169 0.01352 0.00829
S6 0.00111 0.00318 0.00569
S7 -0.09835 0.07631 -0.00790
S8 -0.00207 -0.00238 -0.00230
S9 0.00202 -0.02950 0.00284
Mn1 -0.00899 -0.00279 -0.01064
Mn2 0.01728 -0.00331 -0.00258

Si1 moved by -0.00550 0.01395 -0.00002
O1 0.03699 0.12467 -0.12585
Si1 0.07766 -0.36250 0.12526
Si2 0.02223 0.01436 -0.02422
Si3 -0.02424 -0.00783 0.01282
S1 -0.02396 0.01425 -0.00457
S2 0.00259 -0.00257 -0.00741
S3 0.00512 0.00736 0.00180
S4 -0.00116 0.07543 0.05319
S5 -0.00307 -0.00139 0.00083
S6 -0.00657 0.00366 0.01489
S7 -0.11046 0.13440 -0.01025
S8 0.00465 -0.00266 -0.00286
S9 0.00663 0.01084 -0.00110
Mn1 -0.00009 -0.01318 -0.01613
Mn2 0.01370 0.00513 -0.01642

Si1 moved by 0.00550 -0.01395 0.00002
O1 -0.03751 -0.12292 0.11848
Si1 -0.08639 0.37385 -0.12696
Si2 -0.02630 -0.01355 0.02543
Si3 0.02220 0.01233 -0.01238
S1 0.02635 -0.01399 0.00714
S2 0.00154 -0.00418 0.00558
S3 -0.00349 -0.00401 -0.00207
S4 -0.00351 -0.07243 -0.04792
S5 0.00267 0.00130 -0.00131
S6 0.00514 -0.00523 -0.01542
S7 0.11617 -0.14457 0.01429
S8 -0.00228 -0.00046 -0.00287
S9 -0.00586 -0.01209 0.00080
Mn1 0.00365 0.01997 0.01873
Mn2 -0.01238 -0.01401 0.01844

Si1 moved by -0.00179 -0.00412 0.01431
O1 -0.09239 -0.19040 0.25432
Si1 0.07473 0.24864 -0.43309
Si2 -0.04467 -0.04683 0.06254
Si3 -0.01183 -0.00075 0.03043
S1 0.02539 0.00226 0.02702
S2 -0.00168 0.00429 -0.01244
S3 0.00419 0.00522 -0.00483
S4 -0.00370 0.04209 0.05220
S5 0.01085 0.00794 -0.00025
S6 0.00568 0.00024 -0.01733
S7 0.02910 -0.04651 0.02687
S8 0.00382 -0.00186 -0.00647
S9 -0.00957 -0.01052 -0.00222
Mn1 0.01182 -0.00172 0.01151
Mn2 -0.00174 -0.01209 0.01173

Si1 moved by 0.00179 0.00412 -0.01431
O1 0.09986 0.21257 -0.28022
Si1 -0.08327 -0.26818 0.45472
Si2 0.04099 0.04855 -0.06184
Si3 0.00995 0.00549 -0.02991
S1 -0.02328 -0.00190 -0.02419
S2 0.00577 -0.01108 0.01059
S3 -0.00251 -0.00195 0.00455
S4 -0.00126 -0.03832 -0.04769
S5 -0.01139 -0.00812 -0.00018
S6 -0.00719 -0.00186 0.01703
S7 -0.03158 0.04522 -0.02650
S8 -0.00144 -0.00127 0.00076
S9 0.01048 0.00929 0.00168
Mn1 -0.00827 0.00847 -0.00904
Mn2 0.00314 0.00308 -0.00980

Si2 moved by 0.01500 0.00003 0.00002
O1 0.13674 0.09386 -0.11413
Si1 0.02879 0.03936 -0.03118
Si2 -0.38016 -0.03759 0.10635
Si3 0.02275 0.00598 0.02146
S1 -0.00375 -0.01468 0.00102
S2 0.04508 -0.06581 0.00927
S3 -0.00149 -0.00411 -0.00651
S4 -0.00709 -0.00522 0.00225
S5 0.13043 0.02681 0.04791
S6 0.04989 -0.04658 -0.04090
S7 -0.00139 -0.01090 0.01119
S8 -0.00210 0.00167 -0.00364
S9 -0.01866 0.01633 0.00440
Mn1 0.00468 0.00513 -0.00538
Mn2 -0.00371 -0.00426 -0.00215

Si2 moved by -0.01500 -0.00003 -0.00002
O1 -0.14516 -0.10094 0.12039
Si1 -0.02419 -0.03358 0.03090
Si2 0.37560 0.04167 -0.11640
Si3 -0.02464 -0.00129 -0.02110
S1 0.00508 0.01446 0.00138
S2 -0.04157 0.06138 -0.01176
S3 0.00319 0.00734 0.00633
S4 0.00210 0.00652 0.00021
S5 -0.12480 -0.02437 -0.04425
S6 -0.05154 0.04402 0.03948
S7 -0.00171 0.00984 -0.01026
S8 0.00445 -0.00483 -0.00209
S9 0.01929 -0.01723 -0.00469
Mn1 -0.00129 0.00157 0.00787
Mn2 0.00520 -0.00459 0.00395

Si2 moved by -0.00550 0.01395 -0.00002
O1 0.03874 0.07025 -0.04943
Si1 0.01653 0.01311 -0.02577
Si2 0.10297 -0.35031 0.01859
Si3 -0.02180 -0.01918 -0.04440
S1 0.00154 0.00101 0.00384
S2 -0.07010 0.15260 -0.01369
S3 0.00504 0.01114 0.00424
S4 -0.00662 0.00768 0.01387
S5 -0.02062 0.01091 -0.00839
S6 -0.06106 0.10431 0.07523
S7 -0.00414 0.00037 -0.00398
S8 0.00898 -0.00292 0.00353
S9 0.00300 0.00752 0.00674
Mn1 -0.00439 -0.01035 0.00848
Mn2 0.01193 0.00384 0.01112

Si2 moved by 0.00550 -0.01395 0.00002
O1 -0.04316 -0.06903 0.04737
Si1 -0.01211 -0.00696 0.02508
Si2 -0.10165 0.34396 -0.00733
Si3 0.01966 0.02359 0.04454
S1 -0.00019 -0.00113 -0.00146
S2 0.06793 -0.14920 0.00826
S3 -0.00338 -0.00774 -0.00445
S4 0.00166 -0.00632 -0.01122
S5 0.01926 -0.01132 0.00727
S6 0.06234 -0.10972 -0.08140
S7 0.00106 -0.00147 0.00494
S8 -0.00663 -0.00023 -0.00924
S9 -0.00222 -0.00881 -0.00704
Mn1 0.00795 0.01712 -0.00603
Mn2 -0.01052 -0.01274 -0.00931

Si2 moved by -0.00179 -0.00412 0.01431
O1 -0.17040 -0.14967 0.18587
Si1 -0.02338 -0.03989 0.06574
Si2 0.16879 0.17481 -0.40243
Si3 0.00505 -0.00423 0.02623
S1 -0.00060 -0.00015 -0.00635
S2 0.02918 -0.05359 0.02465
S3 -0.00038 0.00055 -0.00497
S4 0.00280 0.00180 -0.01474
S5 0.02507 -0.00109 0.02352
S6 -0.03892 0.05386 0.07127
S7 -0.00411 0.00707 -0.01322
S8 -0.00011 -0.00085 -0.00752
S9 0.00394 0.01238 0.01384
Mn1 -0.00132 0.00031 0.01959
Mn2 0.00438 -0.00130 0.01848

Si2 moved by 0.00179 0.00412 -0.01431
O1 0.15085 0.13627 -0.17510
Si1 0.02725 0.04531 -0.06595
Si2 -0.15686 -0.15824 0.39228
Si3 -0.00722 0.00876 -0.02576
S1 0.00195 0.00003 0.00872
S2 -0.02598 0.04791 -0.02628
S3 0.00202 0.00280 0.00469
S4 -0.00767 -0.00044 0.01707
S5 -0.02560 0.00095 -0.02431
S6 0.03894 -0.05829 -0.07337
S7 0.00103 -0.00807 0.01412
S8 0.00244 -0.00228 0.00176
S9 -0.00309 -0.01352 -0.01417
Mn1 0.00490 0.00638 -0.01714
Mn2 -0.00295 -0.00756 -0.01661

Si3 moved by 0.01500 0.00003 0.00002
O1 -0.00666 0.00655 0.00911
Si1 -0.00007 -0.02293 -0.01938
Si2 0.02162 -0.01247 0.00639
Si3 -0.30563 -0.02392 -0.02762
S1 0.00254 0.00395 0.00050
S2 0.03581 0.01962 0.05436
S3 0.04427 0.05497 -0.00073
S4 0.06625 0.03912 -0.04608
S5 -0.00381 -0.00023 -0.00217
S6 -0.00335 0.00462 0.00361
S7 -0.00460 0.00659 -0.00088
S8 0.13357 -0.06785 0.00469
S9 0.00148 -0.00101 0.00000
Mn1 0.03348 0.01700 0.00882
Mn2 -0.01491 -0.02402 0.00936

Si3 moved by -0.01500 -0.00003 -0.00002
O1 0.00296 -0.00659 -0.01134
Si1 0.00468 0.02890 0.01889
Si2 -0.02587 0.01359 -0.00498
Si3 0.30869 0.02067 0.03113
S1 -0.00115 -0.00405 0.00186
S2 -0.03152 -0.02586 -0.05454
S3 -0.04219 -0.05193 0.00042
S4 -0.06846 -0.03634 0.04494
S5 0.00336 0.00010 0.00169
S6 0.00185 -0.00623 -0.00405
S7 0.00151 -0.00766 0.00183
S8 -0.13931 0.07074 -0.01152
S9 -0.00062 -0.00019 -0.00033
Mn1 -0.03018 -0.01048 -0.00647
Mn2 0.01627 0.01531 -0.00755

Si3 moved by -0.00550 0.01395 -0.00002
O1 -0.00019 0.00272 0.00074
Si1 -0.00627 -0.00121 -0.00139
Si2 -0.00740 -0.01466 -0.01308
Si3 0.09792 -0.30064 -0.00190
S1 0.00248 -0.00103 0.00009
S2 0.00467 0.03256 0.02191
S3 0.03417 0.15588 -0.00354
S4 0.00251 0.02280 0.00135
S5 -0.00314 -0.00042 -0.00585
S6 -0.00066 0.00037 0.00121
S7 -0.00149 0.00328 0.00009
S8 -0.11846 0.09311 -0.01157
S9 -0.00122 0.00396 0.00495
Mn1 0.00747 -0.02268 0.00367
Mn2 -0.01040 0.02595 0.00327

Si3 moved by 0.00550 -0.01395 0.00002
O1 -0.00344 -0.00275 -0.00307
Si1 0.01073 0.00737 0.00100
Si2 0.00316 0.01586 0.01449
Si3 -0.08688 0.31022 0.00393
S1 -0.00113 0.00090 0.00225
S2 -0.00087 -0.03990 -0.02453
S3 -0.03645 -0.16112 0.00293
S4 -0.00795 -0.02203 0.00160
S5 0.00267 0.00028 0.00536
S6 -0.00077 -0.00197 -0.00166
S7 -0.00157 -0.00436 0.00086
S8 0.11270 -0.09200 0.00485
S9 0.00209 -0.00514 -0.00529
Mn1 -0.00398 0.02948 -0.00122
Mn2 0.01171 -0.03484 -0.00153

Si3 moved by -0.00179 -0.00412 0.01431
O1 0.00284 0.01159 -0.02171
Si1 0.00266 0.02207 0.03767
Si2 0.01453 -0.02969 0.02117
Si3 0.00938 0.08147 -0.22060
S1 -0.00128 -0.00517 0.00078
S2 0.03947 0.03226 0.09964
S3 -0.01791 -0.05484 0.01926
S4 -0.05852 -0.04113 0.05984
S5 -0.00426 0.00121 -0.00432
S6 -0.00413 0.00296 0.00507
S7 0.00059 -0.00970 -0.00277
S8 0.01886 -0.02066 0.01600
S9 -0.00282 0.00213 -0.00085
Mn1 -0.00825 0.01711 -0.00762
Mn2 0.00885 -0.00963 -0.00160

Si3 moved by 0.00179 0.00412 -0.01431
O1 -0.00653 -0.01152 0.01932
Si1 0.00207 -0.01601 -0.03824
Si2 -0.01845 0.03050 -0.01980
Si3 -0.02071 -0.08060 0.22126
S1 0.00262 0.00506 0.00156
S2 -0.03244 -0.03694 -0.09732
S3 0.01967 0.05840 -0.02014
S4 0.05864 0.04416 -0.06171
S5 0.00378 -0.00132 0.00385
S6 0.00265 -0.00448 -0.00538
S7 -0.00370 0.00867 0.00369
S8 -0.01564 0.01694 -0.02137
S9 0.00367 -0.00333 0.00048
Mn1 0.01191 -0.01035 0.01021
Mn2 -0.00754 0.00080 0.00357

S1 moved by 0.01500 0.00003 0.00002
O1 0.00384 0.01154 -0.00386
Si1 0.13525 0.02884 0.05018
Si2 -0.00654 -0.00035 -0.00161
Si3 0.00087 0.00487 -0.00086
S1 -0.17952 -0.03799 -0.06433
S2 0.00247 -0.00239 0.00076
S3 0.00086 0.00172 -0.00200
S4 -0.00077 0.00337 0.00290
S5 -0.00131 -0.00400 0.00988
S6 -0.00027 0.00042 0.00293
S7 0.01703 0.00026 0.01196
S8 0.00132 -0.00245 -0.00209
S9 0.02356 -0.00073 -0.00447
Mn1 -0.00084 0.00148 -0.00037
Mn2 0.00408 -0.00461 0.00095

S1 moved by -0.01500 -0.00003 -0.00002
O1 -0.00735 -0.01135 0.00172
Si1 -0.12332 -0.01919 -0.04719
Si2 0.00234 0.00128 0.00267
Si3 -0.00283 -0.00046 0.00125
S1 0.17325 0.03332 0.06320
S2 0.00164 -0.00441 -0.00266
S3 0.00080 0.00161 0.00169
S4 -0.00410 -0.00197 -0.00042
S5 0.00067 0.00407 -0.01027
S6 -0.00121 -0.00196 -0.00323
S7 -0.01981 -0.00142 -0.01076
S8 0.00107 -0.00066 -0.00363
S9 -0.02285 0.00009 0.00382
Mn1 0.00434 0.00523 0.00284
Mn2 -0.00265 -0.00420 0.00093

S1 moved by -0.00550 0.01395 -0.00002
O1 0.01696 0.00976 -0.00726
Si1 -0.02657 0.01581 -0.00754
Si2 -0.01398 -0.00356 -0.00163
Si3 0.00207 0.00173 -0.00380
S1 0.03291 -0.16127 0.06662
S2 0.00388 -0.00305 0.00130
S3 -0.00020 0.00058 0.00108
S4 0.00394 0.00242 0.00707
S5 -0.00885 0.03428 0.01345
S6 -0.00008 -0.00053 0.00081
S7 -0.00933 -0.00016 -0.00643
S8 0.00032 -0.00076 -0.00230
S9 -0.00191 0.10309 -0.06105
Mn1 0.00236 0.00519 0.00092
Mn2 -0.00151 -0.00353 -0.00127

S1 moved by 0.00550 -0.01395 0.00002
O1 -0.02048 -0.00978 0.00502
Si1 0.03017 -0.00990 0.00686
Si2 0.00987 0.00440 0.00282
Si3 -0.00403 0.00269 0.00419
S1 -0.03059 0.17051 -0.06837
S2 0.00024 -0.00372 -0.00317
S3 0.00186 0.00272 -0.00141
S4 -0.00880 -0.00108 -0.00459
S5 0.00846 -0.03505 -0.01377
S6 -0.00141 -0.00100 -0.00119
S7 0.00638 -0.00095 0.00743
S8 0.00208 -0.00235 -0.00339
S9 0.00217 -0.11273 0.06474
Mn1 0.00115 0.00154 0.00157
Mn2 0.00294 -0.00530 0.00324

S1 moved by -0.00179 -0.00412 0.01431
O1 -0.01876 -0.01558 0.00441
Si1 0.03615 0.00949 0.02757
Si2 0.00235 0.00447 -0.00503
Si3 -0.00298 0.00037 0.00081
S1 -0.02904 0.10463 -0.09191
S2 0.00336 -0.00287 -0.00030
S3 0.00177 0.00136 0.00431
S4 -0.00015 0.00412 0.00086
S5 0.00637 -0.00730 -0.01749
S6 -0.00110 -0.00116 0.00042
S7 -0.00111 -0.00237 -0.00161
S8 0.00217 -0.00249 -0.00271
S9 -0.00135 -0.09052 0.07470
Mn1 0.00277 0.00392 0.00261
Mn2 -0.00044 -0.00609 0.00332

S1 moved by 0.00179 0.00412 -0.01431
O1 0.01527 0.01571 -0.00661
Si1 -0.03228 -0.00365 -0.02870
Si2 -0.00638 -0.00354 0.00626
Si3 0.00095 0.00403 -0.00031
S1 0.03087 -0.09976 0.09375
S2 0.00076 -0.00390 -0.00156
S3 -0.00011 0.00197 -0.00439
S4 -0.00484 -0.00277 0.00148
S5 -0.00697 0.00722 0.01694
S6 -0.00039 -0.00041 -0.00082
S7 -0.00200 0.00129 0.00245
S8 0.00024 -0.00066 -0.00301
S9 0.00234 0.08444 -0.07402
Mn1 0.00072 0.00281 -0.00004
Mn2 0.00183 -0.00278 -0.00142

S2 moved by 0.01500 0.00003 0.00002
O1 -0.00561 -0.00228 -0.00039
Si1 0.00116 0.00304 -0.00425
Si2 0.04152 -0.05742 0.01899
Si3 0.03260 0.01847 0.04622
S1 0.00109 0.00208 0.00322
S2 -0.10450 0.05106 -0.09320
S3 0.00308 0.00982 0.00839
S4 -0.00340 0.00176 0.00035
S5 0.01224 -0.00622 0.01323
S6 0.00318 -0.01093 -0.00432
S7 -0.00084 -0.00018 0.00013
S8 0.01310 -0.00473 0.00988
S9 0.00415 -0.00331 -0.00067
Mn1 -0.00204 0.00102 0.00222
Mn2 0.00427 -0.00219 0.00018

S2 moved by -0.01500 -0.00003 -0.00002
O1 0.00184 0.00241 -0.00184
Si1 0.00332 0.00280 0.00376
Si2 -0.04509 0.05613 -0.01687
Si3 -0.03478 -0.01439 -0.04748
S1 0.00028 -0.00216 -0.00084
S2 0.10822 -0.05518 0.09194
S3 -0.00138 -0.00658 -0.00873
S4 -0.00152 -0.00036 0.00215
S5 -0.01250 0.00605 -0.01342
S6 -0.00466 0.00926 0.00395
S7 -0.00224 -0.00084 0.00077
S8 -0.01096 0.00170 -0.01584
S9 -0.00318 0.00210 0.00038
Mn1 0.00556 0.00573 0.00034
Mn2 -0.00289 -0.00667 0.00170

S2 moved by -0.00550 0.01395 -0.00002
O1 0.00004 0.01819 -0.02003
Si1 0.00000 0.00262 0.00828
Si2 -0.07429 0.14393 -0.02447
Si3 0.00766 0.04109 0.03240
S1 0.00147 -0.00014 0.00127
S2 0.08778 -0.21507 0.01436
S3 0.00681 0.00287 0.00703
S4 -0.00182 -0.00545 -0.00169
S5 -0.00418 0.00201 -0.00339
S6 -0.00980 0.01263 0.00455
S7 -0.00176 -0.00035 0.00127
S8 -0.01353 -0.00275 -0.01605
S9 0.00012 -0.00069 -0.00178
Mn1 0.00239 0.01039 -0.00091
Mn2 -0.00088 -0.00930 -0.00088

S2 moved by 0.00550 -0.01395 0.00002
O1 -0.00377 -0.01865 0.01836
Si1 0.00455 0.00317 -0.00887
Si2 0.07637 -0.15285 0.02924
Si3 -0.00959 -0.03600 -0.03157
S1 -0.00011 0.00001 0.00111
S2 -0.09008 0.21824 -0.02092
S3 -0.00522 0.00052 -0.00730
S4 -0.00314 0.00692 0.00436
S5 0.00372 -0.00206 0.00306
S6 0.00854 -0.01444 -0.00506
S7 -0.00134 -0.00068 -0.00031
S8 0.01584 -0.00047 0.01029
S9 0.00081 -0.00052 0.00138
Mn1 0.00110 -0.00370 0.00344
Mn2 0.00233 0.00048 0.00276

S2 moved by -0.00179 -0.00412 0.01431
O1 -0.00543 -0.03165 0.02525
Si1 0.00440 -0.00313 -0.01500
Si2 0.02083 -0.03821 0.02904
Si3 0.03893 0.03037 0.09578
S1 0.00197 0.00239 0.00237
S2 -0.08697 0.03347 -0.17623
S3 0.00274 0.00483 -0.00022
S4 -0.00357 0.01302 0.02721
S5 0.01257 -0.00331 0.00871
S6 -0.00090 0.00007 -0.00324
S7 -0.00167 0.00081 0.00455
S8 0.00910 -0.00185 0.00330
S9 0.00411 -0.00384 -0.00153
Mn1 0.00244 0.00042 0.00087
Mn2 0.00144 -0.00339 -0.00088

S2 moved by 0.00179 0.00412 -0.01431
O1 0.00184 0.03118 -0.02741
Si1 0.00010 0.00915 0.01453
Si2 -0.02388 0.03794 -0.02789
Si3 -0.04403 -0.02809 -0.09947
S1 -0.00062 -0.00255 -0.00001
S2 0.09302 -0.03640 0.17904
S3 -0.00107 -0.00147 0.00004
S4 -0.00131 -0.01189 -0.02545
S5 -0.01294 0.00321 -0.00916
S6 -0.00065 -0.00149 0.00293
S7 -0.00142 -0.00187 -0.00359
S8 -0.00688 -0.00129 -0.00910
S9 -0.00315 0.00266 0.00117
Mn1 0.00106 0.00636 0.00161
Mn2 -0.00005 -0.00546 0.00272

S3 moved by 0.01500 0.00003 0.00002
O1 -0.00061 -0.00130 -0.00290
Si1 0.00141 0.00725 0.00441
Si2 -0.00438 0.00405 0.00010
Si3 0.04200 0.05775 0.00175
S1 0.00069 -0.00115 0.00187
S2 0.00424 0.00399 0.00348
S3 -0.13739 -0.02102 0.01000
S4 0.00286 0.00921 -0.00368
S5 -0.00103 -0.00012 0.00044
S6 0.02568 -0.00102 -0.00143
S7 0.00379 -0.00192 0.00171
S8 0.00075 -0.02471 -0.00097
S9 0.00001 -0.00200 -0.00397
Mn1 0.01523 -0.00567 0.00935
Mn2 0.04673 -0.02336 -0.02019

S3 moved by -0.01500 -0.00003 -0.00002
O1 -0.00308 0.00134 0.00072
Si1 0.00314 -0.00136 -0.00488
Si2 0.00036 -0.00318 0.00114
Si3 -0.04444 -0.05268 -0.00138
S1 0.00064 0.00104 0.00052
S2 -0.00024 -0.01074 -0.00533
S3 0.13922 0.02432 -0.00850
S4 -0.00775 -0.00775 0.00599
S5 0.00053 0.00000 -0.00095
S6 -0.02724 -0.00063 0.00127
S7 -0.00693 0.00089 -0.00084
S8 0.00169 0.02163 -0.00478
S9 0.00082 0.00085 0.00366
Mn1 -0.01349 0.01333 -0.00749
Mn2 -0.04322 0.01294 0.02081

S3 moved by -0.00550 0.01395 -0.00002
O1 -0.00160 -0.00115 -0.00296
Si1 0.00282 0.00717 0.00325
Si2 -0.00647 0.00649 0.00117
Si3 0.03463 0.16442 0.00204
S1 0.00071 -0.00070 0.00036
S2 0.00885 -0.00194 0.00267
S3 0.02837 -0.24149 -0.01685
S4 0.00246 0.00202 -0.00225
S5 0.00264 0.00113 0.00436
S6 -0.01096 -0.00425 -0.00145
S7 -0.00309 -0.00231 0.00044
S8 -0.00730 0.04216 -0.00552
S9 -0.00085 0.00246 0.00283
Mn1 -0.01653 0.01998 -0.00605
Mn2 -0.03368 0.00602 0.01793

S3 moved by 0.00550 -0.01395 0.00002
O1 -0.00209 0.00118 0.00077
Si1 0.00171 -0.00125 -0.00374
Si2 0.00247 -0.00553 0.00008
Si3 -0.03269 -0.15130 -0.00129
S1 0.00062 0.00060 0.00205
S2 -0.00473 -0.00490 -0.00455
S3 -0.03161 0.23591 0.01772
S4 -0.00734 -0.00078 0.00464
S5 -0.00317 -0.00128 -0.00491
S6 0.00967 0.00271 0.00106
S7 0.00004 0.00128 0.00050
S8 0.00952 -0.04443 -0.00028
S9 0.00170 -0.00365 -0.00327
Mn1 0.01883 -0.01282 0.00818
Mn2 0.03706 -0.01576 -0.01697

S3 moved by -0.00179 -0.00412 0.01431
O1 -0.00197 -0.00174 0.00430
Si1 0.00471 0.00369 -0.00589
Si2 -0.00633 -0.00012 -0.00446
Si3 -0.02137 -0.06052 0.01840
S1 -0.00109 0.00096 0.00549
S2 0.00769 0.00507 0.00093
S3 0.03239 0.06321 -0.04211
S4 -0.00891 -0.00710 0.00295
S5 0.00206 0.00016 0.00067
S6 -0.00250 -0.00031 0.00154
S7 -0.00140 0.00009 0.00116
S8 0.00433 -0.00881 -0.00805
S9 -0.00080 0.00169 0.00688
Mn1 0.01282 -0.00394 0.00844
Mn2 -0.01962 0.00766 0.00972

S3 moved by 0.00179 0.00412 -0.01431
O1 -0.00167 0.00176 -0.00640
Si1 -0.00021 0.00227 0.00537
Si2 0.00220 0.00101 0.00565
Si3 0.01929 0.06480 -0.01712
S1 0.00249 -0.00109 -0.00330
S2 -0.00357 -0.01183 -0.00279
S3 -0.03070 -0.05946 0.04071
S4 0.00411 0.00852 -0.00057
S5 -0.00258 -0.00026 -0.00113
S6 0.00098 -0.00122 -0.00191
S7 -0.00170 -0.00114 -0.00025
S8 -0.00193 0.00561 0.00238
S9 0.00166 -0.00296 -0.00745
Mn1 -0.00939 0.01062 -0.00570
Mn2 0.02102 -0.01663 -0.00750

S4 moved by 0.01500 0.00003 0.00002
O1 -0.00045 0.00158 -0.02090
Si1 0.02746 0.01450 0.00531
Si2 -0.00664 -0.00571 0.00368
Si3 0.06515 0.03364 -0.04160
S1 0.00234 0.00745 0.00601
S2 0.00113 -0.00310 -0.00203
S3 0.00613 0.00898 -0.00417
S4 -0.11929 -0.03555 0.07107
S5 0.00112 0.00216 0.00077
S6 0.00037 -0.00223 0.00156
S7 -0.00031 -0.01850 -0.00469
S8 0.02579 -0.00186 -0.00977
S9 -0.00078 -0.00212 -0.00074
Mn1 -0.00808 0.00239 -0.00318
Mn2 0.00608 -0.00164 -0.00135

S4 moved by -0.01500 -0.00003 -0.00002
O1 -0.00348 -0.00161 0.01882
Si1 -0.02244 -0.00813 -0.00522
Si2 0.00255 0.00674 -0.00250
Si3 -0.06957 -0.03070 0.04570
S1 -0.00096 -0.00758 -0.00366
S2 0.00301 -0.00375 0.00026
S3 -0.00448 -0.00572 0.00393
S4 0.11653 0.03827 -0.07347
S5 -0.00163 -0.00228 -0.00124
S6 -0.00185 0.00065 -0.00186
S7 -0.00288 0.01731 0.00558
S8 -0.02356 -0.00111 0.00433
S9 0.00162 0.00096 0.00029
Mn1 0.01183 0.00416 0.00577
Mn2 -0.00468 -0.00721 0.00326

S4 moved by -0.00550 0.01395 -0.00002
O1 0.00072 -0.00460 -0.00208
Si1 -0.00148 0.07435 0.05806
Si2 -0.00585 0.00759 0.00132
Si3 0.00958 0.02708 -0.01079
S1 0.00255 -0.00004 0.00388
S2 0.00342 -0.00937 0.01004
S3 0.00676 0.00350 -0.00399
S4 0.00636 -0.11300 -0.07140
S5 0.00008 -0.00031 0.00075
S6 -0.00010 -0.00025 -0.00338
S7 -0.01125 0.01984 0.01092
S8 -0.01515 -0.00520 0.00246
S9 0.00149 -0.00138 -0.00142
Mn1 0.00279 0.01220 0.00305
Mn2 0.00009 -0.01044 0.00256

S4 moved by 0.00550 -0.01395 0.00002
O1 -0.00447 0.00459 -0.00015
Si1 0.00584 -0.06972 -0.06178
Si2 0.00173 -0.00666 -0.00003
Si3 -0.01125 -0.02181 0.01080
S1 -0.00119 0.00001 -0.00149
S2 0.00078 0.00245 -0.01198
S3 -0.00514 -0.00012 0.00371
S4 -0.01193 0.11562 0.07762
S5 -0.00058 0.00023 -0.00121
S6 -0.00136 -0.00134 0.00308
S7 0.00842 -0.02125 -0.01032
S8 0.01735 0.00198 -0.00812
S9 -0.00064 0.00015 0.00100
Mn1 0.00108 -0.00567 -0.00043
Mn2 0.00137 0.00155 -0.00071

S4 moved by -0.00179 -0.00412 0.01431
O1 -0.01575 -0.00410 0.03834
Si1 -0.00285 0.02972 0.04466
Si2 0.00108 0.01298 -0.01225
Si3 -0.06536 -0.03038 0.06565
S1 0.00131 0.00480 0.00108
S2 0.00095 -0.00510 0.02159
S3 -0.00684 -0.00595 0.00157
S4 0.09350 -0.00438 -0.18120
S5 -0.00036 0.00048 0.00101
S6 -0.00167 -0.00294 0.00508
S7 -0.00235 0.00970 -0.00108
S8 -0.00695 -0.00052 -0.00271
S9 0.00194 -0.00190 0.00239
Mn1 0.00575 0.00249 0.00962
Mn2 -0.00241 -0.00491 0.00622

S4 moved by 0.00179 0.00412 -0.01431
O1 0.01235 0.00404 -0.04155
Si1 0.00736 -0.02606 -0.04716
Si2 -0.00518 -0.01211 0.01350
Si3 0.05846 0.03312 -0.06136
S1 0.00003 -0.00499 0.00129
S2 0.00310 -0.00160 -0.02290
S3 0.00831 0.00917 -0.00183
S4 -0.09353 0.00993 0.18203
S5 -0.00016 -0.00059 -0.00150
S6 0.00023 0.00135 -0.00541
S7 -0.00078 -0.01067 0.00215
S8 0.00919 -0.00261 -0.00308
S9 -0.00107 0.00076 -0.00284
Mn1 -0.00207 0.00415 -0.00706
Mn2 0.00377 -0.00390 -0.00431

S5 moved by 0.01500 0.00003 0.00002
O1 0.01576 0.01552 -0.00456
Si1 0.00028 -0.00088 0.01005
Si2 0.12245 0.02805 0.04940
Si3 -0.00458 -0.00230 -0.00577
S1 -0.00034 -0.00971 0.00527
S2 0.01431 -0.00272 0.01403
S3 0.00004 0.00449 0.00301
S4 -0.00108 0.00154 0.00152
S5 -0.21105 0.01475 -0.01298
S6 -0.00582 -0.00476 -0.00642
S7 -0.00112 0.00102 -0.00113
S8 0.00413 -0.00225 -0.00072
S9 0.06638 -0.04184 -0.05457
Mn1 0.00200 0.00357 0.00255
Mn2 -0.00134 -0.00450 0.00028

S5 moved by -0.01500 -0.00003 -0.00002
O1 -0.01984 -0.01590 0.00236
Si1 0.00425 0.00683 -0.01056
Si2 -0.13276 -0.02984 -0.05250
Si3 0.00256 0.00680 0.00618
S1 0.00160 0.00947 -0.00286
S2 -0.01041 -0.00400 -0.01620
S3 0.00161 -0.00117 -0.00329
S4 -0.00384 -0.00025 0.00085
S5 0.21789 -0.01369 0.01548
S6 0.00435 0.00332 0.00626
S7 -0.00197 -0.00204 0.00209
S8 -0.00174 -0.00086 -0.00502
S9 -0.06598 0.04251 0.05562
Mn1 0.00153 0.00319 -0.00003
Mn2 0.00274 -0.00437 0.00158

S5 moved by -0.00550 0.01395 -0.00002
O1 0.00963 0.00302 -0.00188
Si1 -0.00961 -0.00191 0.00046
Si2 -0.02471 0.01040 -0.00994
Si3 0.00015 0.00348 0.00351
S1 -0.00292 0.03693 0.00181
S2 -0.00824 -0.00384 -0.01051
S3 0.00106 0.00181 -0.00074
S4 -0.00090 0.00088 0.00202
S5 0.09357 -0.12842 -0.07384
S6 0.00448 0.00701 0.01336
S7 -0.00073 -0.00193 0.00176
S8 -0.00062 -0.00056 -0.00488
S9 -0.06374 0.07315 0.07680
Mn1 0.00266 0.00403 0.00028
Mn2 -0.00007 -0.00407 0.00177

S5 moved by 0.00550 -0.01395 0.00002
O1 -0.01329 -0.00293 -0.00030
Si1 0.01406 0.00785 -0.00087
Si2 0.02140 -0.00937 0.01165
Si3 -0.00217 0.00095 -0.00307
S1 0.00400 -0.03646 0.00078
S2 0.01224 -0.00294 0.00850
S3 0.00060 0.00153 0.00049
S4 -0.00402 0.00044 0.00039
S5 -0.09097 0.12289 0.06721
S6 -0.00599 -0.00862 -0.01382
S7 -0.00238 0.00090 -0.00083
S8 0.00298 -0.00254 -0.00085
S9 0.06122 -0.06968 -0.07160
Mn1 0.00086 0.00271 0.00222
Mn2 0.00145 -0.00476 0.00008

S5 moved by -0.00179 -0.00412 0.01431
O1 -0.00771 -0.00264 -0.00384
Si1 -0.00192 0.00318 -0.00441
Si2 0.01956 0.00008 0.02440
Si3 -0.00234 -0.00361 -0.00559
S1 0.01165 0.00911 -0.01083
S2 0.01489 -0.00167 0.00947
S3 0.00158 0.00600 0.00176
S4 -0.00228 0.00178 0.00266
S5 0.00862 -0.04475 -0.09679
S6 0.00124 0.00527 0.00661
S7 -0.00126 -0.00117 0.00126
S8 0.00315 -0.00143 0.00175
S9 -0.04629 0.02961 0.07222
Mn1 0.00308 0.00295 0.00022
Mn2 -0.00196 -0.00271 0.00108

S5 moved by 0.00179 0.00412 -0.01431
O1 0.00422 0.00277 0.00159
Si1 0.00631 0.00271 0.00397
Si2 -0.02366 0.00050 -0.02296
Si3 0.00036 0.00802 0.00599
S1 -0.01005 -0.00906 0.01313
S2 -0.01092 -0.00507 -0.01130
S3 0.00006 -0.00266 -0.00202
S4 -0.00264 -0.00045 -0.00025
S5 -0.00816 0.04282 0.09539
S6 -0.00277 -0.00690 -0.00708
S7 -0.00183 0.00016 -0.00036
S8 -0.00070 -0.00167 -0.00746
S9 0.04603 -0.02888 -0.07171
Mn1 0.00041 0.00376 0.00227
Mn2 0.00334 -0.00607 0.00077

S6 moved by 0.01500 0.00003 0.00002
O1 0.00649 0.00138 -0.02103
Si1 0.00044 -0.00401 0.00424
Si2 0.04882 -0.04501 -0.04626
Si3 -0.00356 0.00126 -0.00392
S1 0.00116 0.00084 0.00113
S2 0.00598 -0.01161 -0.00296
S3 0.02731 0.00102 0.00106
S4 -0.00135 0.00177 0.00066
S5 -0.00537 0.00356 0.00225
S6 -0.11074 0.02837 0.06001
S7 -0.00301 0.00107 -0.00205
S8 0.00370 0.00136 -0.00201
S9 0.00233 -0.00056 0.00290
Mn1 0.00679 0.01809 -0.01468
Mn2 0.02101 0.00246 0.02064

S6 moved by -0.01500 -0.00003 -0.00002
O1 -0.01025 -0.00133 0.01919
Si1 0.00408 0.00994 -0.00471
Si2 -0.05264 0.04704 0.04872
Si3 0.00159 0.00317 0.00434
S1 0.00021 -0.00097 0.00124
S2 -0.00185 0.00495 0.00110
S3 -0.02560 0.00236 -0.00153
S4 -0.00356 -0.00045 0.00172
S5 0.00487 -0.00374 -0.00282
S6 0.10945 -0.03102 -0.06029
S7 -0.00014 -0.00211 0.00300
S8 -0.00128 -0.00444 -0.00371
S9 -0.00149 -0.00060 -0.00327
Mn1 -0.00341 -0.01113 0.01678
Mn2 -0.01996 -0.01167 -0.01978

S6 moved by -0.00550 0.01395 -0.00002
O1 -0.00119 -0.00532 0.00124
Si1 -0.00078 0.00851 -0.00046
Si2 -0.06451 0.10957 0.09657
Si3 0.00500 0.00577 0.00694
S1 0.00161 0.00027 0.00117
S2 -0.00891 0.00961 0.00230
S3 -0.00908 -0.00163 -0.00120
S4 -0.00420 0.00027 -0.00090
S5 -0.00215 0.00497 0.00619
S6 0.06883 -0.14900 -0.09473
S7 0.00033 -0.00422 0.00572
S8 0.00486 0.00530 -0.00251
S9 0.00252 -0.00165 0.00246
Mn1 0.01305 0.02431 -0.01764
Mn2 -0.00537 -0.00676 -0.00518

S6 moved by 0.00550 -0.01395 0.00002
O1 -0.00244 0.00531 -0.00347
Si1 0.00527 -0.00257 -0.00003
Si2 0.05759 -0.10500 -0.08918
Si3 -0.00695 -0.00126 -0.00643
S1 -0.00025 -0.00040 0.00120
S2 0.01280 -0.01613 -0.00403
S3 0.01067 0.00498 0.00095
S4 -0.00071 0.00106 0.00323
S5 0.00166 -0.00502 -0.00652
S6 -0.06789 0.14361 0.08806
S7 -0.00343 0.00321 -0.00469
S8 -0.00254 -0.00850 -0.00324
S9 -0.00162 0.00046 -0.00285
Mn1 -0.00913 -0.01763 0.01976
Mn2 0.00699 -0.00212 0.00721

S6 moved by -0.00179 -0.00412 0.01431
O1 -0.02275 -0.00157 0.03069
Si1 -0.00207 0.01624 -0.01527
Si2 -0.03487 0.04585 0.07123
Si3 0.00147 0.00432 0.00566
S1 0.00323 0.00183 0.00283
S2 0.00045 -0.00198 -0.00406
S3 -0.00352 0.00101 0.00098
S4 -0.00058 -0.00212 0.00659
S5 -0.00462 0.00925 0.00675
S6 0.06234 -0.03788 -0.17263
S7 0.00156 -0.00427 0.01725
S8 -0.00008 -0.00235 -0.00303
S9 0.00447 -0.00145 0.00288
Mn1 -0.01657 -0.02743 0.03614
Mn2 0.01153 0.00056 0.01397

S6 moved by 0.00179 0.00412 -0.01431
O1 0.01857 0.00179 -0.03237
Si1 0.00658 -0.01027 0.01475
Si2 0.02941 -0.04212 -0.06815
Si3 -0.00346 0.00013 -0.00532
S1 -0.00186 -0.00193 -0.00044
S2 0.00372 -0.00489 0.00211
S3 0.00527 0.00234 -0.00116
S4 -0.00437 0.00348 -0.00423
S5 0.00409 -0.00924 -0.00717
S6 -0.06313 0.03149 0.17292
S7 -0.00463 0.00322 -0.01658
S8 0.00249 -0.00075 -0.00267
S9 -0.00357 0.00031 -0.00328
Mn1 0.02163 0.03624 -0.03583
Mn2 -0.01073 -0.00979 -0.01261

S7 moved by 0.01500 0.00003 0.00002
O1 -0.00709 0.00071 -0.00005
Si1 0.09911 -0.07735 0.01930
Si2 -0.00187 -0.00224 -0.00286
Si3 -0.00404 0.00104 0.00173
S1 0.01893 -0.00121 0.00352
S2 0.00275 -0.00334 -0.00095
S3 0.00620 0.00210 0.00084
S4 -0.00114 -0.00935 -0.00236
S5 0.00016 0.00099 0.00041
S6 -0.00218 0.00067 0.00327
S7 -0.15782 0.07855 -0.01712
S8 0.00250 -0.00025 -0.00203
S9 0.01285 -0.00361 0.00477
Mn1 0.00773 0.00964 0.01035
Mn2 0.02392 0.00367 -0.01885

S7 moved by -0.01500 -0.00003 -0.00002
O1 0.00345 -0.00080 -0.00206
Si1 -0.09739 0.08815 -0.02117
Si2 -0.00221 0.00324 0.00408
Si3 0.00205 0.00334 -0.00130
S1 -0.01795 0.00116 -0.00134
S2 0.00135 -0.00345 -0.00092
S3 -0.00451 0.00125 -0.00107
S4 -0.00368 0.01069 0.00472
S5 -0.00068 -0.00112 -0.00090
S6 0.00070 -0.00225 -0.00375
S7 0.15840 -0.08412 0.01836
S8 -0.00007 -0.00281 -0.00370
S9 -0.01216 0.00240 -0.00529
Mn1 -0.00422 -0.00271 -0.00751
Mn2 -0.02309 -0.01296 0.02182

S7 moved by -0.00550 0.01395 -0.00002
O1 -0.00239 0.01475 -0.01659
Si1 -0.11209 0.14824 -0.03156
Si2 -0.01184 -0.00137 0.00729
Si3 0.00681 0.00912 -0.00665
S1 -0.00535 0.00105 -0.00122
S2 0.00211 -0.00313 0.00048
S3 -0.00246 -0.00080 -0.00072
S4 -0.01981 0.01854 0.01455
S5 0.00102 -0.00130 -0.00120
S6 0.00130 -0.00446 -0.00593
S7 0.13692 -0.20096 0.01976
S8 -0.00056 -0.00028 -0.00268
S9 0.00230 0.00165 0.00202
Mn1 0.00841 0.02190 0.01888
Mn2 -0.00435 -0.00296 0.00355

S7 moved by 0.00550 -0.01395 0.00002
O1 -0.00140 -0.01437 0.01405
Si1 0.10785 -0.13333 0.02779
Si2 0.00762 0.00237 -0.00597
Si3 -0.00869 -0.00458 0.00702
S1 0.00661 -0.00123 0.00354
S2 0.00201 -0.00366 -0.00238
S3 0.00408 0.00414 0.00043
S4 0.01455 -0.01677 -0.01180
S5 -0.00152 0.00119 0.00071
S6 -0.00275 0.00288 0.00540
S7 -0.13116 0.19021 -0.01549
S8 0.00288 -0.00290 -0.00303
S9 -0.00129 -0.00283 -0.00242
Mn1 -0.00467 -0.01523 -0.01606
Mn2 0.00588 -0.00587 -0.00183

S7 moved by -0.00179 -0.00412 0.01431
O1 0.00089 -0.02573 0.01721
Si1 0.02058 -0.02874 0.02917
Si2 0.01105 0.00106 -0.01308
Si3 -0.00390 -0.00048 -0.00174
S1 0.00909 -0.00295 -0.00013
S2 0.00158 -0.00279 0.00285
S3 0.00178 0.00276 0.00081
S4 -0.00253 0.00663 -0.00159
S5 -0.00227 0.00080 0.00071
S6 -0.00346 0.00438 0.01872
S7 -0.02093 0.04982 -0.10944
S8 0.00120 -0.00234 -0.00268
S9 -0.00235 -0.00276 -0.00049
Mn1 0.01290 0.01775 0.02781
Mn2 -0.02362 -0.01742 0.03183

S7 moved by 0.00179 0.00412 -0.01431
O1 -0.00476 0.02622 -0.01955
Si1 -0.01659 0.03495 -0.02934
Si2 -0.01513 -0.00019 0.01434
Si3 0.00187 0.00486 0.00222
S1 -0.00774 0.00284 0.00254
S2 0.00255 -0.00399 -0.00477
S3 -0.00014 0.00060 -0.00108
S4 -0.00226 -0.00541 0.00389
S5 0.00176 -0.00090 -0.00120
S6 0.00198 -0.00591 -0.01878
S7 0.01962 -0.05116 0.10776
S8 0.00120 -0.00080 -0.00305
S9 0.00329 0.00159 0.00009
Mn1 -0.00891 -0.01039 -0.02475
Mn2 0.02326 0.00769 -0.02835

S8 moved by 0.01500 0.00003 0.00002
O1 -0.00164 -0.00171 -0.00201
Si1 0.00551 0.00801 0.00439
Si2 -0.00535 0.00761 0.00092
Si3 0.13947 -0.07116 0.01574
S1 0.00080 -0.00094 0.00194
S2 0.01424 -0.01454 0.00587
S3 0.00032 -0.00748 0.00042
S4 0.02237 -0.00718 -0.00651
S5 0.00270 -0.00083 0.00194
S6 0.00174 0.00418 0.00022
S7 -0.00026 -0.00189 0.00024
S8 -0.19620 0.05047 -0.02531
S9 -0.00001 -0.00191 -0.00013
Mn1 0.00839 0.02221 0.00728
Mn2 0.00794 0.01514 -0.00502

S8 moved by -0.01500 -0.00003 -0.00002
O1 -0.00204 0.00170 -0.00019
Si1 -0.00097 -0.00199 -0.00481
Si2 0.00122 -0.00659 0.00033
Si3 -0.13338 0.06944 -0.01413
S1 0.00056 0.00084 0.00041
S2 -0.00987 0.00756 -0.00755
S3 0.00130 0.01083 -0.00070
S4 -0.02701 0.00832 0.00869
S5 -0.00317 0.00072 -0.00240
S6 -0.00324 -0.00576 -0.00057
S7 -0.00284 0.00078 0.00068
S8 0.19021 -0.04638 0.01846
S9 0.00092 0.00069 -0.00022
Mn1 -0.00492 -0.01618 -0.00495
Mn2 -0.00676 -0.02399 0.00690

S8 moved by -0.00550 0.01395 -0.00002
O1 -0.00222 0.00090 -0.00137
Si1 0.00181 0.00030 -0.00237
Si2 0.00219 -0.00234 0.00152
Si3 -0.11149 0.09305 -0.01184
S1 -0.00020 0.00074 0.00002
S2 -0.00537 -0.00158 -0.00473
S3 -0.02044 0.03946 -0.00004
S4 -0.01182 -0.00020 0.00390
S5 -0.00199 0.00096 -0.00081
S6 0.00106 0.00542 0.00154
S7 -0.00082 0.00178 0.00046
S8 0.11312 -0.21990 0.02486
S9 -0.00004 0.00236 -0.00276
Mn1 0.01653 0.04087 0.01169
Mn2 0.01970 0.03818 -0.02010

S8 moved by 0.00550 -0.01395 0.00002
O1 -0.00145 -0.00086 -0.00079
Si1 0.00267 0.00558 0.00184
Si2 -0.00627 0.00318 -0.00033
Si3 0.11778 -0.09279 0.01329
S1 0.00156 -0.00084 0.00231
S2 0.00946 -0.00506 0.00283
S3 0.02246 -0.03686 -0.00020
S4 0.00695 0.00158 -0.00148
S5 0.00146 -0.00107 0.00029
S6 -0.00248 -0.00686 -0.00187
S7 -0.00225 -0.00276 0.00047
S8 -0.11932 0.22021 -0.03017
S9 0.00088 -0.00345 0.00236
Mn1 -0.01407 -0.03553 -0.00961
Mn2 -0.01737 -0.04449 0.02102

S8 moved by -0.00179 -0.00412 0.01431
O1 -0.00242 -0.00189 0.00153
Si1 0.00111 0.00239 -0.00442
Si2 -0.00328 0.00591 -0.00267
Si3 0.00910 -0.01431 0.01848
S1 0.00164 0.00076 0.00183
S2 0.01384 -0.01003 0.00391
S3 0.00910 -0.00945 -0.00590
S4 -0.01202 0.00545 0.00229
S5 0.00161 -0.00144 0.00393
S6 -0.00103 -0.00304 -0.00065
S7 -0.00126 -0.00038 0.00093
S8 -0.00983 0.07116 -0.04028
S9 0.00208 -0.00467 0.00280
Mn1 0.00398 0.00079 0.00336
Mn2 -0.01261 -0.04127 0.01481

S8 moved by 0.00179 0.00412 -0.01431
O1 -0.00126 0.00192 -0.00370
Si1 0.00340 0.00353 0.00392
Si2 -0.00078 -0.00498 0.00388
Si3 -0.01183 0.01925 -0.01835
S1 -0.00029 -0.00088 0.00052
S2 -0.00960 0.00328 -0.00575
S3 -0.00745 0.01285 0.00552
S4 0.00713 -0.00415 0.00013
S5 -0.00217 0.00132 -0.00440
S6 -0.00047 0.00146 0.00030
S7 -0.00184 -0.00063 -0.00003
S8 0.01247 -0.07659 0.03473
S9 -0.00125 0.00352 -0.00330
Mn1 -0.00033 0.00636 -0.00072
Mn2 0.01426 0.03373 -0.01278

S9 moved by 0.01500 0.00003 0.00002
O1 0.00739 0.00755 -0.00477
Si1 0.00066 0.00913 -0.00919
Si2 -0.02104 -0.00414 0.00072
Si3 0.00007 0.00087 -0.00342
S1 0.02378 0.00650 0.00440
S2 0.00569 -0.00233 0.00356
S3 0.00049 0.00013 -0.00194
S4 -0.00363 0.00133 0.00281
S5 0.06601 -0.04162 -0.05261
S6 0.00118 0.00222 0.00516
S7 0.01113 0.00648 0.00110
S8 0.00073 -0.00220 -0.00139
S9 -0.10498 0.01690 0.04959
Mn1 0.00222 0.00200 -0.00165
Mn2 0.01031 -0.00285 0.00763

S9 moved by -0.01500 -0.00003 -0.00002
O1 -0.01114 -0.00762 0.00264
Si1 0.00368 -0.00313 0.00871
Si2 0.01682 0.00513 0.00066
Si3 -0.00204 0.00357 0.00389
S1 -0.02258 -0.00751 -0.00154
S2 -0.00162 -0.00447 -0.00557
S3 0.00131 0.00318 0.00159
S4 -0.00122 0.00000 -0.00044
S5 -0.06633 0.04007 0.05078
S6 -0.00263 -0.00375 -0.00548
S7 -0.01386 -0.00725 -0.00006
S8 0.00166 -0.00085 -0.00437
S9 0.10520 -0.01622 -0.04987
Mn1 0.00130 0.00476 0.00412
Mn2 -0.00856 -0.00592 -0.00509

S9 moved by -0.00550 0.01395 -0.00002
O1 -0.01365 -0.01011 0.00089
Si1 0.02937 0.02285 0.00296
Si2 0.02050 0.01637 0.01925
Si3 -0.00174 0.00710 0.00543
S1 -0.00790 0.10951 -0.05631
S2 -0.00177 -0.00484 -0.00638
S3 -0.00036 0.00475 0.00337
S4 -0.00345 -0.00090 -0.00121
S5 -0.06229 0.06843 0.05581
S6 -0.00146 -0.00297 -0.00340
S7 -0.00900 -0.00193 -0.00191
S8 0.00015 0.00109 -0.00681
S9 0.05265 -0.20857 -0.01611
Mn1 0.00011 0.00591 0.00451
Mn2 -0.00116 -0.00671 -0.00012

S9 moved by 0.00550 -0.01395 0.00002
O1 0.01022 0.01026 -0.00316
Si1 -0.02503 -0.01661 -0.00361
Si2 -0.02451 -0.01568 -0.01814
Si3 -0.00017 -0.00269 -0.00501
S1 0.01001 -0.10088 0.05476
S2 0.00593 -0.00189 0.00456
S3 0.00201 -0.00143 -0.00358
S4 -0.00148 0.00225 0.00371
S5 0.06509 -0.07341 -0.06157
S6 -0.00010 0.00132 0.00282
S7 0.00576 0.00083 0.00281
S8 0.00223 -0.00426 0.00118
S9 -0.05591 0.20343 0.02510
Mn1 0.00333 0.00078 -0.00192
Mn2 0.00264 -0.00203 0.00204

S9 moved by -0.00179 -0.00412 0.01431
O1 -0.00656 -0.00231 -0.00110
Si1 -0.00828 -0.00625 -0.00208
Si2 0.00002 0.00554 0.01219
Si3 -0.00078 0.00645 0.00037
S1 -0.00574 -0.09607 0.07100
S2 0.00181 -0.00503 -0.00235
S3 -0.00245 0.00274 0.00645
S4 -0.00240 -0.00047 0.00374
S5 -0.04861 0.04245 0.07478
S6 0.00193 0.00301 0.00402
S7 0.00254 0.00246 0.00252
S8 0.00164 -0.00484 0.00033
S9 0.05504 0.05258 -0.17373
Mn1 0.00053 0.00382 -0.00153
Mn2 0.01132 -0.00409 0.00537

S9 moved by 0.00179 0.00412 -0.01431
O1 0.00297 0.00235 -0.00113
Si1 0.01275 0.01238 0.00160
Si2 -0.00391 -0.00467 -0.01091
Si3 -0.00107 -0.00190 0.00001
S1 0.00739 0.10110 -0.07014
S2 0.00220 -0.00178 0.00037
S3 0.00398 0.00049 -0.00670
S4 -0.00255 0.00178 -0.00126
S5 0.04953 -0.04496 -0.07675
S6 -0.00346 -0.00465 -0.00452
S7 -0.00570 -0.00355 -0.00163
S8 0.00072 0.00163 -0.00596
S9 -0.05626 -0.05645 0.17616
Mn1 0.00291 0.00290 0.00406
Mn2 -0.00949 -0.00467 -0.00322

Mn1 moved by 0.01500 0.00003 0.00002
O1 -0.00297 0.00182 -0.00362
Si1 0.01305 0.00509 0.01217
Si2 0.00098 -0.00505 -0.00385
Si3 0.03092 0.02100 -0.00089
S1 -0.00194 -0.00041 0.00184
S2 -0.00175 -0.00419 -0.00093
S3 0.01609 -0.01209 0.00979
S4 -0.01255 -0.00225 0.00318
S5 -0.00003 0.00102 0.00150
S6 0.00441 0.01303 -0.01535
S7 0.00440 0.00886 0.01529
S8 0.00789 0.01791 0.00583
S9 0.00089 -0.00215 -0.00185
Mn1 -0.07397 -0.04473 -0.01879
Mn2 0.01458 0.00212 -0.00436

Mn1 moved by -0.01500 -0.00003 -0.00002
O1 -0.00077 -0.00178 0.00151
Si1 -0.00848 0.00072 -0.01286
Si2 -0.00501 0.00588 0.00503
Si3 -0.03275 -0.01632 0.00149
S1 0.00325 0.00033 0.00055
S2 0.00585 -0.00259 -0.00095
S3 -0.01264 0.01456 -0.00943
S4 0.00737 0.00372 -0.00083
S5 -0.00049 -0.00110 -0.00197
S6 -0.00579 -0.01480 0.01535
S7 -0.00752 -0.01005 -0.01465
S8 -0.00541 -0.02041 -0.01140
S9 -0.00002 0.00093 0.00143
Mn1 0.07559 0.05199 0.02041
Mn2 -0.01318 -0.01108 0.00627

Mn1 moved by -0.00550 0.01395 -0.00002
O1 -0.00479 0.00197 0.00484
Si1 0.00412 -0.01223 -0.01325
Si2 -0.00141 -0.01067 -0.00433
Si3 0.00003 -0.02569 0.00961
S1 -0.00012 0.00122 0.00160
S2 0.00124 0.00309 -0.00234
S3 -0.01273 0.01930 -0.00798
S4 0.00021 0.01050 0.00198
S5 -0.00018 0.00029 -0.00104
S6 0.01085 0.02049 -0.01616
S7 0.00184 0.01690 0.01531
S8 0.01709 0.03730 0.00676
S9 -0.00102 0.00204 0.00127
Mn1 -0.01641 -0.07046 0.00143
Mn2 0.00128 0.00596 0.00227

Mn1 moved by 0.00550 -0.01395 0.00002
O1 0.00107 -0.00193 -0.00697
Si1 0.00050 0.01800 0.01269
Si2 -0.00259 0.01150 0.00548
Si3 -0.00223 0.03006 -0.00915
S1 0.00147 -0.00133 0.00077
S2 0.00286 -0.00985 0.00044
S3 0.01552 -0.01631 0.00806
S4 -0.00542 -0.00892 0.00032
S5 -0.00036 -0.00039 0.00056
S6 -0.01261 -0.02197 0.01613
S7 -0.00514 -0.01783 -0.01457
S8 -0.01358 -0.03912 -0.01202
S9 0.00190 -0.00321 -0.00170
Mn1 0.01847 0.07603 0.00025
Mn2 0.00016 -0.01474 -0.00033

Mn1 moved by -0.00179 -0.00412 0.01431
O1 0.00194 0.00380 -0.01101
Si1 0.01069 -0.00642 0.00861
Si2 -0.00931 0.00990 0.02209
Si3 -0.00132 0.01155 -0.00878
S1 -0.00006 -0.00129 0.00177
S2 0.00407 -0.00700 -0.00131
S3 0.00977 -0.00467 0.00688
S4 -0.00533 -0.00142 0.00830
S5 0.00090 -0.00091 -0.00142
S6 -0.02117 -0.03632 0.03612
S7 0.00423 0.01316 0.02581
S8 0.00086 -0.00418 -0.00107
S9 -0.00200 0.00121 -0.00277
Mn1 0.00664 0.03080 -0.07333
Mn2 0.00007 -0.00821 -0.00991

Mn1 moved by 0.00179 0.00412 -0.01431
O1 -0.00564 -0.00376 0.00886
Si1 -0.00621 0.01236 -0.00906
Si2 0.00512 -0.00905 -0.02082
Si3 -0.00075 -0.00716 0.00912
S1 0.00135 0.00116 0.00058
S2 0.00007 0.00021 -0.00053
S3 -0.00807 0.00802 -0.00726
S4 0.00037 0.00275 -0.00597
S5 -0.00140 0.00078 0.00094
S6 0.01813 0.03271 -0.03417
S7 -0.00786 -0.01484 -0.02549
S8 0.00133 0.00066 -0.00476
S9 0.00285 -0.00237 0.00237
Mn1 -0.00063 -0.02090 0.07434
Mn2 0.00134 -0.00059 0.01181

Mn2 moved by 0.01500 0.00003 0.00002
O1 0.00170 -0.00394 -0.00026
Si1 -0.01434 0.01039 -0.00270
Si2 -0.00650 0.01081 0.00691
Si3 -0.01663 -0.01573 0.00166
S1 0.00405 -0.00113 0.00011
S2 0.00563 -0.00373 0.00019
S3 0.04478 -0.01781 -0.02104
S4 0.00292 0.00210 -0.00095
S5 -0.00230 -0.00168 -0.00373
S6 0.01998 0.00086 0.01494
S7 0.02223 0.00349 -0.02052
S8 0.00868 0.02137 -0.00952
S9 0.00972 0.00107 0.01212
Mn1 0.01567 0.00951 0.00409
Mn2 -0.09558 -0.01561 0.01865

Mn2 moved by -0.01500 -0.00003 -0.00002
O1 -0.00538 0.00396 -0.00193
Si1 0.01884 -0.00453 0.00226
Si2 0.00247 -0.00987 -0.00569
Si3 0.01452 0.02020 -0.00123
S1 -0.00269 0.00101 0.00226
S2 -0.00153 -0.00308 -0.00208
S3 -0.04519 0.02272 0.02194
S4 -0.00783 -0.00075 0.00334
S5 0.00177 0.00156 0.00327
S6 -0.02103 -0.00203 -0.01442
S7 -0.02479 -0.00402 0.02049
S8 -0.00601 -0.02430 0.00372
S9 -0.00913 -0.00228 -0.01304
Mn1 -0.01206 -0.00267 -0.00151
Mn2 0.09806 0.00407 -0.01741

Mn2 moved by -0.00550 0.01395 -0.00002
O1 -0.00249 0.00045 -0.00309
Si1 0.00738 0.00936 -0.00433
Si2 -0.00021 0.00498 0.00375
Si3 -0.01373 0.03194 -0.00091
S1 -0.00075 0.00115 0.00017
S2 0.00282 -0.00732 -0.00127
S3 -0.03359 0.01377 0.01919
S4 -0.00183 -0.00480 0.00040
S5 0.00041 0.00088 0.00276
S6 -0.00181 -0.00107 0.00028
S7 -0.00250 0.00258 -0.00192
S8 0.01617 0.03726 -0.02027
S9 -0.00156 -0.00301 -0.00483
Mn1 0.00283 0.01387 0.00101
Mn2 0.02886 -0.10005 0.00903

Mn2 moved by 0.00550 -0.01395 0.00002
O1 -0.00123 -0.00039 0.00096
Si1 -0.00278 -0.00354 0.00363
Si2 -0.00376 -0.00413 -0.00256
Si3 0.01155 -0.02759 0.00156
S1 0.00210 -0.00125 0.00220
S2 0.00126 0.00057 -0.00063
S3 0.03322 -0.00956 -0.01848
S4 -0.00310 0.00619 0.00203
S5 -0.00096 -0.00096 -0.00325
S6 0.00012 -0.00055 -0.00083
S7 -0.00076 -0.00368 0.00304
S8 -0.01481 -0.04300 0.01558
S9 0.00249 0.00178 0.00450
Mn1 0.00075 -0.00720 0.00158
Mn2 -0.02408 0.09332 -0.00934

Mn2 moved by -0.00179 -0.00412 0.01431
O1 -0.00029 0.00536 -0.00944
Si1 0.00794 -0.01707 0.00786
Si2 -0.00446 0.00609 0.01810
Si3 0.01432 0.00311 0.00030
S1 0.00033 -0.00244 0.00341
S2 0.00030 -0.00429 -0.00360
S3 -0.01913 0.01304 0.00815
S4 -0.00607 0.00276 0.00713
S5 -0.00064 0.00065 -0.00010
S6 0.01440 0.00042 0.01266
S7 -0.02524 -0.00669 0.03128
S8 -0.01085 -0.04254 0.01026
S9 0.00477 0.00097 0.00358
Mn1 -0.00677 -0.00182 -0.01095
Mn2 0.03138 0.04244 -0.07866

Mn2 moved by 0.00179 0.00412 -0.01431
O1 -0.00342 -0.00533 0.00725
Si1 -0.00338 0.02321 -0.00845
Si2 0.00046 -0.00518 -0.01690
Si3 -0.01634 0.00122 0.00014
S1 0.00100 0.00239 -0.00110
S2 0.00382 -0.00247 0.00175
S3 0.02080 -0.00965 -0.00870
S4 0.00117 -0.00146 -0.00478
S5 0.00008 -0.00078 -0.00043
S6 -0.01534 -0.00159 -0.01245
S7 0.02385 0.00662 -0.03203
S8 0.01296 0.03814 -0.01608
S9 -0.00424 -0.00224 -0.00430
Mn1 0.01027 0.00852 0.01353
Mn2 -0.03168 -0.05142 0.08252
```

### The stretched cell

Its vectors, as rows in Å, are:

```
 6.8453  -0.0328  -0.0168
-2.6479   6.6101   0.0292
-0.9952  -2.2079   7.7654
```

It returned this stress in GPa, positive in tension:

```
 0.2212   0.0034   0.0006
 0.0034   0.2250  -0.0011
 0.0006  -0.0011   0.2212
```

So its pressure is -0.2228 GPa from the relaxed cell's 0.0003, at a volume +1.20% from it. The largest force left on an atom is 4.4 meV/Å. Its displaced cells returned these forces in eV/Å, with the shifts in Å:

```
at rest
O1 -0.00211 -0.00025 -0.00107
Si1 0.00228 0.00320 -0.00061
Si2 -0.00201 0.00054 0.00087
Si3 -0.00085 0.00232 0.00033
S1 0.00059 -0.00001 0.00090
S2 0.00225 -0.00330 -0.00088
S3 0.00073 0.00139 -0.00003
S4 -0.00250 0.00079 0.00116
S5 -0.00021 -0.00009 -0.00017
S6 -0.00063 -0.00081 -0.00025
S7 -0.00131 -0.00059 0.00045
S8 0.00074 -0.00157 -0.00238
S9 0.00037 -0.00070 -0.00006
Mn1 0.00177 0.00336 0.00117
Mn2 0.00092 -0.00428 0.00058

O1 moved by 0.01500 -0.00007 -0.00004
O1 -0.22880 -0.19796 0.24024
Si1 0.06156 0.06590 -0.07642
Si2 0.13322 0.10003 -0.12208
Si3 -0.00612 0.00207 0.00431
S1 0.00614 0.02215 -0.00949
S2 -0.00134 -0.00325 -0.00442
S3 0.00191 0.00212 0.00003
S4 -0.00080 0.00440 -0.01231
S5 0.01739 0.01991 0.00119
S6 0.00762 0.00305 -0.01989
S7 -0.00665 -0.00286 0.00175
S8 0.00101 -0.00195 -0.00304
S9 0.00972 -0.00986 -0.00667
Mn1 0.00071 -0.00014 0.00392
Mn2 0.00445 -0.00362 0.00286

O1 moved by -0.01500 0.00007 0.00004
O1 0.21932 0.19166 -0.23556
Si1 -0.05589 -0.06076 0.07671
Si2 -0.13350 -0.09211 0.11587
Si3 0.00432 0.00252 -0.00364
S1 -0.00513 -0.02241 0.01140
S2 0.00579 -0.00338 0.00270
S3 -0.00046 0.00067 -0.00009
S4 -0.00401 -0.00275 0.01460
S5 -0.01739 -0.01963 -0.00146
S6 -0.00883 -0.00473 0.01901
S7 0.00405 0.00185 -0.00105
S8 0.00048 -0.00120 -0.00171
S9 -0.00896 0.00833 0.00647
Mn1 0.00284 0.00688 -0.00157
Mn2 -0.00265 -0.00494 -0.00168

O1 moved by -0.00558 0.01392 0.00006
O1 -0.09810 -0.22018 0.19763
Si1 0.03739 0.12380 -0.11290
Si2 0.03580 0.06949 -0.05336
Si3 0.00681 0.00774 0.01241
S1 0.00923 0.00560 -0.00484
S2 0.00104 0.01346 -0.02555
S3 -0.00090 -0.00055 -0.00229
S4 -0.00145 -0.00452 0.00112
S5 0.00816 0.00179 0.00079
S6 -0.00243 -0.00713 0.00413
S7 0.00169 0.01465 -0.02052
S8 -0.00102 -0.00116 -0.00416
S9 0.00396 -0.00473 -0.00123
Mn1 0.00389 0.00729 0.00465
Mn2 -0.00407 -0.00556 0.00410

O1 moved by 0.00558 -0.01392 -0.00006
O1 0.09606 0.22234 -0.20434
Si1 -0.03603 -0.11897 0.11687
Si2 -0.03864 -0.06948 0.05442
Si3 -0.00854 -0.00306 -0.01172
S1 -0.00822 -0.00558 0.00663
S2 0.00341 -0.01966 0.02339
S3 0.00236 0.00332 0.00223
S4 -0.00347 0.00614 0.00106
S5 -0.00864 -0.00209 -0.00109
S6 0.00112 0.00549 -0.00452
S7 -0.00423 -0.01627 0.02192
S8 0.00248 -0.00199 -0.00060
S9 -0.00322 0.00340 0.00109
Mn1 -0.00037 -0.00057 -0.00237
Mn2 0.00594 -0.00300 -0.00298

O1 moved by -0.00184 -0.00407 0.01432
O1 0.30402 0.41411 -0.54036
Si1 -0.10523 -0.21132 0.27140
Si2 -0.14564 -0.13057 0.18028
Si3 0.00822 0.00591 -0.02188
S1 -0.00609 -0.01426 0.00789
S2 0.00427 -0.02708 0.02849
S3 -0.00093 -0.00056 0.00467
S4 -0.02243 -0.00680 0.03936
S5 -0.01039 -0.00786 -0.00450
S6 -0.02103 -0.00512 0.03070
S7 -0.00007 -0.02009 0.02057
S8 0.00036 -0.00222 0.00067
S9 -0.00646 0.00344 0.00168
Mn1 -0.00090 0.00804 -0.00935
Mn2 0.00230 -0.00563 -0.00962

O1 moved by 0.00184 0.00407 -0.01432
O1 -0.31272 -0.40670 0.52861
Si1 0.09838 0.19574 -0.24976
Si2 0.15757 0.14579 -0.19224
Si3 -0.00981 -0.00116 0.02252
S1 0.00708 0.01409 -0.00615
S2 0.00022 0.02098 -0.03036
S3 0.00236 0.00330 -0.00474
S4 0.01716 0.00842 -0.03616
S5 0.00976 0.00746 0.00428
S6 0.02023 0.00337 -0.03164
S7 -0.00245 0.01865 -0.01964
S8 0.00106 -0.00092 -0.00542
S9 0.00719 -0.00480 -0.00181
Mn1 0.00440 -0.00131 0.01169
Mn2 -0.00043 -0.00291 0.01083

Si1 moved by 0.01500 -0.00007 -0.00004
O1 0.05595 0.06318 -0.08220
Si1 -0.31699 -0.03160 0.03281
Si2 0.02414 0.02643 -0.01508
Si3 -0.00281 -0.00784 -0.00307
S1 0.12424 0.01715 0.05699
S2 0.00128 -0.00627 0.00061
S3 -0.00035 0.00175 0.00252
S4 0.02293 0.00571 0.00012
S5 -0.00215 -0.01347 -0.00868
S6 -0.00245 -0.00496 -0.00598
S7 0.09710 -0.08174 0.01020
S8 0.00384 -0.00055 -0.00292
S9 -0.00110 0.02772 -0.00276
Mn1 0.01205 0.00958 0.01347
Mn2 -0.01568 -0.00509 0.00398

Si1 moved by -0.01500 0.00007 0.00004
O1 -0.06145 -0.06295 0.07908
Si1 0.32800 0.04602 -0.03017
Si2 -0.02865 -0.02537 0.01674
Si3 0.00135 0.01255 0.00375
S1 -0.13076 -0.02043 -0.05879
S2 0.00321 -0.00026 -0.00236
S3 0.00175 0.00098 -0.00262
S4 -0.02808 -0.00469 0.00142
S5 0.00176 0.01342 0.00847
S6 0.00128 0.00333 0.00537
S7 -0.09689 0.07591 -0.00806
S8 -0.00241 -0.00260 -0.00184
S9 0.00188 -0.02962 0.00279
Mn1 -0.00850 -0.00287 -0.01099
Mn2 0.01751 -0.00341 -0.00279

Si1 moved by -0.00558 0.01392 0.00006
O1 0.03639 0.12202 -0.12112
Si1 0.07841 -0.35810 0.12136
Si2 0.02165 0.01439 -0.02372
Si3 -0.02477 -0.00713 0.01247
S1 -0.02558 0.01434 -0.00566
S2 0.00300 -0.00252 -0.00708
S3 0.00535 0.00703 0.00173
S4 -0.00162 0.07427 0.05273
S5 -0.00288 -0.00137 0.00107
S6 -0.00654 0.00401 0.01466
S7 -0.10869 0.13432 -0.01059
S8 0.00422 -0.00286 -0.00226
S9 0.00669 0.01023 -0.00069
Mn1 -0.00003 -0.01332 -0.01629
Mn2 0.01442 0.00468 -0.01662

Si1 moved by 0.00558 -0.01392 -0.00006
O1 -0.03753 -0.12096 0.11412
Si1 -0.08686 0.37020 -0.12418
Si2 -0.02567 -0.01343 0.02545
Si3 0.02303 0.01185 -0.01180
S1 0.02778 -0.01399 0.00766
S2 0.00150 -0.00405 0.00537
S3 -0.00390 -0.00425 -0.00179
S4 -0.00314 -0.07108 -0.04756
S5 0.00258 0.00122 -0.00141
S6 0.00534 -0.00566 -0.01537
S7 0.11475 -0.14468 0.01471
S8 -0.00277 -0.00029 -0.00250
S9 -0.00605 -0.01171 0.00069
Mn1 0.00361 0.02011 0.01870
Mn2 -0.01267 -0.01329 0.01791

Si1 moved by -0.00184 -0.00407 0.01432
O1 -0.09442 -0.18841 0.24964
Si1 0.07611 0.24679 -0.43080
Si2 -0.04365 -0.04681 0.06332
Si3 -0.01246 -0.00065 0.03093
S1 0.02611 0.00233 0.02774
S2 -0.00163 0.00421 -0.01301
S3 0.00415 0.00489 -0.00455
S4 -0.00364 0.04225 0.05250
S5 0.01075 0.00799 -0.00036
S6 0.00576 0.00021 -0.01758
S7 0.02871 -0.04643 0.02729
S8 0.00341 -0.00197 -0.00594
S9 -0.00958 -0.01039 -0.00221
Mn1 0.01172 -0.00180 0.01165
Mn2 -0.00133 -0.01223 0.01138

Si1 moved by 0.00184 0.00407 -0.01432
O1 0.10149 0.20981 -0.27501
Si1 -0.08472 -0.26559 0.45106
Si2 0.04004 0.04868 -0.06209
Si3 0.01088 0.00559 -0.03017
S1 -0.02422 -0.00188 -0.02548
S2 0.00610 -0.01083 0.01129
S3 -0.00266 -0.00218 0.00448
S4 -0.00142 -0.03820 -0.04796
S5 -0.01117 -0.00823 0.00006
S6 -0.00704 -0.00191 0.01711
S7 -0.03070 0.04497 -0.02692
S8 -0.00196 -0.00118 0.00119
S9 0.01036 0.00894 0.00197
Mn1 -0.00815 0.00854 -0.00937
Mn2 0.00317 0.00348 -0.01016

Si2 moved by 0.01500 -0.00007 -0.00004
O1 0.12921 0.09030 -0.11177
Si1 0.02874 0.03933 -0.03060
Si2 -0.37478 -0.03446 0.10474
Si3 0.02290 0.00725 0.02284
S1 -0.00404 -0.01463 0.00058
S2 0.04786 -0.06691 0.00907
S3 -0.00148 -0.00467 -0.00635
S4 -0.00692 -0.00531 0.00173
S5 0.12998 0.02794 0.04654
S6 0.05054 -0.04645 -0.04055
S7 -0.00123 -0.01087 0.01102
S8 -0.00310 0.00163 -0.00334
S9 -0.01878 0.01600 0.00450
Mn1 0.00482 0.00525 -0.00562
Mn2 -0.00373 -0.00439 -0.00278

Si2 moved by -0.01500 0.00007 0.00004
O1 -0.13750 -0.09743 0.11756
Si1 -0.02408 -0.03306 0.02956
Si2 0.36990 0.03795 -0.11342
Si3 -0.02451 -0.00236 -0.02226
S1 0.00518 0.01452 0.00125
S2 -0.04414 0.06288 -0.01154
S3 0.00297 0.00734 0.00637
S4 0.00185 0.00687 0.00067
S5 -0.12439 -0.02548 -0.04289
S6 -0.05192 0.04377 0.03891
S7 -0.00140 0.00967 -0.01009
S8 0.00452 -0.00482 -0.00142
S9 0.01927 -0.01712 -0.00449
Mn1 -0.00140 0.00145 0.00792
Mn2 0.00566 -0.00420 0.00387

Si2 moved by -0.00558 0.01392 0.00006
O1 0.03676 0.07059 -0.05037
Si1 0.01638 0.01341 -0.02588
Si2 0.10458 -0.34615 0.01909
Si3 -0.02047 -0.01914 -0.04471
S1 0.00128 0.00094 0.00364
S2 -0.07173 0.14831 -0.01286
S3 0.00471 0.01073 0.00430
S4 -0.00692 0.00786 0.01370
S5 -0.01970 0.01113 -0.00708
S6 -0.06013 0.10345 0.07383
S7 -0.00396 0.00037 -0.00402
S8 0.00882 -0.00304 0.00402
S9 0.00301 0.00763 0.00656
Mn1 -0.00489 -0.01016 0.00881
Mn2 0.01226 0.00407 0.01098

Si2 moved by 0.00558 -0.01392 -0.00006
O1 -0.04176 -0.06997 0.04842
Si1 -0.01191 -0.00679 0.02445
Si2 -0.10310 0.34052 -0.00741
Si3 0.01863 0.02377 0.04508
S1 -0.00012 -0.00095 -0.00183
S2 0.06988 -0.14516 0.00756
S3 -0.00324 -0.00789 -0.00430
S4 0.00187 -0.00625 -0.01112
S5 0.01846 -0.01164 0.00610
S6 0.06163 -0.10898 -0.08016
S7 0.00136 -0.00161 0.00497
S8 -0.00740 -0.00014 -0.00877
S9 -0.00235 -0.00913 -0.00656
Mn1 0.00848 0.01693 -0.00657
Mn2 -0.01041 -0.01271 -0.00989

Si2 moved by -0.00184 -0.00407 0.01432
O1 -0.16633 -0.15138 0.18969
Si1 -0.02354 -0.04003 0.06569
Si2 0.16549 0.17471 -0.40390
Si3 0.00458 -0.00421 0.02628
S1 -0.00066 0.00024 -0.00662
S2 0.02926 -0.05083 0.02481
S3 -0.00045 0.00022 -0.00478
S4 0.00287 0.00187 -0.01477
S5 0.02345 -0.00080 0.02282
S6 -0.03808 0.05287 0.06997
S7 -0.00375 0.00714 -0.01344
S8 -0.00038 -0.00074 -0.00689
S9 0.00417 0.01188 0.01400
Mn1 -0.00118 0.00037 0.01920
Mn2 0.00456 -0.00129 0.01793

Si2 moved by 0.00184 0.00407 -0.01432
O1 0.14636 0.13699 -0.17818
Si1 0.02745 0.04591 -0.06661
Si2 -0.15353 -0.15741 0.39361
Si3 -0.00646 0.00894 -0.02558
S1 0.00182 -0.00025 0.00842
S2 -0.02566 0.04526 -0.02634
S3 0.00190 0.00255 0.00472
S4 -0.00781 -0.00026 0.01703
S5 -0.02397 0.00055 -0.02350
S6 0.03832 -0.05737 -0.07225
S7 0.00115 -0.00828 0.01432
S8 0.00178 -0.00241 0.00209
S9 -0.00345 -0.01324 -0.01404
Mn1 0.00478 0.00632 -0.01693
Mn2 -0.00269 -0.00730 -0.01677

Si3 moved by 0.01500 -0.00007 -0.00004
O1 -0.00730 0.00580 0.00946
Si1 0.00013 -0.02330 -0.02073
Si2 0.02148 -0.01077 0.00649
Si3 -0.30247 -0.02086 -0.02548
S1 0.00244 0.00404 0.00033
S2 0.03314 0.01730 0.05046
S3 0.04520 0.05359 -0.00058
S4 0.06841 0.03940 -0.04549
S5 -0.00358 -0.00031 -0.00190
S6 -0.00347 0.00469 0.00346
S7 -0.00462 0.00718 -0.00077
S8 0.12963 -0.06718 0.00837
S9 0.00153 -0.00123 -0.00004
Mn1 0.03349 0.01650 0.00813
Mn2 -0.01399 -0.02485 0.00828

Si3 moved by -0.01500 0.00007 0.00004
O1 0.00306 -0.00637 -0.01164
Si1 0.00452 0.02975 0.01948
Si2 -0.02568 0.01205 -0.00456
Si3 0.30548 0.01796 0.02983
S1 -0.00124 -0.00403 0.00146
S2 -0.02860 -0.02347 -0.05082
S3 -0.04333 -0.05117 0.00047
S4 -0.07045 -0.03634 0.04417
S5 0.00324 0.00011 0.00156
S6 0.00219 -0.00638 -0.00408
S7 0.00201 -0.00838 0.00171
S8 -0.13602 0.07002 -0.01443
S9 -0.00079 -0.00020 0.00001
Mn1 -0.03015 -0.00997 -0.00596
Mn2 0.01577 0.01642 -0.00719

Si3 moved by -0.00558 0.01392 0.00006
O1 -0.00031 0.00281 -0.00021
Si1 -0.00647 -0.00004 -0.00100
Si2 -0.00646 -0.01485 -0.01244
Si3 0.09907 -0.29603 -0.00276
S1 0.00223 -0.00107 -0.00022
S2 0.00403 0.03291 0.02319
S3 0.03333 0.15083 -0.00253
S4 0.00096 0.02142 0.00260
S5 -0.00311 -0.00058 -0.00557
S6 -0.00026 0.00038 0.00114
S7 -0.00108 0.00300 0.00006
S8 -0.11687 0.09406 -0.01432
S9 -0.00132 0.00388 0.00508
Mn1 0.00675 -0.02289 0.00363
Mn2 -0.01047 0.02615 0.00335

Si3 moved by 0.00558 -0.01392 -0.00006
O1 -0.00385 -0.00336 -0.00208
Si1 0.01098 0.00667 -0.00014
Si2 0.00228 0.01619 0.01436
Si3 -0.08776 0.30519 0.00522
S1 -0.00106 0.00105 0.00198
S2 0.00017 -0.04006 -0.02567
S3 -0.03574 -0.15621 0.00214
S4 -0.00652 -0.02038 0.00026
S5 0.00275 0.00037 0.00522
S6 -0.00095 -0.00206 -0.00175
S7 -0.00150 -0.00421 0.00088
S8 0.11016 -0.09280 0.00836
S9 0.00206 -0.00527 -0.00512
Mn1 -0.00324 0.02967 -0.00136
Mn2 0.01222 -0.03480 -0.00231

Si3 moved by -0.00184 -0.00407 0.01432
O1 0.00239 0.01148 -0.02163
Si1 0.00233 0.02148 0.03745
Si2 0.01529 -0.03004 0.02158
Si3 0.01047 0.07933 -0.22131
S1 -0.00139 -0.00511 0.00037
S2 0.03770 0.03297 0.10171
S3 -0.01811 -0.05313 0.01922
S4 -0.05868 -0.03947 0.05808
S5 -0.00451 0.00117 -0.00448
S6 -0.00420 0.00292 0.00515
S7 0.00086 -0.00989 -0.00286
S8 0.02068 -0.02222 0.01682
S9 -0.00278 0.00215 -0.00063
Mn1 -0.00846 0.01734 -0.00771
Mn2 0.00841 -0.00900 -0.00175

Si3 moved by 0.00184 0.00407 -0.01432
O1 -0.00662 -0.01194 0.01928
Si1 0.00244 -0.01495 -0.03876
Si2 -0.01916 0.03099 -0.01968
Si3 -0.02135 -0.07823 0.22164
S1 0.00254 0.00511 0.00141
S2 -0.03030 -0.03741 -0.09899
S3 0.01969 0.05613 -0.01985
S4 0.05865 0.04262 -0.05979
S5 0.00413 -0.00134 0.00414
S6 0.00295 -0.00451 -0.00563
S7 -0.00349 0.00873 0.00376
S8 -0.01847 0.01853 -0.02118
S9 0.00350 -0.00357 0.00056
Mn1 0.01214 -0.01058 0.01009
Mn2 -0.00666 0.00042 0.00300

S1 moved by 0.01500 -0.00007 -0.00004
O1 0.00358 0.01147 -0.00387
Si1 0.13341 0.02709 0.05005
Si2 -0.00662 -0.00053 -0.00138
Si3 0.00100 0.00483 -0.00077
S1 -0.17645 -0.03582 -0.06423
S2 0.00250 -0.00254 0.00052
S3 0.00083 0.00139 -0.00197
S4 -0.00091 0.00335 0.00288
S5 -0.00119 -0.00407 0.00973
S6 -0.00017 0.00046 0.00288
S7 0.01631 -0.00010 0.01230
S8 0.00087 -0.00237 -0.00163
S9 0.02323 -0.00018 -0.00434
Mn1 -0.00066 0.00143 -0.00071
Mn2 0.00427 -0.00442 0.00052

S1 moved by -0.01500 0.00007 0.00004
O1 -0.00762 -0.01181 0.00177
Si1 -0.12158 -0.01707 -0.04779
Si2 0.00247 0.00161 0.00296
Si3 -0.00266 -0.00020 0.00139
S1 0.17010 0.03135 0.06249
S2 0.00199 -0.00408 -0.00229
S3 0.00064 0.00137 0.00188
S4 -0.00404 -0.00170 -0.00046
S5 0.00066 0.00408 -0.00999
S6 -0.00108 -0.00206 -0.00335
S7 -0.01860 -0.00118 -0.01112
S8 0.00059 -0.00076 -0.00311
S9 -0.02264 -0.00067 0.00399
Mn1 0.00418 0.00527 0.00299
Mn2 -0.00240 -0.00413 0.00064

S1 moved by -0.00558 0.01392 0.00006
O1 0.01655 0.00925 -0.00719
Si1 -0.02788 0.01616 -0.00847
Si2 -0.01387 -0.00357 -0.00113
Si3 0.00221 0.00184 -0.00364
S1 0.03350 -0.16095 0.06578
S2 0.00391 -0.00304 0.00116
S3 -0.00033 0.00029 0.00113
S4 0.00385 0.00239 0.00704
S5 -0.00860 0.03375 0.01373
S6 0.00012 -0.00061 0.00075
S7 -0.00898 -0.00012 -0.00657
S8 -0.00013 -0.00079 -0.00185
S9 -0.00130 0.10353 -0.06012
Mn1 0.00225 0.00524 0.00096
Mn2 -0.00128 -0.00340 -0.00159

S1 moved by 0.00558 -0.01392 -0.00006
O1 -0.02060 -0.00982 0.00500
Si1 0.03152 -0.00975 0.00705
Si2 0.00982 0.00455 0.00284
Si3 -0.00388 0.00281 0.00426
S1 -0.03124 0.17022 -0.06802
S2 0.00059 -0.00356 -0.00291
S3 0.00180 0.00244 -0.00125
S4 -0.00880 -0.00080 -0.00463
S5 0.00830 -0.03459 -0.01393
S6 -0.00139 -0.00101 -0.00131
S7 0.00651 -0.00113 0.00756
S8 0.00160 -0.00234 -0.00288
S9 0.00133 -0.11333 0.06400
Mn1 0.00128 0.00148 0.00134
Mn2 0.00316 -0.00517 0.00285

S1 moved by -0.00184 -0.00407 0.01432
O1 -0.01878 -0.01563 0.00429
Si1 0.03661 0.00944 0.02807
Si2 0.00222 0.00469 -0.00484
Si3 -0.00273 0.00052 0.00080
S1 -0.02907 0.10376 -0.09160
S2 0.00335 -0.00298 -0.00031
S3 0.00155 0.00106 0.00441
S4 -0.00008 0.00432 0.00100
S5 0.00630 -0.00689 -0.01734
S6 -0.00102 -0.00119 0.00034
S7 -0.00040 -0.00236 -0.00156
S8 0.00169 -0.00247 -0.00232
S9 -0.00211 -0.09025 0.07385
Mn1 0.00274 0.00387 0.00241
Mn2 -0.00028 -0.00593 0.00279

S1 moved by 0.00184 0.00407 -0.01432
O1 0.01476 0.01522 -0.00644
Si1 -0.03267 -0.00311 -0.02995
Si2 -0.00619 -0.00362 0.00659
Si3 0.00100 0.00410 -0.00007
S1 0.03072 -0.09891 0.09299
S2 0.00115 -0.00361 -0.00144
S3 -0.00009 0.00169 -0.00428
S4 -0.00499 -0.00272 0.00126
S5 -0.00679 0.00674 0.01691
S6 -0.00025 -0.00046 -0.00091
S7 -0.00223 0.00116 0.00238
S8 -0.00021 -0.00070 -0.00244
S9 0.00292 0.08405 -0.07297
Mn1 0.00078 0.00285 -0.00004
Mn2 0.00211 -0.00268 -0.00160

S2 moved by 0.01500 -0.00007 -0.00004
O1 -0.00572 -0.00295 -0.00016
Si1 0.00130 0.00361 -0.00467
Si2 0.04437 -0.05924 0.01957
Si3 0.02993 0.01618 0.04270
S1 0.00085 0.00189 0.00263
S2 -0.10362 0.05553 -0.08940
S3 0.00272 0.00963 0.00843
S4 -0.00342 0.00151 -0.00015
S5 0.01211 -0.00610 0.01305
S6 0.00346 -0.01068 -0.00439
S7 -0.00070 -0.00020 0.00047
S8 0.01256 -0.00488 0.01031
S9 0.00387 -0.00337 -0.00063
Mn1 -0.00217 0.00094 0.00223
Mn2 0.00447 -0.00189 0.00001

S2 moved by -0.01500 0.00007 0.00004
O1 0.00142 0.00251 -0.00201
Si1 0.00322 0.00271 0.00342
Si2 -0.04774 0.05790 -0.01681
Si3 -0.03171 -0.01179 -0.04346
S1 0.00033 -0.00187 -0.00082
S2 0.10751 -0.05933 0.08785
S3 -0.00121 -0.00695 -0.00855
S4 -0.00159 0.00015 0.00259
S5 -0.01227 0.00586 -0.01310
S6 -0.00471 0.00892 0.00385
S7 -0.00191 -0.00095 0.00042
S8 -0.01136 0.00182 -0.01531
S9 -0.00304 0.00194 0.00064
Mn1 0.00571 0.00581 0.00013
Mn2 -0.00265 -0.00671 0.00114

S2 moved by -0.00558 0.01392 0.00006
O1 -0.00071 0.01709 -0.01967
Si1 -0.00012 0.00258 0.00763
Si2 -0.07564 0.14026 -0.02349
Si3 0.00708 0.04150 0.03396
S1 0.00121 -0.00016 0.00082
S2 0.09031 -0.20986 0.01247
S3 0.00665 0.00267 0.00711
S4 -0.00187 -0.00484 -0.00125
S5 -0.00383 0.00186 -0.00315
S6 -0.00982 0.01172 0.00456
S7 -0.00130 -0.00058 0.00082
S8 -0.01413 -0.00243 -0.01573
S9 0.00013 -0.00085 -0.00166
Mn1 0.00266 0.01035 -0.00112
Mn2 -0.00061 -0.00931 -0.00133

S2 moved by 0.00558 -0.01392 -0.00006
O1 -0.00353 -0.01806 0.01804
Si1 0.00470 0.00370 -0.00896
Si2 0.07785 -0.14859 0.02878
Si3 -0.00875 -0.03618 -0.03294
S1 -0.00004 0.00014 0.00098
S2 -0.09228 0.21274 -0.01885
S3 -0.00525 0.00017 -0.00716
S4 -0.00317 0.00656 0.00384
S5 0.00348 -0.00197 0.00296
S6 0.00880 -0.01362 -0.00523
S7 -0.00132 -0.00058 0.00010
S8 0.01550 -0.00081 0.01093
S9 0.00067 -0.00058 0.00155
Mn1 0.00085 -0.00367 0.00346
Mn2 0.00250 0.00075 0.00249

S2 moved by -0.00184 -0.00407 0.01432
O1 -0.00512 -0.03169 0.02568
Si1 0.00456 -0.00250 -0.01573
Si2 0.02022 -0.03546 0.02927
Si3 0.03705 0.03080 0.09759
S1 0.00169 0.00221 0.00201
S2 -0.08438 0.03009 -0.17668
S3 0.00276 0.00469 -0.00002
S4 -0.00395 0.01304 0.02654
S5 0.01265 -0.00312 0.00848
S6 -0.00086 0.00038 -0.00347
S7 -0.00124 0.00051 0.00418
S8 0.00879 -0.00215 0.00395
S9 0.00378 -0.00398 -0.00154
Mn1 0.00232 0.00043 0.00090
Mn2 0.00173 -0.00326 -0.00116

S2 moved by 0.00184 0.00407 -0.01432
O1 0.00101 0.03070 -0.02779
Si1 -0.00001 0.00899 0.01453
Si2 -0.02322 0.03541 -0.02758
Si3 -0.04184 -0.02836 -0.10132
S1 -0.00054 -0.00226 -0.00022
S2 0.09079 -0.03286 0.17985
S3 -0.00128 -0.00189 0.00005
S4 -0.00100 -0.01167 -0.02483
S5 -0.01292 0.00296 -0.00880
S6 -0.00046 -0.00189 0.00300
S7 -0.00137 -0.00171 -0.00324
S8 -0.00751 -0.00100 -0.00880
S9 -0.00297 0.00257 0.00147
Mn1 0.00120 0.00634 0.00139
Mn2 0.00011 -0.00533 0.00229

S3 moved by 0.01500 -0.00007 -0.00004
O1 -0.00094 -0.00150 -0.00300
Si1 0.00127 0.00770 0.00410
Si2 -0.00414 0.00386 0.00034
Si3 0.04321 0.05676 0.00179
S1 0.00067 -0.00111 0.00145
S2 0.00414 0.00385 0.00351
S3 -0.13495 -0.02130 0.00980
S4 0.00326 0.00950 -0.00384
S5 -0.00105 -0.00014 0.00043
S6 0.02378 -0.00126 -0.00126
S7 0.00428 -0.00212 0.00181
S8 0.00032 -0.02464 -0.00052
S9 0.00008 -0.00218 -0.00391
Mn1 0.01388 -0.00491 0.00831
Mn2 0.04620 -0.02251 -0.01903

S3 moved by -0.01500 0.00007 0.00004
O1 -0.00328 0.00102 0.00087
Si1 0.00332 -0.00133 -0.00531
Si2 0.00019 -0.00285 0.00142
Si3 -0.04533 -0.05142 -0.00118
S1 0.00048 0.00111 0.00037
S2 0.00024 -0.01043 -0.00525
S3 0.13647 0.02399 -0.00819
S4 -0.00823 -0.00778 0.00608
S5 0.00066 -0.00005 -0.00081
S6 -0.02508 -0.00044 0.00093
S7 -0.00695 0.00095 -0.00095
S8 0.00119 0.02152 -0.00426
S9 0.00061 0.00081 0.00389
Mn1 -0.01209 0.01255 -0.00658
Mn2 -0.04218 0.01235 0.01897

S3 moved by -0.00558 0.01392 0.00006
O1 -0.00188 -0.00144 -0.00260
Si1 0.00308 0.00729 0.00274
Si2 -0.00671 0.00639 0.00124
Si3 0.03404 0.15933 0.00247
S1 0.00054 -0.00064 0.00013
S2 0.00927 -0.00163 0.00292
S3 0.02659 -0.23457 -0.01695
S4 0.00208 0.00158 -0.00197
S5 0.00273 0.00108 0.00440
S6 -0.01073 -0.00399 -0.00138
S7 -0.00302 -0.00235 0.00032
S8 -0.00723 0.04158 -0.00507
S9 -0.00088 0.00220 0.00295
Mn1 -0.01548 0.01954 -0.00535
Mn2 -0.03238 0.00563 0.01616

S3 moved by 0.00558 -0.01392 -0.00006
O1 -0.00234 0.00094 0.00045
Si1 0.00150 -0.00090 -0.00397
Si2 0.00278 -0.00528 0.00053
Si3 -0.03186 -0.14641 -0.00150
S1 0.00061 0.00066 0.00172
S2 -0.00476 -0.00502 -0.00468
S3 -0.02996 0.22882 0.01795
S4 -0.00706 -0.00010 0.00429
S5 -0.00315 -0.00130 -0.00481
S6 0.00965 0.00237 0.00083
S7 0.00045 0.00119 0.00059
S8 0.00852 -0.04387 0.00024
S9 0.00161 -0.00362 -0.00310
Mn1 0.01780 -0.01237 0.00732
Mn2 0.03622 -0.01512 -0.01587

S3 moved by -0.00184 -0.00407 0.01432
O1 -0.00237 -0.00193 0.00392
Si1 0.00474 0.00378 -0.00611
Si2 -0.00622 0.00003 -0.00409
Si3 -0.02126 -0.05782 0.01853
S1 -0.00123 0.00091 0.00517
S2 0.00791 0.00516 0.00102
S3 0.03226 0.06045 -0.04031
S4 -0.00902 -0.00669 0.00278
S5 0.00203 0.00011 0.00077
S6 -0.00192 -0.00015 0.00143
S7 -0.00119 0.00006 0.00109
S8 0.00368 -0.00895 -0.00715
S9 -0.00084 0.00143 0.00665
Mn1 0.01197 -0.00359 0.00769
Mn2 -0.01852 0.00719 0.00859

S3 moved by 0.00184 0.00407 -0.01432
O1 -0.00181 0.00143 -0.00599
Si1 -0.00020 0.00265 0.00485
Si2 0.00215 0.00100 0.00580
Si3 0.01948 0.06230 -0.01707
S1 0.00244 -0.00094 -0.00355
S2 -0.00340 -0.01173 -0.00277
S3 -0.03078 -0.05726 0.03916
S4 0.00413 0.00836 -0.00046
S5 -0.00245 -0.00028 -0.00110
S6 0.00063 -0.00146 -0.00196
S7 -0.00142 -0.00124 -0.00020
S8 -0.00222 0.00572 0.00244
S9 0.00157 -0.00292 -0.00691
Mn1 -0.00847 0.01025 -0.00516
Mn2 0.02034 -0.01588 -0.00709

S4 moved by 0.01500 -0.00007 -0.00004
O1 -0.00065 0.00156 -0.02109
Si1 0.02806 0.01393 0.00443
Si2 -0.00640 -0.00598 0.00404
Si3 0.06722 0.03348 -0.04120
S1 0.00219 0.00740 0.00576
S2 0.00134 -0.00296 -0.00250
S3 0.00647 0.00858 -0.00407
S4 -0.12231 -0.03333 0.07168
S5 0.00110 0.00212 0.00081
S6 0.00043 -0.00238 0.00162
S7 -0.00008 -0.01869 -0.00482
S8 0.02532 -0.00225 -0.00916
S9 -0.00092 -0.00239 -0.00050
Mn1 -0.00818 0.00237 -0.00322
Mn2 0.00642 -0.00146 -0.00179

S4 moved by -0.01500 0.00007 0.00004
O1 -0.00382 -0.00212 0.01905
Si1 -0.02302 -0.00711 -0.00511
Si2 0.00236 0.00716 -0.00236
Si3 -0.07159 -0.03036 0.04563
S1 -0.00100 -0.00742 -0.00398
S2 0.00317 -0.00371 0.00086
S3 -0.00502 -0.00591 0.00405
S4 0.11976 0.03636 -0.07424
S5 -0.00150 -0.00231 -0.00114
S6 -0.00168 0.00073 -0.00209
S7 -0.00263 0.01736 0.00570
S8 -0.02404 -0.00074 0.00467
S9 0.00164 0.00101 0.00034
Mn1 0.01196 0.00418 0.00562
Mn2 -0.00459 -0.00714 0.00299

S4 moved by -0.00558 0.01392 0.00006
O1 0.00050 -0.00494 -0.00162
Si1 -0.00197 0.07324 0.05711
Si2 -0.00602 0.00781 0.00135
Si3 0.00856 0.02587 -0.00892
S1 0.00236 -0.00017 0.00355
S2 0.00325 -0.00900 0.01032
S3 0.00658 0.00277 -0.00365
S4 0.00938 -0.11060 -0.07323
S5 0.00018 -0.00037 0.00079
S6 -0.00008 -0.00020 -0.00375
S7 -0.01097 0.01946 0.01111
S8 -0.01578 -0.00478 0.00282
S9 0.00137 -0.00141 -0.00122
Mn1 0.00280 0.01237 0.00291
Mn2 -0.00017 -0.01005 0.00242

S4 moved by 0.00558 -0.01392 -0.00006
O1 -0.00478 0.00441 -0.00058
Si1 0.00638 -0.06806 -0.06151
Si2 0.00195 -0.00673 0.00047
Si3 -0.00990 -0.02042 0.00916
S1 -0.00119 0.00025 -0.00172
S2 0.00132 0.00227 -0.01212
S3 -0.00514 0.00005 0.00358
S4 -0.01510 0.11344 0.07928
S5 -0.00057 0.00021 -0.00112
S6 -0.00115 -0.00147 0.00328
S7 0.00863 -0.02104 -0.01053
S8 0.01705 0.00154 -0.00751
S9 -0.00065 -0.00004 0.00110
Mn1 0.00109 -0.00584 -0.00049
Mn2 0.00207 0.00143 -0.00128

S4 moved by -0.00184 -0.00407 0.01432
O1 -0.01590 -0.00460 0.03787
Si1 -0.00261 0.03010 0.04462
Si2 0.00070 0.01293 -0.01211
Si3 -0.06485 -0.02880 0.06376
S1 0.00131 0.00496 0.00097
S2 0.00088 -0.00492 0.02112
S3 -0.00718 -0.00588 0.00152
S4 0.09335 -0.00619 -0.17816
S5 -0.00031 0.00047 0.00107
S6 -0.00130 -0.00334 0.00520
S7 -0.00223 0.01004 -0.00103
S8 -0.00747 -0.00047 -0.00243
S9 0.00192 -0.00195 0.00240
Mn1 0.00589 0.00238 0.00949
Mn2 -0.00219 -0.00473 0.00570

S4 moved by 0.00184 0.00407 -0.01432
O1 0.01197 0.00401 -0.04103
Si1 0.00718 -0.02600 -0.04795
Si2 -0.00474 -0.01191 0.01389
Si3 0.05831 0.03188 -0.05945
S1 -0.00016 -0.00504 0.00083
S2 0.00355 -0.00160 -0.02232
S3 0.00846 0.00854 -0.00158
S4 -0.09356 0.01193 0.17919
S5 -0.00010 -0.00065 -0.00142
S6 0.00010 0.00167 -0.00569
S7 -0.00042 -0.01115 0.00209
S8 0.00880 -0.00268 -0.00239
S9 -0.00119 0.00058 -0.00255
Mn1 -0.00217 0.00425 -0.00713
Mn2 0.00400 -0.00382 -0.00451

S5 moved by 0.01500 -0.00007 -0.00004
O1 0.01506 0.01555 -0.00481
Si1 0.00042 -0.00052 0.00951
Si2 0.12216 0.02930 0.04847
Si3 -0.00431 -0.00213 -0.00592
S1 -0.00043 -0.00978 0.00496
S2 0.01436 -0.00238 0.01418
S3 -0.00010 0.00417 0.00299
S4 -0.00121 0.00170 0.00146
S5 -0.21102 0.01300 -0.01061
S6 -0.00577 -0.00501 -0.00669
S7 -0.00092 0.00096 -0.00115
S8 0.00375 -0.00246 -0.00003
S9 0.06704 -0.04158 -0.05483
Mn1 0.00199 0.00349 0.00252
Mn2 -0.00103 -0.00432 -0.00007

S5 moved by -0.01500 0.00007 0.00004
O1 -0.01965 -0.01647 0.00266
Si1 0.00415 0.00694 -0.01076
Si2 -0.13227 -0.03103 -0.05091
Si3 0.00258 0.00685 0.00656
S1 0.00151 0.00966 -0.00313
S2 -0.01009 -0.00417 -0.01623
S3 0.00157 -0.00143 -0.00307
S4 -0.00380 -0.00015 0.00084
S5 0.21786 -0.01195 0.01304
S6 0.00453 0.00348 0.00635
S7 -0.00170 -0.00211 0.00209
S8 -0.00230 -0.00067 -0.00474
S9 -0.06681 0.04207 0.05624
Mn1 0.00156 0.00327 -0.00019
Mn2 0.00287 -0.00429 0.00123

S5 moved by -0.00558 0.01392 0.00006
O1 0.00980 0.00314 -0.00213
Si1 -0.00956 -0.00172 0.00013
Si2 -0.02393 0.01071 -0.00868
Si3 0.00022 0.00341 0.00366
S1 -0.00278 0.03661 0.00168
S2 -0.00786 -0.00392 -0.01031
S3 0.00102 0.00153 -0.00062
S4 -0.00092 0.00098 0.00202
S5 0.09189 -0.12728 -0.07458
S6 0.00459 0.00710 0.01318
S7 -0.00046 -0.00196 0.00177
S8 -0.00120 -0.00046 -0.00432
S9 -0.06349 0.07179 0.07686
Mn1 0.00267 0.00401 0.00010
Mn2 0.00002 -0.00395 0.00122

S5 moved by 0.00558 -0.01392 -0.00006
O1 -0.01400 -0.00357 0.00000
Si1 0.01405 0.00814 -0.00128
Si2 0.02069 -0.00950 0.01089
Si3 -0.00194 0.00124 -0.00300
S1 0.00367 -0.03603 0.00034
S2 0.01224 -0.00268 0.00842
S3 0.00046 0.00124 0.00058
S4 -0.00408 0.00059 0.00032
S5 -0.08920 0.12172 0.06808
S6 -0.00588 -0.00879 -0.01382
S7 -0.00217 0.00080 -0.00086
S8 0.00263 -0.00266 -0.00044
S9 0.06088 -0.06860 -0.07137
Mn1 0.00087 0.00272 0.00221
Mn2 0.00180 -0.00462 -0.00009

S5 moved by -0.00184 -0.00407 0.01432
O1 -0.00826 -0.00340 -0.00374
Si1 -0.00209 0.00349 -0.00498
Si2 0.01793 0.00066 0.02393
Si3 -0.00206 -0.00317 -0.00551
S1 0.01135 0.00975 -0.01104
S2 0.01482 -0.00148 0.00915
S3 0.00146 0.00567 0.00188
S4 -0.00232 0.00187 0.00260
S5 0.01140 -0.04498 -0.09549
S6 0.00141 0.00518 0.00647
S7 -0.00095 -0.00123 0.00131
S8 0.00270 -0.00140 0.00199
S9 -0.04663 0.02882 0.07276
Mn1 0.00304 0.00296 0.00013
Mn2 -0.00180 -0.00273 0.00053

S5 moved by 0.00184 0.00407 -0.01432
O1 0.00424 0.00299 0.00152
Si1 0.00652 0.00288 0.00379
Si2 -0.02189 0.00010 -0.02196
Si3 0.00038 0.00780 0.00614
S1 -0.00994 -0.00958 0.01278
S2 -0.01047 -0.00508 -0.01085
S3 -0.00001 -0.00290 -0.00193
S4 -0.00268 -0.00029 -0.00027
S5 -0.01089 0.04293 0.09415
S6 -0.00271 -0.00690 -0.00712
S7 -0.00166 0.00009 -0.00043
S8 -0.00119 -0.00174 -0.00672
S9 0.04621 -0.02827 -0.07191
Mn1 0.00047 0.00375 0.00217
Mn2 0.00362 -0.00579 0.00061

S6 moved by 0.01500 -0.00007 -0.00004
O1 0.00607 0.00125 -0.02109
Si1 0.00043 -0.00402 0.00384
Si2 0.04931 -0.04449 -0.04535
Si3 -0.00372 0.00155 -0.00404
S1 0.00103 0.00098 0.00083
S2 0.00634 -0.01169 -0.00295
S3 0.02518 0.00022 0.00133
S4 -0.00144 0.00180 0.00085
S5 -0.00529 0.00339 0.00224
S6 -0.10829 0.02913 0.06146
S7 -0.00283 0.00108 -0.00230
S8 0.00306 0.00107 -0.00162
S9 0.00222 -0.00067 0.00288
Mn1 0.00749 0.01820 -0.01506
Mn2 0.02044 0.00221 0.01898

S6 moved by -0.01500 0.00007 0.00004
O1 -0.01035 -0.00173 0.01929
Si1 0.00413 0.01043 -0.00506
Si2 -0.05311 0.04669 0.04838
Si3 0.00204 0.00310 0.00470
S1 0.00014 -0.00099 0.00096
S2 -0.00185 0.00522 0.00122
S3 -0.02369 0.00258 -0.00157
S4 -0.00356 -0.00022 0.00147
S5 0.00490 -0.00364 -0.00268
S6 0.10723 -0.03193 -0.06199
S7 0.00016 -0.00225 0.00322
S8 -0.00157 -0.00417 -0.00313
S9 -0.00151 -0.00072 -0.00296
Mn1 -0.00406 -0.01122 0.01692
Mn2 -0.01891 -0.01114 -0.01877

S6 moved by -0.00558 0.01392 0.00006
O1 -0.00163 -0.00568 0.00147
Si1 -0.00088 0.00923 -0.00085
Si2 -0.06380 0.10872 0.09526
Si3 0.00541 0.00592 0.00721
S1 0.00160 0.00030 0.00091
S2 -0.00844 0.00901 0.00247
S3 -0.00877 -0.00151 -0.00092
S4 -0.00433 0.00048 -0.00133
S5 -0.00220 0.00502 0.00619
S6 0.06838 -0.14688 -0.09469
S7 0.00069 -0.00437 0.00608
S8 0.00381 0.00487 -0.00204
S9 0.00250 -0.00185 0.00268
Mn1 0.01290 0.02322 -0.01685
Mn2 -0.00522 -0.00647 -0.00561

S6 moved by 0.00558 -0.01392 -0.00006
O1 -0.00254 0.00514 -0.00365
Si1 0.00541 -0.00281 -0.00039
Si2 0.05695 -0.10398 -0.08737
Si3 -0.00707 -0.00120 -0.00647
S1 -0.00043 -0.00031 0.00088
S2 0.01269 -0.01534 -0.00408
S3 0.01019 0.00429 0.00087
S4 -0.00066 0.00111 0.00360
S5 0.00182 -0.00513 -0.00639
S6 -0.06717 0.14143 0.08782
S7 -0.00332 0.00322 -0.00507
S8 -0.00242 -0.00810 -0.00274
S9 -0.00173 0.00043 -0.00277
Mn1 -0.00900 -0.01660 0.01884
Mn2 0.00727 -0.00215 0.00692

S6 moved by -0.00184 -0.00407 0.01432
O1 -0.02292 -0.00201 0.03105
Si1 -0.00176 0.01649 -0.01585
Si2 -0.03428 0.04510 0.07037
Si3 0.00163 0.00438 0.00597
S1 0.00318 0.00193 0.00257
S2 0.00050 -0.00148 -0.00414
S3 -0.00314 0.00095 0.00105
S4 -0.00046 -0.00226 0.00679
S5 -0.00460 0.00905 0.00669
S6 0.06295 -0.03769 -0.17123
S7 0.00168 -0.00424 0.01694
S8 -0.00047 -0.00223 -0.00250
S9 0.00429 -0.00159 0.00281
Mn1 -0.01750 -0.02686 0.03644
Mn2 0.01090 0.00046 0.01304

S6 moved by 0.00184 0.00407 -0.01432
O1 0.01821 0.00169 -0.03267
Si1 0.00631 -0.01003 0.01458
Si2 0.02889 -0.04123 -0.06675
Si3 -0.00331 0.00028 -0.00541
S1 -0.00200 -0.00193 -0.00074
S2 0.00405 -0.00521 0.00231
S3 0.00470 0.00183 -0.00104
S4 -0.00458 0.00387 -0.00449
S5 0.00417 -0.00912 -0.00697
S6 -0.06358 0.03129 0.17133
S7 -0.00427 0.00305 -0.01629
S8 0.00194 -0.00090 -0.00223
S9 -0.00352 0.00022 -0.00291
Mn1 0.02264 0.03561 -0.03634
Mn2 -0.00963 -0.00943 -0.01238

S7 moved by 0.01500 -0.00007 -0.00004
O1 -0.00742 0.00071 -0.00013
Si1 0.09794 -0.07660 0.01904
Si2 -0.00192 -0.00223 -0.00249
Si3 -0.00419 0.00116 0.00192
S1 0.01782 -0.00133 0.00363
S2 0.00284 -0.00305 -0.00068
S3 0.00638 0.00178 0.00093
S4 -0.00113 -0.00934 -0.00256
S5 0.00019 0.00098 0.00055
S6 -0.00210 0.00073 0.00302
S7 -0.15429 0.07889 -0.01792
S8 0.00214 -0.00018 -0.00153
S9 0.01195 -0.00375 0.00500
Mn1 0.00775 0.00925 0.00966
Mn2 0.02406 0.00300 -0.01845

S7 moved by -0.01500 0.00007 0.00004
O1 0.00325 -0.00134 -0.00193
Si1 -0.09608 0.08780 -0.02167
Si2 -0.00209 0.00338 0.00423
Si3 0.00250 0.00344 -0.00125
S1 -0.01704 0.00139 -0.00201
S2 0.00164 -0.00355 -0.00108
S3 -0.00488 0.00100 -0.00096
S4 -0.00376 0.01094 0.00486
S5 -0.00060 -0.00118 -0.00091
S6 0.00085 -0.00239 -0.00367
S7 0.15527 -0.08455 0.01917
S8 -0.00064 -0.00290 -0.00323
S9 -0.01141 0.00232 -0.00522
Mn1 -0.00422 -0.00234 -0.00703
Mn2 -0.02280 -0.01202 0.02070

S7 moved by -0.00558 0.01392 0.00006
O1 -0.00232 0.01411 -0.01645
Si1 -0.11070 0.14852 -0.03214
Si2 -0.01160 -0.00123 0.00758
Si3 0.00768 0.00932 -0.00656
S1 -0.00540 0.00118 -0.00162
S2 0.00238 -0.00326 0.00022
S3 -0.00281 -0.00110 -0.00061
S4 -0.01979 0.01832 0.01472
S5 0.00107 -0.00130 -0.00114
S6 0.00145 -0.00456 -0.00579
S7 0.13557 -0.20070 0.01947
S8 -0.00092 0.00012 -0.00232
S9 0.00239 0.00140 0.00203
Mn1 0.00821 0.02196 0.01870
Mn2 -0.00520 -0.00277 0.00390

S7 moved by 0.00558 -0.01392 -0.00006
O1 -0.00199 -0.01427 0.01396
Si1 0.10663 -0.13308 0.02754
Si2 0.00743 0.00238 -0.00574
Si3 -0.00926 -0.00457 0.00716
S1 0.00647 -0.00124 0.00337
S2 0.00212 -0.00335 -0.00198
S3 0.00424 0.00387 0.00053
S4 0.01445 -0.01629 -0.01204
S5 -0.00146 0.00111 0.00078
S6 -0.00267 0.00290 0.00508
S7 -0.12946 0.18974 -0.01514
S8 0.00231 -0.00333 -0.00242
S9 -0.00153 -0.00279 -0.00213
Mn1 -0.00444 -0.01529 -0.01608
Mn2 0.00716 -0.00581 -0.00290

S7 moved by -0.00184 -0.00407 0.01432
O1 0.00036 -0.02582 0.01731
Si1 0.02015 -0.02851 0.02909
Si2 0.01082 0.00114 -0.01304
Si3 -0.00378 -0.00036 -0.00171
S1 0.00946 -0.00283 -0.00033
S2 0.00211 -0.00300 0.00256
S3 0.00179 0.00242 0.00084
S4 -0.00270 0.00714 -0.00156
S5 -0.00221 0.00076 0.00082
S6 -0.00346 0.00456 0.01832
S7 -0.02137 0.04865 -0.10755
S8 0.00063 -0.00253 -0.00209
S9 -0.00223 -0.00286 -0.00034
Mn1 0.01282 0.01754 0.02747
Mn2 -0.02239 -0.01630 0.03021

S7 moved by 0.00184 0.00407 -0.01432
O1 -0.00475 0.02577 -0.01960
Si1 -0.01615 0.03524 -0.03002
Si2 -0.01483 -0.00013 0.01482
Si3 0.00204 0.00495 0.00242
S1 -0.00830 0.00283 0.00217
S2 0.00239 -0.00359 -0.00435
S3 -0.00033 0.00037 -0.00090
S4 -0.00218 -0.00567 0.00378
S5 0.00180 -0.00093 -0.00117
S6 0.00221 -0.00616 -0.01855
S7 0.02052 -0.05022 0.10592
S8 0.00083 -0.00064 -0.00266
S9 0.00303 0.00146 0.00024
Mn1 -0.00880 -0.01018 -0.02461
Mn2 0.02252 0.00689 -0.02751

S8 moved by 0.01500 -0.00007 -0.00004
O1 -0.00185 -0.00205 -0.00192
Si1 0.00545 0.00826 0.00407
Si2 -0.00583 0.00779 0.00133
Si3 0.13588 -0.07035 0.01884
S1 0.00073 -0.00088 0.00165
S2 0.01428 -0.01457 0.00609
S3 0.00034 -0.00746 0.00055
S4 0.02229 -0.00708 -0.00652
S5 0.00285 -0.00095 0.00201
S6 0.00169 0.00342 -0.00001
S7 0.00006 -0.00182 0.00018
S8 -0.19262 0.05204 -0.02923
S9 0.00001 -0.00208 0.00023
Mn1 0.00956 0.02301 0.00639
Mn2 0.00716 0.01274 -0.00367

S8 moved by -0.01500 0.00007 0.00004
O1 -0.00236 0.00151 -0.00023
Si1 -0.00087 -0.00176 -0.00524
Si2 0.00175 -0.00662 0.00045
Si3 -0.12979 0.06888 -0.01680
S1 0.00044 0.00089 0.00012
S2 -0.00954 0.00779 -0.00765
S3 0.00108 0.01023 -0.00062
S4 -0.02700 0.00847 0.00864
S5 -0.00321 0.00076 -0.00233
S6 -0.00296 -0.00508 -0.00051
S7 -0.00268 0.00058 0.00072
S8 0.18603 -0.04783 0.02312
S9 0.00077 0.00065 -0.00029
Mn1 -0.00611 -0.01705 -0.00425
Mn2 -0.00554 -0.02142 0.00485

S8 moved by -0.00558 0.01392 0.00006
O1 -0.00254 0.00069 -0.00134
Si1 0.00202 0.00041 -0.00289
Si2 0.00239 -0.00242 0.00180
Si3 -0.10930 0.09395 -0.01417
S1 -0.00021 0.00082 -0.00022
S2 -0.00527 -0.00114 -0.00496
S3 -0.02017 0.03844 -0.00038
S4 -0.01237 0.00028 0.00400
S5 -0.00215 0.00099 -0.00070
S6 0.00101 0.00511 0.00145
S7 -0.00053 0.00212 0.00044
S8 0.11209 -0.22098 0.02794
S9 -0.00011 0.00201 -0.00268
Mn1 0.01692 0.03981 0.00968
Mn2 0.01823 0.03990 -0.01797

S8 moved by 0.00558 -0.01392 -0.00006
O1 -0.00166 -0.00118 -0.00079
Si1 0.00249 0.00595 0.00162
Si2 -0.00640 0.00342 -0.00009
Si3 0.11591 -0.09366 0.01608
S1 0.00138 -0.00081 0.00198
S2 0.00973 -0.00531 0.00319
S3 0.02199 -0.03642 0.00036
S4 0.00743 0.00135 -0.00164
S5 0.00173 -0.00118 0.00033
S6 -0.00220 -0.00664 -0.00195
S7 -0.00206 -0.00324 0.00047
S8 -0.11918 0.22116 -0.03270
S9 0.00083 -0.00333 0.00256
Mn1 -0.01444 -0.03441 -0.00770
Mn2 -0.01555 -0.04571 0.01826

S8 moved by -0.00184 -0.00407 0.01432
O1 -0.00268 -0.00221 0.00158
Si1 0.00108 0.00278 -0.00468
Si2 -0.00331 0.00596 -0.00235
Si3 0.01201 -0.01625 0.01878
S1 0.00150 0.00078 0.00142
S2 0.01396 -0.01016 0.00417
S3 0.00877 -0.00953 -0.00525
S4 -0.01188 0.00541 0.00200
S5 0.00190 -0.00133 0.00381
S6 -0.00092 -0.00288 -0.00067
S7 -0.00104 -0.00071 0.00100
S8 -0.01421 0.07211 -0.03625
S9 0.00194 -0.00444 0.00285
Mn1 0.00290 -0.00150 0.00246
Mn2 -0.01003 -0.03802 0.01113

S8 moved by 0.00184 0.00407 -0.01432
O1 -0.00154 0.00171 -0.00371
Si1 0.00346 0.00361 0.00345
Si2 -0.00069 -0.00488 0.00409
Si3 -0.01435 0.02137 -0.01847
S1 -0.00033 -0.00078 0.00036
S2 -0.00934 0.00359 -0.00589
S3 -0.00730 0.01235 0.00508
S4 0.00690 -0.00386 0.00035
S5 -0.00234 0.00115 -0.00416
S6 -0.00035 0.00123 0.00015
S7 -0.00158 -0.00043 -0.00012
S8 0.01594 -0.07722 0.03167
S9 -0.00125 0.00307 -0.00304
Mn1 0.00078 0.00861 -0.00007
Mn2 0.01200 0.03047 -0.00972

S9 moved by 0.01500 -0.00007 -0.00004
O1 0.00729 0.00739 -0.00483
Si1 0.00058 0.00944 -0.00944
Si2 -0.02121 -0.00428 0.00101
Si3 0.00031 0.00094 -0.00320
S1 0.02348 0.00691 0.00380
S2 0.00571 -0.00222 0.00337
S3 0.00054 -0.00008 -0.00181
S4 -0.00373 0.00137 0.00278
S5 0.06684 -0.04130 -0.05277
S6 0.00127 0.00220 0.00493
S7 0.01060 0.00633 0.00120
S8 0.00036 -0.00221 -0.00095
S9 -0.10363 0.01623 0.05147
Mn1 0.00218 0.00214 -0.00167
Mn2 0.00941 -0.00288 0.00609

S9 moved by -0.01500 0.00007 0.00004
O1 -0.01156 -0.00798 0.00274
Si1 0.00381 -0.00297 0.00822
Si2 0.01706 0.00540 0.00088
Si3 -0.00199 0.00371 0.00389
S1 -0.02250 -0.00781 -0.00152
S2 -0.00125 -0.00440 -0.00525
S3 0.00106 0.00283 0.00167
S4 -0.00121 0.00021 -0.00048
S5 -0.06704 0.03965 0.05099
S6 -0.00249 -0.00381 -0.00543
S7 -0.01284 -0.00724 -0.00018
S8 0.00110 -0.00087 -0.00384
S9 0.10377 -0.01571 -0.05132
Mn1 0.00135 0.00461 0.00394
Mn2 -0.00727 -0.00563 -0.00433

S9 moved by -0.00558 0.01392 0.00006
O1 -0.01397 -0.01051 0.00109
Si1 0.02946 0.02268 0.00277
Si2 0.02061 0.01672 0.01913
Si3 -0.00168 0.00722 0.00561
S1 -0.00693 0.11008 -0.05545
S2 -0.00150 -0.00480 -0.00627
S3 -0.00056 0.00427 0.00326
S4 -0.00362 -0.00073 -0.00119
S5 -0.06206 0.06725 0.05508
S6 -0.00134 -0.00310 -0.00349
S7 -0.00853 -0.00215 -0.00199
S8 -0.00040 0.00081 -0.00606
S9 0.05084 -0.20716 -0.01670
Mn1 0.00036 0.00579 0.00432
Mn2 -0.00067 -0.00635 -0.00013

S9 moved by 0.00558 -0.01392 -0.00006
O1 0.01001 0.01013 -0.00332
Si1 -0.02507 -0.01596 -0.00416
Si2 -0.02456 -0.01589 -0.01751
Si3 0.00007 -0.00259 -0.00496
S1 0.00894 -0.10142 0.05343
S2 0.00604 -0.00175 0.00457
S3 0.00201 -0.00151 -0.00327
S4 -0.00138 0.00234 0.00362
S5 0.06493 -0.07224 -0.06069
S6 0.00002 0.00137 0.00274
S7 0.00578 0.00092 0.00288
S8 0.00185 -0.00401 0.00138
S9 -0.05431 0.20184 0.02585
Mn1 0.00311 0.00091 -0.00193
Mn2 0.00260 -0.00213 0.00135

S9 moved by -0.00184 -0.00407 0.01432
O1 -0.00702 -0.00271 -0.00098
Si1 -0.00804 -0.00557 -0.00252
Si2 0.00026 0.00527 0.01249
Si3 -0.00078 0.00652 0.00047
S1 -0.00640 -0.09597 0.06978
S2 0.00188 -0.00500 -0.00245
S3 -0.00259 0.00242 0.00618
S4 -0.00230 -0.00026 0.00356
S5 -0.04893 0.04238 0.07530
S6 0.00193 0.00301 0.00372
S7 0.00295 0.00237 0.00249
S8 0.00138 -0.00478 0.00065
S9 0.05655 0.05272 -0.17157
Mn1 0.00058 0.00375 -0.00149
Mn2 0.01053 -0.00415 0.00434

S9 moved by 0.00184 0.00407 -0.01432
O1 0.00289 0.00222 -0.00121
Si1 0.01256 0.01217 0.00130
Si2 -0.00409 -0.00425 -0.01070
Si3 -0.00078 -0.00175 0.00014
S1 0.00790 0.10099 -0.06940
S2 0.00252 -0.00162 0.00060
S3 0.00394 0.00025 -0.00623
S4 -0.00273 0.00183 -0.00116
S5 0.04999 -0.04501 -0.07719
S6 -0.00324 -0.00474 -0.00438
S7 -0.00563 -0.00359 -0.00162
S8 0.00006 0.00155 -0.00533
S9 -0.05798 -0.05666 0.17426
Mn1 0.00288 0.00296 0.00382
Mn2 -0.00829 -0.00436 -0.00291

Mn1 moved by 0.01500 -0.00007 -0.00004
O1 -0.00319 0.00161 -0.00341
Si1 0.01256 0.00537 0.01163
Si2 0.00109 -0.00541 -0.00358
Si3 0.03106 0.02071 -0.00116
S1 -0.00184 -0.00044 0.00150
S2 -0.00170 -0.00393 -0.00097
S3 0.01458 -0.01189 0.00899
S4 -0.01270 -0.00231 0.00316
S5 0.00001 0.00097 0.00151
S6 0.00518 0.01319 -0.01625
S7 0.00470 0.00836 0.01484
S8 0.00864 0.01855 0.00546
S9 0.00079 -0.00205 -0.00158
Mn1 -0.07382 -0.04535 -0.01569
Mn2 0.01465 0.00261 -0.00447

Mn1 moved by -0.01500 0.00007 0.00004
O1 -0.00108 -0.00210 0.00135
Si1 -0.00795 0.00093 -0.01306
Si2 -0.00506 0.00639 0.00529
Si3 -0.03259 -0.01582 0.00197
S1 0.00297 0.00046 0.00032
S2 0.00617 -0.00267 -0.00080
S3 -0.01135 0.01380 -0.00849
S4 0.00743 0.00403 -0.00087
S5 -0.00043 -0.00113 -0.00185
S6 -0.00636 -0.01506 0.01613
S7 -0.00733 -0.00967 -0.01420
S8 -0.00705 -0.02101 -0.01006
S9 -0.00005 0.00061 0.00146
Mn1 0.07549 0.05255 0.01715
Mn2 -0.01280 -0.01131 0.00566

Mn1 moved by -0.00558 0.01392 0.00006
O1 -0.00495 0.00169 0.00468
Si1 0.00423 -0.01212 -0.01359
Si2 -0.00145 -0.01012 -0.00377
Si3 -0.00058 -0.02586 0.00994
S1 -0.00031 0.00133 0.00129
S2 0.00147 0.00305 -0.00227
S3 -0.01153 0.01869 -0.00723
S4 0.00029 0.01085 0.00187
S5 -0.00018 0.00021 -0.00097
S6 0.01076 0.01937 -0.01532
S7 0.00189 0.01689 0.01512
S8 0.01718 0.03624 0.00510
S9 -0.00092 0.00178 0.00129
Mn1 -0.01707 -0.06779 0.00189
Mn2 0.00118 0.00577 0.00198

Mn1 moved by 0.00558 -0.01392 -0.00006
O1 0.00070 -0.00218 -0.00676
Si1 0.00043 0.01836 0.01229
Si2 -0.00249 0.01109 0.00544
Si3 -0.00132 0.03046 -0.00924
S1 0.00147 -0.00133 0.00052
S2 0.00300 -0.00963 0.00050
S3 0.01413 -0.01629 0.00749
S4 -0.00558 -0.00903 0.00035
S5 -0.00024 -0.00038 0.00063
S6 -0.01224 -0.02087 0.01505
S7 -0.00472 -0.01796 -0.01439
S8 -0.01462 -0.03817 -0.00949
S9 0.00167 -0.00318 -0.00143
Mn1 0.01912 0.07340 -0.00021
Mn2 0.00071 -0.01430 -0.00075

Mn1 moved by -0.00184 -0.00407 0.01432
O1 0.00158 0.00346 -0.01103
Si1 0.01096 -0.00621 0.00856
Si2 -0.00932 0.01025 0.02203
Si3 -0.00162 0.01164 -0.00870
S1 -0.00040 -0.00120 0.00138
S2 0.00439 -0.00697 -0.00111
S3 0.00861 -0.00446 0.00634
S4 -0.00525 -0.00136 0.00822
S5 0.00103 -0.00100 -0.00134
S6 -0.02149 -0.03563 0.03656
S7 0.00422 0.01292 0.02554
S8 -0.00071 -0.00629 -0.00130
S9 -0.00203 0.00104 -0.00249
Mn1 0.00978 0.03202 -0.07267
Mn2 0.00025 -0.00821 -0.00999

Mn1 moved by 0.00184 0.00407 -0.01432
O1 -0.00582 -0.00395 0.00893
Si1 -0.00645 0.01262 -0.00974
Si2 0.00520 -0.00925 -0.02023
Si3 -0.00015 -0.00703 0.00927
S1 0.00151 0.00118 0.00040
S2 0.00013 0.00036 -0.00062
S3 -0.00713 0.00726 -0.00651
S4 0.00021 0.00294 -0.00596
S5 -0.00143 0.00079 0.00099
S6 0.01862 0.03200 -0.03475
S7 -0.00736 -0.01471 -0.02523
S8 0.00197 0.00276 -0.00351
S9 0.00275 -0.00242 0.00238
Mn1 -0.00366 -0.02223 0.07339
Mn2 0.00161 -0.00033 0.01118

Mn2 moved by 0.01500 -0.00007 -0.00004
O1 0.00141 -0.00424 -0.00029
Si1 -0.01430 0.01114 -0.00280
Si2 -0.00661 0.01081 0.00693
Si3 -0.01579 -0.01600 0.00112
S1 0.00392 -0.00106 -0.00022
S2 0.00579 -0.00354 0.00035
S3 0.04385 -0.01708 -0.01972
S4 0.00300 0.00183 -0.00109
S5 -0.00218 -0.00183 -0.00375
S6 0.01921 0.00048 0.01368
S7 0.02238 0.00245 -0.01976
S8 0.00722 0.01915 -0.00715
S9 0.00861 0.00083 0.01108
Mn1 0.01555 0.00910 0.00391
Mn2 -0.09206 -0.01203 0.01770

Mn2 moved by -0.01500 0.00007 0.00004
O1 -0.00563 0.00374 -0.00185
Si1 0.01883 -0.00479 0.00162
Si2 0.00263 -0.00973 -0.00519
Si3 0.01398 0.02070 -0.00047
S1 -0.00275 0.00105 0.00202
S2 -0.00131 -0.00308 -0.00212
S3 -0.04451 0.02143 0.02079
S4 -0.00799 -0.00024 0.00341
S5 0.00175 0.00164 0.00343
S6 -0.02006 -0.00174 -0.01338
S7 -0.02443 -0.00313 0.01971
S8 -0.00551 -0.02201 0.00230
S9 -0.00811 -0.00226 -0.01164
Mn1 -0.01191 -0.00227 -0.00152
Mn2 0.09503 0.00068 -0.01713

Mn2 moved by -0.00558 0.01392 0.00006
O1 -0.00283 0.00023 -0.00290
Si1 0.00774 0.00882 -0.00512
Si2 -0.00028 0.00504 0.00395
Si3 -0.01439 0.03193 -0.00039
S1 -0.00079 0.00123 -0.00003
S2 0.00313 -0.00733 -0.00125
S3 -0.03288 0.01288 0.01823
S4 -0.00195 -0.00425 0.00059
S5 0.00050 0.00089 0.00273
S6 -0.00177 -0.00095 0.00034
S7 -0.00321 0.00268 -0.00115
S8 0.01391 0.03848 -0.01733
S9 -0.00143 -0.00289 -0.00442
Mn1 0.00319 0.01384 0.00075
Mn2 0.03107 -0.10058 0.00598

Mn2 moved by 0.00558 -0.01392 -0.00006
O1 -0.00142 -0.00071 0.00080
Si1 -0.00310 -0.00253 0.00369
Si2 -0.00363 -0.00405 -0.00224
Si3 0.01251 -0.02737 0.00125
S1 0.00195 -0.00122 0.00183
S2 0.00134 0.00077 -0.00054
S3 0.03231 -0.00923 -0.01736
S4 -0.00306 0.00587 0.00177
S5 -0.00094 -0.00105 -0.00309
S6 0.00032 -0.00074 -0.00105
S7 0.00042 -0.00390 0.00225
S8 -0.01339 -0.04451 0.01353
S9 0.00222 0.00144 0.00437
Mn1 0.00041 -0.00718 0.00164
Mn2 -0.02592 0.09440 -0.00686

Mn2 moved by -0.00184 -0.00407 0.01432
O1 -0.00056 0.00509 -0.00937
Si1 0.00772 -0.01674 0.00763
Si2 -0.00448 0.00624 0.01819
Si3 0.01394 0.00370 0.00063
S1 0.00014 -0.00241 0.00292
S2 0.00061 -0.00423 -0.00346
S3 -0.01799 0.01181 0.00744
S4 -0.00619 0.00300 0.00693
S5 -0.00060 0.00044 -0.00022
S6 0.01346 -0.00012 0.01193
S7 -0.02403 -0.00583 0.03004
S8 -0.00899 -0.03934 0.00727
S9 0.00381 0.00075 0.00306
Mn1 -0.00670 -0.00155 -0.01066
Mn2 0.02985 0.03918 -0.07234

Mn2 moved by 0.00184 0.00407 -0.01432
O1 -0.00368 -0.00559 0.00723
Si1 -0.00311 0.02334 -0.00896
Si2 0.00053 -0.00517 -0.01647
Si3 -0.01568 0.00085 0.00003
S1 0.00101 0.00246 -0.00119
S2 0.00389 -0.00235 0.00173
S3 0.01948 -0.00900 -0.00777
S4 0.00121 -0.00144 -0.00465
S5 0.00015 -0.00064 -0.00017
S6 -0.01420 -0.00113 -0.01188
S7 0.02308 0.00557 -0.03076
S8 0.01028 0.03518 -0.01222
S9 -0.00338 -0.00224 -0.00349
Mn1 0.01022 0.00824 0.01304
Mn2 -0.02980 -0.04808 0.07553
```

### The modes' shifts

Each relaxed mode's eigenvector was applied to the two cells' dynamical matrices, which gives its frequency in each to first order and keeps the modes paired. The bulk modulus from the two cells is 0.4425/0.02400 = 18.4 GPa. For the highest mode the slope is (1089.02 − 1086.16)/0.4425 = 6.47 cm⁻¹ per GPa, and its Grüneisen parameter, the modulus times the slope over the frequency, is 18.4 × 6.47/1087.8 = 0.11. An error bar is half the difference between the slopes from squeezing and from stretching, so it holds both the noise and the curvature.

| cm⁻¹ | Symmetry | Squeezed | Stretched | Slope (cm⁻¹ per GPa) | Grüneisen parameter | Kinetic energy and motion |
| --- | --- | --- | --- | --- | --- | --- |
| 48.29 | A | 49.62 | 47.58 | 4.61 ± 1.46 | 1.76 | S 78% |
| 65.42 | A | 65.66 | 65.37 | 0.67 ± 0.42 | 0.19 | S 60%, Mn 31% |
| 70.99 | A | 71.40 | 71.04 | 0.82 ± 1.05 | 0.21 | S 51%, Mn 42% |
| 89.06 | A | 89.71 | 88.74 | 2.18 ± 0.78 | 0.45 | S 52%, Mn 41% |
| 95.34 | A | 95.46 | 95.34 | 0.27 ± 0.25 | 0.05 | S 57%, Mn 31% |
| 102.77 | A | 103.42 | 102.30 | 2.53 ± 0.43 | 0.45 | S 55%, Mn 39% |
| 109.34 | A | 109.60 | 109.17 | 0.97 ± 0.24 | 0.16 | S 73%, Mn 23% |
| 112.78 | A | 112.99 | 112.68 | 0.70 ± 0.27 | 0.11 | S 73%, Mn 24% |
| 121.83 | A | 122.73 | 121.07 | 3.75 ± 0.33 | 0.57 | S 61%, Si 16% |
| 142.47 | A | 143.41 | 141.57 | 4.16 ± 0.11 | 0.54 | S 61%, Mn 26% |
| 148.56 | A | 150.80 | 146.39 | 9.96 ± 0.22 | 1.24 | S 74%, Mn 17% |
| 154.03 | A | 154.40 | 153.73 | 1.51 ± 0.16 | 0.18 | S 56%, Si 28% |
| 158.40 | A | 159.48 | 157.33 | 4.86 ± 0.08 | 0.57 | S 66%, Si 16% |
| 182.29 | A | 183.18 | 181.44 | 3.94 ± 0.10 | 0.40 | S 56%, Mn 28% |
| 185.05 | A | 185.32 | 184.83 | 1.10 ± 0.11 | 0.11 | S 63%, Si 20% |
| 199.77 | A | 200.32 | 199.34 | 2.21 ± 0.28 | 0.20 | S 60%, Si 21% |
| 222.09 | A | 223.67 | 220.53 | 7.08 ± 0.09 | 0.59 | S 75%, Mn 21% |
| 227.32 | A | 227.80 | 226.91 | 2.02 ± 0.16 | 0.16 | S 71%, Si 17% |
| 230.12 | A | 231.01 | 229.20 | 4.08 ± 0.07 | 0.33 | S 66% |
| 240.32 | A | 242.01 | 238.69 | 7.50 ± 0.18 | 0.58 | S 77% |
| 246.46 | A | 247.36 | 245.57 | 4.06 ± 0.08 | 0.30 | S 77% |
| 248.19 | A | 248.51 | 247.77 | 1.67 ± 0.22 | 0.12 | S 46%, O 25%, Mn 22% |
| 269.74 | A | 270.22 | 269.26 | 2.17 ± 0.03 | 0.15 | S 65%, Si 26% |
| 281.45 | A | 282.35 | 280.47 | 4.25 ± 0.14 | 0.28 | S 72%, Mn 19% |
| 291.46 | A | 292.28 | 290.41 | 4.22 ± 0.52 | 0.27 | S 73%, Mn 17% |
| 305.64 | A | 306.25 | 305.01 | 2.80 ± 0.02 | 0.17 | S 50%, O 33% |
| 321.76 | A | 322.50 | 320.90 | 3.63 ± 0.25 | 0.21 | S 59%, O 25% |
| 348.57 | A | 349.68 | 346.99 | 6.08 ± 0.99 | 0.32 | S 77% |
| 375.82 | A | 377.00 | 374.48 | 5.69 ± 0.31 | 0.28 | S 89% |
| 404.49 | A | 405.41 | 403.37 | 4.60 ± 0.42 | 0.21 | S 82% |
| 412.68 | A | 413.71 | 411.52 | 4.94 ± 0.26 | 0.22 | S 83%; stretches Si–S |
| 437.34 | A | 437.87 | 436.72 | 2.60 ± 0.21 | 0.11 | S 88%; stretches S–S |
| 466.20 | A | 466.41 | 465.89 | 1.19 ± 0.23 | 0.05 | S 87%; stretches S–S |
| 469.58 | A | 470.33 | 468.66 | 3.77 ± 0.34 | 0.15 | S 65%, Si 35%; stretches Si–S |
| 510.38 | A | 510.80 | 509.82 | 2.21 ± 0.32 | 0.08 | Si 53%, S 47%; stretches Si–S |
| 519.54 | A | 520.65 | 518.27 | 5.38 ± 0.32 | 0.19 | Si 60%, S 39%; stretches Si–S |
| 538.16 | A | 539.22 | 536.81 | 5.46 ± 0.61 | 0.19 | Si 63%, S 36%; stretches Si–S |
| 548.63 | A | 549.73 | 547.47 | 5.10 ± 0.13 | 0.17 | Si 64%, S 35%; stretches Si–S |
| 560.38 | A | 562.02 | 558.63 | 7.66 ± 0.21 | 0.25 | Si 65%, S 35%; stretches Si–S |
| 603.44 | A | 605.48 | 601.22 | 9.63 ± 0.33 | 0.29 | Si 69%, S 30%; stretches Si–S |
| 671.63 | A | 673.45 | 669.64 | 8.60 ± 0.34 | 0.24 | Si 89%; stretches Si–O symmetrically |
| 1087.80 | A | 1089.02 | 1086.16 | 6.47 ± 0.91 | 0.11 | O 80%, Si 19%; stretches Si–O out of phase |

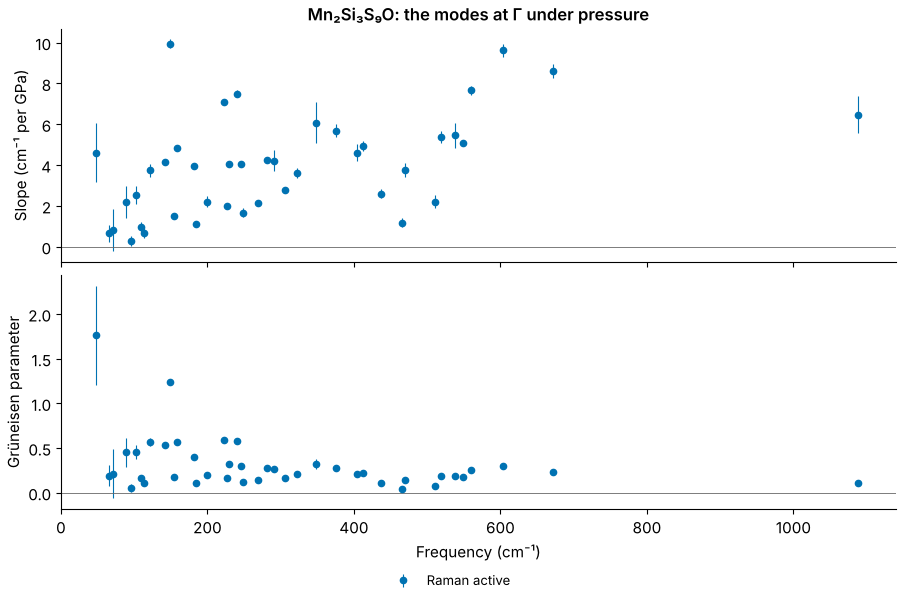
The slope with pressure (top) and the Grüneisen parameter (bottom) of each mode at Γ of polymorph F1 of Mn2Si3S9O. An error bar is half the difference between the slopes from squeezing and from stretching.

The error bars are numerical, and rounded up. They leave out the functional's own error, which is usually the larger, and all effects of temperature.


```
Our DFT code, r²SCAN+rVV10+U with spin, the forces in the squeezed cell: 15 atoms (P1 at rest), 4×4×3 k-points, 500 eV, 4 s (median of 91 runs) on one NVIDIA GB200 GPU
Our DFT code, r²SCAN+rVV10+U with spin, the forces in the stretched cell: 15 atoms (P1 at rest), 4×4×3 k-points, 500 eV, 4 s (median of 91 runs) on one NVIDIA GB200 GPU
```

## The linear electro-optic effect: polymorph F1 of Mn2Si3S9O

The state of this polymorph that was run is F1-1.

The modes are from r²SCAN+rVV10 with a Hubbard U of 3.35 eV on Mn, and the response to a field from HSE06, in our DFT code. The log of the vibrations tells of the spins and the U.

A field changes the inverse of ε∞ by r times the field, which is the linear electro-optic effect. In a field too fast for the crystal to change its shape, r has two parts. The electrons' is −4d/n⁴ along a principal axis, from the second-harmonic tensor d that was calculated for the second harmonics, in HSE06. In pm/V, with the light's pairs xx, yy, zz, yz, xz and xy as rows and the field along x, y and z as columns, it is:

```
 0.110  -0.133   0.006
 0.180   0.563  -0.180
 0.048  -0.083  -0.147
-0.027  -0.266  -0.091
 0.015  -0.016   0.058
-0.127   0.199  -0.011
```

The ions' part comes from modes that both carry a dipole p and have a Raman tensor R. A field E moves the mode by p·E/ω², which changes ε∞ by 4πR/V times that. The dipoles and tensors are those calculated for the infrared and Raman spectra. The tensors are from frozen modes in HSE06, in version 0.2.0. Each mode gives the following to r₂₂, the largest entry of the whole, and to its own largest entry, in pm/V:

| cm⁻¹ | Symmetry | Size of p (e/√amu) | Size of R (Å²/√amu) | To r₂₂ | Its largest |
| --- | --- | --- | --- | --- | --- |
| 48.3 | A | 0.0285 | 0.599 | -0.0859 | 0.2841 |
| 65.4 | A | 0.0815 | 0.327 | -0.0098 | 0.2361 |
| 71.0 | A | 0.2360 | 0.571 | 0.5748 | 0.9924 |
| 89.1 | A | 0.0694 | 0.859 | 0.0007 | 0.2147 |
| 95.3 | A | 0.0547 | 0.771 | 0.0065 | 0.1041 |
| 102.8 | A | 0.1619 | 0.685 | -0.0207 | 0.2892 |
| 109.3 | A | 0.1755 | 0.828 | 0.0374 | 0.2506 |
| 112.8 | A | 0.0830 | 0.145 | 0.0086 | 0.0279 |
| 121.8 | A | 0.1089 | 0.597 | -0.0124 | 0.2022 |
| 142.5 | A | 0.1288 | 0.811 | 0.0787 | 0.0920 |
| 148.6 | A | 0.0735 | 0.946 | 0.0111 | 0.0999 |
| 154.0 | A | 0.0570 | 1.109 | -0.0643 | 0.0643 |
| 158.4 | A | 0.0607 | 0.587 | -0.0086 | 0.0318 |
| 182.3 | A | 0.2726 | 1.083 | 0.0392 | 0.4154 |
| 185.1 | A | 0.1843 | 0.745 | 0.0136 | 0.1420 |
| 199.8 | A | 0.1284 | 0.850 | -0.0018 | 0.1150 |
| 222.1 | A | 0.2945 | 1.138 | -0.1216 | 0.2582 |
| 227.3 | A | 0.1452 | 0.912 | -0.0501 | 0.0584 |
| 230.1 | A | 0.1532 | 1.241 | 0.0140 | 0.0731 |
| 240.3 | A | 0.2318 | 1.198 | -0.0031 | 0.2060 |
| 246.5 | A | 0.1442 | 1.099 | -0.0025 | 0.0879 |
| 248.2 | A | 0.3574 | 1.830 | 0.1745 | 0.3334 |
| 269.7 | A | 0.3023 | 1.411 | -0.1202 | 0.1706 |
| 281.4 | A | 0.5027 | 1.002 | 0.0009 | 0.2137 |
| 291.5 | A | 0.3148 | 1.327 | 0.1502 | 0.1502 |
| 305.6 | A | 0.4000 | 0.891 | -0.0097 | 0.1141 |
| 321.8 | A | 0.2116 | 1.920 | -0.1223 | 0.1669 |
| 348.6 | A | 0.3059 | 2.595 | -0.0013 | 0.3189 |
| 375.8 | A | 0.1664 | 4.083 | 0.1012 | 0.1530 |
| 404.5 | A | 0.1241 | 1.102 | 0.0028 | 0.0248 |
| 412.7 | A | 0.4108 | 1.898 | 0.1236 | 0.1236 |
| 437.3 | A | 0.7359 | 2.852 | 0.0602 | 0.2861 |
| 466.2 | A | 0.4593 | 3.957 | -0.0431 | 0.3308 |
| 469.6 | A | 0.4350 | 4.856 | 0.0093 | 0.3418 |
| 510.4 | A | 0.7411 | 1.216 | 0.0101 | 0.1204 |
| 519.5 | A | 0.4470 | 0.941 | 0.0382 | 0.0423 |
| 538.2 | A | 0.5800 | 1.616 | 0.0884 | 0.0968 |
| 548.6 | A | 0.3931 | 1.943 | -0.0135 | 0.0645 |
| 560.4 | A | 0.5135 | 1.065 | 0.0046 | 0.0662 |
| 603.4 | A | 0.7772 | 1.094 | -0.0268 | 0.0977 |
| 671.6 | A | 0.2539 | 1.731 | -0.0095 | 0.0235 |
| 1087.8 | A | 1.5330 | 0.827 | 0.0178 | 0.0358 |

Together with the electrons' part, the tensor at zero strain is:

```
 0.143  -0.587   0.167
-0.303   1.403   0.056
 0.107  -0.096   0.365
-0.389  -0.508  -0.175
 0.567  -0.079   0.165
-0.180   0.067  -0.201
```

So r₂₂ is 0.563 from the electrons plus 0.839 from the ions, or 1.403 pm/V. The estimate for d gives an error of 0.001, an error of 0.794 Å² in each atom's Raman slopes 0.179, the tests of the frequencies 0.011 and the error of ε∞ 0.029, which is 0.182 in quadrature. A slow field also strains the crystal, which adds a part that isn't included. The light's frequency is taken as zero.

The entries depend on the axes, which are the Cartesian ones of the relaxed cell. Over all directions the largest coefficient is 1.57, with the light polarised along (-0.04, -0.95, 0.30) and the field along (-0.04, 0.99, 0.11).

### A check with other Raman tensors



The error bars are numerical, and rounded up. They leave out the functional's own error, which is usually the larger, and all effects of temperature.

## Photoelasticity: polymorph F1 of Mn2Si3S9O

The state of this polymorph that was run is F1-1.

The modes are from r²SCAN+rVV10 with a Hubbard U of 3.35 eV on Mn, and the response to a field from HSE06, in our DFT code. The log of the vibrations tells of the spins and the U.

A strain changes the refractive indices. The photoelastic tensor p is the slope of the inverse of ε∞ against the strain.

The relaxed cell was strained in each of the six ways, in both senses, with the atoms held at their fractional places. The stress in GPa, positive in tension, and the forces in eV/Å are from r²SCAN+rVV10 with a Hubbard U of 3.35 eV on Mn on a mesh of 5×5×4 k-points. ε∞ is from HSE06 on a mesh of 3×3×2. Shears are engineering strains, and tensors are listed as xx, yy, zz, yz, xz and xy. Our DFT code returned:

```
strain xx +1%
stress 1.2373 0.4259 0.3813 -0.0409 0.0949 0.0382
ε∞ 4.027944 4.233846 3.966988 0.374072 0.276949 0.044342
O1 0.09732 0.04939 -0.08026
Si1 -0.03759 -0.06349 -0.04555
Si2 0.02850 -0.02454 0.09538
Si3 -0.09043 0.04750 -0.04225
S1 0.19445 0.04712 0.06611
S2 0.01953 -0.04659 -0.01035
S3 0.04457 0.02748 -0.02117
S4 -0.09597 -0.04304 0.06623
S5 -0.24410 -0.02211 -0.05566
S6 -0.05233 0.02722 -0.01314
S7 -0.13702 0.06399 0.00016
S8 0.18701 -0.10211 0.01257
S9 0.07875 0.00387 -0.00782
Mn1 0.03602 -0.00575 0.02120
Mn2 -0.02871 0.04104 0.01455

strain xx -1%
stress -1.3063 -0.4551 -0.4076 0.0421 -0.1053 -0.0326
ε∞ 4.043952 4.285997 4.014402 0.383833 0.277516 0.039616
O1 -0.10592 -0.05485 0.08354
Si1 0.05153 0.07991 0.04969
Si2 -0.03483 0.02280 -0.10390
Si3 0.10145 -0.05515 0.04491
S1 -0.20912 -0.05333 -0.07206
S2 -0.01751 0.04773 0.01175
S3 -0.04424 -0.02605 0.02436
S4 0.09569 0.04584 -0.07050
S5 0.25686 0.02561 0.06282
S6 0.05121 -0.02918 0.01513
S7 0.14260 -0.07053 0.00109
S8 -0.20079 0.10812 -0.01423
S9 -0.08123 -0.00544 0.00723
Mn1 -0.03978 0.00869 -0.02293
Mn2 0.03410 -0.04417 -0.01687

strain yy +1%
stress 0.4239 1.5816 0.4643 -0.0671 -0.0687 -0.0579
ε∞ 4.016665 4.263590 3.979757 0.383290 0.276313 0.043603
O1 0.01538 -0.03465 0.04475
Si1 0.10328 0.02353 -0.03667
Si2 -0.10046 -0.00811 -0.00504
Si3 -0.10488 -0.13283 -0.00808
S1 0.02998 -0.17941 0.06633
S2 0.07111 -0.22476 0.02842
S3 0.07580 0.29918 -0.00865
S4 -0.00665 -0.13448 -0.07202
S5 -0.06993 0.09334 0.06614
S6 -0.03643 0.12424 0.06098
S7 -0.09463 0.18224 -0.00054
S8 0.05536 -0.07885 -0.03783
S9 0.06489 0.10268 -0.14260
Mn1 0.02332 0.01985 0.02145
Mn2 -0.02612 -0.05197 0.02336

strain yy -1%
stress -0.4572 -1.6768 -0.4956 0.0803 0.0740 0.0661
ε∞ 4.054767 4.257001 4.001550 0.374613 0.278079 0.040426
O1 -0.02095 0.03361 -0.04765
Si1 -0.10763 -0.01412 0.03573
Si2 0.10683 0.00115 0.00874
Si3 0.11789 0.15861 0.00711
S1 -0.03082 0.20107 -0.07375
S2 -0.07637 0.23471 -0.03119
S3 -0.08643 -0.32576 0.00945
S4 0.00316 0.13768 0.07728
S5 0.07454 -0.09851 -0.06882
S6 0.03784 -0.12724 -0.06409
S7 0.10287 -0.19300 0.00162
S8 -0.05829 0.07267 0.04194
S9 -0.06835 -0.12057 0.15493
Mn1 -0.02563 -0.02295 -0.02315
Mn2 0.03134 0.06266 -0.02813

strain zz +1%
stress 0.3808 0.4636 1.2144 0.0555 -0.1035 0.0836
ε∞ 4.010471 4.234933 3.989717 0.375777 0.275560 0.040967
O1 0.00745 -0.06802 0.11665
Si1 0.07443 0.18004 -0.10986
Si2 -0.03140 -0.11446 0.04727
Si3 0.12170 0.05719 0.06739
S1 0.02435 -0.03513 0.07325
S2 -0.05797 -0.07223 -0.18837
S3 0.01069 -0.01449 -0.03373
S4 -0.03268 -0.07835 -0.02522
S5 -0.06504 0.03739 0.03823
S6 -0.05951 0.10130 0.03272
S7 -0.01088 0.02967 0.09970
S8 0.01249 0.00988 0.00044
S9 0.03217 -0.02497 -0.10832
Mn1 -0.05219 -0.04223 0.00050
Mn2 0.02640 0.03441 -0.01066

strain zz -1%
stress -0.4082 -0.4964 -1.2780 -0.0653 0.1105 -0.0887
ε∞ 4.060920 4.284633 3.991991 0.382088 0.278706 0.043081
O1 -0.01236 0.07149 -0.12640
Si1 -0.07562 -0.18886 0.11085
Si2 0.03143 0.12187 -0.04690
Si3 -0.12998 -0.06085 -0.07791
S1 -0.02486 0.03645 -0.07424
S2 0.06670 0.07642 0.20509
S3 -0.01242 0.01534 0.03717
S4 0.03212 0.08651 0.03059
S5 0.06940 -0.03959 -0.03972
S6 0.06304 -0.10899 -0.03190
S7 0.01144 -0.03407 -0.10599
S8 -0.01370 -0.01412 -0.00070
S9 -0.03483 0.02587 0.10903
Mn1 0.05609 0.04853 0.00032
Mn2 -0.02644 -0.03600 0.01071

strain yz +2%
stress -0.1007 -0.1784 0.0878 1.1426 0.1705 -0.1196
ε∞ 4.037466 4.274362 3.999585 0.405308 0.277662 0.040133
O1 -0.04274 0.08482 -0.12272
Si1 -0.19624 -0.13934 0.40588
Si2 0.37487 0.07292 -0.26773
Si3 0.02202 -0.00021 0.09897
S1 0.01347 0.14681 -0.05704
S2 -0.09987 0.01620 -0.19698
S3 0.04950 -0.02521 0.00787
S4 0.05239 -0.11835 -0.22716
S5 -0.07844 0.05288 0.07429
S6 -0.14943 0.12051 0.25703
S7 0.07361 -0.00246 0.08834
S8 -0.04929 -0.06793 0.00311
S9 0.03217 -0.24041 -0.05136
Mn1 0.02069 0.04849 -0.07069
Mn2 -0.02270 0.05125 0.05821

strain yz -2%
stress 0.0651 0.1155 -0.1538 -1.1512 -0.1512 0.1187
ε∞ 4.034675 4.247799 3.983390 0.353172 0.276789 0.044018
O1 0.03732 -0.07449 0.10418
Si1 0.18501 0.11246 -0.39314
Si2 -0.36957 -0.05505 0.26830
Si3 -0.02673 -0.00033 -0.10518
S1 -0.01629 -0.13391 0.05359
S2 0.10426 -0.00844 0.20065
S3 -0.05374 0.02762 -0.00516
S4 -0.05354 0.13789 0.24389
S5 0.09216 -0.06622 -0.08351
S6 0.15479 -0.14164 -0.26669
S7 -0.07175 -0.00942 -0.09333
S8 0.04930 0.05970 -0.00184
S9 -0.04154 0.24212 0.06543
Mn1 -0.01416 -0.04015 0.07028
Mn2 0.02448 -0.05014 -0.05747

strain xz +2%
stress 0.1722 -0.1612 -0.2394 0.1612 0.9681 -0.0789
ε∞ 4.039125 4.254191 3.984248 0.374028 0.291816 0.042146
O1 -0.12105 -0.04303 0.08312
Si1 -0.16402 -0.22405 0.13498
Si2 0.21063 0.37778 -0.11090
Si3 -0.06038 0.00530 0.23527
S1 0.18153 0.05225 0.08175
S2 -0.04245 -0.08214 -0.07939
S3 -0.04174 0.04769 0.03919
S4 0.13296 0.06246 -0.10685
S5 -0.09946 -0.11027 -0.19286
S6 0.01717 -0.14968 -0.14850
S7 -0.00403 0.08762 -0.06003
S8 0.01583 -0.05714 0.04662
S9 -0.08522 0.03102 0.11336
Mn1 0.03828 0.02649 -0.07332
Mn2 0.02197 -0.02431 0.03757

strain xz -2%
stress -0.2277 0.1242 0.1884 -0.1608 -0.9669 0.0678
ε∞ 4.033792 4.266927 3.999409 0.384709 0.262513 0.041835
O1 0.10126 0.03366 -0.07146
Si1 0.17284 0.22814 -0.12670
Si2 -0.21262 -0.36399 0.09546
Si3 0.04252 -0.01416 -0.23814
S1 -0.19186 -0.05431 -0.08191
S2 0.04971 0.08745 0.09242
S3 0.03985 -0.04641 -0.03695
S4 -0.12082 -0.05435 0.09466
S5 0.11824 0.10806 0.19538
S6 -0.01068 0.14148 0.14785
S7 0.00985 -0.09152 0.05023
S8 -0.02020 0.05339 -0.04909
S9 0.08071 -0.02586 -0.10939
Mn1 -0.03602 -0.01911 0.07349
Mn2 -0.02276 0.01753 -0.03585

strain xy +2%
stress 0.0429 -0.1602 0.1551 -0.1171 -0.0744 1.1361
ε∞ 4.038971 4.260017 3.981611 0.375276 0.278341 0.058145
O1 0.07537 0.03683 -0.01946
Si1 -0.14967 0.21872 -0.24662
Si2 -0.05512 -0.20320 0.34248
Si3 0.13330 -0.17413 0.02087
S1 0.05818 0.13792 0.02082
S2 -0.15323 0.14997 -0.09870
S3 0.07681 0.17366 0.05898
S4 -0.10602 -0.02872 0.07975
S5 -0.02092 -0.19757 -0.10030
S6 0.10299 -0.09344 -0.15711
S7 0.18002 -0.26559 0.10661
S8 -0.22314 0.15717 -0.05329
S9 0.02592 0.12041 0.05750
Mn1 -0.02806 0.02744 0.01595
Mn2 0.08357 -0.05948 -0.02748

strain xy -2%
stress -0.0984 0.0883 -0.1891 0.1206 0.0723 -1.1186
ε∞ 4.034030 4.262017 4.001248 0.383097 0.276297 0.025752
O1 -0.09074 -0.04289 0.02572
Si1 0.14405 -0.19328 0.24786
Si2 0.06567 0.19907 -0.34835
Si3 -0.11220 0.17368 -0.01814
S1 -0.06990 -0.14104 -0.02326
S2 0.14653 -0.13179 0.09657
S3 -0.08389 -0.18538 -0.05303
S4 0.10503 0.03563 -0.08013
S5 0.03447 0.19306 0.09783
S6 -0.10155 0.08609 0.15416
S7 -0.16083 0.24089 -0.10202
S8 0.20634 -0.14319 0.05122
S9 -0.03030 -0.11658 -0.05097
Mn1 0.02449 -0.02976 -0.01971
Mn2 -0.07715 0.05549 0.02226
```

For the strain xx, ε∞ xx has the slope (4.027944 − 4.043952)/0.02 = -0.8004. The slope of the inverse is −ε∞⁻¹ (slope) ε∞⁻¹. Here and for the indices, ε∞ is the unstrained one of the permittivity's run, from a mesh of 4×4×3, whose xx, yy, zz, yz, xz and xy are 4.0564, 4.2866, 4.0310, 0.3782, 0.2772, 0.0400. With the light's pairs xx, yy, zz, yz, xz and xy as rows and the strains as columns, and averaged over the symmetry, p with the atoms held is:

```
 0.050   0.117   0.153  -0.004  -0.002  -0.007
 0.140  -0.013   0.134  -0.023   0.015   0.001
 0.145   0.073   0.004  -0.011   0.027   0.029
 0.003  -0.030   0.005  -0.072   0.012   0.012
-0.010  -0.006  -0.002   0.000  -0.047   0.000
-0.016  -0.008   0.003   0.011   0.003  -0.047
```

The strain's forces shift the atoms by the inverse of the force constants times those forces, and the Raman tensors turn the shifts into a further change of ε∞, 4π/V times their product. That adds:

```
 0.148   0.135   0.082   0.015  -0.020  -0.004
 0.132   0.229   0.115   0.005   0.003  -0.053
 0.076   0.152   0.137   0.044  -0.033  -0.033
-0.042   0.001  -0.028   0.052  -0.038  -0.011
 0.003  -0.019   0.001  -0.006   0.041  -0.003
-0.020  -0.030  -0.004  -0.011  -0.015   0.030
```

So the whole tensor is:

```
 0.197   0.251   0.235   0.011  -0.022  -0.011
 0.272   0.215   0.249  -0.018   0.018  -0.051
 0.222   0.226   0.142   0.033  -0.005  -0.005
-0.039  -0.029  -0.023  -0.020  -0.026   0.001
-0.008  -0.025  -0.001  -0.006  -0.006  -0.004
-0.035  -0.038   0.000   0.000  -0.012  -0.017
```

The strain xx was repeated from a mesh of 4×4×3, which returned these values of ε∞ for its two senses:

```
4.048497 4.260702 4.007228 0.373338 0.276968 0.042464
4.066233 4.314190 4.056472 0.383384 0.277800 0.037599
```

Its largest entry is p₂₁ = 0.272. The tests of the frequencies move the ions' part by up to 0.0030, and an error of 5% in every Raman tensor, half of the largest change that the finer mesh made in a tensor's square, by up to 0.0109. That repeat moves its column by up to 0.0056. In quadrature, and rounded up, that is ±0.013. The cutoff and the size of the strains weren't tested.

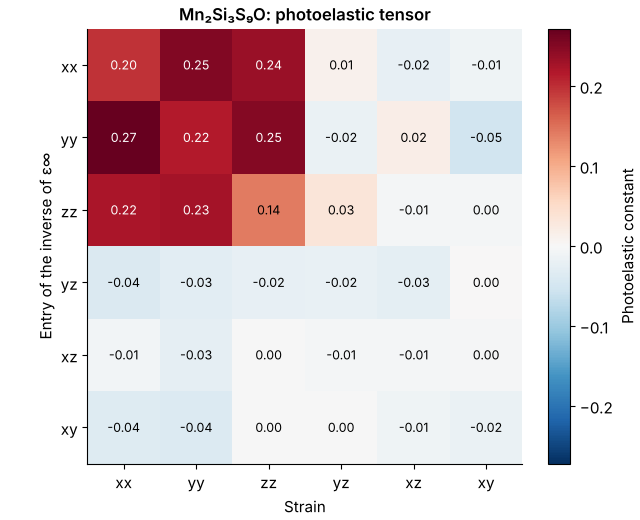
The photoelastic constants of polymorph F1 of Mn2Si3S9O, with the atoms free: the change of each entry of the inverse of ε∞ for each strain.

The same stresses and forces give the elastic constants in GPa, with the atoms free:

```
40.5   9.2  13.0  -0.6   3.4   7.1
 9.2  44.9  12.8  -2.8   4.3   2.2
13.0  12.8  53.3  -0.4   1.0   6.0
-0.6  -2.8  -0.4  15.0   5.5   3.5
 3.4   4.3   1.0   5.5  13.1   0.9
 7.1   2.2   6.0   3.5   0.9  11.2
```

Their inverse gives the strains for a pressure of 1 GPa as -2.3550, -1.8236, -1.2388, -1.8035, 1.8534, 2.9175%. Through p, ε∞ then changes by 0.21459, 0.25817 and 0.19021 along x, y and z, and over 2n that is 0.05327, 0.06235 and 0.04737 in the index for each GPa.

Sound bends light in proportion to n⁶p²/ρv³. The density ρ is 2388 kg/m³, and the speed v of a compression along each axis, taken as √(C/ρ) with that axis's own constant, is 4117, 4338 and 4726 m/s. With the light's polarisation as rows and the sound's direction as columns, the figures in 10⁻¹⁵ s³/kg are:

```
15.59  21.62  14.68
34.98  18.76  19.40
19.33  17.11   5.21
```

That leaves out the coupling to shear waves along an axis of low symmetry.

The error bars are numerical, and rounded up. They leave out the functional's own error, which is usually the larger, and all effects of temperature.


```
Our DFT code, r²SCAN+rVV10+U with spin, the stress and forces of a strained cell: 15 atoms (P1 at rest), 5×5×4 k-points, 500 eV, 9 s (median of 12 runs) on one NVIDIA GB200 GPU
Our DFT code, HSE06 with spin, ε∞ of a strained cell: 15 atoms (P1 at rest), 3×3×2 k-points, 500 eV, 32 s (median of 12 runs) on one NVIDIA GB200 GPU
Our DFT code, HSE06 with spin, ε∞ of a strained cell, from a finer mesh: 15 atoms (P1 at rest), 4×4×3 k-points, 500 eV, 77 s (median of 2 runs) on one NVIDIA GB200 GPU
```

## Thermal expansion and heat capacity of polymorph F1

The phonons here are calculated in the learned interatomic potential that was used for the structure search.

A harmonic crystal doesn't expand. A real one does because its frequencies change with strain, so that straining it can lower the phonons' free energy at the cost of some elastic energy. Two routes are taken. The first expands to first order about the static structure, which gives every direction. The second finds the least of the free energy over several volumes, which also gives the bulk modulus against temperature, but it keeps the static shape of the cell at each volume. Neither includes the change of frequency that the phonons' own amplitudes bring.

Polymorph F1's values are those of ordering F1-1 (P1, 15 atoms) alone. It stands for 100% of the weight at 300 K, which is its own and that of any other orderings that weren't calculated and are assigned to it. It is periodic, so disorder among the sites isn't included.

### Polymorph F1

The ordering (P1, 15 atoms) was taken from DFT and relaxed again in the learned potential, since phonons need a structure at rest in the forces that are used. Its volume went from 22.729 to 22.825 Å³ per atom, a change of 0.4%, and the furthest that an atom moved within the cell was 0.054 Å. The conventional cell is then a = 6.775, b = 7.048 and c = 8.097 Å, with α = 101.9°, β = 97.1° and γ = 111.8°.

The force constants come from moving each of the 15 atoms of the primitive cell by ±0.02 Å along three axes, in a supercell of 1815 atoms. On a mesh of 12×10×8 wave vectors, which avoids Γ, the frequencies reach 33.97 THz and average 8.84 THz. The lowest is 0.23 THz, so none is imaginary.

The mesh's modes are spread as follows, per atom of the crystal. Each mode is divided among the elements by their shares of its kinetic energy.

| Frequency (THz) | All | O | Si | S | Mn |
| --- | --- | --- | --- | --- | --- |
| 0.00 to 1.13 | 0.0622 | 0.0035 | 0.0091 | 0.0377 | 0.0118 |
| 1.13 to 2.27 | 0.2758 | 0.0118 | 0.0257 | 0.1725 | 0.0658 |
| 2.27 to 3.40 | 0.3085 | 0.0073 | 0.0231 | 0.1798 | 0.0983 |
| 3.40 to 4.53 | 0.2763 | 0.0088 | 0.0285 | 0.1842 | 0.0547 |
| 4.53 to 5.66 | 0.2246 | 0.0084 | 0.0371 | 0.1331 | 0.0460 |
| 5.66 to 6.80 | 0.2306 | 0.0102 | 0.0322 | 0.1551 | 0.0331 |
| 6.80 to 7.93 | 0.2892 | 0.0270 | 0.0296 | 0.1929 | 0.0397 |
| 7.93 to 9.06 | 0.1524 | 0.0064 | 0.0191 | 0.1065 | 0.0204 |
| 9.06 to 10.19 | 0.1806 | 0.0471 | 0.0120 | 0.1030 | 0.0185 |
| 10.19 to 11.33 | 0.0667 | 0.0042 | 0.0029 | 0.0525 | 0.0070 |
| 11.33 to 12.46 | 0.1333 | 0.0054 | 0.0089 | 0.1159 | 0.0031 |
| 12.46 to 13.59 | 0.0667 | 0.0019 | 0.0104 | 0.0541 | 0.0003 |
| 13.59 to 14.72 | 0.1639 | 0.0003 | 0.0237 | 0.1397 | 0.0001 |
| 14.72 to 15.86 | 0.1028 | 0.0004 | 0.0512 | 0.0510 | 0.0002 |
| 15.86 to 16.99 | 0.2000 | 0.0010 | 0.1252 | 0.0733 | 0.0005 |
| 16.99 to 18.12 | 0.0667 | 0.0002 | 0.0430 | 0.0232 | 0.0002 |
| 18.12 to 19.25 | 0.0667 | 0.0003 | 0.0455 | 0.0208 | 0.0001 |
| 19.25 to 20.39 | 0.0664 | 0.0022 | 0.0597 | 0.0045 | 0.0000 |
| 20.39 to 21.52 | 0.0003 | 0.0000 | 0.0002 | 0.0000 | 0.0000 |
| 32.85 to 33.98 | 0.0667 | 0.0536 | 0.0130 | 0.0001 | 0.0000 |

#### Heat capacity and entropy

With x = hν/kT, a mode adds k·x²eˣ/(eˣ − 1)² to the heat capacity, k[x/(eˣ − 1) − ln(1 − e⁻ˣ)] to the entropy, and hν/2 + kT ln(1 − e⁻ˣ) to the free energy. These are averaged over the mesh, and given per atom. The mean square frequency is 119.98 THz², which corresponds to a Debye temperature of (h/k)·√(5⟨ν²⟩/3) = 679 K.

| T (K) | Free energy (meV) | Energy (meV) | Entropy (k) | Cv (k) | Cv (J/(g K)) |
| --- | --- | --- | --- | --- | --- |
| 0 | 54.86 | 54.86 | 0.0000 | 0.0000 | 0.0000 |
| 30 | 54.75 | 55.13 | 0.1462 | 0.3058 | 0.0765 |
| 40 | 54.58 | 55.47 | 0.2567 | 0.4702 | 0.1176 |
| 50 | 54.31 | 55.94 | 0.3789 | 0.6296 | 0.1575 |
| 75 | 53.14 | 57.70 | 0.7045 | 0.9916 | 0.2480 |
| 100 | 51.27 | 60.17 | 1.0329 | 1.2966 | 0.3243 |
| 125 | 48.70 | 63.25 | 1.3504 | 1.5512 | 0.3880 |
| 150 | 45.46 | 66.82 | 1.6526 | 1.7637 | 0.4411 |
| 200 | 37.12 | 75.16 | 2.2072 | 2.0872 | 0.5220 |
| 250 | 26.53 | 84.67 | 2.6984 | 2.3100 | 0.5777 |
| 300 | 13.95 | 94.97 | 3.1341 | 2.4654 | 0.6166 |
| 350 | −0.41 | 105.85 | 3.5229 | 2.5761 | 0.6443 |
| 400 | −16.35 | 117.13 | 3.8725 | 2.6571 | 0.6645 |
| 450 | −33.73 | 128.72 | 4.1891 | 2.7178 | 0.6797 |
| 500 | −52.41 | 140.53 | 4.4780 | 2.7641 | 0.6913 |
| 600 | −93.26 | 164.65 | 4.9881 | 2.8289 | 0.7075 |
| 700 | −138.18 | 189.22 | 5.4276 | 2.8707 | 0.7180 |
| 800 | −186.64 | 214.09 | 5.8129 | 2.8991 | 0.7251 |
| 900 | −238.24 | 239.16 | 6.1556 | 2.9192 | 0.7301 |
| 1000 | −292.63 | 264.38 | 6.4639 | 2.9339 | 0.7338 |

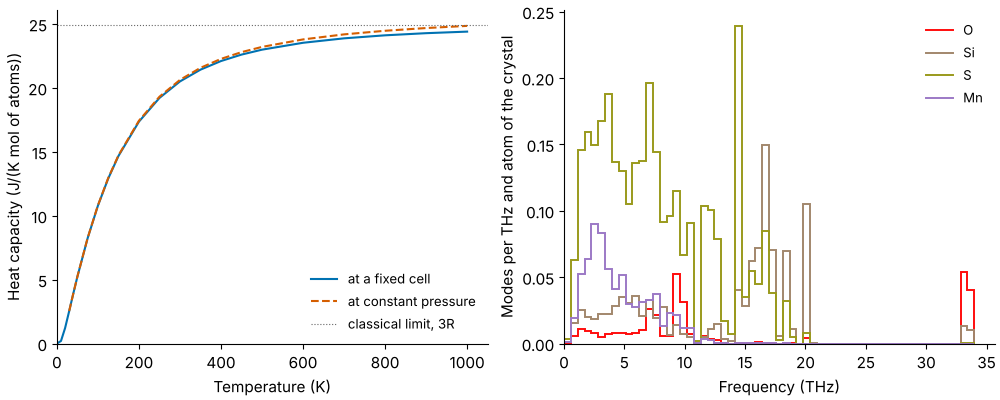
The lattice's heat capacity in F1 (left), and the density of the phonons from which it comes, divided among the elements by their shares of each mode's kinetic energy (right).

#### Stiffness

The cell was strained by ±0.6% in each of the six Voigt directions, with shears as engineering strains, and its atoms were relaxed each time. x, y and z are the Cartesian axes in which the conventional cell's unit vectors are a = (1.000, 0.000, 0.000), b = (−0.372, 0.928, 0.000), c = (−0.124, −0.272, 0.954). Stresses are in GPa, and positive in tension.

| Strain | xx | yy | zz | yz | xz | xy | Energy (meV/atom) | Largest shift (Å) |
| --- | --- | --- | --- | --- | --- | --- | --- | --- |
| +xx | 0.241 | 0.057 | 0.077 | −0.004 | 0.022 | 0.039 | 0.104 | 0.021 |
| −xx | −0.252 | −0.057 | −0.081 | 0.003 | −0.022 | −0.041 | 0.107 | 0.022 |
| +yy | 0.055 | 0.272 | 0.081 | −0.015 | 0.024 | 0.017 | 0.117 | 0.021 |
| −yy | −0.058 | −0.278 | −0.083 | 0.017 | −0.026 | −0.014 | 0.118 | 0.021 |
| +zz | 0.076 | 0.082 | 0.332 | −0.006 | 0.002 | 0.038 | 0.142 | 0.023 |
| −zz | −0.081 | −0.083 | −0.335 | 0.001 | −0.006 | −0.039 | 0.143 | 0.023 |
| +yz | −0.004 | −0.016 | −0.004 | 0.093 | 0.035 | 0.020 | 0.040 | 0.012 |
| −yz | 0.003 | 0.016 | 0.003 | −0.095 | −0.035 | −0.020 | 0.040 | 0.012 |
| +xz | 0.021 | 0.025 | 0.003 | 0.035 | 0.076 | 0.005 | 0.033 | 0.012 |
| −xz | −0.023 | −0.025 | −0.005 | −0.035 | −0.076 | −0.005 | 0.033 | 0.012 |
| +xy | 0.039 | 0.016 | 0.038 | 0.020 | 0.005 | 0.067 | 0.029 | 0.010 |
| −xy | −0.041 | −0.017 | −0.039 | −0.020 | −0.005 | −0.067 | 0.029 | 0.010 |

Each column of the stiffness is the difference between two such stresses over 0.012. So C₁₁ = (0.241 − (−0.252))/0.012 = 41.1 GPa. Making the matrix symmetric and giving it the relaxed structure's symmetry changes no entry by more than 0.1 GPa.

| C (GPa) | xx | yy | zz | yz | xz | xy |
| --- | --- | --- | --- | --- | --- | --- |
| xx | 41.1 | 9.5 | 13.1 | −0.6 | 3.7 | 6.7 |
| yy | 9.5 | 45.9 | 13.7 | −2.6 | 4.2 | 2.7 |
| zz | 13.1 | 13.7 | 55.6 | −0.6 | 0.7 | 6.4 |
| yz | −0.6 | −2.6 | −0.6 | 15.6 | 5.8 | 3.4 |
| xz | 3.7 | 4.2 | 0.7 | 5.8 | 12.7 | 0.9 |
| xy | 6.7 | 2.7 | 6.4 | 3.4 | 0.9 | 11.2 |

Its least eigenvalue is 6.1 GPa, so it resists every strain. Its inverse is the compliance S, and one over the sum of S's upper left nine entries is the static bulk modulus under even pressure, 18.9 GPa.

#### Grüneisen parameters

The force constants were calculated again in each of the twelve strained cells. A mode with eigenvector e and angular frequency ω then has γᵢ = −⟨e|∂D/∂εᵢ|e⟩/(2ω²) = −∂ln ω/∂εᵢ, where D is the dynamical matrix, and its volume parameter is the mean of γ along x, y and z. The optical modes at Γ are these. Modes within 0.005 THz share their mean. No separate long-range electric term is added to the phonons, so the splitting of longitudinal from transverse optical modes is missing at Γ and rough near it.

| Mode | THz | Mostly | γ xx | γ yy | γ zz | γ volume |
| --- | --- | --- | --- | --- | --- | --- |
| 4 | 1.40 | S 79% | 3.13 | −0.80 | 0.44 | 0.92 |
| 5 | 1.95 | S 69% | 0.44 | −0.05 | 1.72 | 0.71 |
| 6 | 2.28 | Mn 49% | 4.67 | −4.29 | −2.34 | −0.65 |
| 7 | 2.68 | S 52% | 0.01 | −0.07 | 0.88 | 0.27 |
| 8 | 2.87 | S 58% | 0.60 | 0.22 | 0.92 | 0.58 |
| 9 | 3.13 | S 56% | −0.20 | 0.49 | 0.74 | 0.34 |
| 10 | 3.33 | S 70% | 0.60 | −0.56 | 0.39 | 0.14 |
| 11 | 3.48 | S 76% | 0.12 | −0.33 | 0.62 | 0.14 |
| 12 | 3.69 | S 60% | 0.53 | 0.56 | −0.11 | 0.33 |
| 13 | 4.29 | S 58% | 0.79 | 0.45 | 0.54 | 0.59 |
| 14 | 4.44 | S 76% | 1.36 | 0.83 | 0.59 | 0.93 |
| 15 | 4.67 | S 56% | 0.42 | 0.08 | 0.20 | 0.23 |
| 16 | 4.82 | S 67% | 0.71 | 0.48 | 1.23 | 0.80 |
| 17 | 5.51 | S 56% | 0.22 | 0.34 | 0.65 | 0.41 |
| 18 | 5.63 | S 62% | 0.38 | 0.01 | −0.01 | 0.13 |
| 19 | 6.05 | S 59% | 0.22 | 0.45 | 0.54 | 0.40 |
| 20 | 6.74 | S 77% | 0.37 | 0.58 | 1.45 | 0.80 |
| 21 | 6.92 | S 72% | 0.27 | 0.19 | 0.32 | 0.26 |
| 22 | 6.95 | S 67% | 0.51 | 0.30 | 0.20 | 0.34 |
| 23 | 7.30 | S 76% | 0.59 | 0.78 | 0.49 | 0.62 |
| 24 | 7.50 | S 77% | 0.14 | 0.35 | 0.93 | 0.47 |
| 25 | 7.54 | S 40% | 0.33 | 0.20 | 0.41 | 0.31 |
| 26 | 8.20 | S 65% | 0.12 | 0.19 | 0.16 | 0.16 |
| 27 | 8.54 | S 72% | 0.59 | 0.67 | 0.39 | 0.55 |
| 28 | 8.93 | S 72% | 0.67 | 0.82 | −0.06 | 0.48 |
| 29 | 9.28 | S 50% | 0.36 | 0.48 | 0.12 | 0.32 |
| 30 | 9.77 | S 59% | 0.24 | 0.52 | 0.52 | 0.43 |
| 31 | 10.60 | S 78% | 0.35 | 0.85 | 0.10 | 0.43 |
| 32 | 11.44 | S 89% | 0.30 | 0.42 | 0.41 | 0.37 |
| 33 | 12.34 | S 84% | 0.29 | 0.28 | 0.43 | 0.33 |
| 34 | 12.65 | S 82% | 0.17 | 0.30 | 0.47 | 0.31 |
| 35 | 14.14 | S 81% | −0.07 | 0.26 | 0.29 | 0.16 |
| 36 | 14.46 | S 94% | −0.01 | 0.37 | 0.15 | 0.17 |
| 37 | 14.61 | S 65% | 0.21 | 0.07 | 0.45 | 0.24 |
| 38 | 15.67 | Si 52% | 0.08 | 0.37 | 0.22 | 0.22 |
| 39 | 15.97 | Si 60% | 0.14 | 0.22 | 0.57 | 0.31 |
| 40 | 16.49 | Si 63% | 0.19 | 0.25 | 0.25 | 0.23 |
| 41 | 16.82 | Si 64% | 0.21 | 0.06 | 0.23 | 0.17 |
| 42 | 17.16 | Si 65% | 0.29 | 0.08 | 0.36 | 0.24 |
| 43 | 18.38 | Si 69% | 0.35 | 0.16 | 0.50 | 0.34 |
| 44 | 20.33 | Si 90% | 0.22 | 0.18 | 0.54 | 0.32 |
| 45 | 33.07 | O 81% | −0.02 | 0.23 | 0.44 | 0.21 |

Over the whole mesh, with the branches numbered by frequency at each wave vector:

| Branch | Range (THz) | Mean γ | Its standard deviation | Heat capacity at 300 K (k) | Mostly |
| --- | --- | --- | --- | --- | --- |
| 1 | 0.23 to 1.45 | 0.07 | 0.81 | 0.998 | S 61% |
| 2 | 0.31 to 1.67 | 0.57 | 0.69 | 0.996 | S 62% |
| 3 | 0.43 to 1.86 | 0.45 | 0.66 | 0.995 | S 60% |
| 4 | 1.42 to 2.05 | 0.32 | 0.40 | 0.993 | S 64% |
| 5 | 1.81 to 2.31 | 0.50 | 0.39 | 0.991 | S 65% |
| 6 | 2.15 to 2.60 | 0.16 | 0.38 | 0.988 | S 57% |
| 7 | 2.42 to 2.82 | 0.23 | 0.28 | 0.986 | S 56% |
| 8 | 2.68 to 3.01 | 0.35 | 0.26 | 0.983 | S 55% |
| 9 | 2.94 to 3.28 | 0.28 | 0.21 | 0.980 | S 59% |
| 10 | 3.20 to 3.59 | 0.35 | 0.24 | 0.976 | S 67% |
| 11 | 3.38 to 3.70 | 0.55 | 0.26 | 0.974 | S 69% |
| 12 | 3.59 to 4.07 | 0.60 | 0.21 | 0.970 | S 70% |
| 13 | 3.86 to 4.47 | 0.64 | 0.18 | 0.964 | S 67% |
| 14 | 4.18 to 4.74 | 0.52 | 0.21 | 0.959 | S 61% |
| 15 | 4.45 to 5.06 | 0.50 | 0.20 | 0.954 | S 59% |
| 16 | 4.77 to 5.24 | 0.43 | 0.16 | 0.948 | S 58% |
| 17 | 5.11 to 5.66 | 0.37 | 0.13 | 0.940 | S 62% |
| 18 | 5.52 to 6.00 | 0.38 | 0.12 | 0.932 | S 65% |
| 19 | 5.85 to 6.29 | 0.42 | 0.11 | 0.925 | S 65% |
| 20 | 6.12 to 6.72 | 0.50 | 0.15 | 0.916 | S 69% |
| 21 | 6.40 to 6.96 | 0.44 | 0.14 | 0.909 | S 68% |
| 22 | 6.88 to 7.22 | 0.51 | 0.17 | 0.901 | S 67% |
| 23 | 7.14 to 7.37 | 0.42 | 0.09 | 0.895 | S 70% |
| 24 | 7.29 to 7.69 | 0.37 | 0.10 | 0.889 | S 62% |
| 25 | 7.54 to 7.90 | 0.56 | 0.09 | 0.881 | S 68% |
| 26 | 7.92 to 8.41 | 0.20 | 0.06 | 0.868 | S 65% |
| 27 | 8.43 to 8.82 | 0.50 | 0.06 | 0.857 | S 75% |
| 28 | 8.94 to 9.28 | 0.47 | 0.06 | 0.841 | S 67% |
| 29 | 9.24 to 9.54 | 0.29 | 0.09 | 0.831 | S 50% |
| 30 | 9.61 to 10.00 | 0.33 | 0.08 | 0.819 | S 57% |
| 31 | 10.40 to 10.79 | 0.41 | 0.04 | 0.792 | S 79% |
| 32 | 11.35 to 11.46 | 0.36 | 0.02 | 0.763 | S 88% |
| 33 | 11.98 to 12.41 | 0.37 | 0.04 | 0.736 | S 86% |
| 34 | 12.66 to 13.09 | 0.27 | 0.03 | 0.710 | S 81% |
| 35 | 14.14 to 14.40 | 0.15 | 0.02 | 0.660 | S 87% |
| 36 | 14.43 to 14.54 | 0.14 | 0.02 | 0.652 | S 96% |
| 37 | 14.58 to 15.01 | 0.25 | 0.01 | 0.642 | S 57% |
| 38 | 15.60 to 15.89 | 0.23 | 0.02 | 0.606 | Si 53% |
| 39 | 15.85 to 16.14 | 0.29 | 0.03 | 0.596 | Si 61% |
| 40 | 16.44 to 16.83 | 0.24 | 0.02 | 0.572 | Si 63% |
| 41 | 16.77 to 16.96 | 0.20 | 0.03 | 0.563 | Si 64% |
| 42 | 17.17 to 17.60 | 0.23 | 0.01 | 0.545 | Si 65% |
| 43 | 18.24 to 18.87 | 0.31 | 0.01 | 0.505 | Si 68% |
| 44 | 20.28 to 20.39 | 0.33 | 0.01 | 0.443 | Si 90% |
| 45 | 33.05 to 33.97 | 0.19 | 0.01 | 0.138 | O 80% |

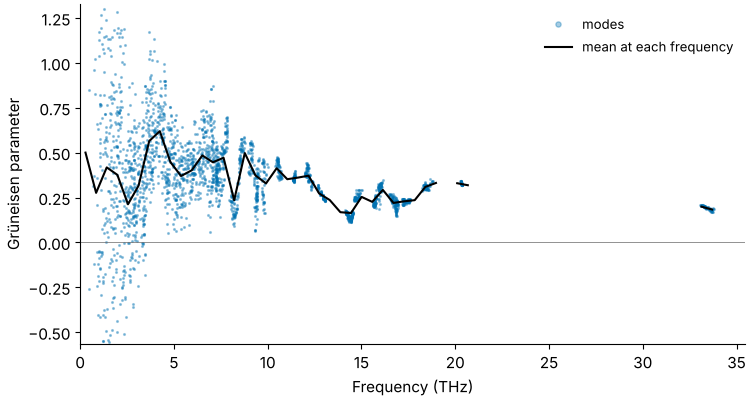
The volume Grüneisen parameters of 2,500 modes of F1 picked at random from the mesh, of which 27 lie outside the plot. A positive one softens as the crystal swells. Modes with a negative one hold 5.6% of the heat capacity at 300 K.

#### Expansion to first order

Warming at a fixed cell builds up a thermal pressure, positive in compression, whose slope with temperature is Σ c·γᵢ/V over the modes, where c is a mode's heat capacity. Letting the cell yield turns that into α = S·Σ c·γ/V. At 300 K, Cv = 2.4654 k per atom and V = 22.825 Å³ per atom, so Cv/V = 1.4912 MPa/K.

| Direction | γ, weighted by heat capacity | Thermal pressure's slope (MPa/K) | α (10⁻⁶/K) |
| --- | --- | --- | --- |
| xx | 0.595 | 0.888 | 23.81 |
| yy | 0.159 | 0.237 | 1.31 |
| zz | 0.374 | 0.558 | 7.16 |
| yz | 0.145 | 0.216 | 22.56 |
| xz | 0.092 | 0.137 | −5.65 |
| xy | 0.009 | 0.014 | −23.86 |

The first three add up to a volume coefficient of 32.3×10⁻⁶/K, and the shears are engineering strains. The tensor's principal values are −9.4, 10.4, 31.3×10⁻⁶/K. Zero-point motion alone swells the static cell by 0.51% in volume. The heat capacity at constant pressure adds T·V·α·C·α, which is 0.0145 k per atom at 300 K.

| T (K) | γ = αBV/Cv | α along a (10⁻⁶/K) | along b | along c | α volume | Volume over the static one (%) | Cp (J/(K mol of atoms)) |
| --- | --- | --- | --- | --- | --- | --- | --- |
| 30 | 0.756 | 8.97 | 4.02 | −2.00 | 7.42 | 0.514 | 2.544 |
| 40 | 0.695 | 12.08 | 5.33 | −2.34 | 10.48 | 0.523 | 3.913 |
| 50 | 0.651 | 14.37 | 6.42 | −2.45 | 13.14 | 0.535 | 5.241 |
| 75 | 0.577 | 17.97 | 8.45 | −2.25 | 18.37 | 0.575 | 8.261 |
| 100 | 0.530 | 19.98 | 9.77 | −1.81 | 22.06 | 0.626 | 10.807 |
| 125 | 0.497 | 21.20 | 10.65 | −1.33 | 24.74 | 0.684 | 12.935 |
| 150 | 0.472 | 22.00 | 11.25 | −0.87 | 26.73 | 0.749 | 14.713 |
| 200 | 0.440 | 22.96 | 11.99 | −0.07 | 29.45 | 0.890 | 17.427 |
| 250 | 0.420 | 23.49 | 12.41 | 0.54 | 31.16 | 1.042 | 19.303 |
| 300 | 0.408 | 23.81 | 12.67 | 0.99 | 32.28 | 1.201 | 20.619 |
| 350 | 0.400 | 24.01 | 12.84 | 1.33 | 33.06 | 1.364 | 21.564 |
| 400 | 0.394 | 24.15 | 12.95 | 1.59 | 33.61 | 1.531 | 22.261 |
| 450 | 0.390 | 24.24 | 13.03 | 1.79 | 34.02 | 1.700 | 22.789 |
| 500 | 0.387 | 24.31 | 13.09 | 1.95 | 34.32 | 1.871 | 23.198 |
| 600 | 0.383 | 24.40 | 13.17 | 2.17 | 34.74 | 2.216 | 23.784 |
| 700 | 0.380 | 24.45 | 13.22 | 2.32 | 35.01 | 2.565 | 24.178 |
| 800 | 0.378 | 24.48 | 13.25 | 2.42 | 35.19 | 2.916 | 24.461 |
| 900 | 0.377 | 24.50 | 13.27 | 2.49 | 35.31 | 3.269 | 24.674 |
| 1000 | 0.376 | 24.52 | 13.29 | 2.55 | 35.41 | 3.622 | 24.842 |

Under 30 K the mesh is too coarse for the few modes that count.

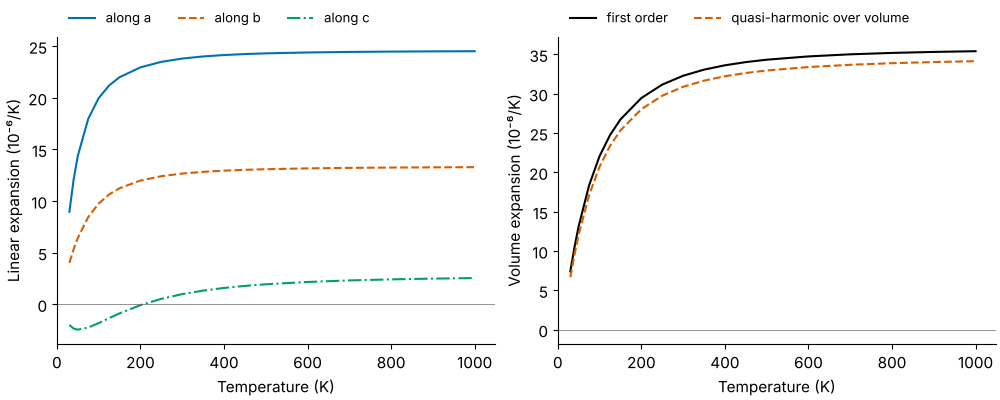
The coefficients of thermal expansion of F1, along the conventional cell's axes to first order (left) and of its volume (right). The quasi-harmonic curve ends where its least free energy leaves the volumes in the fit, or at 1,000 K.

#### The quasi-harmonic approximation over volume

At each of these volumes the cell's shape and the atoms were relaxed in the static potential, and the phonons were calculated again. Energies are in meV per atom, the static one being measured from the static minimum.

| Change (%) | Volume (Å³/atom) | Static energy | Static pressure (GPa) | Lowest mode (THz) | Mean (THz) | Phonons' free energy at 0 K | 300 K | 600 K | 900 K | In the fit |
| --- | --- | --- | --- | --- | --- | --- | --- | --- | --- | --- |
| −3.5 | 22.027 | 1.75 | 0.724 | 0.24 | 8.920 | 55.33 | 15.01 | −91.30 | −235.36 | yes |
| −2.0 | 22.369 | 0.56 | 0.398 | 0.23 | 8.887 | 55.13 | 14.57 | −92.12 | −236.57 | yes |
| −1.0 | 22.597 | 0.14 | 0.194 | 0.23 | 8.866 | 55.00 | 14.26 | −92.68 | −237.39 | yes |
| 0.0 | 22.825 | 0.00 | 0.000 | 0.23 | 8.844 | 54.86 | 13.95 | −93.26 | −238.24 | yes |
| 1.0 | 23.054 | 0.13 | −0.184 | 0.22 | 8.822 | 54.73 | 13.62 | −93.86 | −239.14 | yes |
| 2.0 | 23.282 | 0.52 | −0.361 | 0.22 | 8.800 | 54.59 | 13.30 | −94.45 | −240.00 | yes |
| 3.5 | 23.624 | 1.57 | −0.616 | 0.22 | 8.768 | 54.39 | 12.84 | −95.30 | −241.25 | yes |
| 5.0 | 23.967 | 3.15 | −0.862 | 0.21 | 8.736 | 54.20 | 12.41 | −96.10 | −242.43 | yes |
| 7.0 | 24.423 | 6.06 | −1.180 | 0.21 | 8.694 | 53.93 | 11.83 | −97.15 | −243.98 | yes |
| 9.5 | 24.994 | 10.95 | −1.562 | 0.20 | 8.638 | 53.59 | 11.09 | −98.50 | −245.95 | yes |

The static energy is fitted by a third-order Birch–Murnaghan curve, which gives the calculated pressures within 0.03 GPa, and the phonons' free energy by a parabola, which misses it at 300 K by at most 0.020 meV per atom. Their sum F is least at the equilibrium volume. There B = V·∂²F/∂V², α = (∂s/∂V)/B with s the entropy, and Cp = Cv + T·V·B·α².

| T (K) | Volume (Å³/atom) | B (GPa) | α volume (10⁻⁶/K) | The same to first order | Cp (J/(K mol of atoms)) |
| --- | --- | --- | --- | --- | --- |
| 0 | 22.9479 | 18.7 | 0.0 | 0.0 | 0.000 |
| 50 | 22.9546 | 18.7 | 12.1 | 13.1 | 5.256 |
| 75 | 22.9627 | 18.7 | 17.1 | 18.4 | 8.272 |
| 100 | 22.9739 | 18.7 | 20.7 | 22.1 | 10.813 |
| 125 | 22.9865 | 18.7 | 23.4 | 24.7 | 12.936 |
| 150 | 23.0006 | 18.7 | 25.3 | 26.7 | 14.710 |
| 200 | 23.0310 | 18.6 | 28.0 | 29.5 | 17.414 |
| 250 | 23.0644 | 18.6 | 29.7 | 31.2 | 19.282 |
| 300 | 23.0992 | 18.6 | 30.9 | 32.3 | 20.589 |
| 350 | 23.1356 | 18.6 | 31.7 | 33.1 | 21.526 |
| 400 | 23.1727 | 18.5 | 32.2 | 33.6 | 22.215 |
| 450 | 23.2105 | 18.5 | 32.6 | 34.0 | 22.734 |
| 500 | 23.2484 | 18.5 | 33.0 | 34.3 | 23.135 |
| 600 | 23.3255 | 18.4 | 33.4 | 34.7 | 23.705 |
| 700 | 23.4041 | 18.3 | 33.7 | 35.0 | 24.083 |
| 800 | 23.4835 | 18.3 | 33.9 | 35.2 | 24.351 |
| 900 | 23.5629 | 18.2 | 34.0 | 35.3 | 24.549 |
| 1000 | 23.6437 | 18.1 | 34.1 | 35.4 | 24.702 |

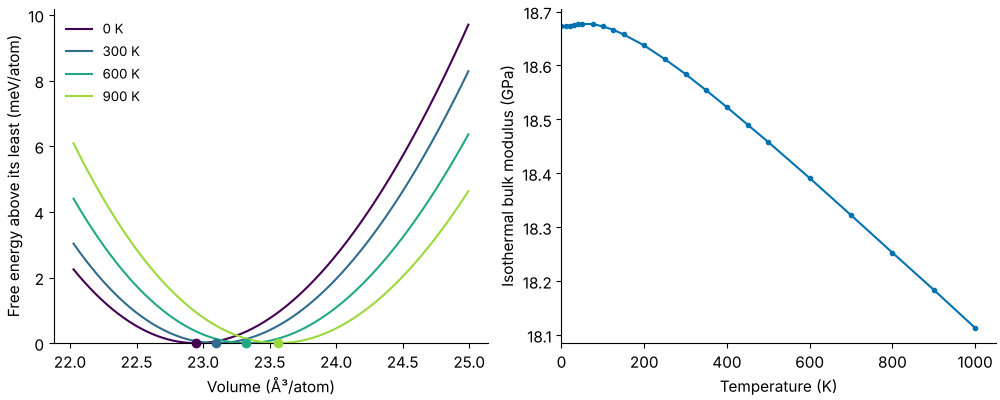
The fitted quasi-harmonic free energy of F1 against volume, each curve measured from its own lowest value, with a dot on each minimum that lies inside the range (left). The bulk modulus is the curvature at the minimum (right).

#### Error bars

The first-order calculation was repeated with a supercell of 735 atoms, a mesh of 8×8×6 and strains of ±1.0%. Its lowest mode is 0.31 THz. At 300 K the two runs give the following.

| Run | α along a (10⁻⁶/K) | along b | along c | α volume | γ = αBV/Cv | Static B (GPa) | Cp (J/(K mol of atoms)) | Entropy (J/(K mol of atoms)) |
| --- | --- | --- | --- | --- | --- | --- | --- | --- |
| Main | 23.81 | 12.67 | 0.99 | 32.28 | 0.41 | 18.86 | 20.62 | 26.06 |
| Repeated | 23.83 | 12.34 | 0.88 | 32.05 | 0.41 | 18.86 | 20.62 | 26.06 |

The fit over volume was repeated without an outer volume.

| Fit | B (GPa) | α volume (10⁻⁶/K) |
| --- | --- | --- |
| All volumes | 18.58 | 30.88 |
| Without the smallest | 18.43 | 31.65 |
| Without the largest | 18.56 | 30.92 |

The potential was tested against r²SCAN+rVV10 (with 2 of the cell's spins up and 2 down, and U = 1.80 eV on Mn, from the calculation of U) in a cell of 30 atoms of F1, at rest and with every atom moved at random by about 0.06 Å along each axis, one way and then the opposite way. The part of the forces that changes sign is harmonic, and the part that keeps its sign is anharmonic.

| Part | DFT's rms force (eV/Å) | The potential's over DFT's, by least squares | Rms miss |
| --- | --- | --- | --- |
| Harmonic | 1.2350 | 1.03 | 4% |
| Anharmonic | 0.4459 | 1.03 | 3% |

Scaling each set of constants to match DFT gives a further row. The expansion goes as the cubic constants over the square of the harmonic ones, γ as their plain ratio, B as the harmonic ones, and the entropy as −1.5R times their logarithm.

| Value | Source | Arithmetic | Change |
| --- | --- | --- | --- |
| Volume expansion, first order (10⁻⁶/K) | supercell, mesh and strain | 32.05 − 32.28 | −0.23 |
| Volume expansion, first order (10⁻⁶/K) | the two theories | 30.88 − 32.28 | −1.40 |
| Volume expansion, first order (10⁻⁶/K) | the potential against DFT | 32.28 × (1.03²/1.03 − 1) | 0.97 |
| Volume expansion, quasi-harmonic over volume (10⁻⁶/K) | the two theories | 32.28 − 30.88 | 1.40 |
| Volume expansion, quasi-harmonic over volume (10⁻⁶/K) | the fit's range | 31.65 − 30.88 | 0.77 |
| Volume expansion, quasi-harmonic over volume (10⁻⁶/K) | the potential against DFT | 30.88 × (1.03²/1.03 − 1) | 0.93 |
| Grüneisen parameter, αBV/Cv | supercell, mesh and strain | 0.41 − 0.41 | 0.00 |
| Grüneisen parameter, αBV/Cv | the two theories | −1.40 × 0.0126, which is BV/Cv in 10⁶ K | −0.02 |
| Grüneisen parameter, αBV/Cv | the potential against DFT | 0.41 × (1.03/1.03 − 1) | 0.00 |
| Cp (J/(K mol of atoms)) | supercell, mesh and strain | 20.62 − 20.62 | 0.00 |
| Cp (J/(K mol of atoms)) | the expansion's bar | 2 × 1.72/51.12 × 0.12, which is Cp − Cv; 51.12 is the sum of the principal expansions without their signs | 0.01 |
| Vibrational entropy (J/(K mol of atoms)) | supercell, mesh and strain | 26.06 − 26.06 | 0.00 |
| Vibrational entropy (J/(K mol of atoms)) | the potential against DFT | 1.5R × ln 1.03 | 0.37 |
| Static bulk modulus (GPa) | supercell, mesh and strain | 18.86 − 18.86 | 0.00 |
| Static bulk modulus (GPa) | the potential against DFT | 18.86 × (1/1.03 − 1) | −0.55 |
| Bulk modulus, quasi-harmonic over volume (GPa) | the fit's range | 18.43 − 18.58 | −0.15 |
| Bulk modulus, quasi-harmonic over volume (GPa) | the potential against DFT | 18.58 × (1/1.03 − 1) | −0.54 |

A value's bar is the root of the sum of the squares of its changes, and at least one in the last place that is printed.

### The polymorph's values

| At 300 K | Value | Error bar | The bar covers |
| --- | --- | --- | --- |
| Volume expansion, first order (10⁻⁶/K) | 32.3 | ±1.7 | supercell, mesh and strain; the two theories; the potential against DFT |
| Volume expansion, quasi-harmonic over volume (10⁻⁶/K) | 30.9 | ±1.8 | the two theories; the fit's range; the potential against DFT |
| Grüneisen parameter, αBV/Cv | 0.41 | ±0.02 | supercell, mesh and strain; the two theories; the potential against DFT |
| Cp (J/(K mol of atoms)) | 20.62 | ±0.01 | supercell, mesh and strain; the expansion's bar |
| Vibrational entropy (J/(K mol of atoms)) | 26.06 | ±0.37 | supercell, mesh and strain; the potential against DFT |
| Static bulk modulus (GPa) | 18.9 | ±0.6 | supercell, mesh and strain; the potential against DFT |
| Bulk modulus, quasi-harmonic over volume (GPa) | 18.6 | ±0.6 | the fit's range; the potential against DFT |
| Cp (J/(g K)) | 0.620 | ±0.001 | supercell, mesh and strain; the expansion's bar |
| Debye temperature of the hot limit, from the mean square frequency (K) | 679 | not calculated | nothing |

The linear expansion of F1 at 300 K, to first order and in 10⁻⁶/K, is:

| Run | Along a | Along b | Along c | Least principal value | Middle | Greatest |
| --- | --- | --- | --- | --- | --- | --- |
| Main | 23.8 | 12.7 | 1.0 | −9.4 | 10.4 | 31.3 |
| Repeated with other settings | 23.8 | 12.3 | 0.9 | −9.7 | 10.6 | 31.1 |

As a test, six supercells were drawn from the harmonic phonons' own distribution of displacements, with zero-point motion. This is the rms force that the harmonic constants miss in them, as a share of the whole, at the first of 100, 300 and 600 K where it passes 40%. The test's supercell is smaller than the phonons', and has harmonic constants of its own. A large share need not shift an element's mean frequency much.

| T (K) | All atoms of F1 | O | Si | S | Mn |
| --- | --- | --- | --- | --- | --- |
| 600 | 36% | 41% | 35% | 33% | 43% |

No bar covers anharmonicity beyond the quasi-harmonic level or the functional's error. The test against DFT enters only as overall ratios of the forces in a fixed cell, and strains nothing, so the potential's error can be far over these bars, most of all in the bulk modulus. The potential has no spins, so magnetic order, its heat capacity and its coupling to the lattice are left out. For Mn in F1 43% of the rms force isn't harmonic at 600 K, so that element's motion is rough from there. No separate long-range electric term is added to the phonons, so the splitting of longitudinal from transverse optical modes is missing at Γ and rough near it. Values above room temperature assume that the phase survives.

## Thermal conductivity of the lattice of polymorph F1

The phonons here are calculated in the learned interatomic potential that was used for the structure search.

Phonons carry heat in two ways. Each mode travels as a particle until it is scattered, which gives κ = Σ c·v·v·τ/V from its heat capacity c, group velocity v and lifetime τ. Where branches lie closer together than their widths, heat also passes between them like a wave. That second part, the coherence, comes from the terms of the Green–Kubo formula that join two different branches at one wave vector, each weighted by a Lorentzian of their difference in frequency with the sum of their widths. It is negligible in simple crystals, but its share grows with temperature, and it can dominate in large or soft cells. Both need the modes' widths, and so the cubic part of the energy.

Polymorph F1's values are those of ordering F1-1 (P1, 15 atoms) alone. It stands for 100% of the weight at 300 K, which is its own and that of any other orderings that weren't calculated and are assigned to it. It is periodic, so disorder among the sites isn't included.

### Polymorph F1

The structure (15 atoms in the primitive cell) is at rest in the potential, and its harmonic constants come from a supercell of 1815 atoms.

#### How anharmonic it is

Six supercells were drawn at each temperature from the harmonic phonons' own distribution of displacements, with zero-point motion and without modes under 0.3 THz. The measure is the rms of the force that the harmonic constants miss, over the rms of the whole force. The test's supercell is smaller than the phonons', and has harmonic constants of its own. Perturbation theory is taken here to be rough where that passes 0.4.

| T (K) | All atoms | O | Si | S | Mn |
| --- | --- | --- | --- | --- | --- |
| 100 | 0.175 | 0.175 | 0.175 | 0.168 | 0.231 |
| 300 | 0.252 | 0.250 | 0.243 | 0.252 | 0.310 |
| 600 | 0.356 | 0.411 | 0.348 | 0.335 | 0.434 |

#### Third-order force constants

Each atom of the primitive cell was moved by ±0.03 Å along each axis, together with each atom within 6.31 Å of it, in a supercell of 120 atoms. That took 24,948 supercells. From the force F on a third atom, Φ = −[F(+,+) − F(+,−) − F(−,+) + F(−,−)]/(4h²), where h is the step. The constants were kept for the 16,029 ordered sets of three atoms, the first in the primitive cell, that all lie within that range of one another. They should not depend on the order of the three, and averaging over the orders changed them by 0.28%. They should also sum to zero over any one atom, since moving the whole crystal costs nothing. The cut-off breaks that rule slightly, and restoring it changed them by 0.39%.

#### Widths

A mode decays into two others, or merges with one, at a rate given by the golden rule, and its width is that rate over 2π. The sum runs over a mesh of 567 wave vectors, of which 284 are distinct, with tetrahedra for the conservation of energy. Natural isotopes add a width that doesn't depend on temperature. Widths here are full widths in THz, and a lifetime is τ = 1/(2π × width). These are the optical modes at Γ. The rule fails for a mode that is wider than its frequency, and overstates the isotopes' width in a flat branch. No separate long-range electric term is added to the phonons, so the splitting of longitudinal from transverse optical modes is missing at Γ and rough near it.

| Mode | THz | Width at 100 K | 300 K | 600 K | From isotopes | Lifetime at 300 K (ps) |
| --- | --- | --- | --- | --- | --- | --- |
| 4 | 1.40 | 0.0180 | 0.0629 | 0.1281 | 0.0001 | 2.53 |
| 5 | 1.95 | 0.0197 | 0.0698 | 0.1432 | 0.0002 | 2.27 |
| 6 | 2.28 | 0.0942 | 0.3296 | 0.6701 | 0.0002 | 0.483 |
| 7 | 2.68 | 0.0221 | 0.0795 | 0.1633 | 0.0001 | 2.00 |
| 8 | 2.87 | 0.0167 | 0.0577 | 0.1180 | 0.0003 | 2.74 |
| 9 | 3.13 | 0.0287 | 0.1005 | 0.2053 | 0.0003 | 1.58 |
| 10 | 3.33 | 0.0544 | 0.1785 | 0.3616 | 0.0016 | 0.884 |
| 11 | 3.48 | 0.0412 | 0.1334 | 0.2701 | 0.0014 | 1.18 |
| 12 | 3.69 | 0.0651 | 0.2097 | 0.4244 | 0.0004 | 0.758 |
| 13 | 4.29 | 0.0378 | 0.1195 | 0.2421 | 0.0004 | 1.33 |
| 14 | 4.44 | 0.1220 | 0.3649 | 0.7325 | 0.0011 | 0.435 |
| 15 | 4.67 | 0.0165 | 0.0550 | 0.1121 | 0.0005 | 2.87 |
| 16 | 4.82 | 0.0565 | 0.1772 | 0.3572 | 0.0004 | 0.896 |
| 17 | 5.51 | 0.0609 | 0.1931 | 0.3907 | 0.0007 | 0.821 |
| 18 | 5.63 | 0.0563 | 0.1807 | 0.3658 | 0.0004 | 0.879 |
| 19 | 6.05 | 0.0452 | 0.1457 | 0.2964 | 0.0015 | 1.08 |
| 20 | 6.74 | 0.0502 | 0.1493 | 0.3005 | 0.0014 | 1.06 |
| 21 | 6.92 | 0.0505 | 0.1542 | 0.3115 | 0.0009 | 1.03 |
| 22 | 6.95 | 0.0458 | 0.1340 | 0.2693 | 0.0024 | 1.17 |
| 23 | 7.30 | 0.0667 | 0.1837 | 0.3657 | 0.0087 | 0.827 |
| 24 | 7.50 | 0.0455 | 0.1327 | 0.2675 | 0.0022 | 1.18 |
| 25 | 7.54 | 0.0360 | 0.1112 | 0.2269 | 0.0012 | 1.42 |
| 26 | 8.20 | 0.0355 | 0.1008 | 0.2037 | 0.0057 | 1.50 |
| 27 | 8.54 | 0.0721 | 0.1919 | 0.3800 | 0.0185 | 0.757 |
| 28 | 8.93 | 0.0829 | 0.2289 | 0.4564 | 0.0000 | 0.695 |
| 29 | 9.28 | 0.0566 | 0.1659 | 0.3369 | 0.0018 | 0.949 |
| 30 | 9.77 | 0.0663 | 0.1790 | 0.3621 | 0.0078 | 0.852 |
| 31 | 10.60 | 0.0604 | 0.1727 | 0.3584 | 0.0173 | 0.837 |
| 32 | 11.44 | 0.0585 | 0.1572 | 0.3146 | 0.0404 | 0.806 |
| 33 | 12.34 | 0.0556 | 0.1464 | 0.2921 | 0.0089 | 1.02 |
| 34 | 12.65 | 0.0384 | 0.1064 | 0.2142 | 0.0063 | 1.41 |
| 35 | 14.14 | 0.0241 | 0.0604 | 0.1192 | 0.0000 | 2.64 |
| 36 | 14.46 | 0.0512 | 0.1042 | 0.1980 | 0.2468 | 0.453 |
| 37 | 14.61 | 0.0455 | 0.1144 | 0.2256 | 0.0231 | 1.16 |
| 38 | 15.67 | 0.0415 | 0.1012 | 0.1990 | 0.0940 | 0.815 |
| 39 | 15.97 | 0.0562 | 0.1309 | 0.2544 | 0.0830 | 0.744 |
| 40 | 16.49 | 0.0555 | 0.1233 | 0.2388 | 0.0486 | 0.926 |
| 41 | 16.82 | 0.0748 | 0.1706 | 0.3528 | 0.0832 | 0.627 |
| 42 | 17.16 | 0.0458 | 0.1004 | 0.1933 | 0.0000 | 1.59 |
| 43 | 18.38 | 0.0666 | 0.1401 | 0.2656 | 0.0831 | 0.713 |
| 44 | 20.33 | 0.1571 | 0.2726 | 0.5145 | 0.9153 | 0.134 |
| 45 | 33.07 | 0.2979 | 0.3550 | 0.5408 | 0.0243 | 0.420 |

Over the whole mesh at 300 K, with the branches numbered by frequency and the means weighted by heat capacity:

| Branch | Mean THz | Heat capacity (kJ/(m³ K)) | Mean speed (km/s) | Mean width (THz) | Particle conductivity (mW/(m K)) |
| --- | --- | --- | --- | --- | --- |
| 1 | 1.03 | 40.2 | 1.265 | 0.0287 | 250.7 |
| 2 | 1.28 | 40.1 | 1.295 | 0.0399 | 259.4 |
| 3 | 1.57 | 40.0 | 1.059 | 0.0582 | 140.0 |
| 4 | 1.83 | 40.0 | 0.823 | 0.0771 | 31.0 |
| 5 | 2.10 | 39.9 | 0.729 | 0.0978 | 18.5 |
| 6 | 2.38 | 39.8 | 0.669 | 0.1334 | 11.0 |
| 7 | 2.61 | 39.7 | 0.675 | 0.1086 | 12.0 |
| 8 | 2.86 | 39.6 | 0.595 | 0.1023 | 10.2 |
| 9 | 3.09 | 39.5 | 0.485 | 0.1103 | 5.9 |
| 10 | 3.37 | 39.4 | 0.534 | 0.1314 | 6.1 |
| 11 | 3.54 | 39.3 | 0.471 | 0.1548 | 4.0 |
| 12 | 3.79 | 39.1 | 0.681 | 0.1587 | 7.8 |
| 13 | 4.14 | 38.9 | 0.752 | 0.1800 | 8.2 |
| 14 | 4.46 | 38.7 | 0.694 | 0.2154 | 7.0 |
| 15 | 4.71 | 38.5 | 0.707 | 0.2490 | 6.1 |
| 16 | 5.01 | 38.2 | 0.730 | 0.1742 | 8.6 |
| 17 | 5.39 | 37.9 | 0.781 | 0.1623 | 9.7 |
| 18 | 5.75 | 37.6 | 0.609 | 0.1545 | 5.8 |
| 19 | 6.06 | 37.3 | 0.578 | 0.1564 | 5.2 |
| 20 | 6.45 | 36.9 | 0.734 | 0.1580 | 7.9 |
| 21 | 6.73 | 36.6 | 0.703 | 0.1420 | 8.1 |
| 22 | 7.03 | 36.3 | 0.471 | 0.1562 | 3.3 |
| 23 | 7.27 | 36.1 | 0.329 | 0.1671 | 1.5 |
| 24 | 7.48 | 35.8 | 0.530 | 0.1599 | 3.9 |
| 25 | 7.77 | 35.5 | 0.435 | 0.1706 | 2.6 |
| 26 | 8.19 | 35.0 | 0.558 | 0.1217 | 5.4 |
| 27 | 8.58 | 34.5 | 0.480 | 0.2163 | 2.4 |
| 28 | 9.10 | 33.9 | 0.373 | 0.2139 | 1.5 |
| 29 | 9.40 | 33.5 | 0.324 | 0.1674 | 1.3 |
| 30 | 9.76 | 33.0 | 0.396 | 0.1731 | 1.9 |
| 31 | 10.57 | 31.9 | 0.398 | 0.2105 | 1.5 |
| 32 | 11.40 | 30.8 | 0.141 | 0.2197 | 0.2 |
| 33 | 12.18 | 29.7 | 0.532 | 0.1888 | 3.0 |
| 34 | 12.87 | 28.6 | 0.623 | 0.1257 | 6.3 |
| 35 | 14.25 | 26.6 | 0.375 | 0.1096 | 2.4 |
| 36 | 14.47 | 26.3 | 0.123 | 0.2890 | 0.1 |
| 37 | 14.74 | 25.9 | 0.456 | 0.1612 | 2.2 |
| 38 | 15.70 | 24.4 | 0.301 | 0.1786 | 1.0 |
| 39 | 15.98 | 24.0 | 0.360 | 0.1713 | 1.3 |
| 40 | 16.63 | 23.1 | 0.406 | 0.1854 | 1.3 |
| 41 | 16.87 | 22.7 | 0.193 | 0.2400 | 0.3 |
| 42 | 17.37 | 22.0 | 0.524 | 0.1474 | 2.8 |
| 43 | 18.50 | 20.4 | 0.672 | 0.1922 | 3.0 |
| 44 | 20.33 | 17.9 | 0.122 | 0.9283 | 0.0 |
| 45 | 33.40 | 5.6 | 1.007 | 0.3292 | 1.7 |

The heat capacity comes to 1.49 MJ/(m³ K), and the last column to 0.874 W/(m K). The mean mode moves at 0.59 km/s and has a width of 0.16 THz, against a mean spacing between branches of 33.97/45 = 0.75 THz. Weighted by the particle conductivity, the median speed is 1.92 km/s, the median lifetime 7.7 ps and the median mean free path 15 nm.

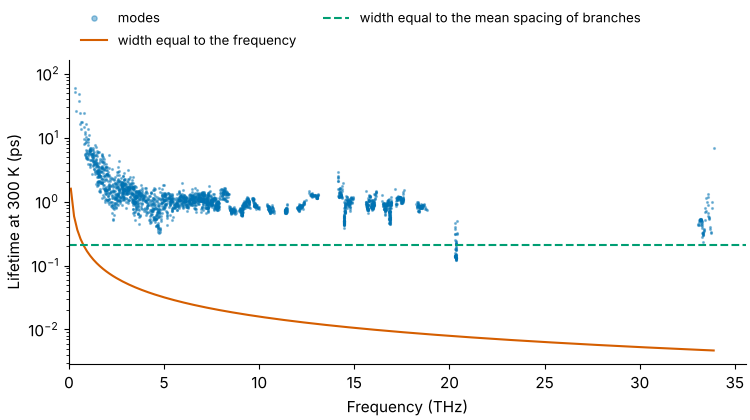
The lifetimes at 300 K of 2,500 modes of F1, picked at random from the mesh's distinct wave vectors. Modes below the dashed line overlap their neighbours, as do some above it where branches crowd. Below the solid line a mode would hardly oscillate, and none of those drawn lies there.

#### The conductivity

Conductivities are in W/(m K). x, y and z are the Cartesian axes in which the conventional cell's unit vectors are a = (1.000, 0.000, 0.000), b = (−0.372, 0.928, 0.000), c = (−0.124, −0.272, 0.954).

| T (K) | xx | yy | zz | yz | xz | xy | Mean as particles | Mean between branches | Mean in total | Width ÷ frequency, capped at 100%, mean by heat capacity |
| --- | --- | --- | --- | --- | --- | --- | --- | --- | --- | --- |
| 50 | 5.518 | 7.172 | 6.699 | −0.253 | 0.786 | 1.989 | 6.448 | 0.015 | 6.463 | 0.5% |
| 100 | 2.340 | 2.984 | 2.946 | −0.172 | 0.313 | 0.824 | 2.698 | 0.059 | 2.757 | 1.1% |
| 150 | 1.559 | 1.969 | 2.015 | −0.136 | 0.197 | 0.543 | 1.747 | 0.101 | 1.848 | 1.5% |
| 200 | 1.211 | 1.515 | 1.594 | −0.116 | 0.143 | 0.416 | 1.304 | 0.136 | 1.440 | 1.9% |
| 300 | 0.893 | 1.097 | 1.200 | −0.095 | 0.091 | 0.297 | 0.874 | 0.189 | 1.063 | 2.7% |
| 400 | 0.745 | 0.905 | 1.016 | −0.085 | 0.065 | 0.241 | 0.661 | 0.228 | 0.889 | 3.5% |
| 500 | 0.662 | 0.797 | 0.911 | −0.079 | 0.049 | 0.208 | 0.532 | 0.258 | 0.790 | 4.3% |
| 600 | 0.610 | 0.729 | 0.844 | −0.074 | 0.038 | 0.186 | 0.446 | 0.281 | 0.728 | 5.1% |
| 750 | 0.562 | 0.666 | 0.779 | −0.070 | 0.027 | 0.165 | 0.359 | 0.310 | 0.669 | 6.3% |
| 900 | 0.533 | 0.629 | 0.738 | −0.067 | 0.019 | 0.150 | 0.301 | 0.332 | 0.633 | 7.5% |

At 300 K the principal values are 0.650, 1.22 and 1.32, and the terms between branches give 18% of the mean. From 300 to 600 K the mean goes as T to the power −0.55, where particles with a classical heat capacity would give −1. The value at 50 K hangs on few modes, and is the least sure.

With the heat capacity C, the mean conductivity gives the diffusivity κ/C, which sets how fast a change of temperature spreads, and the effusivity √(κC), which sets how much heat a surface takes up.

| T (K) | κ (W/(m K)) | C (MJ/(m³ K)) | Diffusivity (mm²/s) | Effusivity (W √s/(m² K)) |
| --- | --- | --- | --- | --- |
| 100 | 2.76 | 0.784 | 3.52 | 1470 |
| 300 | 1.06 | 1.49 | 0.713 | 1260 |
| 600 | 0.728 | 1.71 | 0.425 | 1120 |

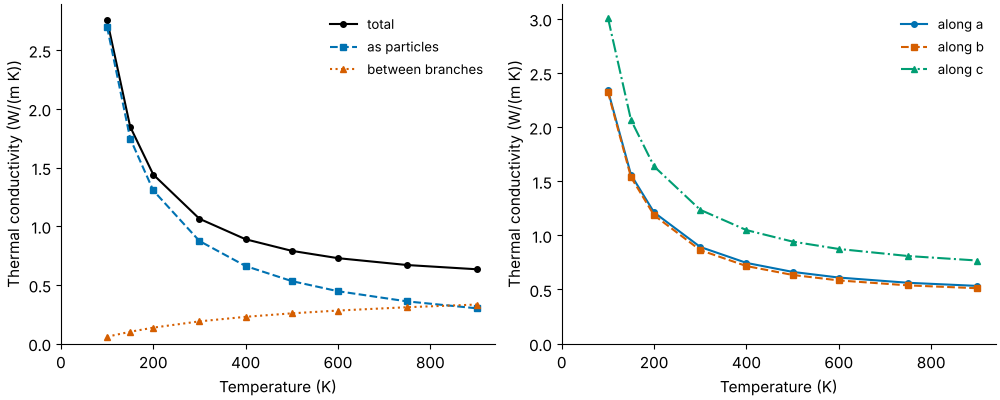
The lattice's thermal conductivity of F1, from the first run (on a mesh, with Lorentzian lines), as the mean over directions with its two parts (left), and in total along the conventional cell's axes (right).

#### Which phonons carry it

| Frequency (THz) | Particle conductivity at 300 K (mW/(m K)) |
| --- | --- |
| 0.00 to 1.70 | 652.0 |
| 1.70 to 3.40 | 90.8 |
| 3.40 to 5.09 | 42.2 |
| 5.09 to 6.79 | 36.3 |
| 6.79 to 8.49 | 18.6 |
| 8.49 to 10.19 | 7.0 |
| 10.19 to 11.89 | 1.6 |
| 11.89 to 13.59 | 9.2 |
| 13.59 to 15.28 | 4.8 |
| 15.28 to 16.98 | 3.8 |
| 16.98 to 18.68 | 5.4 |
| 18.68 to 20.38 | 0.4 |
| 20.38 to 22.08 | 0.0 |
| 22.08 to 23.78 | 0.0 |
| 23.78 to 25.47 | 0.0 |
| 25.47 to 27.17 | 0.0 |
| 27.17 to 28.87 | 0.0 |
| 28.87 to 30.57 | 0.0 |
| 30.57 to 32.27 | 0.0 |
| 32.27 to 33.97 | 1.7 |

| Mean free path up to (nm) | Share of the particle conductivity |
| --- | --- |
| 0.24 | 0.3% |
| 0.48 | 2.4% |
| 0.96 | 10.5% |
| 1.9 | 20.2% |
| 3.9 | 26.5% |
| 7.7 | 37.7% |
| 15 | 50.1% |
| 31 | 65.2% |
| 62 | 83.3% |
| 124 | 94.8% |

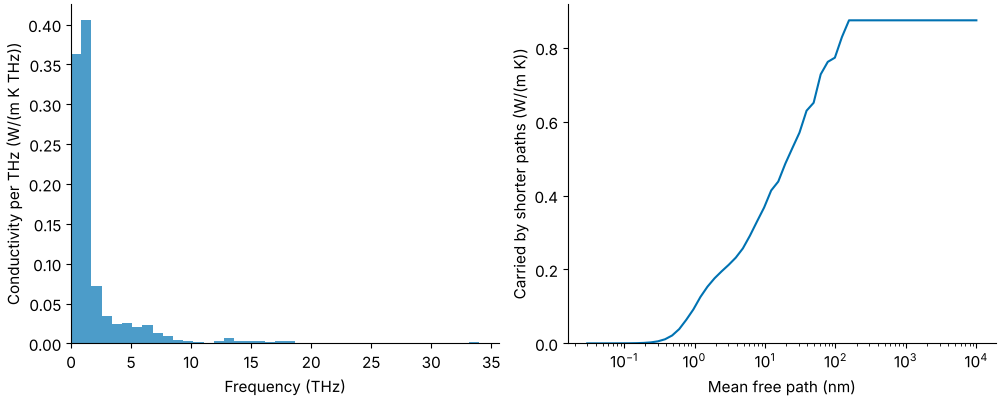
Which phonons of F1 carry the particle part of the conductivity at 300 K, by frequency (left) and accumulated over mean free path (right). Half of it comes from under 1.1 THz, and half from paths shorter than 15 nm.

Walls a distance L apart add a rate of about v/L to each mode. This is the mean conductivity with them, taking the terms between branches as unchanged, beside that of an isotopically pure crystal.

| T (K) | Large crystal | L = 10 nm | L = 30 nm | L = 100 nm | L = 1,000 nm | No isotopes |
| --- | --- | --- | --- | --- | --- | --- |
| 100 | 2.76 | 0.697 | 1.12 | 1.67 | 2.50 | 2.77 |
| 300 | 1.06 | 0.594 | 0.748 | 0.898 | 1.04 | 1.07 |
| 600 | 0.728 | 0.544 | 0.618 | 0.678 | 0.721 | 0.734 |

#### Convergence

At 300 K, as means over directions in W/(m K):

| Run | Wave vectors | Range of the constants (Å) | As particles | Between branches | Total |
| --- | --- | --- | --- | --- | --- |
| Main | 567 | 6.31 | 0.874 | 0.189 | 1.063 |
| Coarser mesh | 180 | 6.31 | 0.750 | 0.193 | 0.943 |
| Coarser mesh and shorter range | 180 | 5.17 | 0.767 | 0.191 | 0.958 |

The bar below also uses the test against r²SCAN+rVV10 that was made for the thermal expansion, in which the potential's harmonic forces were 1.03 times DFT's, and its anharmonic ones 1.03 times.

The runs' differences give an error bar on the mean at 300 K. Where the finer mesh gives more, what a mesh misses is taken to go as its spacing. The particle part goes as the harmonic constants to the power 3.5, over the square of the cubic ones, and the coherence roughly as the root of the harmonic ones. Scaling each set to match DFT's forces gives the last two rows.

| Source | Arithmetic | Change (W/(m K)) |
| --- | --- | --- |
| Mesh, carried on to an endless one | (1.063 − 0.943)/(∛(567/180) − 1) | 0.258 |
| Range of the constants | 0.958 − 0.943 | 0.015 |
| The potential against DFT, in the particle part | 0.874 × (1.03²/1.03^3.5 − 1) | −0.038 |
| The potential against DFT, in the coherence | 0.189 × (1/√1.03 − 1) | −0.003 |

The root of the sum of their squares is 0.261 W/(m K).

A finite mesh misses the longest sound waves, and relaxation times treat collisions that keep the crystal momentum as if they resisted the flow. Both tend to make the value too low, and leaving out four-phonon scattering and defects makes it too high.

### The polymorph's values

At 300 K the mean is 1.1 ± 0.3 W/(m K). That bar is the mean's alone, and covers the mesh and the range of the third-order constants, and the potential's difference from DFT. It doesn't cover the harmonic supercell's size, four-phonon scattering, the shift of frequencies with temperature or defects, which may matter more.

At 300 K F1 conducts 0.893, 0.863 and 1.24 W/(m K) along its conventional axes a, b and c. Half of its particle part comes from mean free paths under 15 nm, and grains of 30 nm would bring the mean down to 0.748 W/(m K).

In F1 a coarser mesh changes the value at 300 K by −11%, so it isn't converged to better than that. The potential has no spins, so magnetic order, its heat capacity and its coupling to the lattice are left out. For Mn in F1 43% of the rms force isn't harmonic at 600 K, so that element's motion is rough from there. No separate long-range electric term is added to the phonons, so the splitting of longitudinal from transverse optical modes is missing at Γ and rough near it. The values are for a perfect crystal, and assume that the phase survives at each temperature.



Further known sources of error: the Lorentzian lines, which overstate the terms between branches.

## Inelastic neutron scattering of polymorph F1

The phonons here are calculated in the learned interatomic potential that was used for the structure search.

A neutron that creates a phonon loses that phonon's energy, so the scattering at each momentum transfer Q maps the spectrum. For one mode of angular frequency ω and eigenvector e, the strength is |Σ b·exp(−Q·U·Q/2)·(Q·e)/√m|²·(n + 1)·ħ/(2ω). Σ runs over the primitive cell's N atoms, b is the natural element's coherent scattering length in pymatgen's table, U the atom's mean square displacement, m its mass and n the mode's occupation. The dynamical matrix is taken at Q with the atoms' positions in its phases, so e already holds the phase factor through which the atoms interfere. S(Q, E) is the sum of the strengths in an energy bin, averaged over the directions of Q, and divided by N and by the bin's width. Modes under 0.1 THz are left out.

Polymorph F1's values are those of ordering F1-1 (P1, 15 atoms) alone. It stands for 100% of the weight at 300 K, which is its own and that of any other orderings that weren't calculated and are assigned to it. It is periodic, so disorder among the sites isn't included.

### Polymorph F1

The phonons are the learned potential's, from a supercell of 1815 atoms. In each of 40 shells of Q, 0.25 1/Å thick, 100 vectors were drawn at random. The table gives S(Q, E) in thousandths of fm² per meV and atom, averaged over ranges of Q in 1/Å. Empty rows are skipped. Below the optical modes the scattering comes from few of the vectors, and is the least sure. Warming fills the low modes, but its thermal factor also weakens every one-phonon line, so the warm spectrum can lie under the cold one at high energies.

| Energy (meV) | 20 K, Q 0 to 2 | 20 K, Q 2 to 4 | 20 K, Q 4 to 6 | 20 K, Q 6 to 8 | 20 K, Q 8 to 10 | 300 K, Q 2 to 10 |
| --- | --- | --- | --- | --- | --- | --- |
| 0.0 to 2.6 | 0.7 | 4.9 | 9.3 | 15.9 | 25.1 | 68.7 |
| 2.6 to 5.2 | 3.3 | 19.3 | 55.6 | 100.5 | 142.4 | 215.8 |
| 5.2 to 7.8 | 3.4 | 20.3 | 57.3 | 94.4 | 144.0 | 149.0 |
| 7.8 to 10.4 | 2.3 | 13.9 | 35.3 | 67.8 | 95.9 | 75.0 |
| 10.4 to 13.0 | 1.9 | 11.9 | 28.4 | 55.4 | 81.1 | 53.6 |
| 13.0 to 15.7 | 1.5 | 9.5 | 23.3 | 43.8 | 63.6 | 36.0 |
| 15.7 to 18.3 | 1.0 | 6.7 | 15.7 | 31.0 | 41.7 | 22.4 |
| 18.3 to 20.9 | 0.9 | 6.9 | 16.3 | 29.9 | 48.4 | 22.0 |
| 20.9 to 23.5 | 0.5 | 4.6 | 11.5 | 22.0 | 32.5 | 14.4 |
| 23.5 to 26.1 | 0.4 | 4.5 | 12.0 | 19.5 | 34.2 | 13.3 |
| 26.1 to 28.7 | 0.5 | 4.9 | 10.9 | 19.6 | 30.0 | 11.4 |
| 28.7 to 31.3 | 0.7 | 7.3 | 17.8 | 32.5 | 45.7 | 16.5 |
| 31.3 to 33.9 | 0.3 | 3.7 | 9.2 | 16.8 | 23.9 | 8.8 |
| 33.9 to 36.5 | 0.2 | 2.3 | 6.2 | 10.8 | 16.2 | 5.9 |
| 36.5 to 39.1 | 0.6 | 5.8 | 13.7 | 22.2 | 34.8 | 9.7 |
| 39.1 to 41.8 | 0.5 | 3.7 | 8.4 | 14.6 | 21.0 | 5.8 |
| 41.8 to 44.4 | 0.1 | 1.4 | 3.2 | 5.4 | 7.7 | 2.5 |
| 44.4 to 47.0 | 0.0 | 0.2 | 0.5 | 0.9 | 1.3 | 0.4 |
| 47.0 to 49.6 | 0.2 | 1.2 | 2.8 | 5.2 | 7.6 | 2.2 |
| 49.6 to 52.2 | 0.2 | 1.0 | 2.7 | 5.0 | 7.4 | 2.3 |
| 52.2 to 54.8 | 0.2 | 0.9 | 3.3 | 4.6 | 8.1 | 2.4 |
| 57.4 to 60.0 | 0.3 | 1.3 | 4.2 | 6.6 | 10.2 | 2.9 |
| 60.0 to 62.6 | 0.2 | 1.0 | 3.2 | 5.2 | 7.5 | 2.5 |
| 62.6 to 65.2 | 0.2 | 0.9 | 3.0 | 4.6 | 7.2 | 2.4 |
| 65.2 to 67.8 | 0.3 | 1.2 | 3.7 | 6.3 | 8.9 | 2.9 |
| 67.8 to 70.5 | 0.5 | 2.0 | 6.7 | 9.9 | 15.2 | 5.0 |
| 70.5 to 73.1 | 0.2 | 1.0 | 3.1 | 4.9 | 7.6 | 2.4 |
| 73.1 to 75.7 | 0.0 | 0.1 | 0.2 | 0.3 | 0.4 | 0.2 |
| 75.7 to 78.3 | 0.2 | 0.9 | 2.9 | 4.8 | 6.9 | 2.3 |
| 83.5 to 86.1 | 0.2 | 1.2 | 3.2 | 5.5 | 8.1 | 2.6 |
| 135.7 to 138.3 | 0.2 | 1.5 | 2.7 | 6.5 | 7.1 | 2.2 |
| 138.3 to 140.9 | 0.1 | 0.9 | 1.7 | 4.0 | 5.2 | 1.4 |

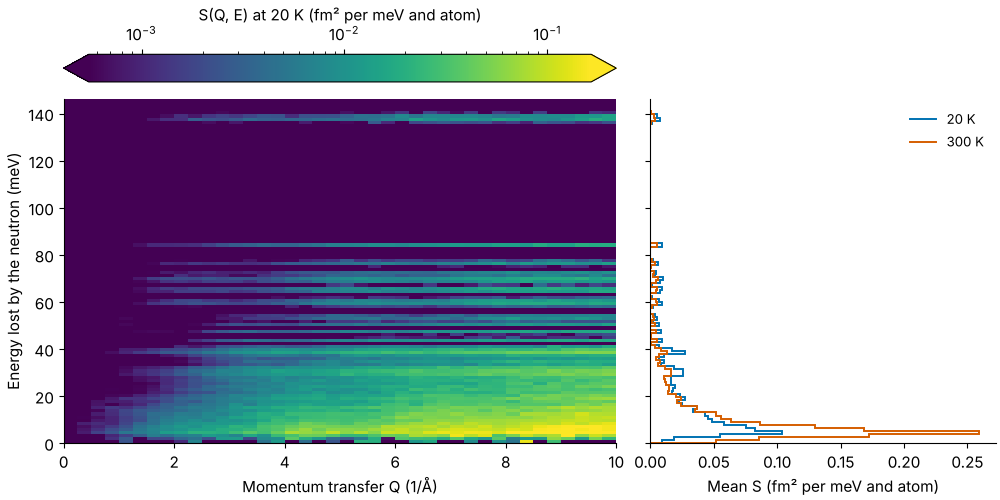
The coherent one-phonon scattering by a powder of F1 at 20 K (left, on a logarithmic scale), and its mean over Q from 2 to 10 1/Å at two temperatures (right). The speckle comes from sampling 100 vectors in each shell of Q.

These are the peaks of the mean spectrum at 20 K. A peak is a bin, 1.30 meV wide, that stands over three combined standard errors above the dip between it and any higher one. The search starts after the first bin that lies wholly above 0.1 THz, and at most the ten highest are listed.

| Energy (meV) | THz | S (fm² per meV and atom) | Standard error of S over ten batches of directions |
| --- | --- | --- | --- |
| 4.6 | 1.10 | 0.1037 | ±0.0030 |
| 18.9 | 4.57 | 0.0275 | ±0.0005 |
| 24.1 | 5.84 | 0.0190 | ±0.0004 |
| 29.4 | 7.10 | 0.0259 | ±0.0005 |
| 34.6 | 8.36 | 0.0107 | ±0.0005 |
| 38.5 | 9.31 | 0.0272 | ±0.0007 |
| 59.4 | 14.35 | 0.0092 | ±0.0002 |
| 65.9 | 15.93 | 0.0092 | ±0.0002 |
| 69.8 | 16.88 | 0.0098 | ±0.0003 |
| 84.2 | 20.35 | 0.0090 | ±0.0002 |

### Limits

As a test, six supercells were drawn from the harmonic phonons' own distribution of displacements, with zero-point motion. This is the rms force that the harmonic constants miss in them, as a share of the whole, at the first of 100, 300 and 600 K where it passes 40%. The test's supercell is smaller than the phonons', and has harmonic constants of its own. A large share need not shift an element's mean frequency much.

| T (K) | All atoms of F1 | O | Si | S | Mn |
| --- | --- | --- | --- | --- | --- |
| 600 | 36% | 41% | 35% | 33% | 43% |

The bars cover the sampling alone. Incoherent scattering, absorption, scattering by several phonons and the modes' widths are left out, as is which Q and E an instrument can reach. For Mn in F1 43% of the rms force isn't harmonic at 600 K, so that element's motion is rough from there. No separate long-range electric term is added to the phonons, so the splitting of longitudinal from transverse optical modes is missing at Γ and rough near it. The potential has no spins, and magnetic scattering is left out.

## Powder patterns and thermal motion of polymorph F1

DFT here is VASP in r²SCAN+rVV10.

The phonons here are calculated in the learned interatomic potential that was used for the structure search.

A powder pattern is how a laboratory would recognise the phase. The lines' places follow from the cell by Bragg's law, λ = 2d sin θ, and their strengths from the structure factor F = Σ f·exp(−2π² g·U·g)·exp(2πi g·r), summed over the atoms. Here g is the reciprocal vector of length 1/d, r an atom's place, U its tensor of mean square displacements, and f its scattering strength. For X-rays f starts at the atomic number and falls with sin θ/λ, and for neutrons it's a fixed length, which doesn't grow with the atomic number. Both come from standard tables for neutral, natural atoms. The wavelength is set to λ = 1.5406 Å (copper Kα₁) throughout.

Polymorph F1's values are those of ordering F1-1 (P1, 15 atoms) alone. It stands for 100% of the weight at 300 K, which is its own and that of any other orderings that weren't calculated and are assigned to it. It is periodic, so disorder among the sites isn't included.

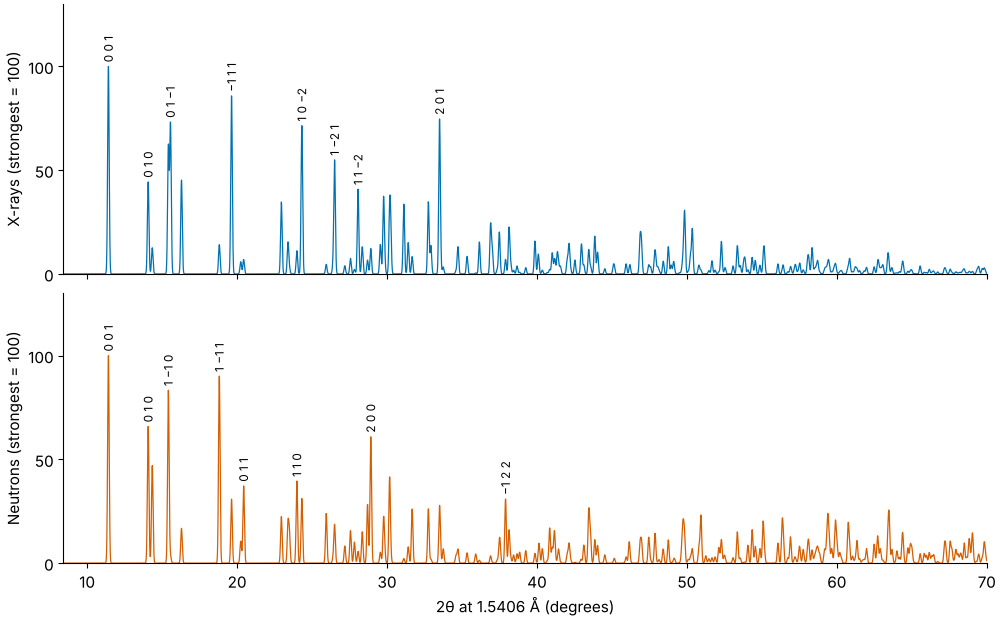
The calculated powder pattern of F1, for X-rays (top) and neutrons (bottom). Lines are given a full width of 0.12°, and some strong peaks are labelled, in the conventional cell of F1, by the reflection that adds the most at their top.

### Polymorph F1

DFT's static cell, in P1, has a = 6.771, b = 7.019 and c = 8.089 Å, with α = 102.1°, β = 96.9° and γ = 111.6°. The thermal strain comes from the learned potential's phonons in twelve strained cells. To first order it is the elastic compliance times Σ E·γ/V, where E is a mode's energy with its zero-point part, γ its Grüneisen tensor and V the volume. At 300 K that gives 0.76%, 0.42% and 0.16% along a, b and c. The cell then has a = 6.822, b = 7.048 and c = 8.102 Å, with α = 101.7°, β = 97.0° and γ = 112.1°, which is 1.2% larger in volume. The fractional coordinates are left as DFT's.

#### Thermal motion

An atom of mass m has U = Σ E·e·e*/(m·ω²), averaged over the mesh's wave vectors and summed over the branches, where E is a mode's energy with its zero-point part and e the atom's part of its eigenvector. These come from the learned potential's harmonic phonons, on a mesh of 12×10×8. A finite mesh misses a little of the longest waves' motion. At 300 K the distinct sites have the following, in Å², with B = 8π²U for the mean.

| Element and Wyckoff letter | x | y | z | Least U | Middle | Greatest | Mean U | B |
| --- | --- | --- | --- | --- | --- | --- | --- | --- |
| O a | 0.3525 | 0.9515 | 0.3650 | 0.0096 | 0.0306 | 0.0382 | 0.0261 | 2.06 |
| Si a | 0.2669 | 0.8583 | 0.5211 | 0.0098 | 0.0137 | 0.0195 | 0.0144 | 1.13 |
| Si a | 0.5063 | 0.0401 | 0.2350 | 0.0088 | 0.0127 | 0.0173 | 0.0129 | 1.02 |
| Si a | 0.1949 | 0.1103 | 0.9287 | 0.0110 | 0.0119 | 0.0141 | 0.0123 | 0.97 |
| S a | 0.9171 | 0.7116 | 0.4327 | 0.0129 | 0.0173 | 0.0389 | 0.0230 | 1.82 |
| S a | 0.4283 | 0.2848 | 0.1665 | 0.0110 | 0.0147 | 0.0354 | 0.0204 | 1.61 |
| S a | 0.9802 | 0.8038 | 0.9215 | 0.0119 | 0.0141 | 0.0261 | 0.0174 | 1.37 |
| S a | 0.4005 | 0.1404 | 0.7400 | 0.0120 | 0.0145 | 0.0263 | 0.0176 | 1.39 |
| S a | 0.8441 | 0.1955 | 0.3699 | 0.0120 | 0.0192 | 0.0391 | 0.0234 | 1.85 |
| S a | 0.5017 | 0.7847 | 0.0458 | 0.0134 | 0.0168 | 0.0171 | 0.0157 | 1.24 |
| S a | 0.3883 | 0.6417 | 0.5849 | 0.0148 | 0.0158 | 0.0204 | 0.0170 | 1.34 |
| S a | 0.9857 | 0.2670 | 0.8968 | 0.0107 | 0.0129 | 0.0455 | 0.0230 | 1.82 |
| S a | 0.8286 | 0.4542 | 0.5374 | 0.0115 | 0.0184 | 0.0222 | 0.0174 | 1.37 |
| Mn a | 0.6792 | 0.9210 | 0.8243 | 0.0115 | 0.0201 | 0.0297 | 0.0204 | 1.61 |
| Mn a | 0.1627 | 0.5821 | 0.8076 | 0.0126 | 0.0173 | 0.0188 | 0.0163 | 1.28 |

| T (K) | Mean U of O | Mean U of Si | Mean U of S | Mean U of Mn |
| --- | --- | --- | --- | --- |
| 0 | 0.0050 | 0.0025 | 0.0035 | 0.0029 |
| 100 | 0.0102 | 0.0052 | 0.0074 | 0.0067 |
| 200 | 0.0180 | 0.0091 | 0.0133 | 0.0124 |
| 300 | 0.0261 | 0.0132 | 0.0194 | 0.0184 |
| 400 | 0.0344 | 0.0173 | 0.0257 | 0.0243 |
| 600 | 0.0511 | 0.0257 | 0.0383 | 0.0363 |
| 900 | 0.0763 | 0.0384 | 0.0572 | 0.0544 |

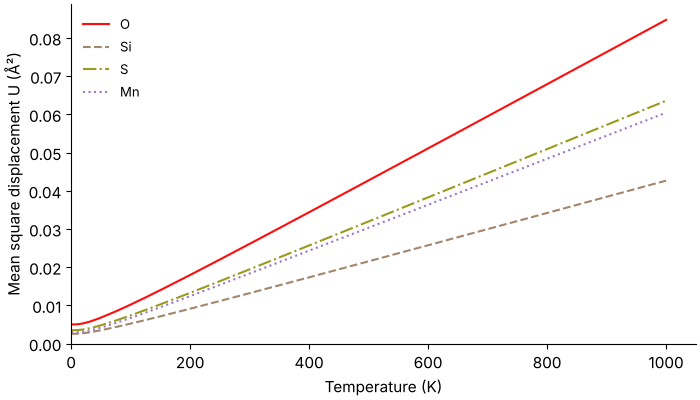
The harmonic mean square displacement along one direction in F1, averaged over directions and over each element's atoms. What remains at 0 K is zero-point motion.

#### The strongest X-ray line, worked through

For 0 0 1, d = 7.7434 Å, so 2θ = 11.42° and sin θ/λ = 0.0646 per Å. Each element's sum is over its atoms in the calculated cell of 15, and holds their phases and thermal factors.

| Element | f (electrons) | Sum, real part | Imaginary part |
| --- | --- | --- | --- |
| O | 7.67 | −0.657 | 0.746 |
| Si | 13.10 | 0.004 | 0.430 |
| S | 15.16 | −0.356 | −0.522 |
| Mn | 23.86 | 0.799 | −1.816 |

Adding f times each sum gives |F| = 40.8 electrons. The line's strength is |F|² times the number of equivalent reflections, 2, times the Lorentz and polarisation factor (1 + cos²2θ)/(sin²θ·cos θ) = 199.1. Neutrons have the same form without the factor 1 + cos²2θ.

#### Lines

From 2θ = 3.1° to 70°, 265 distinct reflections reach 1% of the strongest for X-rays or for neutrons. These are the 150 strongest. Reflections that overlap are listed apart.

| h k l | d (Å) | 2θ (°) | Equivalents | X-ray F (electrons) | X-ray strength (strongest = 100) | Neutron F (fm) | Neutron strength (strongest = 100) |
| --- | --- | --- | --- | --- | --- | --- | --- |
| 0 0 1 | 7.7434 | 11.42 | 2 | 40.8 | 100.0 | 13.8 | 100.0 |
| 0 1 0 | 6.2894 | 14.07 | 2 | 33.6 | 44.3 | 13.8 | 65.8 |
| 1 0 0 | 6.1705 | 14.34 | 2 | 18.3 | 12.6 | 11.9 | 47.0 |
| 1 −1 0 | 5.7432 | 15.42 | 2 | 43.2 | 60.9 | 16.9 | 83.2 |
| 0 1 −1 | 5.6911 | 15.56 | 2 | 47.4 | 71.8 | 3.4 | 3.2 |
| 1 0 −1 | 5.4363 | 16.29 | 2 | 39.4 | 45.2 | 8.0 | 16.8 |
| 1 −1 1 | 4.7131 | 18.81 | 2 | 25.5 | 14.1 | 21.5 | 90.2 |
| −1 1 1 | 4.5188 | 19.63 | 2 | 65.7 | 85.7 | 13.1 | 30.8 |
| 1 0 1 | 4.3833 | 20.24 | 2 | 17.8 | 5.9 | 7.9 | 10.6 |
| 0 1 1 | 4.3421 | 20.44 | 2 | 19.5 | 6.9 | 14.9 | 37.2 |
| 0 0 2 | 3.8717 | 22.95 | 2 | 49.2 | 34.7 | 13.0 | 22.4 |
| 1 1 −1 | 3.7998 | 23.39 | 2 | 33.0 | 15.0 | 12.0 | 18.5 |
| 0 1 −2 | 3.7843 | 23.49 | 2 | 13.8 | 2.6 | 10.5 | 14.0 |
| 1 1 0 | 3.7070 | 23.99 | 2 | 29.2 | 11.2 | 18.0 | 39.6 |
| 1 0 −2 | 3.6572 | 24.32 | 2 | 75.0 | 71.5 | 16.2 | 31.1 |
| 1 −2 0 | 3.4314 | 25.95 | 2 | 20.4 | 4.6 | 15.1 | 23.9 |
| 1 −2 1 | 3.3605 | 26.50 | 2 | 71.6 | 54.4 | 13.5 | 18.4 |
| 1 −1 2 | 3.2778 | 27.18 | 2 | 19.8 | 4.0 | 9.3 | 8.3 |
| 0 2 −1 | 3.2337 | 27.56 | 2 | 27.7 | 7.5 | 12.9 | 15.7 |
| −2 1 1 | 3.2037 | 27.83 | 2 | 14.9 | 2.1 | 10.5 | 10.1 |
| 1 1 −2 | 3.1765 | 28.07 | 2 | 66.0 | 40.8 | 7.9 | 5.7 |
| −1 1 2 | 3.1469 | 28.34 | 2 | 28.3 | 7.4 | 9.5 | 8.0 |
| 0 2 0 | 3.1447 | 28.36 | 2 | 25.5 | 6.0 | 9.1 | 7.4 |
| 2 0 −1 | 3.1080 | 28.70 | 2 | 27.3 | 6.7 | 18.0 | 28.3 |
| 2 0 0 | 3.0852 | 28.92 | 2 | 37.3 | 12.2 | 26.7 | 60.9 |
| 1 1 1 | 3.0201 | 29.55 | 2 | 41.1 | 14.2 | 8.0 | 5.2 |
| 1 0 2 | 2.9990 | 29.77 | 2 | 64.6 | 34.6 | 15.6 | 19.6 |
| 2 −1 1 | 2.9922 | 29.84 | 2 | 28.3 | 6.6 | 9.0 | 6.5 |
| 0 1 2 | 2.9597 | 30.17 | 2 | 58.0 | 27.1 | 22.5 | 40.1 |
| −1 2 1 | 2.9531 | 30.24 | 2 | 50.6 | 20.5 | 6.7 | 3.6 |
| 2 −2 0 | 2.8716 | 31.12 | 2 | 66.8 | 33.6 | 5.5 | 2.2 |
| 0 2 −2 | 2.8455 | 31.41 | 2 | 45.3 | 15.1 | 10.3 | 7.8 |
| 1 −2 2 | 2.8225 | 31.68 | 2 | 34.0 | 8.4 | 19.0 | 26.1 |
| 2 −2 1 | 2.7319 | 32.76 | 2 | 71.7 | 34.7 | 19.7 | 26.1 |
| 2 0 −2 | 2.7182 | 32.93 | 2 | 45.1 | 13.6 | 5.4 | 1.9 |
| 2 0 1 | 2.6731 | 33.50 | 2 | 97.5 | 61.0 | 15.1 | 14.9 |
| 0 2 1 | 2.6730 | 33.50 | 2 | 26.2 | 4.4 | 11.4 | 8.5 |
| −2 1 2 | 2.6694 | 33.54 | 2 | 46.4 | 13.8 | 9.9 | 6.4 |
| 0 0 3 | 2.5811 | 34.73 | 2 | 47.0 | 13.1 | 10.5 | 6.7 |
| 1 2 −1 | 2.5380 | 35.34 | 2 | 38.5 | 8.5 | 9.2 | 4.9 |
| 2 1 −1 | 2.4986 | 35.91 | 2 | 9.1 | 0.5 | 8.8 | 4.4 |
| 1 1 −3 | 2.4822 | 36.16 | 2 | 53.2 | 15.4 | 5.0 | 1.4 |
| 2 −1 2 | 2.4336 | 36.91 | 2 | 67.2 | 23.5 | 8.0 | 3.5 |
| 1 2 0 | 2.4265 | 37.02 | 2 | 47.4 | 11.6 | 2.0 | 0.2 |
| 1 2 −2 | 2.3973 | 37.49 | 2 | 62.0 | 19.3 | 11.8 | 7.4 |
| 1 −1 3 | 2.3940 | 37.54 | 2 | 16.8 | 1.4 | 11.4 | 6.9 |
| −1 2 2 | 2.3718 | 37.90 | 2 | 37.9 | 7.0 | 24.4 | 30.9 |
| 1 1 2 | 2.3580 | 38.13 | 2 | 65.5 | 20.7 | 17.4 | 15.5 |
| 2 1 −2 | 2.3511 | 38.25 | 2 | 30.9 | 4.6 | 6.8 | 2.4 |
| 0 2 −3 | 2.3267 | 38.67 | 2 | 28.5 | 3.8 | 9.5 | 4.5 |
| −1 1 3 | 2.3165 | 38.84 | 2 | 13.3 | 0.8 | 10.3 | 5.3 |
| 1 −3 0 | 2.2935 | 39.25 | 2 | 25.9 | 3.0 | 11.1 | 6.0 |
| 1 −2 3 | 2.2596 | 39.86 | 2 | 40.2 | 7.1 | 5.5 | 1.4 |
| −2 2 2 | 2.2594 | 39.87 | 2 | 44.7 | 8.7 | 8.4 | 3.3 |
| 3 −1 0 | 2.2475 | 40.09 | 2 | 45.7 | 9.0 | 3.6 | 0.6 |
| −3 1 1 | 2.2449 | 40.13 | 2 | 13.7 | 0.8 | 14.0 | 9.2 |
| 2 0 −3 | 2.2331 | 40.36 | 2 | 20.7 | 1.8 | 12.3 | 7.0 |
| 2 −3 0 | 2.2075 | 40.85 | 2 | 22.8 | 2.2 | 19.3 | 16.9 |
| 2 −3 1 | 2.1987 | 41.02 | 2 | 49.6 | 10.1 | 12.7 | 7.3 |
| 2 0 2 | 2.1917 | 41.15 | 2 | 24.5 | 2.4 | 16.2 | 11.7 |
| 3 −2 0 | 2.1815 | 41.36 | 2 | 48.7 | 9.6 | 4.4 | 0.8 |
| 0 3 −1 | 2.1772 | 41.44 | 2 | 31.1 | 3.9 | 12.2 | 6.6 |
| −2 1 3 | 2.1487 | 42.02 | 2 | 41.1 | 6.6 | 9.8 | 4.1 |
| 1 2 1 | 2.1428 | 42.14 | 2 | 60.0 | 14.0 | 14.7 | 9.2 |
| −3 2 1 | 2.1240 | 42.53 | 2 | 42.1 | 6.7 | 3.3 | 0.5 |
| 1 2 −3 | 2.1029 | 42.98 | 2 | 55.9 | 11.6 | 1.5 | 0.1 |
| 0 3 −2 | 2.0955 | 43.14 | 2 | 23.0 | 1.9 | 11.3 | 5.3 |
| 3 −1 1 | 2.0811 | 43.45 | 2 | 42.1 | 6.4 | 16.3 | 10.8 |
| −1 3 1 | 2.0810 | 43.45 | 2 | 38.1 | 5.2 | 18.5 | 13.8 |
| 3 −2 1 | 2.0763 | 43.55 | 2 | 12.0 | 0.5 | 18.3 | 13.5 |
| 2 1 −3 | 2.0628 | 43.85 | 2 | 71.7 | 18.2 | 16.8 | 11.3 |
| −2 3 1 | 2.0544 | 44.04 | 2 | 53.7 | 10.1 | 14.4 | 8.2 |
| 1 0 −4 | 1.9738 | 45.94 | 2 | 39.1 | 4.9 | 9.1 | 3.0 |
| 1 1 −4 | 1.9655 | 46.15 | 2 | 12.9 | 0.5 | 15.9 | 9.3 |
| −3 2 2 | 1.9369 | 46.87 | 2 | 68.5 | 14.3 | 12.4 | 5.5 |
| 2 2 −1 | 1.9339 | 46.95 | 2 | 53.3 | 8.6 | 8.5 | 2.6 |
| 1 −3 3 | 1.9325 | 46.98 | 2 | 48.8 | 7.2 | 14.6 | 7.5 |
| 3 −3 0 | 1.9144 | 47.45 | 2 | 38.0 | 4.3 | 18.9 | 12.4 |
| 2 2 −2 | 1.8999 | 47.84 | 2 | 46.3 | 6.2 | 7.5 | 2.0 |
| 0 3 1 | 1.8985 | 47.88 | 2 | 29.7 | 2.6 | 18.7 | 12.0 |
| 0 3 −3 | 1.8970 | 47.91 | 2 | 44.8 | 5.8 | 6.0 | 1.2 |
| 1 1 3 | 1.8783 | 48.42 | 2 | 40.8 | 4.7 | 3.4 | 0.4 |
| 3 −2 2 | 1.8661 | 48.76 | 2 | 68.6 | 13.1 | 18.3 | 11.2 |
| 2 2 0 | 1.8535 | 49.11 | 2 | 45.2 | 5.6 | 6.5 | 1.4 |
| 3 −1 2 | 1.8345 | 49.66 | 2 | 24.9 | 1.7 | 13.9 | 6.2 |
| 2 1 2 | 1.8316 | 49.74 | 2 | 50.1 | 6.7 | 22.7 | 16.5 |
| 2 0 −4 | 1.8286 | 49.83 | 2 | 41.9 | 4.7 | 11.8 | 4.5 |
| 1 2 2 | 1.8285 | 49.83 | 2 | 68.4 | 12.4 | 15.5 | 7.7 |
| −3 1 3 | 1.8276 | 49.86 | 2 | 50.9 | 6.9 | 5.7 | 1.0 |
| 1 −2 4 | 1.8272 | 49.87 | 2 | 51.4 | 7.0 | 6.1 | 1.2 |
| 3 1 −1 | 1.8148 | 50.23 | 2 | 58.3 | 8.8 | 8.8 | 2.5 |
| −1 1 4 | 1.8105 | 50.36 | 2 | 90.7 | 21.3 | 13.3 | 5.6 |
| 2 −3 3 | 1.7955 | 50.81 | 2 | 30.3 | 2.3 | 14.7 | 6.7 |
| 1 2 −4 | 1.7914 | 50.93 | 2 | 27.4 | 1.9 | 27.1 | 22.8 |
| 2 2 −3 | 1.7676 | 51.67 | 2 | 51.0 | 6.3 | 9.3 | 2.6 |
| 3 1 0 | 1.7532 | 52.13 | 2 | 20.3 | 1.0 | 15.7 | 7.4 |
| 1 −4 1 | 1.7480 | 52.30 | 2 | 77.3 | 14.2 | 18.4 | 10.1 |
| 2 −4 0 | 1.7157 | 53.36 | 2 | 73.3 | 12.2 | 22.3 | 14.3 |
| −3 2 3 | 1.7030 | 53.78 | 2 | 47.8 | 5.1 | 3.3 | 0.3 |
| 1 −4 0 | 1.7004 | 53.87 | 2 | 54.7 | 6.6 | 3.8 | 0.4 |
| 2 2 1 | 1.6948 | 54.07 | 2 | 30.1 | 2.0 | 17.5 | 8.6 |
| 4 −2 0 | 1.6866 | 54.35 | 2 | 48.4 | 5.1 | 20.2 | 11.3 |
| −4 2 1 | 1.6808 | 54.55 | 2 | 48.3 | 5.0 | 12.7 | 4.5 |
| 3 0 2 | 1.6720 | 54.87 | 2 | 44.5 | 4.2 | 16.0 | 7.0 |
| 3 1 −3 | 1.6661 | 55.08 | 2 | 18.5 | 0.7 | 25.0 | 17.1 |
| 0 3 2 | 1.6650 | 55.12 | 2 | 51.2 | 5.5 | 4.1 | 0.5 |
| 0 3 −4 | 1.6635 | 55.17 | 2 | 58.0 | 7.1 | 13.8 | 5.2 |
| 2 −2 4 | 1.6389 | 56.07 | 2 | 48.8 | 4.8 | 19.0 | 9.6 |
| 3 −2 3 | 1.6315 | 56.35 | 2 | 20.8 | 0.9 | 25.3 | 16.8 |
| 1 3 1 | 1.6297 | 56.41 | 2 | 37.5 | 2.8 | 14.4 | 5.5 |
| −2 4 1 | 1.6169 | 56.90 | 2 | 30.1 | 1.8 | 20.4 | 10.8 |
| 1 −4 3 | 1.6007 | 57.53 | 2 | 49.5 | 4.7 | 14.0 | 5.0 |
| 4 −3 0 | 1.5951 | 57.75 | 2 | 31.6 | 1.9 | 15.7 | 6.2 |
| 3 −1 3 | 1.5875 | 58.05 | 2 | 55.2 | 5.7 | 15.0 | 5.6 |
| 1 0 −5 | 1.5857 | 58.13 | 2 | 37.6 | 2.6 | 17.6 | 7.7 |
| 4 0 −1 | 1.5802 | 58.35 | 2 | 72.7 | 9.8 | 12.8 | 4.1 |
| 3 −3 3 | 1.5710 | 58.72 | 2 | 56.0 | 5.7 | 16.4 | 6.6 |
| 2 1 3 | 1.5603 | 59.17 | 2 | 29.1 | 1.5 | 14.8 | 5.3 |
| 4 −3 1 | 1.5563 | 59.33 | 2 | 26.3 | 1.2 | 18.1 | 7.9 |
| 1 2 3 | 1.5546 | 59.40 | 2 | 32.5 | 1.9 | 27.5 | 18.3 |
| 1 3 −4 | 1.5525 | 59.49 | 2 | 41.5 | 3.0 | 19.8 | 9.5 |
| 0 0 5 | 1.5487 | 59.66 | 2 | 24.1 | 1.0 | 17.0 | 6.9 |
| −3 4 1 | 1.5433 | 59.88 | 2 | 23.2 | 0.9 | 20.1 | 9.7 |
| 1 1 4 | 1.5424 | 59.92 | 2 | 26.6 | 1.2 | 21.8 | 11.4 |
| 0 4 −3 | 1.5401 | 60.02 | 2 | 13.9 | 0.3 | 17.7 | 7.5 |
| 2 3 −2 | 1.5362 | 60.19 | 2 | 24.3 | 1.0 | 14.4 | 4.9 |
| 2 0 −5 | 1.5233 | 60.75 | 2 | 27.5 | 1.3 | 27.4 | 17.5 |
| 3 2 −1 | 1.5214 | 60.84 | 2 | 55.8 | 5.3 | 16.8 | 6.6 |
| 2 2 2 | 1.5101 | 61.34 | 2 | 13.6 | 0.3 | 20.3 | 9.5 |
| 4 −2 2 | 1.4961 | 61.98 | 2 | 44.4 | 3.2 | 17.5 | 7.0 |
| −4 3 2 | 1.4851 | 62.49 | 2 | 46.3 | 3.4 | 20.2 | 9.1 |
| −3 2 4 | 1.4803 | 62.72 | 2 | 34.7 | 1.9 | 20.1 | 9.0 |
| −2 4 2 | 1.4765 | 62.89 | 2 | 38.4 | 2.3 | 14.1 | 4.4 |
| 0 4 1 | 1.4657 | 63.41 | 2 | 68.4 | 7.2 | 22.6 | 11.3 |
| 3 2 −3 | 1.4641 | 63.49 | 2 | 29.8 | 1.4 | 29.2 | 18.8 |
| 4 0 1 | 1.4535 | 64.00 | 2 | 18.2 | 0.5 | 16.5 | 5.9 |
| 0 3 −5 | 1.4460 | 64.38 | 2 | 51.5 | 4.0 | 20.9 | 9.4 |
| 1 4 −1 | 1.4450 | 64.43 | 2 | 42.7 | 2.7 | 15.4 | 5.1 |
| −1 4 2 | 1.4389 | 64.73 | 2 | 29.9 | 1.3 | 18.5 | 7.3 |
| 4 −4 0 | 1.4358 | 64.89 | 2 | 22.2 | 0.7 | 18.5 | 7.3 |
| 1 −3 5 | 1.4339 | 64.99 | 2 | 34.7 | 1.8 | 15.3 | 4.9 |
| 1 4 0 | 1.3926 | 67.17 | 2 | 35.8 | 1.7 | 15.5 | 4.9 |
| 3 0 −5 | 1.3911 | 67.25 | 2 | 30.4 | 1.3 | 14.8 | 4.5 |
| 2 3 −4 | 1.3855 | 67.56 | 2 | 41.2 | 2.3 | 22.5 | 10.2 |
| −3 1 5 | 1.3688 | 68.49 | 2 | 15.9 | 0.3 | 21.9 | 9.5 |
| 4 1 −3 | 1.3634 | 68.81 | 2 | 23.0 | 0.7 | 18.2 | 6.5 |
| 3 −5 1 | 1.3626 | 68.85 | 2 | 11.9 | 0.2 | 16.8 | 5.5 |
| 4 0 −4 | 1.3591 | 69.05 | 2 | 28.9 | 1.1 | 25.6 | 12.8 |
| 2 −3 5 | 1.3521 | 69.46 | 2 | 52.3 | 3.5 | 15.0 | 4.4 |
| 1 1 −6 | 1.3459 | 69.83 | 2 | 41.2 | 2.1 | 17.8 | 6.1 |

### Limits

As a test, six supercells were drawn from the harmonic phonons' own distribution of displacements, with zero-point motion. This is the rms force that the harmonic constants miss in them, as a share of the whole, at the first of 100, 300 and 600 K where it passes 40%. The test's supercell is smaller than the phonons', and has harmonic constants of its own. A large share need not shift an element's mean frequency much.

| T (K) | All atoms of F1 | O | Si | S | Mn |
| --- | --- | --- | --- | --- | --- |
| 600 | 36% | 41% | 35% | 33% | 43% |

Texture, absorption, anomalous scattering and diffuse scattering are left out. Each ordering is periodic, so lines that come only from its order would be weaker, broader or absent in a disordered sample. The neutron pattern is the nuclei's alone, with no magnetic lines. For Mn in F1 43% of the rms force isn't harmonic at 600 K, so that element's motion is rough from there. No separate long-range electric term is added to the phonons, so the splitting of longitudinal from transverse optical modes is missing at Γ and rough near it. Fluorescence from Mn would raise the background at this wavelength (copper Kα₁).

## Local structure and the atoms' vibrations of polymorph F1

The phonons here are calculated in the learned interatomic potential that was used for the structure search.

Total scattering and X-ray absorption fine structure see distances between atoms, blurred by vibration. Neighbours tend to move together, so the blur is less than their separate motions would give. For two atoms joined by the unit vector d, the mean square relative displacement is σ² = d·U₁·d + d·U₂·d − 2⟨(d·u₁)(d·u₂)⟩, where U is an atom's own mean square displacement and the last term is summed over all the phonons with their phases.

Polymorph F1's values are those of ordering F1-1 (P1, 15 atoms) alone. It stands for 100% of the weight at 300 K, which is its own and that of any other orderings that weren't calculated and are assigned to it. It is periodic, so disorder among the sites isn't included.

### Polymorph F1

The phonons are the learned potential's, from a supercell of 1815 atoms and a mesh of 12×10×8 wave vectors. Distances are those of its static structure, with no thermal expansion.

#### Near contacts

Each row is a set of contacts that symmetry makes equal, in the first shell of its two elements. Two elements are listed if their shortest distance is within 1.25 times the larger of their nearest-neighbour distances. A shell ends at the widest gap in their distances that begins within 1.35 times the shortest. σ² is in Å². The last column is the share of the two atoms' separate motion at 300 K that their moving together removes.

| Pair | Length (Å) | In the primitive cell | σ² at 20 K | σ² at 100 K | σ² at 200 K | σ² at 300 K | σ² at 450 K | σ² at 600 K | Correlation |
| --- | --- | --- | --- | --- | --- | --- | --- | --- | --- |
| Si–O | 1.608 | 1 | 0.0017 | 0.0017 | 0.0017 | 0.0018 | 0.0020 | 0.0022 | 91% |
| Si–O | 1.619 | 1 | 0.0017 | 0.0018 | 0.0018 | 0.0019 | 0.0021 | 0.0023 | 92% |
| Si–S | 2.082 | 1 | 0.0020 | 0.0020 | 0.0022 | 0.0024 | 0.0030 | 0.0037 | 90% |
| Si–S | 2.084 | 1 | 0.0020 | 0.0020 | 0.0021 | 0.0024 | 0.0030 | 0.0036 | 91% |
| Si–S | 2.093 | 1 | 0.0021 | 0.0021 | 0.0022 | 0.0025 | 0.0031 | 0.0038 | 93% |
| Si–S | 2.105 | 1 | 0.0021 | 0.0021 | 0.0023 | 0.0026 | 0.0032 | 0.0039 | 90% |
| Si–S | 2.124 | 1 | 0.0022 | 0.0022 | 0.0023 | 0.0027 | 0.0033 | 0.0041 | 91% |
| Si–S | 2.129 | 1 | 0.0022 | 0.0022 | 0.0024 | 0.0027 | 0.0034 | 0.0042 | 88% |
| Si–S | 2.154 | 1 | 0.0022 | 0.0023 | 0.0024 | 0.0028 | 0.0035 | 0.0044 | 90% |
| Si–S | 2.157 | 1 | 0.0023 | 0.0023 | 0.0025 | 0.0028 | 0.0036 | 0.0045 | 89% |
| Si–S | 2.166 | 1 | 0.0024 | 0.0024 | 0.0027 | 0.0031 | 0.0040 | 0.0050 | 90% |
| Si–S | 2.175 | 1 | 0.0024 | 0.0025 | 0.0027 | 0.0032 | 0.0042 | 0.0052 | 88% |
| S–S | 2.067 | 1 | 0.0022 | 0.0022 | 0.0023 | 0.0027 | 0.0034 | 0.0042 | 93% |
| S–S | 2.073 | 1 | 0.0022 | 0.0022 | 0.0024 | 0.0027 | 0.0035 | 0.0043 | 92% |
| Mn–S | 2.414 | 1 | 0.0027 | 0.0029 | 0.0038 | 0.0050 | 0.0069 | 0.0090 | 80% |
| Mn–S | 2.440 | 1 | 0.0030 | 0.0032 | 0.0043 | 0.0057 | 0.0080 | 0.0104 | 82% |
| Mn–S | 2.443 | 1 | 0.0029 | 0.0032 | 0.0042 | 0.0056 | 0.0078 | 0.0102 | 79% |
| Mn–S | 2.458 | 1 | 0.0031 | 0.0034 | 0.0045 | 0.0061 | 0.0086 | 0.0111 | 83% |
| Mn–S | 2.494 | 1 | 0.0033 | 0.0036 | 0.0050 | 0.0067 | 0.0096 | 0.0125 | 78% |
| Mn–S | 2.513 | 1 | 0.0035 | 0.0039 | 0.0054 | 0.0073 | 0.0105 | 0.0137 | 78% |
| Mn–S | 2.521 | 1 | 0.0036 | 0.0041 | 0.0059 | 0.0081 | 0.0116 | 0.0151 | 76% |
| Mn–S | 2.579 | 1 | 0.0041 | 0.0052 | 0.0080 | 0.0113 | 0.0164 | 0.0216 | 71% |
| Mn–S | 2.728 | 1 | 0.0048 | 0.0064 | 0.0103 | 0.0147 | 0.0215 | 0.0284 | 54% |
| Mn–S | 2.876 | 1 | 0.0078 | 0.0142 | 0.0256 | 0.0376 | 0.0558 | 0.0742 | 28% |

Where a shell is narrow, a measurement sees its thermal σ² and the static variance of its lengths added together. By kind, and split at any gap of over 0.2 Å, these are:

| Pair | Contacts in the primitive cell | Mean length (Å) | Static variance (Å²) | Thermal σ² at 20 K (Å²) | At 300 K | Range of lengths (Å) | Range of σ² at 300 K |
| --- | --- | --- | --- | --- | --- | --- | --- |
| Si–O | 2 | 1.614 | 0.0000 | 0.0017 | 0.0018 | 1.608 to 1.619 | 0.0018 to 0.0019 |
| Si–S | 10 | 2.127 | 0.0011 | 0.0022 | 0.0027 | 2.082 to 2.175 | 0.0024 to 0.0032 |
| S–S | 2 | 2.070 | 0.0000 | 0.0022 | 0.0027 | 2.067 to 2.073 | 0.0027 to 0.0027 |
| Mn–S | 10 | 2.547 | 0.0195 | 0.0039 | 0.0108 | 2.414 to 2.876 | 0.0050 to 0.0376 |

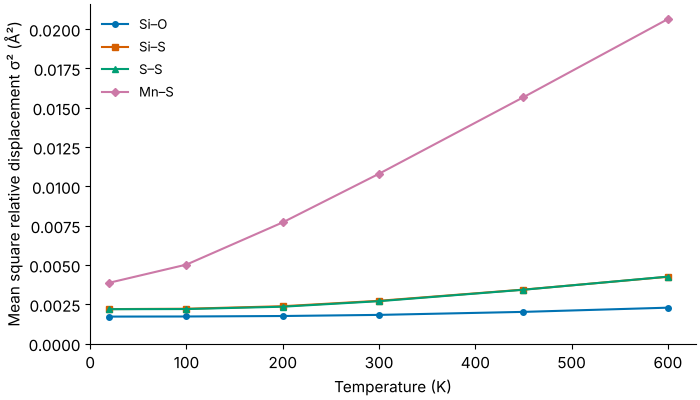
The mean σ² of each kind of near contact in F1. A stiff bond has a small value that rises slowly.

#### Pair distribution

Every pair within 13.5 Å adds a Gaussian of variance σ² at its distance. With ρᵢⱼ(r) the pairs of two elements per Å and per atom, each counted from both of its atoms, ρ the atoms per Å³ and w an element's weight, G(r) = Σ wᵢ·wⱼ·ρᵢⱼ(r)/(⟨w⟩²·r) − 4πr·ρ. Here ρ = 1/22.825. For X-rays w is taken as the atomic number, and for neutrons it is the natural element's scattering length in pymatgen's table. That length is negative for Mn, whose pairs with the other elements give negative peaks. At 300 K, in 1/Å²:

| r (Å) | X-rays | neutrons |
| --- | --- | --- |
| 1.20 | −0.66 | −0.66 |
| 1.30 | −0.72 | −0.72 |
| 1.40 | −0.77 | −0.77 |
| 1.50 | −0.80 | −0.62 |
| 1.60 | −0.26 | 5.13 |
| 1.70 | −0.85 | −0.14 |
| 1.80 | −0.99 | −0.99 |
| 1.90 | −1.04 | −1.04 |
| 2.00 | −0.28 | 0.45 |
| 2.10 | 2.86 | 7.59 |
| 2.20 | 0.46 | 2.66 |
| 2.30 | −0.77 | −1.61 |
| 2.40 | 0.86 | −3.92 |
| 2.50 | 1.24 | −4.49 |
| 2.60 | −0.15 | −2.96 |
| 2.70 | −0.90 | −2.17 |
| 2.80 | −1.13 | −1.73 |
| 2.90 | −1.15 | −0.65 |
| 3.00 | −1.00 | 0.65 |
| 3.10 | −0.67 | 0.78 |
| 3.20 | 0.16 | 0.85 |
| 3.30 | 0.72 | 0.63 |
| 3.40 | 0.67 | 0.66 |
| 3.50 | 0.60 | 0.77 |
| 3.60 | 0.86 | 0.85 |
| 3.70 | 0.89 | 0.16 |
| 3.80 | 0.47 | −0.78 |
| 3.90 | −0.03 | −1.22 |
| 4.00 | −0.35 | −1.22 |
| 4.10 | −0.39 | −0.86 |
| 4.20 | −0.28 | −0.37 |
| 4.30 | −0.24 | −0.11 |
| 4.40 | −0.24 | 0.07 |
| 4.50 | −0.08 | 0.49 |
| 4.60 | 0.09 | 0.58 |
| 4.70 | 0.02 | 0.16 |
| 4.80 | −0.25 | −0.42 |
| 4.90 | −0.51 | −0.81 |
| 5.00 | −0.58 | −0.59 |
| 5.10 | −0.54 | −0.35 |
| 5.20 | −0.47 | −0.37 |
| 5.30 | −0.34 | −0.44 |
| 5.40 | −0.06 | −0.29 |
| 5.50 | 0.27 | −0.09 |
| 5.60 | 0.35 | −0.47 |
| 5.70 | 0.17 | −1.05 |
| 5.80 | −0.03 | −1.15 |
| 5.90 | −0.15 | −0.94 |
| 6.00 | −0.07 | −0.58 |
| 6.10 | 0.17 | −0.05 |
| 6.20 | 0.28 | 0.26 |
| 6.30 | 0.22 | 0.16 |
| 6.40 | 0.09 | −0.14 |
| 6.50 | 0.02 | −0.14 |
| 6.60 | 0.14 | 0.48 |
| 6.70 | 0.29 | 1.37 |
| 6.80 | 0.28 | 1.85 |
| 6.90 | 0.23 | 1.78 |
| 7.00 | 0.23 | 1.40 |
| 7.10 | 0.12 | 0.76 |
| 7.20 | −0.15 | 0.03 |
| 7.30 | −0.35 | −0.38 |
| 7.40 | −0.39 | −0.40 |
| 7.50 | −0.29 | −0.17 |
| 7.60 | −0.03 | 0.19 |
| 7.70 | 0.29 | 0.44 |
| 7.80 | 0.40 | 0.22 |
| 7.90 | 0.33 | −0.06 |
| 8.00 | 0.38 | 0.15 |

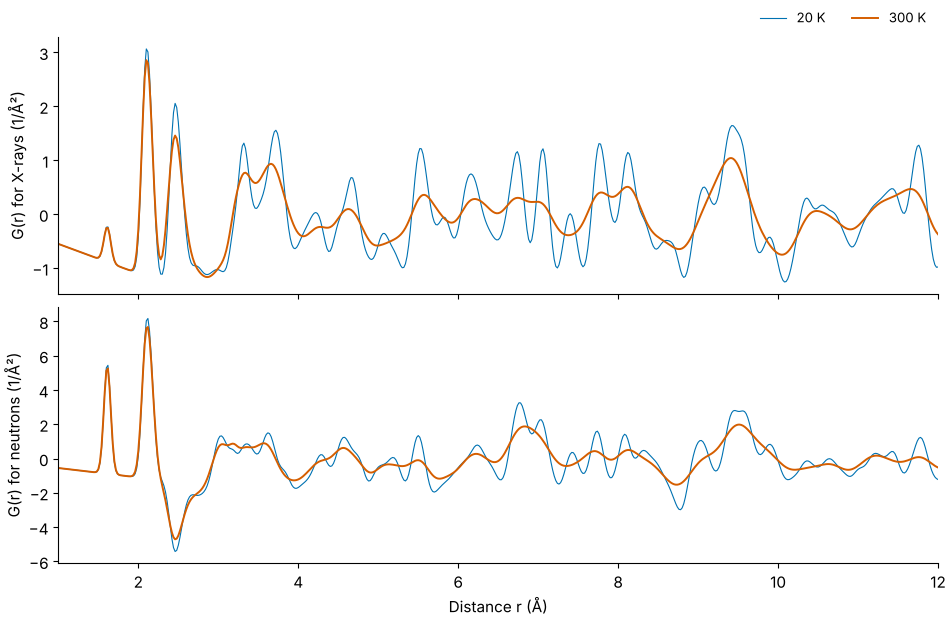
The reduced pair distribution function of F1 at 20 and 300 K, weighted for X-rays and for neutrons. The peaks' widths come from harmonic vibration alone, with no instrument's blur.

#### Kinetic energies and isotopes

An atom's kinetic energy K is half of its share of every mode's energy, and its mean force constant is its mass times its mean square angular frequency. K exceeds the classical 3kT/2 by an amount that, when hot, goes as the force constant over the mass, so among one element's sites the stiffest draws the heavy isotopes most. Modes too soft to count elsewhere are given their classical energy here. For a nominal isotope one unit heavier than the element's mean mass m, whether or not it has one, ln β = (K/kT − 3/2)/(m + 1), to first order in the mass. For the first site below at 300 K that is (60.363/25.852 − 1.5)/(16.00 + 1) = 49.12×10⁻³. Between two phases at equilibrium the difference of their 1000 ln β is the vibrational part of the fractionation, per thousand. In the heaviest elements the nucleus's size matters more.

| Element | Atoms | Nearest neighbour (Å) | K at 20 K (meV) | K at 300 K | K at 600 K | Force constant (N/m) | 1000 ln β at 300 K | At 600 K |
| --- | --- | --- | --- | --- | --- | --- | --- | --- |
| O | 1 | 1.608 | 44.797 | 60.363 | 90.704 | 366 | 49.12 | 14.96 |
| Si | 1 | 1.608 | 41.758 | 55.428 | 86.806 | 430 | 22.14 | 6.15 |
| Si | 1 | 1.619 | 42.081 | 55.480 | 86.795 | 429 | 22.21 | 6.14 |
| Si | 1 | 2.082 | 37.434 | 52.191 | 84.781 | 331 | 17.84 | 4.80 |
| S | 1 | 2.073 | 23.592 | 45.214 | 80.948 | 176 | 7.53 | 1.98 |
| S | 1 | 2.124 | 24.930 | 45.805 | 81.274 | 193 | 8.22 | 2.18 |
| S | 1 | 2.082 | 23.630 | 44.854 | 80.749 | 165 | 7.11 | 1.87 |
| S | 1 | 2.166 | 24.120 | 45.110 | 80.877 | 172 | 7.41 | 1.94 |
| S | 1 | 2.067 | 23.915 | 45.335 | 81.011 | 179 | 7.67 | 2.02 |
| S | 1 | 2.084 | 24.089 | 44.866 | 80.749 | 165 | 7.12 | 1.87 |
| S | 1 | 2.093 | 24.312 | 44.876 | 80.747 | 165 | 7.13 | 1.87 |
| S | 1 | 2.105 | 23.220 | 44.889 | 80.765 | 166 | 7.15 | 1.88 |
| S | 1 | 2.067 | 25.676 | 45.826 | 81.262 | 192 | 8.25 | 2.17 |
| Mn | 1 | 2.443 | 13.646 | 40.924 | 78.651 | 96 | 1.48 | 0.38 |
| Mn | 1 | 2.414 | 14.833 | 41.145 | 78.763 | 106 | 1.64 | 0.42 |

### Limits

As a test, six supercells were drawn from the harmonic phonons' own distribution of displacements, with zero-point motion. This is the rms force that the harmonic constants miss in them, as a share of the whole, at the first of 100, 300 and 600 K where it passes 40%. The test's supercell is smaller than the phonons', and has harmonic constants of its own. A large share need not shift an element's mean frequency much.

| T (K) | All atoms of F1 | O | Si | S | Mn |
| --- | --- | --- | --- | --- | --- |
| 600 | 36% | 41% | 35% | 33% | 43% |

The motion is harmonic, so the peaks are symmetric. These values have no error bar of their own. The potential has no spins, so magnetic order, its heat capacity and its coupling to the lattice are left out. For Mn in F1 43% of the rms force isn't harmonic at 600 K, so that element's motion is rough from there. No separate long-range electric term is added to the phonons, so the splitting of longitudinal from transverse optical modes is missing at Γ and rough near it.

## Optical properties of Mn2Si3S9O in polymorph F1

Values are for ordering F1-1 (P1) alone. It stands for 100% of this polymorph's weight at 300 K, which includes any orderings that have no DFT of their own.

#### Set-up

The cell has 15 atoms, and these vectors in Å, which fix the axes x, y and z and all fractional coordinates: a₁ = (6.7705, 0.0179, 0.0177); a₂ = (-2.6049, 6.5174, -0.0139); a₃ = (-0.9904, -2.2089, 7.7180). The ground state is that of r²SCAN+rVV10 in VASP, at 600 eV on a 4×4×3 mesh, with 102 valence electrons. A Hubbard U − J of 1.8 eV on the d shell of Mn is added, as calculated in VASP for this composition, chosen within the range tried to match HSE06's moment, and the structure is kept as it was relaxed, without a U and with the relaxation's own spins. The spins are in the lowest collinear order that was found for a cell of 15 atoms, with opposed sublattices.

```
       N       E                     dE             d eps       ncg     rms          rms(c)
DAV:   1     0.119817505777E+04    0.11982E+04   -0.48849E+04  8954   0.171E+03
DAV:   2    -0.109496757086E+02   -0.12091E+04   -0.11566E+04 12061   0.805E+02
DAV:   3    -0.169282929330E+03   -0.15833E+03   -0.15411E+03 13021   0.295E+02
DAV:   4    -0.179718320627E+03   -0.10435E+02   -0.10123E+02 12449   0.694E+01
DAV:   5    -0.180598577679E+03   -0.88026E+00   -0.84989E+00 12256   0.175E+01
DAV:   6    -0.180746411389E+03   -0.14783E+00   -0.14217E+00  9958   0.544E+00    0.310E+01
DAV:   7    -0.145474517824E+03    0.35272E+02   -0.92069E+01 12104   0.123E+02    0.167E+01
DAV:   8    -0.146582418439E+03   -0.11079E+01   -0.69351E+00 12808   0.284E+01    0.121E+01
DAV:   9    -0.146679943213E+03   -0.97525E-01   -0.33220E+00 12456   0.209E+01    0.589E+00
DAV:  10    -0.146792024464E+03   -0.11208E+00   -0.10565E+00 11160   0.922E+00    0.276E+00
DAV:  11    -0.146822757206E+03   -0.30733E-01   -0.12108E-01 13024   0.561E+00    0.112E+00
DAV:  12    -0.146827447763E+03   -0.46906E-02   -0.13433E-01 11868   0.391E+00    0.513E-01
DAV:  13    -0.146827090354E+03    0.35741E-03   -0.13758E-02 11400   0.108E+00    0.343E-01
DAV:  14    -0.146826305209E+03    0.78514E-03   -0.13333E-02 11885   0.136E+00    0.135E-01
DAV:  15    -0.146826623129E+03   -0.31792E-03   -0.23154E-03  9696   0.270E-01    0.927E-02
DAV:  16    -0.146826635157E+03   -0.12028E-04   -0.24335E-04 11748   0.214E-01    0.496E-02
DAV:  17    -0.146826683735E+03   -0.48578E-04   -0.43478E-04 11792   0.159E-01    0.304E-02
DAV:  18    -0.146826665067E+03    0.18668E-04   -0.11715E-04 10800   0.131E-01    0.119E-02
DAV:  19    -0.146826676955E+03   -0.11887E-04   -0.68373E-05 10648   0.526E-02    0.148E-02
DAV:  20    -0.146826676077E+03    0.87797E-06   -0.93483E-06  6600   0.511E-02
   1 F= -.14682668E+03 E0= -.14682668E+03  d E =-.243535E-14  mag=     0.0000
```

Its density was then held while many empty bands were found on other meshes. ε₂ is the sum of the squared dipoles of all the vertical transitions at each energy, integrated by tetrahedra, and ε₁ follows from it by the Kramers–Kronig relation. This treats electrons and holes as independent, so it has no excitons, no local fields and no transitions that need a phonon. These are the optical run's main settings.

```
ENCUT = 600
NBANDS = 160
ISMEAR = -5
SIGMA = 0.03
ISPIN = 2
LDAU = True
LDAUL = -1 -1 -1 2
LDAUU = 0.0 0.0 0.0 1.8
METAGGA = R2SCAN
LUSE_VDW = True
BPARAM = 11.95
CPARAM = 0.0093
ICHARG = 11
LOPTICS = True
OMEGAMAX = 120
NEDOS = 12001
CSHIFT = 1e-06
```

#### Convergence

On the 4×4×3 mesh VASP's real part begins with the static tensor:

```
  frequency dependent      REAL DIELECTRIC FUNCTION (independent particle, no local field effects) density-density
     E(ev)        X           Y           Z          XY          YZ          ZX
    0.000000    4.756118    5.315491    4.754898   -0.116602    0.394537    0.187241
```

On the 5×5×4 mesh VASP's real part begins with the static tensor:

```
  frequency dependent      REAL DIELECTRIC FUNCTION (independent particle, no local field effects) density-density
     E(ev)        X           Y           Z          XY          YZ          ZX
    0.000000    4.756026    5.315500    4.756654   -0.115709    0.395503    0.187431
```

| Mesh | Distinct points | Bands | Complete to (eV) | Least direct gap (eV) | ε₁(0) along x | Along y | Along z | Mean |
| --- | --- | --- | --- | --- | --- | --- | --- | --- |
| 4×4×3 | 26 | 160 | 22.92 | 2.143 | 4.756 | 5.316 | 4.755 | 4.942 |
| 5×5×4 | 51 | 160 | 22.91 | 2.143 | 4.756 | 5.316 | 4.757 | 4.943 |

A run is complete up to its top band's lowest level, measured from the valence top. VASP rounds the number of bands up to suit its processors, so two meshes can have unlike numbers. The finer mesh is the one used from here on. As a check, the static limit was also summed directly from the dipoles at the mesh's points, as ε = 1 + (8π e²/V) Σ w r²/ΔE, where r² is the squared dipole as a mean over x, y and z, with e² = 14.400 eV Å, V = 340.94 Å³ and w each point's weight with its spins. That gives 4.946, against 4.943 from VASP. Up to 20 eV, where both runs are complete, this sum is 4.905 on the coarser mesh and 4.904 on the finer. The table shows how this sum and the oscillator strengths build up with the transitions' energy.

| Up to (eV) | ε₁(0) so far | Electrons' worth of strength |
| --- | --- | --- |
| 3 | 1.051 | 0.09 |
| 4 | 1.298 | 0.89 |
| 5 | 1.761 | 3.27 |
| 6 | 2.313 | 7.40 |
| 7 | 2.897 | 13.51 |
| 8 | 3.462 | 21.37 |
| 9 | 3.920 | 29.52 |
| 10 | 4.244 | 36.70 |
| 12 | 4.603 | 47.21 |
| 14 | 4.763 | 53.79 |
| 16 | 4.837 | 57.85 |
| 18 | 4.879 | 60.78 |
| 20 | 4.904 | 62.99 |
| 22 | 4.919 | 64.66 |
| 24 | 4.929 | 65.94 |
| 26 | 4.934 | 66.79 |
| 28 | 4.937 | 67.24 |
| 30 | 4.938 | 67.44 |
| all | 4.946 | 72.51 |

A complete set of bands would give about the cell's 102 electrons, so 29 are missing, all in transitions above 22.91 eV. One electron's strength at the energy ΔE adds (4π e² ħ²/mV)/ΔE² = 4.04 eV²/ΔE² to the static permittivity. So the permittivity here is too low, by at most 29 × 4.04/22.91² = 0.23, and by less as far as those transitions lie higher.

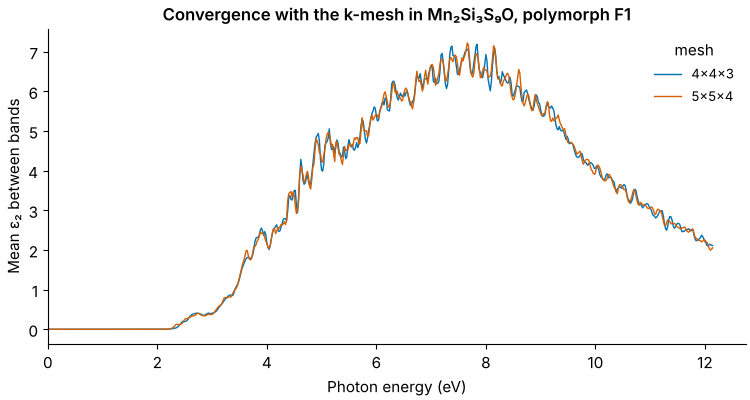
The mean ε₂ of transitions between bands on each k-mesh, as calculated, with no shift and no further smoothing.

#### The gap

The band edges were sought on the finer mesh and in a further run at the held density, at Γ and at the points where the band edges lay without a U. These are VASP's levels in eV round the gap, where the edges and the least direct gap lie.

```
 spin component 2
 k-point     2 :       0.0000   -0.2500    0.2500
  band No.  band energies     occupation
     50       2.0860      1.00000
     51       3.0976      1.00000
     52       5.4809      0.00000
     53       6.0714      0.00000
 spin component 1
 k-point     3 :       0.0000    0.0000   -0.5000
  band No.  band energies     occupation
     50       2.2900      1.00000
     51       2.7300      1.00000
     52       5.1249      0.00000
     53       5.7496      0.00000
 spin component 2
 k-point     1 :       0.0000    0.0000    0.0000
  band No.  band energies     occupation
     50       2.2854      1.00000
     51       3.0419      1.00000
     52       5.1847      0.00000
     53       6.1217      0.00000
```

So r²SCAN+rVV10+U has the valence top at (0, -0.25, 0.25), spin 2 and the conduction bottom at (0, 0, -0.5), spin 1, and its gap is 5.1249 − 3.0976 = 2.027 eV. The least direct gap is 2.143 eV, at Γ, spin 2.

A semilocal functional tends to make gaps too narrow, so the levels were calculated again in the hybrid HSE06, with no U. A gap needs fewer k-points than a spectrum does. It was run at 500 eV on a 2×2×2 mesh, with the points where the band edges lay without a U added at no weight where the mesh lacks them. r²SCAN+U was run first with the same settings and no rVV10, to give the starting orbitals and a gap to compare with.

```
 spin component 1
 k-point     1 :       0.0000    0.0000    0.0000
  band No.  band energies     occupation
     50       2.3158      1.00000
     51       2.6189      1.00000
     52       5.2202      0.00000
     53       5.9549      0.00000
 k-point     2 :       0.5000    0.0000    0.0000
  band No.  band energies     occupation
     50       2.3833      1.00000
     51       2.5237      1.00000
     52       5.3012      0.00000
     53       5.7867      0.00000
 k-point     3 :       0.0000    0.5000    0.0000
  band No.  band energies     occupation
     50       2.4255      1.00000
     51       2.6418      1.00000
     52       5.7538      0.00000
     53       5.9639      0.00000
 k-point     4 :       0.5000    0.5000    0.0000
  band No.  band energies     occupation
     50       2.2169      1.00000
     51       2.4090      1.00000
     52       5.8764      0.00000
     53       5.9802      0.00000
 k-point     5 :       0.0000    0.0000    0.5000
  band No.  band energies     occupation
     50       2.3044      1.00000
     51       2.7405      1.00000
     52       5.1559      0.00000
     53       5.7839      0.00000
 k-point     6 :       0.5000    0.0000    0.5000
  band No.  band energies     occupation
     50       2.3158      1.00000
     51       2.5614      1.00000
     52       5.2492      0.00000
     53       5.8486      0.00000
 k-point     7 :       0.0000    0.5000    0.5000
  band No.  band energies     occupation
     50       2.3644      1.00000
     51       2.5363      1.00000
     52       5.8915      0.00000
     53       6.1835      0.00000
 k-point     8 :       0.5000    0.5000    0.5000
  band No.  band energies     occupation
     50       2.1683      1.00000
     51       2.3489      1.00000
     52       5.7053      0.00000
     53       6.0387      0.00000
 k-point     9 :       0.0000   -0.2500    0.2500
  band No.  band energies     occupation
     50       2.3582      1.00000
     51       2.5966      1.00000
     52       5.5274      0.00000
     53       6.0845      0.00000
 spin component 2
 k-point     1 :       0.0000    0.0000    0.0000
  band No.  band energies     occupation
     50       2.2978      1.00000
     51       3.0528      1.00000
     52       5.2149      0.00000
     53       6.1545      0.00000
 k-point     2 :       0.5000    0.0000    0.0000
  band No.  band energies     occupation
     50       2.2553      1.00000
     51       2.4285      1.00000
     52       5.3913      0.00000
     53       5.9505      0.00000
 k-point     3 :       0.0000    0.5000    0.0000
  band No.  band energies     occupation
     50       2.1195      1.00000
     51       2.7142      1.00000
     52       5.8081      0.00000
     53       6.1318      0.00000
 k-point     4 :       0.5000    0.5000    0.0000
  band No.  band energies     occupation
     50       2.1295      1.00000
     51       2.8692      1.00000
     52       5.8484      0.00000
     53       6.0429      0.00000
 k-point     5 :       0.0000    0.0000    0.5000
  band No.  band energies     occupation
     50       2.3058      1.00000
     51       2.6178      1.00000
     52       5.2687      0.00000
     53       6.0872      0.00000
 k-point     6 :       0.5000    0.0000    0.5000
  band No.  band energies     occupation
     50       2.1723      1.00000
     51       2.7987      1.00000
     52       5.2820      0.00000
     53       6.0595      0.00000
 k-point     7 :       0.0000    0.5000    0.5000
  band No.  band energies     occupation
     50       2.1127      1.00000
     51       3.0983      1.00000
     52       5.8450      0.00000
     53       6.1093      0.00000
 k-point     8 :       0.5000    0.5000    0.5000
  band No.  band energies     occupation
     50       2.2104      1.00000
     51       2.5078      1.00000
     52       5.8436      0.00000
     53       6.0464      0.00000
 k-point     9 :       0.0000   -0.2500    0.2500
  band No.  band energies     occupation
     50       2.1014      1.00000
     51       3.1082      1.00000
     52       5.5085      0.00000
     53       6.1049      0.00000
```

Its gap is 5.1559 − 3.1082 = 2.048 eV, and its least direct gap among these few points 2.162 eV. The hybrid then took these settings and cycles.

```
ENCUT = 500
NBANDS = 64
ISPIN = 2
GGA = PE
LHFCALC = True
HFSCREEN = 0.20787
PRECFOCK = Fast
```

```
       N       E                     dE             d eps       ncg     rms          rms(c)
DAV:   1    -0.114331456824E+03   -0.11433E+03   -0.14567E+00  3280   0.135E+01    0.161E+00
DAV:   2    -0.114349777741E+03   -0.18321E-01   -0.12943E-01  3632   0.248E+00    0.162E+00
DAV:   3    -0.114349890310E+03   -0.11257E-03   -0.85809E-03  3936   0.153E+00    0.134E+00
DAV:   4    -0.114349445932E+03    0.44438E-03   -0.91393E-04  2752   0.416E-01    0.102E+00
DAV:   5    -0.114349212085E+03    0.23385E-03   -0.64640E-04  2416   0.190E-01    0.776E-01
DAV:   6    -0.114349114324E+03    0.97761E-04   -0.19326E-04  1984   0.176E-01    0.588E-01
DAV:   7    -0.114349079248E+03    0.35076E-04   -0.17430E-04  2000   0.163E-01
   1 F= -.11434908E+03 E0= -.11434908E+03  d E =-.114162E-14  mag=     0.0000
```

These are its levels at every point that was run.

```
 spin component 1
 k-point     1 :       0.0000    0.0000    0.0000
  band No.  band energies     occupation
     50       1.8209      1.00000
     51       2.1523      1.00000
     52       5.5955      0.00000
     53       6.2186      0.00000
 k-point     2 :       0.5000    0.0000    0.0000
  band No.  band energies     occupation
     50       1.9076      1.00000
     51       2.0552      1.00000
     52       5.6789      0.00000
     53       6.0432      0.00000
 k-point     3 :       0.0000    0.5000    0.0000
  band No.  band energies     occupation
     50       1.9332      1.00000
     51       2.1793      1.00000
     52       6.1301      0.00000
     53       6.2751      0.00000
 k-point     4 :       0.5000    0.5000    0.0000
  band No.  band energies     occupation
     50       1.7135      1.00000
     51       1.9252      1.00000
     52       6.2968      0.00000
     53       6.3087      0.00000
 k-point     5 :       0.0000    0.0000    0.5000
  band No.  band energies     occupation
     50       1.8107      1.00000
     51       2.2837      1.00000
     52       5.5190      0.00000
     53       6.0292      0.00000
 k-point     6 :       0.5000    0.0000    0.5000
  band No.  band energies     occupation
     50       1.8292      1.00000
     51       2.0914      1.00000
     52       5.6334      0.00000
     53       6.0988      0.00000
 k-point     7 :       0.0000    0.5000    0.5000
  band No.  band energies     occupation
     50       1.8675      1.00000
     51       2.0649      1.00000
     52       6.3003      0.00000
     53       6.4787      0.00000
 k-point     8 :       0.5000    0.5000    0.5000
  band No.  band energies     occupation
     50       1.6665      1.00000
     51       1.8649      1.00000
     52       6.0911      0.00000
     53       6.3401      0.00000
 k-point     9 :       0.0000   -0.2500    0.2500
  band No.  band energies     occupation
     50       1.8648      1.00000
     51       2.1303      1.00000
     52       5.9122      0.00000
     53       6.3513      0.00000
 spin component 2
 k-point     1 :       0.0000    0.0000    0.0000
  band No.  band energies     occupation
     50       1.8073      1.00000
     51       2.6111      1.00000
     52       5.6004      0.00000
     53       6.4046      0.00000
 k-point     2 :       0.5000    0.0000    0.0000
  band No.  band energies     occupation
     50       1.7758      1.00000
     51       1.9375      1.00000
     52       5.7927      0.00000
     53       6.2126      0.00000
 k-point     3 :       0.0000    0.5000    0.0000
  band No.  band energies     occupation
     50       1.6256      1.00000
     51       2.2486      1.00000
     52       6.1646      0.00000
     53       6.4208      0.00000
 k-point     4 :       0.5000    0.5000    0.0000
  band No.  band energies     occupation
     50       1.6395      1.00000
     51       2.4037      1.00000
     52       6.2638      0.00000
     53       6.3629      0.00000
 k-point     5 :       0.0000    0.0000    0.5000
  band No.  band energies     occupation
     50       1.8255      1.00000
     51       2.1529      1.00000
     52       5.6519      0.00000
     53       6.3493      0.00000
 k-point     6 :       0.5000    0.0000    0.5000
  band No.  band energies     occupation
     50       1.6674      1.00000
     51       2.3280      1.00000
     52       5.6788      0.00000
     53       6.3306      0.00000
 k-point     7 :       0.0000    0.5000    0.5000
  band No.  band energies     occupation
     50       1.6193      1.00000
     51       2.6568      1.00000
     52       6.2483      0.00000
     53       6.3707      0.00000
 k-point     8 :       0.5000    0.5000    0.5000
  band No.  band energies     occupation
     50       1.7376      1.00000
     51       2.0063      1.00000
     52       6.2509      0.00000
     53       6.3375      0.00000
 k-point     9 :       0.0000   -0.2500    0.2500
  band No.  band energies     occupation
     50       1.6129      1.00000
     51       2.6691      1.00000
     52       5.8937      0.00000
     53       6.3671      0.00000
```

The valence top lies at (0, -0.25, 0.25) in spin 2 and the conduction bottom at (0, 0, 0.5) in spin 1, so the gap is 5.5190 − 2.6691 = 2.850 eV. Among these points the least direct gap is 2.989 eV, at Γ. At the same settings the hybrid thus changes the gap by +0.802 eV. Those settings, with no rVV10, a lower cutoff and fewer points, take the gap from r²SCAN+rVV10+U's 2.027 to 2.048 eV, which no error bar here covers. Against the gap of the spectrum's own bands, HSE06's lies 2.8499 − 2.0273 = 0.8226 eV higher. Moving all their empty levels up by that puts their least direct gap at 2.143 + 0.823 = 2.97 eV.

These are the gaps within each spin, from the levels of those two runs.

| Spin | r²SCAN+U (eV) | HSE06 (eV) | Change |
| --- | --- | --- | --- |
| 1 | 2.416 | 3.235 | +0.819 |
| 2 | 2.107 | 2.931 | +0.824 |

For an error bar both were run again on a 2×2×1 mesh. First r²SCAN+U, then HSE06:

```
 spin component 2
 k-point     5 :       0.0000   -0.2500    0.2500
  band No.  band energies     occupation
     50       2.1130      1.00000
     51       3.1181      1.00000
     52       5.5091      0.00000
     53       6.1117      0.00000
 spin component 1
 k-point     6 :       0.0000    0.0000   -0.5000
  band No.  band energies     occupation
     50       2.3173      1.00000
     51       2.7508      1.00000
     52       5.1549      0.00000
     53       5.7935      0.00000
```

```
 spin component 2
 k-point     5 :       0.0000   -0.2500    0.2500
  band No.  band energies     occupation
     50       1.6191      1.00000
     51       2.6789      1.00000
     52       5.8940      0.00000
     53       6.3734      0.00000
 spin component 1
 k-point     6 :       0.0000    0.0000   -0.5000
  band No.  band energies     occupation
     50       1.8452      1.00000
     51       2.3118      1.00000
     52       5.5134      0.00000
     53       6.0347      0.00000
```

Here the gaps are 5.1549 − 3.1181 = 2.037 eV and 5.5134 − 2.6789 = 2.834 eV, so the hybrid's change is +0.798 eV. HSE06's gaps on the two meshes differ by |2.8499 − 2.8345| = 0.0154 eV.

r²SCAN+U was also run with spinors and spin–orbit coupling, self-consistently on a 2×2×2 mesh with the points where the band edges lay without a U added, and with the spins along z. Without the coupling it gave edges that are already printed above. These are the edges with it, where each level holds one electron.

```
 k-point     9 :       0.0000   -0.2500    0.2500
  band No.  band energies     occupation
     99       2.1012      1.00000
    100       2.3565      1.00000
    101       2.5966      1.00000
    102       3.1103      1.00000
    103       5.5081      0.00000
    104       5.5299      0.00000
    105       6.0925      0.00000
    106       6.1082      0.00000
 k-point     5 :       0.0000    0.0000    0.5000
  band No.  band energies     occupation
     99       2.3023      1.00000
    100       2.3097      1.00000
    101       2.6181      1.00000
    102       2.7410      1.00000
    103       5.1566      0.00000
    104       5.2683      0.00000
    105       5.7836      0.00000
    106       6.0867      0.00000
```

The gap goes from 5.1559 − 3.1082 = 2.048 eV to 5.1566 − 3.1103 = 2.046 eV, a change of -0.001 eV. Added to HSE06's gap, that gives 2.85 eV. The spectrum below leaves the coupling out.

#### Which transitions are allowed

A transition's oscillator strength along an axis is f = ΔE |r|² / (ħ²/2m), with r the dipole between its two states, read from VASP's file WAVEDER. It is added up over degenerate levels, for one spin. ħ²/2m is 3.810 eV Å². Here and below, physical constants are CODATA's. V1 is the highest filled band and C1 the lowest empty one. Here a transition counts as allowed if f reaches 0.05 along some axis, as forbidden if it stays under 0.001, and as weak in between. These are the lowest at the points of the further run, among those from at most the 11 highest filled bands to at most the 7 lowest empty ones, with r²SCAN+rVV10+U's own energies.

At Γ:

| ΔE (eV) | Spin | From | To | r² along x, y, z (Å²) | f along x | f along y | f along z | Kind |
| --- | --- | --- | --- | --- | --- | --- | --- | --- |
| 2.143 | 2 | V1 (S p 51% and Mn d 44%) | C1 (S p 67% and S s 20%) | 0.0579, 0.0024, 0.5540 | 0.0326 | 0.0013 | 0.3116 | allowed |
| 2.583 | 1 | V1 (Mn d 49% and S p 47%) | C1 (S p 61%, S s 19% and Mn d 11%) | 0.0026, 0.0201, 0.0252 | 0.0017 | 0.0136 | 0.0171 | weak |
| 2.887 | 1 | V2 (Mn d 48% and S p 44%) | C1 (S p 61%, S s 19% and Mn d 11%) | 0.0056, 0.0312, 0.0000 | 0.0043 | 0.0237 | 0.0000 | weak |
| 2.899 | 2 | V2 (Mn d 48% and S p 43%) | C1 (S p 67% and S s 20%) | 0.0414, 0.0009, 0.0196 | 0.0315 | 0.0007 | 0.0149 | weak |
| 3.024 | 1 | V3 (S p 83% and Mn d 11%) | C1 (S p 61%, S s 19% and Mn d 11%) | 0.0052, 0.2271, 0.0495 | 0.0042 | 0.1803 | 0.0393 | allowed |
| 3.044 | 2 | V3 (S p 87%) | C1 (S p 67% and S s 20%) | 0.0014, 0.2937, 0.0774 | 0.0011 | 0.2347 | 0.0618 | allowed |
| 3.080 | 2 | V1 (S p 51% and Mn d 44%) | C2 (Mn d 66%, Si s 14% and S p 10%) | 0.0001, 0.0026, 0.0122 | 0.0001 | 0.0021 | 0.0099 | weak |
| 3.272 | 1 | V4 (S p 75% and Mn d 15%) | C1 (S p 61%, S s 19% and Mn d 11%) | 0.0080, 0.0132, 0.0215 | 0.0069 | 0.0113 | 0.0185 | weak |
| 3.307 | 2 | V4 (S p 82% and Mn d 12%) | C1 (S p 67% and S s 20%) | 0.0011, 0.1395, 0.1878 | 0.0010 | 0.1211 | 0.1630 | allowed |
| 3.317 | 1 | V1 (Mn d 49% and S p 47%) | C2 (Mn d 72% and S p 11%) | 0.0307, 0.0006, 0.0039 | 0.0267 | 0.0005 | 0.0034 | weak |
| 3.342 | 1 | V5 (S p 69% and Mn d 26%) | C1 (S p 61%, S s 19% and Mn d 11%) | 0.0089, 0.0740, 0.0157 | 0.0078 | 0.0649 | 0.0138 | allowed |
| 3.422 | 2 | V5 (S p 61% and Mn d 31%) | C1 (S p 67% and S s 20%) | 0.0008, 0.2969, 0.0089 | 0.0007 | 0.2666 | 0.0080 | allowed |

At (0, -0.25, 0.25):

| ΔE (eV) | Spin | From | To | r² along x, y, z (Å²) | f along x | f along y | f along z | Kind |
| --- | --- | --- | --- | --- | --- | --- | --- | --- |
| 2.383 | 2 | V1 (S p 50% and Mn d 46%) | C1 (S p 66% and S s 18%) | 0.0762, 0.0907, 0.3849 | 0.0477 | 0.0567 | 0.2407 | allowed |
| 2.916 | 1 | V1 (S p 48% and Mn d 48%) | C1 (S p 63%, S s 17% and Mn d 11%) | 0.0176, 0.0038, 0.0340 | 0.0135 | 0.0029 | 0.0260 | weak |
| 2.974 | 2 | V1 (S p 50% and Mn d 46%) | C2 (Mn d 60%, Si s 15% and S p 15%) | 0.0335, 0.0174, 0.0355 | 0.0262 | 0.0135 | 0.0277 | weak |
| 3.156 | 1 | V2 (S p 46% and Mn d 46%) | C1 (S p 63%, S s 17% and Mn d 11%) | 0.0053, 0.0014, 0.0263 | 0.0044 | 0.0012 | 0.0218 | weak |
| 3.369 | 2 | V1 (S p 50% and Mn d 46%) | C3 (Mn d 60% and S p 26%) | 0.0415, 0.1683, 0.1045 | 0.0367 | 0.1488 | 0.0924 | allowed |
| 3.395 | 2 | V2 (S p 60% and Mn d 33%) | C1 (S p 66% and S s 18%) | 0.0102, 0.0344, 0.0003 | 0.0091 | 0.0307 | 0.0002 | weak |
| 3.410 | 2 | V1 (S p 50% and Mn d 46%) | C4 (Mn d 79% and S p 11%) | 0.0192, 0.1069, 0.1008 | 0.0171 | 0.0957 | 0.0902 | allowed |
| 3.469 | 1 | V1 (S p 48% and Mn d 48%) | C2 (Mn d 74% and S p 11%) | 0.0062, 0.0847, 0.0002 | 0.0057 | 0.0771 | 0.0002 | allowed |
| 3.538 | 2 | V1 (S p 50% and Mn d 46%) | C5 (Mn d 81% and S p 12%) | 0.0180, 0.0546, 0.1311 | 0.0168 | 0.0507 | 0.1217 | allowed |
| 3.540 | 2 | V3 (S p 63% and Mn d 28%) | C1 (S p 66% and S s 18%) | 0.0165, 0.0425, 0.0907 | 0.0153 | 0.0395 | 0.0843 | allowed |
| 3.554 | 1 | V3 (S p 75% and Mn d 17%) | C1 (S p 63%, S s 17% and Mn d 11%) | 0.0565, 0.0013, 0.0238 | 0.0527 | 0.0012 | 0.0222 | allowed |
| 3.620 | 1 | V4 (S p 77% and Mn d 15%) | C1 (S p 63%, S s 17% and Mn d 11%) | 0.0130, 0.0211, 0.0498 | 0.0124 | 0.0201 | 0.0473 | weak |

At (0, 0, -0.5):

| ΔE (eV) | Spin | From | To | r² along x, y, z (Å²) | f along x | f along y | f along z | Kind |
| --- | --- | --- | --- | --- | --- | --- | --- | --- |
| 2.395 | 1 | V1 (S p 55% and Mn d 40%) | C1 (S p 56%, S s 19% and Mn d 17%) | 0.0275, 0.0109, 0.2359 | 0.0173 | 0.0068 | 0.1483 | allowed |
| 2.633 | 2 | V1 (Mn d 47% and S p 46%) | C1 (S p 69% and S s 20%) | 0.0223, 0.1965, 0.0171 | 0.0154 | 0.1358 | 0.0118 | allowed |
| 2.835 | 1 | V2 (S p 46% and Mn d 46%) | C1 (S p 56%, S s 19% and Mn d 17%) | 0.0090, 0.0430, 0.0016 | 0.0067 | 0.0320 | 0.0012 | weak |
| 2.944 | 2 | V2 (S p 62% and Mn d 27%) | C1 (S p 69% and S s 20%) | 0.0605, 0.2211, 0.0096 | 0.0468 | 0.1709 | 0.0074 | allowed |
| 2.957 | 1 | V3 (S p 65% and Mn d 26%) | C1 (S p 56%, S s 19% and Mn d 17%) | 0.0279, 0.3687, 0.0297 | 0.0217 | 0.2861 | 0.0230 | allowed |
| 3.020 | 1 | V1 (S p 55% and Mn d 40%) | C2 (Mn d 64%, Si s 14% and S p 14%) | 0.0029, 0.0015, 0.0163 | 0.0023 | 0.0012 | 0.0129 | weak |
| 3.068 | 2 | V3 (S p 48% and Mn d 43%) | C1 (S p 69% and S s 20%) | 0.0002, 0.0053, 0.1019 | 0.0001 | 0.0043 | 0.0820 | allowed |
| 3.294 | 2 | V4 (S p 80% and Mn d 15%) | C1 (S p 69% and S s 20%) | 0.0009, 0.1668, 0.0817 | 0.0008 | 0.1443 | 0.0707 | allowed |
| 3.299 | 1 | V4 (S p 70% and Mn d 21%) | C1 (S p 56%, S s 19% and Mn d 17%) | 0.0008, 0.1329, 0.0228 | 0.0007 | 0.1151 | 0.0197 | allowed |
| 3.370 | 1 | V5 (S p 79% and Mn d 14%) | C1 (S p 56%, S s 19% and Mn d 17%) | 0.0015, 0.1232, 0.0729 | 0.0013 | 0.1090 | 0.0644 | allowed |
| 3.449 | 2 | V1 (Mn d 47% and S p 46%) | C2 (Mn d 59%, S p 17% and Si s 12%) | 0.0055, 0.0181, 0.0012 | 0.0049 | 0.0164 | 0.0011 | weak |
| 3.460 | 1 | V2 (S p 46% and Mn d 46%) | C2 (Mn d 64%, Si s 14% and S p 14%) | 0.0293, 0.0869, 0.0003 | 0.0266 | 0.0790 | 0.0002 | allowed |

The lowest transition, at Γ, goes from S p 51% and Mn d 44% to S p 67% and S s 20%. It is allowed, with f = 0.312 along z.

#### The spectrum

These are rows of VASP's imaginary part, every 0.1 eV and then every 0.5, on the 5×5×4 mesh, from just under the gap, before any shift.

```
  frequency dependent IMAGINARY DIELECTRIC FUNCTION (independent particle, no local field effects) density-density
     E(ev)      X         Y         Z        XY        YZ        ZX
    1.900000    0.000000    0.000000    0.000000    0.000000    0.000000    0.000000
    2.000000    0.000000    0.000000    0.000000    0.000000    0.000000    0.000000
    2.100000    0.000000    0.000000    0.000000    0.000000    0.000000    0.000000
    2.200000    0.001465    0.001008    0.012414    0.000554    0.001743    0.003383
    2.300000    0.021968    0.014846    0.142189    0.009329    0.021926    0.044264
    2.400000    0.046962    0.044521    0.243691    0.022416    0.052424    0.082830
    2.500000    0.114010    0.129180    0.513499    0.051013    0.130524    0.196436
    2.600000    0.121672    0.207953    0.596089    0.070466    0.197210    0.202785
    2.700000    0.138511    0.284082    0.646527    0.094710    0.260884    0.195712
    2.800000    0.121344    0.318250    0.628432    0.096151    0.316098    0.161328
    2.900000    0.118795    0.374090    0.570811    0.061362    0.323860    0.123790
    3.000000    0.158990    0.468351    0.477134   -0.021553    0.233938    0.105813
    3.100000    0.233826    0.782268    0.603628   -0.087218    0.231067    0.148919
    3.200000    0.362716    1.067611    0.727488   -0.084751    0.326005    0.186288
    3.300000    0.506341    1.129287    0.811696   -0.143070    0.245691    0.153820
    3.400000    0.449799    1.366687    1.073146   -0.073794    0.512978    0.141007
    3.500000    0.681982    1.804804    1.386555    0.027067    0.829012    0.169947
    3.600000    0.965249    2.820182    1.746116   -0.145845    1.277249    0.083057
    3.700000    0.982493    2.751771    1.511664   -0.136158    1.090894    0.108997
    3.800000    1.520984    3.052741    1.771190   -0.259152    0.983198    0.156834
    3.900000    1.903023    3.071311    2.065797   -0.248688    1.120887    0.163088
    4.000000    1.645196    2.850886    2.123807   -0.144416    1.024093    0.109833
    4.100000    2.072655    2.871190    2.336752   -0.193058    0.841956    0.369777
    4.200000    2.255312    3.282695    2.232883   -0.057794    0.737568    0.292362
    4.300000    2.424149    3.075389    2.368364   -0.120630    0.912252    0.167474
    4.400000    2.916237    4.719658    2.864631   -0.198953    1.543817    0.075382
    4.500000    2.644171    4.931179    2.653056   -0.231477    1.272266    0.056107
    4.600000    3.103456    5.604534    3.109382   -0.477284    0.913413    0.153531
    4.700000    2.816033    5.337002    3.119768   -0.566860    0.559677    0.232324
    4.800000    3.019343    4.900980    2.684154   -0.048090    1.069773    0.315172
    4.900000    4.185129    6.421405    3.970620    0.272723    1.379013    0.577739
    5.000000    3.782700    5.489071    3.246648   -0.069109    0.999851    0.317382
    5.100000    4.727409    6.480663    3.513742   -0.219523    1.243323    0.496716
    5.200000    4.638806    6.234731    3.342969   -0.770580    1.001770    0.392733
    5.300000    4.651831    5.283046    3.905467   -0.676977    1.014683    0.489251
    5.400000    4.394129    4.809064    4.019857   -0.809606    0.783650    0.577714
    5.500000    4.949509    4.954636    3.970886   -1.043175    0.925458    0.393299
    5.600000    4.791668    4.810600    4.934643   -0.644205    0.745369    0.631935
    5.700000    4.914052    4.489793    4.589629   -0.720976    0.552148    0.872268
    5.800000    5.393915    4.961387    4.600707   -0.435261    0.870620    0.749837
    5.900000    5.617006    5.297881    5.173029   -0.410676    0.656125    0.792434
    6.000000    5.429536    5.469583    5.365320   -0.427257    0.709366    0.495400
    6.100000    5.582451    5.844041    5.451574   -0.303862    0.869813    0.874660
    6.200000    5.909351    6.137325    5.137278   -0.256179    0.803659    0.745919
    6.300000    6.633254    6.704801    5.289500   -0.348791    0.637776    0.835563
    6.400000    6.263002    6.059904    5.184147   -0.207201    0.661961    0.884241
    6.500000    6.465095    6.048774    5.265496   -0.181676    0.796024    0.459234
    6.600000    6.188056    5.977490    5.075963   -0.133281    0.731550    0.448570
    6.700000    6.434866    6.360236    4.905037   -0.056276    0.709828    0.328954
    6.800000    6.902696    6.573361    5.446310   -0.144383    0.817073    0.456477
    6.900000    6.993346    6.861508    5.817080    0.220421    0.528365    0.431865
    7.000000    6.905179    7.362533    5.740141    0.142716    0.668811    0.762868
    7.100000    6.234404    7.127177    5.399413    0.160416    0.633924    0.693511
    7.200000    6.921701    7.624641    5.869945   -0.049812    0.507642    0.674571
    7.300000    6.396651    7.010805    5.788328    0.095343    0.631948    0.640036
    7.400000    6.547187    7.670383    5.977320   -0.127393    0.568987    0.782965
    7.500000    5.730303    7.743369    5.865487   -0.187128    0.328628    0.639186
    7.600000    6.148991    8.067695    6.440769   -0.102501    0.629775    0.678224
    7.700000    6.538217    7.982118    6.116404   -0.198562    0.479109    0.831143
    7.800000    6.462508    7.505729    6.437543   -0.262131    0.296392    0.650619
    7.900000    6.179932    7.100025    5.655470   -0.292866    0.341139    0.547867
    8.000000    6.166896    7.288526    6.116587   -0.518577    0.296476    0.369575
    8.100000    5.898947    7.638877    6.023949   -0.607292    0.294197    0.437820
    8.200000    6.049886    7.031877    6.369595   -0.571706    0.007869    0.317483
    8.300000    5.718915    6.633549    5.956601   -0.601593    0.275947    0.072762
    8.400000    6.047073    6.612275    6.718203   -0.480646    0.133798    0.014021
    8.500000    5.429829    6.104949    5.733190   -0.447789    0.065090   -0.085903
    8.600000    6.005079    6.953476    6.769215   -0.429367   -0.137186   -0.070101
    8.700000    5.401982    5.700479    5.786550   -0.199221   -0.360304   -0.314613
    8.800000    5.517276    5.990455    5.840204   -0.363605   -0.234644   -0.288451
    8.900000    5.545394    6.261790    6.047380   -0.346493   -0.319882   -0.468363
    9.000000    4.985173    6.035148    5.431625   -0.354553   -0.235851   -0.233386
    9.100000    5.030416    6.232345    5.565152   -0.201007   -0.443076   -0.344932
    9.200000    4.737488    5.736817    5.239148   -0.233587   -0.477819   -0.294973
    9.300000    4.668213    6.069638    5.196460   -0.202274   -0.432371   -0.334626
    9.400000    4.514370    5.544145    5.109202   -0.164371   -0.480862   -0.184456
    9.500000    4.356436    4.848870    4.888330   -0.125823   -0.401681   -0.165225
    9.600000    4.463077    4.695040    4.773191    0.061996   -0.477164   -0.366690
    9.700000    4.518115    4.176907    4.752348    0.011956   -0.577154   -0.448205
    9.800000    4.038649    3.947293    4.607291    0.236313   -0.614682   -0.487865
    9.900000    4.134442    3.878488    4.437333    0.008291   -0.424411   -0.574025
   10.000000    3.862910    3.812387    4.108384    0.095153   -0.494599   -0.461573
   10.100000    4.162726    3.698702    4.066927    0.200185   -0.464677   -0.592095
   10.200000    3.756750    3.643397    3.881400    0.266828   -0.503670   -0.609603
   10.300000    3.816779    3.692370    3.768175    0.335671   -0.588388   -0.554313
   10.400000    3.567174    3.153992    3.448577    0.296969   -0.435729   -0.417793
   10.500000    3.738108    3.304936    3.720251    0.339724   -0.494154   -0.469818
   10.600000    3.334696    3.056158    3.309914    0.302064   -0.571632   -0.318325
   10.700000    3.681074    3.273795    3.646770    0.308664   -0.559883   -0.501076
   10.800000    3.377990    2.713592    3.251708    0.265524   -0.499862   -0.344834
   10.900000    3.377189    2.805630    3.270545    0.235150   -0.519775   -0.310634
   11.000000    3.323920    2.703524    3.089788    0.373109   -0.502010   -0.440928
   11.100000    3.128472    2.558266    3.011820    0.330311   -0.494300   -0.411743
   11.200000    3.301631    2.545965    3.079987    0.369315   -0.457445   -0.337807
   11.300000    2.952012    2.350141    2.734504    0.265986   -0.396463   -0.314572
   11.400000    2.910737    2.339290    2.771082    0.324422   -0.397998   -0.283110
   11.500000    2.918334    2.222200    2.565660    0.330738   -0.373770   -0.249409
   11.600000    2.891071    2.221945    2.557354    0.395443   -0.361336   -0.231219
   11.700000    2.677880    2.000102    2.675683    0.302498   -0.407439   -0.340826
   11.800000    2.715478    1.966215    2.544532    0.276980   -0.359650   -0.258058
   11.900000    2.577579    1.869330    2.298671    0.324687   -0.351231   -0.252622
   12.000000    2.460164    1.899692    2.371834    0.263125   -0.397731   -0.278514
   12.100000    2.134570    1.711666    2.141772    0.244990   -0.360119   -0.199296
   12.500000    1.927186    1.530833    2.048441    0.192726   -0.246525   -0.160008
   13.000000    1.709826    1.272905    1.911807    0.216995   -0.229330   -0.136495
   13.500000    1.453958    1.061639    1.488983    0.197057   -0.212484   -0.158837
   14.000000    1.129398    0.914956    1.252297    0.135639   -0.149288   -0.067337
   14.500000    0.980682    0.767434    1.040232    0.060257   -0.103624   -0.028271
   15.000000    0.871976    0.720870    0.932390    0.059240   -0.046268   -0.032416
   15.500000    0.768423    0.654748    0.869401    0.042228   -0.024080   -0.027016
   16.000000    0.718219    0.587918    0.802909    0.048272   -0.031296    0.000554
   16.500000    0.624782    0.569046    0.677134    0.017342   -0.019309    0.000658
   17.000000    0.534393    0.491094    0.575411    0.015619   -0.027963   -0.000514
   17.500000    0.488597    0.415850    0.526510   -0.009596    0.010269   -0.015729
   18.000000    0.434115    0.391898    0.469102   -0.008932    0.023532    0.003273
   18.500000    0.427087    0.375134    0.432929    0.006872    0.022108    0.004589
   19.000000    0.366200    0.351335    0.391340   -0.005096    0.010355    0.007417
   19.500000    0.333443    0.313807    0.354090   -0.009441    0.007472    0.015569
   20.000000    0.310640    0.295396    0.304620   -0.016197    0.014613    0.008749
   20.500000    0.277258    0.264534    0.282146   -0.018732    0.005355    0.016477
   21.000000    0.276331    0.247416    0.257846   -0.011341    0.012890    0.005536
   21.500000    0.240788    0.222703    0.237850   -0.013469    0.014368    0.000791
   22.000000    0.208788    0.195464    0.212178   -0.000725    0.008788    0.004405
   22.500000    0.200169    0.201163    0.202161   -0.010263   -0.002124    0.006034
```

Every transition under 30 eV was moved up by the 0.823 eV that brings the gap to HSE06's, with its dipole kept, and ε₁ was found again. That takes the mean static permittivity from 4.94 to 4.51, with principal values from 4.07 to 4.99.

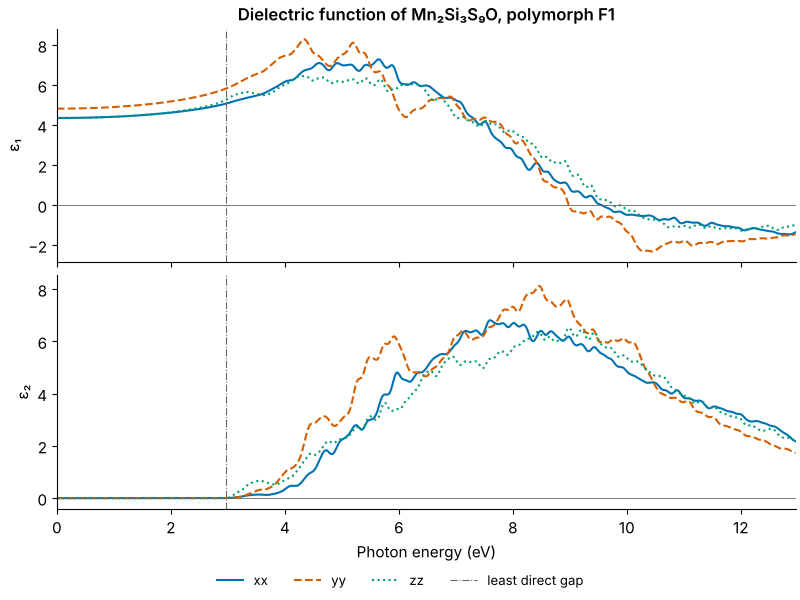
The real (top) and imaginary (bottom) diagonal parts of the dielectric tensor from independent transitions in r²SCAN+rVV10+U, moved up by 0.82 eV to HSE06's gap, smoothed by 0.05 eV.

The table gives the tensor that results, in the axes above, each value as a mean over 0.02 eV. The complex index is n + ik = √ε, the absorption coefficient is α = 4πk/λ, and the reflectance face on is |(√ε − 1)/(√ε + 1)|². In the table n, k and α are those of the mean of the tensor's diagonal, and R is the mean over its three principal polarisations.

| Energy (eV) | ε₁ xx | ε₁ yy | ε₁ zz | ε₁ xy | ε₁ xz | ε₁ yz | ε₂ xx | ε₂ yy | ε₂ zz | ε₂ xy | ε₂ xz | ε₂ yz | n | k | α (1/µm) | R (%) |
| --- | --- | --- | --- | --- | --- | --- | --- | --- | --- | --- | --- | --- | --- | --- | --- | --- |
| 0.0 | 4.36 | 4.83 | 4.35 | -0.10 | 0.16 | 0.33 | 0.00 | 0.00 | 0.00 | 0.00 | 0.00 | 0.00 | 2.124 | 0.000 | 0.00 | 12.9 |
| 0.5 | 4.37 | 4.85 | 4.36 | -0.10 | 0.16 | 0.33 | 0.00 | 0.00 | 0.00 | 0.00 | 0.00 | 0.00 | 2.128 | 0.000 | 0.00 | 13.0 |
| 1.0 | 4.42 | 4.91 | 4.42 | -0.10 | 0.16 | 0.34 | 0.00 | 0.00 | 0.00 | 0.00 | 0.00 | 0.00 | 2.140 | 0.000 | 0.00 | 13.2 |
| 1.5 | 4.50 | 5.02 | 4.50 | -0.11 | 0.17 | 0.36 | 0.00 | 0.00 | 0.00 | 0.00 | 0.00 | 0.00 | 2.162 | 0.000 | 0.00 | 13.5 |
| 2.0 | 4.63 | 5.19 | 4.65 | -0.11 | 0.19 | 0.40 | 0.00 | 0.00 | 0.00 | 0.00 | 0.00 | 0.00 | 2.195 | 0.000 | 0.00 | 14.0 |
| 2.1 | 4.66 | 5.23 | 4.68 | -0.11 | 0.19 | 0.41 | 0.00 | 0.00 | 0.00 | 0.00 | 0.00 | 0.00 | 2.204 | 0.000 | 0.00 | 14.1 |
| 2.2 | 4.69 | 5.28 | 4.72 | -0.12 | 0.20 | 0.42 | 0.00 | 0.00 | 0.00 | 0.00 | 0.00 | 0.00 | 2.213 | 0.000 | 0.00 | 14.2 |
| 2.3 | 4.73 | 5.33 | 4.77 | -0.12 | 0.20 | 0.43 | 0.00 | 0.00 | 0.00 | 0.00 | 0.00 | 0.00 | 2.223 | 0.000 | 0.00 | 14.3 |
| 2.4 | 4.77 | 5.38 | 4.81 | -0.12 | 0.21 | 0.44 | 0.00 | 0.00 | 0.00 | 0.00 | 0.00 | 0.00 | 2.233 | 0.000 | 0.00 | 14.5 |
| 2.5 | 4.81 | 5.44 | 4.87 | -0.12 | 0.22 | 0.46 | 0.00 | 0.00 | 0.00 | 0.00 | 0.00 | 0.00 | 2.245 | 0.000 | 0.00 | 14.7 |
| 2.6 | 4.86 | 5.51 | 4.93 | -0.12 | 0.23 | 0.48 | 0.00 | 0.00 | 0.00 | 0.00 | 0.00 | 0.00 | 2.258 | 0.000 | 0.00 | 14.9 |
| 2.7 | 4.91 | 5.58 | 5.00 | -0.12 | 0.24 | 0.50 | 0.00 | 0.00 | 0.00 | 0.00 | 0.00 | 0.00 | 2.272 | 0.000 | 0.00 | 15.1 |
| 2.8 | 4.96 | 5.66 | 5.08 | -0.13 | 0.25 | 0.52 | 0.00 | 0.00 | 0.00 | 0.00 | 0.00 | 0.00 | 2.288 | 0.000 | 0.00 | 15.3 |
| 2.9 | 5.03 | 5.76 | 5.17 | -0.13 | 0.27 | 0.55 | 0.00 | 0.00 | 0.00 | 0.00 | 0.00 | 0.00 | 2.306 | 0.000 | 0.00 | 15.5 |
| 3.0 | 5.10 | 5.86 | 5.31 | -0.12 | 0.30 | 0.59 | 0.00 | 0.00 | 0.00 | 0.00 | 0.00 | 0.00 | 2.329 | 0.000 | 0.01 | 15.9 |
| 3.1 | 5.19 | 5.99 | 5.52 | -0.12 | 0.35 | 0.64 | 0.01 | 0.01 | 0.08 | 0.00 | 0.02 | 0.01 | 2.360 | 0.007 | 0.23 | 16.3 |
| 3.2 | 5.26 | 6.13 | 5.52 | -0.12 | 0.33 | 0.68 | 0.05 | 0.04 | 0.26 | 0.02 | 0.09 | 0.05 | 2.374 | 0.024 | 0.79 | 16.5 |
| 3.3 | 5.37 | 6.31 | 5.72 | -0.12 | 0.38 | 0.75 | 0.08 | 0.10 | 0.39 | 0.04 | 0.14 | 0.10 | 2.409 | 0.040 | 1.33 | 17.0 |
| 3.4 | 5.41 | 6.43 | 5.62 | -0.14 | 0.30 | 0.76 | 0.12 | 0.19 | 0.58 | 0.06 | 0.20 | 0.18 | 2.413 | 0.061 | 2.10 | 17.1 |
| 3.5 | 5.48 | 6.56 | 5.58 | -0.17 | 0.24 | 0.77 | 0.13 | 0.26 | 0.63 | 0.09 | 0.20 | 0.24 | 2.424 | 0.070 | 2.50 | 17.2 |
| 3.6 | 5.54 | 6.64 | 5.48 | -0.24 | 0.19 | 0.70 | 0.13 | 0.34 | 0.68 | 0.10 | 0.18 | 0.33 | 2.427 | 0.079 | 2.89 | 17.3 |
| 3.7 | 5.69 | 6.87 | 5.54 | -0.31 | 0.20 | 0.67 | 0.11 | 0.34 | 0.57 | 0.08 | 0.13 | 0.32 | 2.457 | 0.069 | 2.60 | 17.7 |
| 3.8 | 5.83 | 7.09 | 5.63 | -0.34 | 0.22 | 0.63 | 0.15 | 0.45 | 0.51 | -0.01 | 0.11 | 0.26 | 2.488 | 0.075 | 2.87 | 18.1 |
| 3.9 | 6.00 | 7.37 | 5.90 | -0.31 | 0.26 | 0.77 | 0.22 | 0.72 | 0.57 | -0.08 | 0.14 | 0.22 | 2.536 | 0.099 | 3.91 | 18.8 |
| 4.0 | 6.19 | 7.51 | 6.05 | -0.27 | 0.26 | 0.87 | 0.31 | 0.97 | 0.67 | -0.09 | 0.16 | 0.29 | 2.569 | 0.127 | 5.13 | 19.3 |
| 4.1 | 6.22 | 7.50 | 6.16 | -0.27 | 0.18 | 0.86 | 0.51 | 1.11 | 0.76 | -0.15 | 0.17 | 0.27 | 2.579 | 0.154 | 6.40 | 19.5 |
| 4.2 | 6.37 | 7.86 | 6.42 | -0.18 | 0.21 | 1.19 | 0.45 | 1.29 | 0.98 | -0.09 | 0.14 | 0.42 | 2.629 | 0.172 | 7.32 | 20.1 |
| 4.3 | 6.70 | 8.30 | 6.47 | -0.25 | 0.21 | 1.23 | 0.62 | 1.63 | 1.33 | 0.02 | 0.17 | 0.75 | 2.684 | 0.222 | 9.68 | 21.0 |
| 4.4 | 6.79 | 8.17 | 6.52 | -0.32 | 0.22 | 1.05 | 0.92 | 2.70 | 1.56 | -0.14 | 0.08 | 1.18 | 2.695 | 0.320 | 14.28 | 21.5 |
| 4.5 | 6.84 | 7.47 | 6.08 | -0.28 | 0.31 | 0.50 | 0.99 | 2.81 | 1.56 | -0.14 | 0.10 | 1.15 | 2.630 | 0.339 | 15.47 | 20.9 |
| 4.6 | 7.12 | 7.46 | 6.36 | -0.30 | 0.27 | 0.49 | 1.51 | 3.00 | 1.74 | -0.23 | 0.21 | 0.99 | 2.671 | 0.390 | 18.21 | 21.6 |
| 4.7 | 6.99 | 7.11 | 6.38 | -0.17 | 0.24 | 0.55 | 2.07 | 3.21 | 2.04 | -0.27 | 0.24 | 1.09 | 2.654 | 0.460 | 21.92 | 21.8 |
| 4.8 | 6.70 | 6.86 | 5.97 | -0.10 | 0.35 | 0.15 | 1.62 | 2.92 | 2.18 | -0.19 | 0.05 | 1.08 | 2.588 | 0.433 | 21.05 | 20.9 |
| 4.9 | 7.25 | 7.37 | 6.36 | -0.20 | 0.45 | 0.28 | 1.83 | 2.72 | 2.14 | -0.16 | 0.29 | 0.85 | 2.677 | 0.416 | 20.67 | 21.8 |
| 5.0 | 6.94 | 7.64 | 6.10 | -0.10 | 0.21 | 0.24 | 2.24 | 3.00 | 2.14 | -0.06 | 0.27 | 0.83 | 2.666 | 0.461 | 23.36 | 21.8 |
| 5.1 | 7.00 | 7.63 | 6.21 | -0.31 | 0.13 | 0.46 | 2.42 | 3.13 | 2.37 | -0.04 | 0.25 | 0.90 | 2.681 | 0.492 | 25.42 | 22.2 |
| 5.2 | 7.17 | 8.58 | 6.47 | -0.26 | 0.23 | 0.63 | 3.04 | 3.85 | 2.60 | -0.29 | 0.10 | 1.24 | 2.781 | 0.569 | 30.00 | 23.7 |
| 5.3 | 6.61 | 7.64 | 5.96 | -0.47 | 0.29 | -0.11 | 2.84 | 4.77 | 2.74 | -0.17 | 0.11 | 1.34 | 2.675 | 0.645 | 34.63 | 23.1 |
| 5.4 | 7.32 | 8.18 | 6.64 | -0.57 | 0.34 | -0.17 | 2.62 | 4.74 | 2.61 | -0.31 | 0.27 | 0.89 | 2.781 | 0.597 | 32.70 | 24.0 |
| 5.5 | 6.82 | 6.82 | 6.01 | -0.10 | 0.48 | 0.21 | 2.85 | 5.24 | 3.09 | -0.65 | 0.20 | 0.43 | 2.654 | 0.702 | 39.11 | 23.3 |
| 5.6 | 7.10 | 6.35 | 5.84 | 0.17 | 0.34 | 0.36 | 2.97 | 5.14 | 2.82 | -0.15 | 0.37 | 1.12 | 2.629 | 0.693 | 39.31 | 23.0 |
| 5.7 | 7.23 | 6.98 | 6.57 | -0.05 | 0.45 | 0.15 | 4.11 | 5.73 | 3.59 | 0.11 | 0.52 | 1.33 | 2.754 | 0.813 | 46.94 | 25.4 |
| 5.8 | 6.74 | 5.81 | 5.49 | -0.59 | 0.16 | -0.19 | 3.98 | 5.75 | 3.55 | 0.05 | 0.43 | 1.07 | 2.596 | 0.852 | 50.11 | 24.1 |
| 5.9 | 7.26 | 5.65 | 5.99 | -0.61 | 0.42 | -0.14 | 4.46 | 6.50 | 3.30 | -0.29 | 0.41 | 1.20 | 2.664 | 0.892 | 53.36 | 25.3 |
| 6.0 | 5.89 | 4.91 | 5.75 | -0.69 | 0.27 | -0.42 | 4.75 | 5.78 | 3.38 | -0.63 | 0.39 | 1.03 | 2.522 | 0.920 | 55.92 | 24.1 |
| 6.1 | 6.11 | 4.29 | 6.17 | -0.37 | 0.30 | -0.40 | 4.74 | 5.47 | 3.95 | -0.72 | 0.57 | 0.99 | 2.529 | 0.933 | 57.69 | 24.4 |
| 6.2 | 6.05 | 4.65 | 6.16 | -0.36 | 0.30 | -0.33 | 4.19 | 4.61 | 3.71 | -0.73 | 0.55 | 0.67 | 2.512 | 0.830 | 52.15 | 23.0 |
| 6.3 | 6.26 | 4.86 | 5.85 | -0.13 | 0.27 | -0.34 | 4.79 | 4.75 | 4.05 | -0.99 | 0.45 | 0.85 | 2.540 | 0.892 | 56.93 | 23.9 |
| 6.4 | 5.93 | 4.89 | 6.20 | 0.23 | 0.45 | -0.48 | 4.66 | 4.76 | 4.61 | -0.69 | 0.56 | 0.76 | 2.552 | 0.916 | 59.43 | 24.4 |
| 6.5 | 5.89 | 5.10 | 5.48 | 0.24 | 0.18 | -0.37 | 4.97 | 4.45 | 4.66 | -0.76 | 0.97 | 0.49 | 2.521 | 0.931 | 61.34 | 24.1 |
| 6.6 | 5.79 | 5.17 | 4.98 | 0.35 | 0.00 | -0.20 | 5.30 | 4.94 | 4.79 | -0.49 | 0.75 | 0.78 | 2.512 | 0.998 | 66.74 | 24.7 |
| 6.7 | 5.67 | 5.48 | 5.72 | 0.28 | 0.05 | -0.28 | 5.51 | 5.11 | 4.70 | -0.44 | 0.73 | 0.59 | 2.571 | 0.993 | 67.44 | 25.3 |
| 6.8 | 5.31 | 5.31 | 5.26 | 0.26 | -0.14 | -0.34 | 5.53 | 5.44 | 5.18 | -0.37 | 0.57 | 0.78 | 2.534 | 1.062 | 73.22 | 25.7 |
| 6.9 | 5.38 | 5.59 | 4.93 | 0.28 | 0.17 | -0.21 | 5.67 | 5.66 | 5.41 | -0.32 | 0.79 | 0.74 | 2.549 | 1.095 | 76.58 | 26.1 |
| 7.0 | 5.15 | 4.86 | 4.20 | 0.38 | -0.19 | -0.44 | 5.98 | 6.32 | 5.36 | -0.39 | 0.81 | 0.81 | 2.479 | 1.187 | 84.23 | 26.7 |
| 7.1 | 5.36 | 4.90 | 4.61 | 0.26 | -0.01 | -0.43 | 6.28 | 6.55 | 5.01 | -0.34 | 0.71 | 0.61 | 2.520 | 1.180 | 84.92 | 26.9 |
| 7.2 | 4.54 | 4.20 | 4.24 | 0.39 | -0.23 | -0.39 | 6.46 | 6.18 | 5.36 | -0.34 | 0.91 | 0.65 | 2.421 | 1.239 | 90.45 | 26.9 |
| 7.3 | 4.45 | 4.36 | 4.22 | 0.40 | -0.53 | -0.35 | 6.28 | 5.89 | 5.16 | -0.18 | 0.56 | 0.77 | 2.406 | 1.201 | 88.83 | 26.4 |
| 7.4 | 3.89 | 4.10 | 3.81 | 0.40 | -0.38 | -0.47 | 6.43 | 6.10 | 5.25 | -0.20 | 0.44 | 0.73 | 2.350 | 1.261 | 94.57 | 26.8 |
| 7.5 | 4.41 | 4.52 | 4.26 | 0.42 | -0.24 | -0.46 | 6.09 | 6.20 | 4.78 | -0.16 | 0.30 | 0.71 | 2.407 | 1.182 | 89.84 | 26.0 |
| 7.6 | 3.64 | 4.13 | 3.94 | 0.22 | -0.24 | -0.69 | 6.83 | 6.53 | 5.41 | -0.03 | 0.49 | 0.92 | 2.375 | 1.317 | 101.48 | 27.8 |
| 7.7 | 3.50 | 4.28 | 4.29 | 0.38 | -0.02 | -0.77 | 6.74 | 6.75 | 5.53 | 0.12 | 0.33 | 0.57 | 2.402 | 1.320 | 103.04 | 28.0 |
| 7.8 | 3.36 | 4.16 | 3.83 | 0.22 | 0.05 | -0.63 | 6.71 | 7.13 | 5.82 | 0.16 | 0.69 | 0.66 | 2.382 | 1.376 | 108.76 | 28.5 |
| 7.9 | 2.67 | 3.39 | 3.66 | 0.12 | -0.23 | -0.64 | 6.23 | 7.05 | 5.25 | 0.06 | 0.62 | 0.53 | 2.260 | 1.367 | 109.49 | 27.7 |
| 8.0 | 2.82 | 3.35 | 3.79 | 0.03 | -0.18 | -0.70 | 6.81 | 7.73 | 5.81 | -0.06 | 0.59 | 0.57 | 2.331 | 1.455 | 117.99 | 29.5 |
| 8.1 | 2.39 | 3.25 | 3.50 | -0.11 | -0.40 | -0.63 | 6.37 | 6.78 | 5.66 | 0.13 | 0.72 | 0.57 | 2.238 | 1.401 | 115.00 | 28.2 |
| 8.2 | 2.04 | 3.10 | 3.31 | -0.31 | -0.42 | -0.74 | 6.78 | 7.62 | 5.99 | -0.08 | 0.85 | 0.55 | 2.255 | 1.507 | 125.27 | 30.0 |
| 8.3 | 1.50 | 2.43 | 2.92 | 0.05 | -0.46 | -0.78 | 6.13 | 7.96 | 6.10 | -0.36 | 0.64 | 0.31 | 2.167 | 1.553 | 130.64 | 30.4 |
| 8.4 | 2.14 | 2.33 | 2.87 | -0.10 | -0.53 | -0.68 | 6.05 | 7.86 | 6.40 | -0.09 | 0.71 | 0.56 | 2.197 | 1.542 | 131.25 | 30.2 |
| 8.5 | 1.74 | 1.30 | 2.24 | -0.12 | -0.67 | -0.90 | 6.70 | 8.32 | 6.50 | -0.26 | 0.88 | 0.51 | 2.139 | 1.678 | 144.55 | 32.4 |
| 8.6 | 1.94 | 1.26 | 2.74 | -0.12 | -0.72 | -1.00 | 6.02 | 7.38 | 5.95 | -0.26 | 0.55 | 0.41 | 2.089 | 1.544 | 134.55 | 30.3 |
| 8.7 | 1.17 | 0.68 | 1.87 | -0.13 | -0.84 | -0.80 | 6.39 | 7.56 | 5.84 | -0.29 | 0.54 | 0.20 | 1.994 | 1.654 | 145.83 | 32.0 |
| 8.8 | 1.14 | 0.85 | 2.12 | -0.22 | -0.88 | -0.93 | 6.20 | 7.29 | 6.18 | -0.46 | 0.38 | 0.30 | 2.009 | 1.632 | 145.57 | 31.8 |
| 8.9 | 1.19 | 0.74 | 2.34 | 0.01 | -0.77 | -0.91 | 5.83 | 7.47 | 5.85 | -0.64 | 0.36 | 0.28 | 1.996 | 1.600 | 144.32 | 31.1 |
| 9.0 | 0.65 | -0.45 | 1.41 | 0.11 | -1.15 | -0.95 | 6.39 | 7.41 | 6.82 | -0.56 | 0.53 | 0.05 | 1.928 | 1.783 | 162.68 | 34.8 |
| 9.1 | 0.68 | -0.36 | 1.50 | 0.25 | -1.00 | -0.86 | 5.74 | 6.78 | 5.96 | -0.68 | 0.07 | 0.27 | 1.843 | 1.671 | 154.13 | 32.7 |
| 9.2 | 0.66 | -0.33 | 1.39 | 0.36 | -0.97 | -1.06 | 5.99 | 6.65 | 6.65 | -0.54 | -0.03 | 0.15 | 1.875 | 1.715 | 159.92 | 33.7 |
| 9.3 | 0.30 | -0.37 | 0.74 | 0.34 | -0.86 | -1.01 | 5.53 | 6.19 | 5.87 | -0.45 | -0.07 | 0.01 | 1.745 | 1.680 | 158.35 | 33.2 |
| 9.4 | 0.58 | -0.23 | 1.22 | 0.46 | -0.93 | -1.17 | 5.87 | 6.74 | 6.41 | -0.40 | -0.04 | -0.02 | 1.856 | 1.709 | 162.78 | 33.7 |
| 9.5 | -0.05 | -0.76 | 0.18 | 0.43 | -0.82 | -1.05 | 5.52 | 5.75 | 5.88 | -0.22 | -0.33 | -0.31 | 1.660 | 1.722 | 165.78 | 34.8 |
| 9.6 | -0.09 | -0.67 | 0.25 | 0.34 | -0.78 | -0.86 | 5.56 | 6.27 | 5.89 | -0.42 | -0.24 | -0.25 | 1.694 | 1.744 | 169.67 | 34.8 |
| 9.7 | -0.02 | -0.34 | 0.38 | 0.36 | -0.70 | -0.82 | 5.38 | 6.01 | 5.83 | -0.28 | -0.37 | -0.34 | 1.695 | 1.692 | 166.38 | 33.7 |
| 9.8 | -0.42 | -0.84 | -0.15 | 0.45 | -0.49 | -0.77 | 5.01 | 6.07 | 5.53 | -0.32 | -0.27 | -0.27 | 1.595 | 1.736 | 172.42 | 34.9 |
| 9.9 | -0.32 | -0.77 | 0.16 | 0.50 | -0.64 | -0.94 | 5.00 | 6.01 | 5.33 | -0.23 | -0.21 | -0.33 | 1.605 | 1.697 | 170.30 | 34.2 |
| 10.0 | -0.53 | -1.48 | -0.35 | 0.48 | -0.49 | -0.74 | 4.72 | 5.84 | 5.29 | -0.23 | -0.27 | -0.49 | 1.509 | 1.750 | 177.36 | 35.9 |
| 10.1 | -0.43 | -1.48 | -0.18 | 0.58 | -0.55 | -0.63 | 4.71 | 6.10 | 5.15 | -0.25 | -0.30 | -0.49 | 1.528 | 1.742 | 178.28 | 35.4 |
| 10.2 | -0.53 | -2.15 | -0.49 | 0.58 | -0.41 | -0.66 | 4.56 | 5.62 | 5.24 | -0.18 | -0.23 | -0.48 | 1.447 | 1.776 | 183.56 | 36.9 |
| 10.3 | -0.59 | -2.36 | -0.71 | 0.65 | -0.54 | -0.57 | 4.44 | 4.97 | 4.97 | -0.14 | -0.18 | -0.42 | 1.365 | 1.756 | 183.32 | 37.6 |
| 10.4 | -0.46 | -2.29 | -0.74 | 0.65 | -0.62 | -0.55 | 4.39 | 4.80 | 4.85 | 0.04 | -0.36 | -0.50 | 1.353 | 1.730 | 182.35 | 37.4 |
| 10.5 | -0.57 | -2.26 | -0.62 | 0.58 | -0.55 | -0.57 | 4.43 | 4.24 | 4.64 | 0.00 | -0.40 | -0.55 | 1.310 | 1.693 | 180.19 | 37.4 |
| 10.6 | -0.77 | -2.03 | -0.80 | 0.62 | -0.55 | -0.52 | 4.04 | 3.90 | 4.58 | 0.17 | -0.43 | -0.58 | 1.253 | 1.665 | 178.86 | 37.6 |
| 10.7 | -0.73 | -1.94 | -1.14 | 0.39 | -0.42 | -0.33 | 4.20 | 3.98 | 4.60 | 0.09 | -0.57 | -0.48 | 1.261 | 1.690 | 183.30 | 37.6 |
| 10.8 | -0.63 | -1.76 | -1.05 | 0.53 | -0.35 | -0.40 | 3.84 | 3.77 | 4.12 | 0.10 | -0.50 | -0.51 | 1.210 | 1.616 | 176.90 | 36.4 |
| 10.9 | -0.86 | -1.96 | -1.09 | 0.56 | -0.40 | -0.32 | 4.27 | 3.84 | 4.11 | 0.18 | -0.53 | -0.49 | 1.220 | 1.670 | 184.54 | 37.9 |
| 11.0 | -0.86 | -1.73 | -1.00 | 0.54 | -0.24 | -0.41 | 3.75 | 3.62 | 3.86 | 0.22 | -0.62 | -0.47 | 1.169 | 1.601 | 178.52 | 36.8 |
| 11.1 | -0.85 | -1.99 | -1.18 | 0.45 | -0.17 | -0.35 | 3.84 | 3.82 | 3.90 | 0.33 | -0.53 | -0.57 | 1.170 | 1.646 | 185.16 | 37.9 |
| 11.2 | -0.90 | -2.04 | -1.01 | 0.37 | -0.06 | -0.23 | 3.65 | 3.27 | 3.51 | 0.31 | -0.47 | -0.44 | 1.096 | 1.586 | 179.99 | 37.5 |
| 11.3 | -0.96 | -1.88 | -1.03 | 0.38 | -0.13 | -0.34 | 3.78 | 3.32 | 3.77 | 0.29 | -0.46 | -0.48 | 1.131 | 1.603 | 183.60 | 37.5 |
| 11.4 | -1.11 | -1.94 | -1.29 | 0.27 | 0.00 | -0.25 | 3.46 | 3.13 | 3.48 | 0.32 | -0.38 | -0.54 | 1.051 | 1.597 | 184.53 | 38.7 |
| 11.5 | -0.75 | -1.73 | -0.92 | 0.28 | -0.15 | -0.21 | 3.56 | 3.17 | 3.52 | 0.30 | -0.43 | -0.54 | 1.111 | 1.538 | 179.29 | 35.9 |
| 11.6 | -0.99 | -2.02 | -1.24 | 0.24 | 0.02 | -0.14 | 3.39 | 2.80 | 3.30 | 0.27 | -0.38 | -0.52 | 1.012 | 1.563 | 183.77 | 38.7 |
| 11.7 | -1.07 | -1.78 | -1.11 | 0.29 | -0.02 | -0.15 | 3.39 | 2.77 | 3.25 | 0.20 | -0.33 | -0.51 | 1.020 | 1.537 | 182.27 | 37.6 |
| 11.8 | -1.00 | -1.78 | -1.16 | 0.29 | -0.13 | -0.10 | 3.30 | 2.71 | 3.13 | 0.34 | -0.40 | -0.52 | 1.001 | 1.523 | 182.10 | 37.9 |
| 11.9 | -1.18 | -1.79 | -1.18 | 0.22 | 0.03 | -0.06 | 3.16 | 2.58 | 3.03 | 0.33 | -0.42 | -0.51 | 0.962 | 1.519 | 183.19 | 38.5 |
| 12.0 | -1.15 | -1.82 | -1.29 | 0.18 | 0.08 | 0.00 | 3.26 | 2.56 | 3.11 | 0.34 | -0.34 | -0.47 | 0.969 | 1.536 | 186.80 | 38.8 |
| 12.1 | -1.22 | -1.70 | -1.14 | 0.15 | 0.05 | -0.01 | 2.90 | 2.30 | 2.64 | 0.26 | -0.30 | -0.40 | 0.891 | 1.466 | 179.76 | 38.5 |
| 12.2 | -1.15 | -1.71 | -1.19 | 0.19 | 0.07 | -0.02 | 2.86 | 2.35 | 2.79 | 0.30 | -0.28 | -0.39 | 0.905 | 1.473 | 182.14 | 38.4 |
| 12.3 | -1.23 | -1.68 | -1.20 | 0.18 | 0.03 | -0.02 | 3.00 | 2.24 | 2.61 | 0.31 | -0.24 | -0.38 | 0.890 | 1.470 | 183.20 | 38.9 |
| 12.4 | -1.19 | -1.63 | -1.05 | 0.12 | 0.03 | -0.01 | 2.87 | 2.22 | 2.57 | 0.41 | -0.26 | -0.38 | 0.886 | 1.440 | 180.97 | 38.1 |
| 12.5 | -1.35 | -1.70 | -1.02 | 0.03 | 0.00 | -0.03 | 2.72 | 2.05 | 2.64 | 0.31 | -0.31 | -0.37 | 0.855 | 1.445 | 183.07 | 39.2 |
| 12.6 | -1.37 | -1.63 | -1.25 | 0.04 | 0.10 | 0.05 | 2.83 | 2.06 | 2.69 | 0.28 | -0.28 | -0.38 | 0.861 | 1.469 | 187.60 | 39.6 |
| 12.7 | -1.44 | -1.53 | -1.17 | 0.07 | 0.07 | -0.02 | 2.59 | 1.85 | 2.29 | 0.30 | -0.25 | -0.32 | 0.792 | 1.416 | 182.31 | 40.2 |
| 12.8 | -1.40 | -1.50 | -1.02 | -0.01 | 0.05 | 0.01 | 2.49 | 1.92 | 2.36 | 0.29 | -0.26 | -0.40 | 0.807 | 1.399 | 181.50 | 39.0 |
| 12.9 | -1.49 | -1.53 | -1.10 | 0.00 | 0.10 | 0.07 | 2.20 | 1.75 | 2.18 | 0.25 | -0.21 | -0.38 | 0.738 | 1.385 | 181.11 | 40.9 |
| 13.0 | -1.31 | -1.42 | -0.94 | 0.00 | 0.12 | 0.07 | 2.21 | 1.77 | 2.31 | 0.26 | -0.28 | -0.34 | 0.776 | 1.351 | 178.03 | 38.4 |
| 13.5 | -1.21 | -1.34 | -1.04 | -0.05 | 0.09 | 0.09 | 1.86 | 1.47 | 1.95 | 0.22 | -0.17 | -0.27 | 0.682 | 1.289 | 176.37 | 40.0 |
| 14.0 | -1.10 | -1.12 | -1.04 | -0.03 | 0.04 | 0.08 | 1.49 | 1.21 | 1.64 | 0.19 | -0.11 | -0.23 | 0.601 | 1.202 | 170.61 | 40.8 |
| 14.5 | -1.02 | -0.95 | -0.93 | -0.11 | 0.15 | 0.10 | 1.33 | 1.01 | 1.43 | 0.15 | -0.11 | -0.18 | 0.557 | 1.129 | 165.99 | 40.3 |
| 15.0 | -0.87 | -0.80 | -0.87 | -0.13 | 0.11 | 0.16 | 1.05 | 0.84 | 1.18 | 0.09 | -0.06 | -0.13 | 0.490 | 1.043 | 158.54 | 40.8 |
| 15.5 | -0.74 | -0.65 | -0.73 | -0.10 | 0.07 | 0.15 | 0.96 | 0.77 | 1.10 | 0.05 | 0.01 | -0.07 | 0.487 | 0.971 | 152.56 | 38.2 |
| 16.0 | -0.63 | -0.52 | -0.58 | -0.07 | 0.08 | 0.12 | 0.80 | 0.67 | 0.91 | 0.06 | -0.02 | -0.02 | 0.451 | 0.883 | 143.13 | 37.4 |
| 16.5 | -0.51 | -0.44 | -0.53 | -0.07 | 0.05 | 0.08 | 0.74 | 0.62 | 0.87 | 0.04 | -0.02 | -0.01 | 0.446 | 0.832 | 139.11 | 36.0 |
| 17.0 | -0.40 | -0.31 | -0.46 | -0.07 | 0.05 | 0.10 | 0.70 | 0.58 | 0.77 | 0.03 | -0.02 | -0.02 | 0.446 | 0.769 | 132.43 | 33.3 |
| 17.5 | -0.30 | -0.27 | -0.36 | -0.05 | 0.05 | 0.07 | 0.57 | 0.51 | 0.64 | 0.03 | -0.01 | -0.02 | 0.415 | 0.694 | 123.03 | 33.0 |
| 18.0 | -0.24 | -0.21 | -0.28 | -0.06 | 0.03 | 0.10 | 0.54 | 0.46 | 0.58 | 0.02 | 0.00 | 0.01 | 0.412 | 0.641 | 116.99 | 31.4 |
| 18.5 | -0.18 | -0.13 | -0.20 | -0.05 | 0.05 | 0.06 | 0.47 | 0.42 | 0.51 | -0.01 | 0.01 | 0.02 | 0.404 | 0.577 | 108.12 | 29.9 |
| 19.0 | -0.10 | -0.06 | -0.15 | -0.03 | 0.04 | 0.04 | 0.41 | 0.39 | 0.45 | -0.01 | 0.01 | 0.03 | 0.405 | 0.517 | 99.56 | 27.8 |
| 19.5 | -0.05 | 0.00 | -0.09 | -0.05 | 0.03 | 0.03 | 0.41 | 0.37 | 0.41 | 0.00 | 0.01 | 0.02 | 0.418 | 0.472 | 93.35 | 25.3 |
| 20.0 | 0.00 | 0.03 | -0.03 | -0.03 | 0.03 | 0.02 | 0.38 | 0.36 | 0.38 | -0.02 | 0.00 | 0.01 | 0.433 | 0.435 | 88.27 | 23.0 |
| 20.5 | 0.04 | 0.07 | 0.01 | -0.04 | 0.01 | 0.02 | 0.32 | 0.32 | 0.33 | -0.02 | 0.01 | 0.01 | 0.428 | 0.376 | 78.20 | 21.7 |
| 21.0 | 0.07 | 0.09 | 0.05 | -0.01 | 0.01 | 0.02 | 0.29 | 0.28 | 0.29 | -0.01 | 0.01 | 0.02 | 0.428 | 0.336 | 71.46 | 20.6 |
| 21.5 | 0.14 | 0.15 | 0.12 | -0.01 | 0.01 | 0.02 | 0.28 | 0.27 | 0.27 | -0.01 | 0.02 | 0.01 | 0.470 | 0.293 | 63.75 | 16.4 |
| 22.0 | 0.17 | 0.19 | 0.16 | -0.01 | 0.01 | 0.01 | 0.25 | 0.24 | 0.24 | -0.01 | 0.01 | 0.01 | 0.485 | 0.249 | 55.59 | 14.5 |
| 22.5 | 0.20 | 0.22 | 0.20 | 0.00 | 0.01 | 0.00 | 0.22 | 0.21 | 0.22 | -0.01 | 0.00 | 0.01 | 0.503 | 0.215 | 49.07 | 12.7 |
| 23.0 | 0.23 | 0.26 | 0.23 | -0.01 | 0.00 | 0.00 | 0.20 | 0.19 | 0.20 | -0.01 | 0.00 | 0.00 | 0.523 | 0.186 | 43.46 | 11.2 |
| 23.5 | 0.27 | 0.28 | 0.26 | 0.00 | 0.00 | 0.00 | 0.19 | 0.19 | 0.19 | -0.01 | 0.00 | 0.00 | 0.547 | 0.174 | 41.39 | 9.7 |

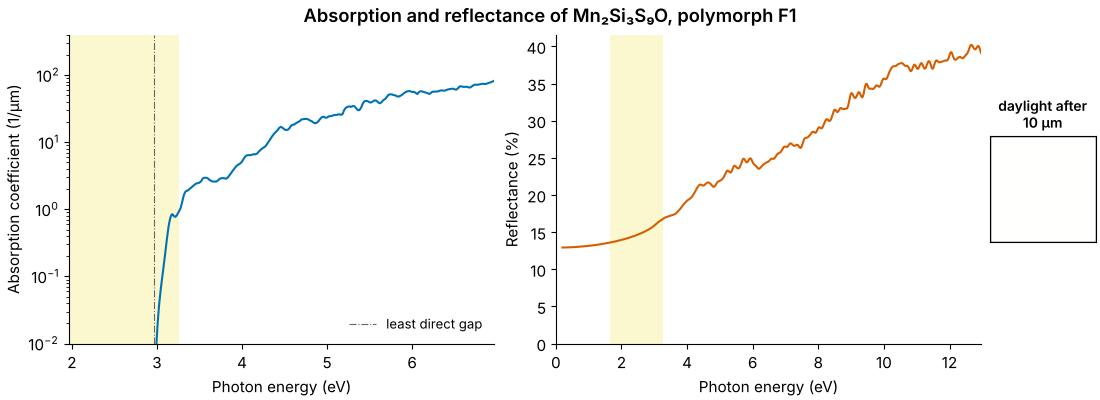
The absorption coefficient of the mean permittivity (left), and the reflectance face on as a mean over polarisations, smoothed by 0.05 eV (middle), moved up by 0.82 eV to HSE06's gap. Yellow marks the visible range. The square is the colour of daylight after 10 µm of the crystal, with no loss to reflection.

Daylight that has passed 10 µm of the crystal has the CIELAB coordinates L* 100, a* 0, b* 1, which is colourless. With no shift it has L* 77, a* 45, b* 131, which is orange. Daylight and the eye are the CIE's standards, D65 and the observer of 1931. Excitons, which are left out, absorb below the gap, and so could colour it.

These are the most prominent peaks of the mean ε₂ between bands below 13 eV, after smoothing by 0.1 eV. The shares are those of the transitions within 0.25 eV of each, by the shells on which they start and end.

| Energy (eV) | ε₂ | Largest shares |
| --- | --- | --- |
| 8.46 | 6.81 | S p → Mn d 14%, S p → S p 13% and Mn d → Mn d 12% |

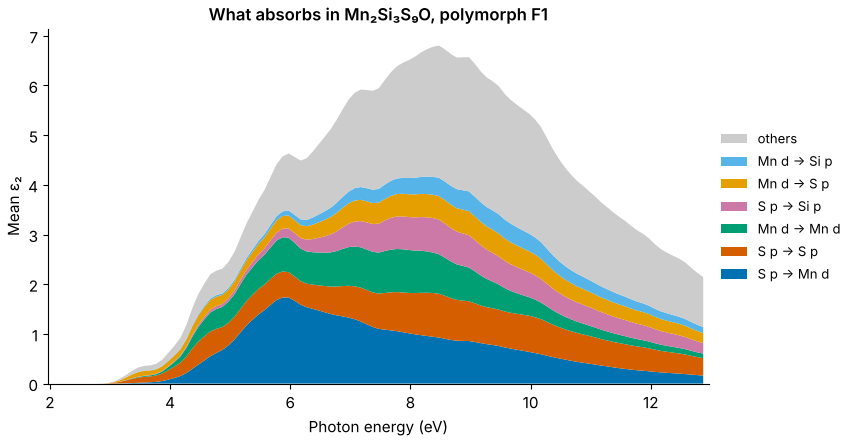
The mean ε₂, moved up by 0.82 eV to HSE06's gap, smoothed by 0.1 eV and split by the shells on which its transitions start and end. The shares are those at the coarser mesh's points, by the states' weights in the atoms' spheres.

#### Energy loss and films

A fast electron loses energy in proportion to −Im(1/ε), which peaks at a plasmon, where ε₁ passes through zero. A peak at which ε₁ stays far from zero comes from transitions between bands, and the main plasmon can lie above the range shown. Local fields, which are left out, move such peaks, and transitions above 30 eV count here only by their static part.

A free-standing film of thickness d passes the share |(1 − r²) e^(iδ) / (1 − r² e^(2iδ))|² of the light, with r = (√ε − 1)/(√ε + 1) and δ = 2π √ε d/λ. The table gives it in %, for the mean permittivity.

| Wavelength (nm) | 50 nm | 200 nm | 1000 nm |
| --- | --- | --- | --- |
| 193 | 3.0 | 0.0 | 0.0 |
| 248 | 21.6 | 0.6 | 0.0 |
| 355 | 53.3 | 40.6 | 5.6 |
| 405 | 53.4 | 59.6 | 50.3 |
| 486 | 55.4 | 86.1 | 69.1 |
| 589 | 60.5 | 56.6 | 56.7 |
| 656 | 64.1 | 64.1 | 64.1 |
| 1064 | 80.2 | 81.3 | 99.2 |
| 1550 | 89.1 | 59.7 | 74.7 |
| 2500 | 95.4 | 65.4 | 69.2 |

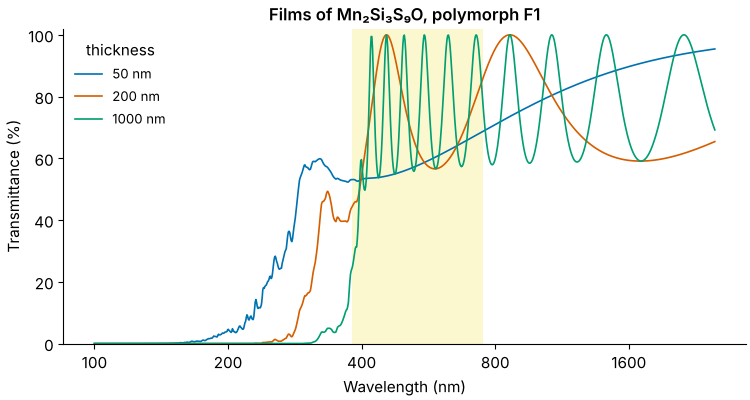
The transmittance of free-standing films of fine grains, with their interference fringes, moved up by 0.82 eV to HSE06's gap. Yellow marks the visible range.

#### Refractive index

Under the gap the principal indices are the roots of the tensor's eigenvalues, and the birefringence is the greatest less the least. The lattice's part, which lowers the index in the infrared, is left out.

| Wavelength (nm) | Least | Middle | Greatest | Mean | Birefringence |
| --- | --- | --- | --- | --- | --- |
| 486 | 2.113 | 2.238 | 2.395 | 2.249 | 0.282 |
| 589 | 2.078 | 2.192 | 2.334 | 2.202 | 0.256 |
| 656 | 2.065 | 2.176 | 2.312 | 2.185 | 0.247 |
| 1064 | 2.034 | 2.137 | 2.262 | 2.144 | 0.227 |
| 1550 | 2.025 | 2.125 | 2.247 | 2.132 | 0.222 |
| 2500 | 2.020 | 2.119 | 2.239 | 2.126 | 0.219 |
| 5000 | 2.018 | 2.116 | 2.235 | 2.123 | 0.218 |

The Abbe number is (n₅₈₉ − 1)/(n₄₈₆ − n₆₅₆) = 1.2017/0.06403 = 19. Infrared phonons and excitons, which are missing, would both lower it.

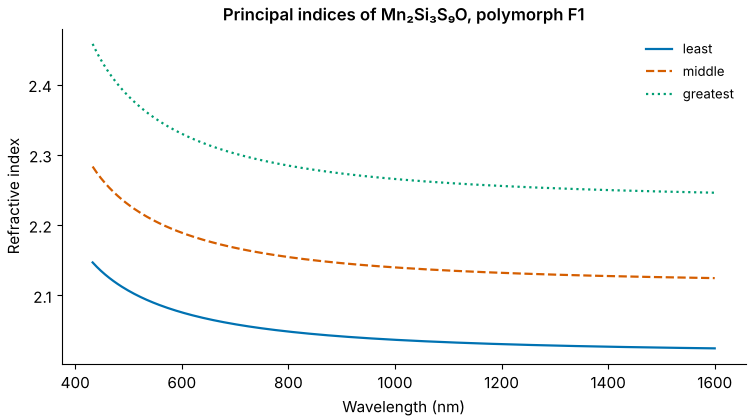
The three principal refractive indices where the crystal doesn't absorb by direct transitions, moved up by 0.82 eV to HSE06's gap. The lattice's part is left out.

Up to 2.22 eV the mean permittivity fits Sellmeier's form n² = 2.4337 + 2.0781 λ²/(λ² − 0.04959), with λ in µm, and misses by 1.2e-04 as a root mean square. From it come the group index, n − λ dn/dλ, and the dispersion of the group velocity, λ³/(2πc²) d²n/dλ². The lattice's part, which turns the dispersion negative in the infrared, is left out.

| Wavelength (nm) | Index | Group index | Dispersion (fs²/mm) |
| --- | --- | --- | --- |
| 589 | 2.204 | 2.388 | 686 |
| 656 | 2.187 | 2.327 | 562 |
| 1064 | 2.146 | 2.193 | 276 |
| 1550 | 2.134 | 2.155 | 177 |
| 2500 | 2.128 | 2.136 | 106 |

#### As a solar absorber

A film of thickness d with a mirror behind it absorbs the share 1 − exp(−2αd) of each energy in the standard spectrum AM1.5G (ASTM G173, 1000 W/m²), which gives its short-circuit current J. Its dark current is taken as the emission of a perfect absorber with its gap of 2.8499 eV, without spin–orbit coupling, at 300 K: J₀ = 2πq (kT)³ (x² + 2x + 2) exp(−x)/(h³c²) = 4.50e-42 mA/cm², with q the electron's charge and x the gap over kT. So a weak edge lowers the current, and isn't allowed to raise the open-circuit voltage, V = kT ln(J/J₀ + 1)/q. The efficiency is the greatest power on the diode's curve, J × V × the fill factor, over the sunlight's. All the sunlight above the gap would give 2.7 mA/cm² and 6.4%, which is Shockley and Queisser's limit. Defects, reflection and transport are left out.

| Thickness (nm) | J (mA/cm²) | Share of the light above the gap (%) | V (V) | Fill factor | Efficiency (%) |
| --- | --- | --- | --- | --- | --- |
| 50 | 0.22 | 8 | 2.423 | 0.941 | 0.5 |
| 100 | 0.40 | 15 | 2.438 | 0.942 | 0.9 |
| 200 | 0.67 | 24 | 2.451 | 0.942 | 1.5 |
| 500 | 1.06 | 39 | 2.463 | 0.942 | 2.5 |
| 1000 | 1.29 | 47 | 2.468 | 0.942 | 3.0 |
| 2000 | 1.45 | 53 | 2.471 | 0.942 | 3.4 |
| 5000 | 1.61 | 59 | 2.474 | 0.942 | 3.8 |

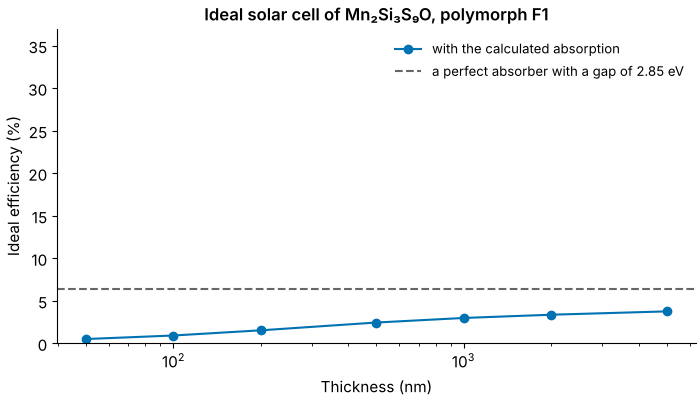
An ideal solar cell's efficiency against the film's thickness, with two passes of the light and a perfect absorber's dark current.

#### Error bars

Each value was found again from the coarser mesh's spectrum, and with the gap raised by its own error bar. Its error bar is the root of the sum of the two changes' squares. That covers the sampling of the Brillouin zone alone. The last column has each value with r²SCAN+rVV10+U's own gap, and so shows how much it hangs on the functional. Neither covers excitons, local fields or the lattice's motion.

|  | Finer mesh | Coarser mesh | Gap raised by its error bar | ± | With no shift |
| --- | --- | --- | --- | --- | --- |
| Mean electronic permittivity after the shift | 4.512 | 4.511 | 4.505 | 0.007 | 4.943 |
| Least principal permittivity | 4.069 | 4.068 | 4.063 | 0.006 | 4.412 |
| Greatest principal permittivity | 4.992 | 4.991 | 4.983 | 0.009 | 5.521 |
| Mean index at 589 nm | 2.2017 | 2.2014 | 2.1994 | 0.0023 | – |
| Birefringence at 589 nm without local fields | 0.2559 | 0.2558 | 0.2550 | 0.0009 | – |
| Abbe number | 18.8 | 18.9 | 18.9 | 0.2 | – |
| Energy at which absorption first reaches 1 per µm (eV) | 3.271 | 3.253 | 3.285 | 0.023 | 2.479 |
| Absorption 0.5 eV above the least direct gap (1/µm) | 2.43 | 2.75 | 2.45 | 0.32 | 1.83 |
| Absorption 1 eV above the least direct gap (1/µm) | 4.71 | 4.58 | 4.73 | 0.13 | 3.68 |
| Ideal solar efficiency of a 500 nm film (%) | 2.45 | 2.23 | 2.37 | 0.24 | 10.91 |
| Ideal solar efficiency of a 2 µm film (%) | 3.37 | 3.01 | 3.24 | 0.38 | 14.64 |
| Solar limit of a perfect absorber with the same gap (%) | 6.42 | 6.42 | 6.22 | 0.20 | 22.25 |
| Reflectance at 589 nm (%) | 14.08 | 14.08 | 14.05 | 0.03 | 16.31 |

The error bar of HSE06's gaps is the 0.0154 eV between its two meshes, and covers the mesh alone.

#### Limits

The least gap is 0.12 eV under the least direct one, and absorption between the two, which needs a phonon, a turned spin or both, is left out.

The shift rests on HSE06. Another hybrid can give another gap, which the error bars don't cover.

Local fields differ between the axes, so they can change the birefringence by far more than its error bar here. A self-consistent response to a field includes them, and this spectrum doesn't.

Transitions within an open shell (d–d or f–f), which are weak but can set a crystal's colour, aren't described by independent electrons. Nor are the multiplets and the pull of a hole left in such a shell, so an edge that starts on one is rough.



Further known sources of error: the limited number of empty bands.

## The gap against temperature of Mn2Si3S9O in polymorph F1

Structure: F1-1 (P1), 15 atoms; these results are for that ordering alone
Spins: collinear, with opposed sublattices (Mn↑, Mn↓), held fully ordered at every temperature; U − J: Mn 1.8 eV, from the calculation of the Hubbard U

Atoms move even at 0 K, and that moves the band edges. The shift is found here by freezing the motion. In a supercell every phonon is given its root mean square amplitude at a temperature, with a random sign, and DFT gives the levels of that one arrangement. Each pattern of signs is calculated forward and reversed, which cancels every term that is odd in the displacements, and several patterns show how much is left of the cross terms between modes. The same signs serve at every temperature. Freezing the atoms is sound between levels that lie far more than a phonon's energy apart, and is rough for closer ones.

The levels are from VASP with r²SCAN+rVV10+U at a cutoff of 500 eV. The density is summed at the one wave vector (¼, ¼, ¼) of the supercell, which can split degenerate levels a little, and the wave vectors of the band edges are added with no weight. The weighted point alone sets the Fermi level, so the occupations that VASP prints at the others mean nothing, and the edges are found by counting bands. Only differences from the same supercell at rest are used. A single edge's shift is measured from the cell's mean electrostatic potential, and only the gap's is free of that reference.

### The magnetic state

The crystal's own cell was first run in r²SCAN+rVV10+U with its moment free, at 600 eV and on a 4×4×3 mesh. VASP's last line, and its levels at the edges, were:

```
   1 F= -.14682698E+03 E0= -.14682698E+03  d E =-.719012E-59  mag=    -0.0000
 spin component 2
 k-point    23 :       0.0000   -0.2500    0.3333
  band No.  band energies     occupation
     50       2.0695      1.00000
     51       3.0599      1.00000
     52       5.4993      0.00000
     53       6.0530      0.00000
 spin component 1
 k-point    11 :       0.0000    0.0000    0.3333
  band No.  band energies     occupation
     50       2.2933      1.00000
     51       2.6944      1.00000
     52       5.1349      0.00000
     53       5.7970      0.00000
```

The moments within the atoms' spheres, in μB, are +4.32 on Mn and −4.29 on Mn, and the gap is 2.075 eV. Every supercell is held at this cell's net moment, 0 μB for each cell in it, and takes these edges' wave vectors. The supercells' energies can't be compared with this one, as their cutoff and wave vectors differ.

### The supercells and their phonons

A displaced supercell samples only the phonons whose waves fit it, so it should be wide in every direction. Among the multiples of the cell of its size, the roundest was taken, and a smaller one to show how much the size matters.

| Supercell | Atoms | Rows, in the cell's vectors | Lengths (Å) | Volume (Å³) |
| --- | --- | --- | --- | --- |
| Main | 60 | −1 0 1; −1 1 0; −1 −2 −1 | 11.16, 11.41, 13.32 | 1364 |
| Small | 30 | −1 −1 0; 0 1 1; −1 0 −1 | 7.75, 9.53, 9.90 | 682 |

The phonons come from PET-MAD, a potential learned from r²SCAN, which is the one meant here unless another is named, by displacements of 0.02 Å at DFT's lattice. Its atoms were first relaxed, and moved by at most 0.358 Å. The modes are then laid on DFT's own positions. The main supercell has 177 modes besides the translations, all real. Their frequencies in THz are:

```
0.66 0.66 1.15 1.19 1.43 1.56 1.56 1.75 1.75 1.90 2.05 2.05 2.07 2.16 2.18 2.18
2.51 2.57 2.57 2.62 2.73 2.73 2.77 2.98 3.03 3.05 3.05 3.16 3.37 3.39 3.39 3.51
3.54 3.54 3.57 3.81 3.81 3.88 3.99 3.99 4.10 4.14 4.18 4.32 4.32 4.38 4.38 4.49
4.53 4.61 4.85 4.86 4.89 4.89 4.94 5.04 5.12 5.12 5.27 5.38 5.38 5.53 5.61 5.61
5.65 5.70 5.70 5.79 5.88 5.93 5.94 6.12 6.12 6.33 6.33 6.42 6.54 6.54 6.59 6.66
6.72 6.82 6.82 6.83 6.94 7.05 7.10 7.10 7.18 7.23 7.29 7.29 7.34 7.48 7.48 7.59
7.62 7.80 7.80 7.95 8.00 8.27 8.29 8.31 8.31 8.42 8.45 8.70 8.70 8.92 8.94 8.94
9.02 9.36 9.41 9.41 9.43 9.58 9.58 9.60 9.69 10.04 10.05 10.18 10.18 10.62 10.63 10.71
10.71 10.77 11.06 11.06 11.18 11.62 11.62 11.63 11.63 12.12 12.12 12.12 12.21 13.21 13.31 13.31
13.41 14.44 14.46 14.46 14.50 14.83 14.91 14.91 15.00 15.15 15.20 15.20 15.28 15.64 15.67 15.67
15.72 16.39 16.45 16.45 16.47 17.16 17.17 17.20 17.20 19.15 19.16 19.16 19.21 32.01 32.06 32.16
32.16
```

A mode of angular frequency ω has the mean square amplitude σ² = (ħ/2ω) coth(ħω/2kT), in coordinates weighted by the square root of the mass. Summed over the modes, that gives each element's root mean square displacement along one axis, in pm:

| T (K) | O | Si | S | Mn |
| --- | --- | --- | --- | --- |
| 0 | 7.2 | 4.9 | 5.6 | 5.1 |
| 75 | 9.5 | 6.1 | 7.1 | 7.2 |
| 150 | 12.3 | 7.7 | 9.1 | 9.6 |
| 300 | 16.9 | 10.4 | 12.5 | 13.3 |
| 600 | 23.6 | 14.5 | 17.5 | 18.7 |

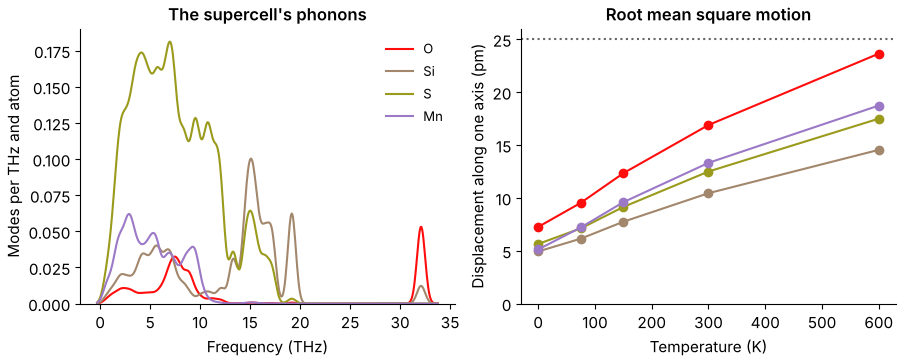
The phonons from which the supercell of 60 atoms is displaced, divided among the elements by their shares of each mode's kinetic energy (left), and each element's harmonic motion (right). Temperatures at which any element passes the dotted line aren't used.

Harmonic motion is taken as a guide only up to 25 pm, and the supercells are displaced as at 0, 300 and 600 K.

### The main supercell, of 60 atoms

At rest its 408 electrons fill 204 and 204 bands in the two spins. VASP's settings, its cycles and its levels round the gap were:

```
ENCUT = 500
EDIFF = 1.8e-05
NBANDS = 258
ISMEAR = 0
SIGMA = 0.02
ISPIN = 2
NUPDOWN = 0
LDAU = True
LDAUL = -1 -1 -1 2
LDAUU = 0.0 0.0 0.0 1.8
METAGGA = R2SCAN
LUSE_VDW = True
BPARAM = 11.95
CPARAM = 0.0093
ISYM = -1
```

```
       N       E                     dE             d eps       ncg     rms          rms(c)
DAV:   1     0.592614202327E+04    0.59261E+04   -0.16240E+05  3580   0.148E+03
DAV:   2     0.773400142313E+03   -0.51527E+04   -0.49076E+04  4850   0.852E+02
DAV:   3    -0.430153420583E+03   -0.12036E+04   -0.11188E+04  6240   0.508E+02
DAV:   4    -0.674825275053E+03   -0.24467E+03   -0.23525E+03  6240   0.334E+02
DAV:   5    -0.713292859876E+03   -0.38468E+02   -0.37381E+02  6240   0.166E+02
DAV:   6    -0.720070864622E+03   -0.67780E+01   -0.65535E+01  6240   0.561E+01    0.613E+01
DAV:   7    -0.581017065926E+03    0.13905E+03   -0.30066E+02  5810   0.116E+02    0.335E+01
DAV:   8    -0.585860862802E+03   -0.48438E+01   -0.36429E+01  6070   0.356E+01    0.241E+01
DAV:   9    -0.586514521595E+03   -0.65366E+00   -0.16618E+01  6000   0.214E+01    0.122E+01
DAV:  10    -0.587243760302E+03   -0.72924E+00   -0.89337E+00  5520   0.227E+01    0.629E+00
DAV:  11    -0.587349670593E+03   -0.10591E+00   -0.12004E+00  5740   0.879E+00    0.280E+00
DAV:  12    -0.587298206790E+03    0.51464E-01   -0.75069E-01  5890   0.522E+00    0.129E+00
DAV:  13    -0.587307561812E+03   -0.93550E-02   -0.13225E-01  5540   0.200E+00    0.774E-01
DAV:  14    -0.587309039484E+03   -0.14777E-02   -0.26910E-02  6070   0.983E-01    0.391E-01
DAV:  15    -0.587309118944E+03   -0.79460E-04   -0.17794E-02  5920   0.851E-01    0.179E-01
DAV:  16    -0.587309253114E+03   -0.13417E-03   -0.28877E-03  5390   0.354E-01    0.106E-01
DAV:  17    -0.587309359454E+03   -0.10634E-03   -0.14270E-03  5620   0.162E-01    0.569E-02
DAV:  18    -0.587309358506E+03    0.94815E-06   -0.25855E-04  4460   0.175E-01    0.294E-02
DAV:  19    -0.587309379567E+03   -0.21061E-04   -0.58654E-05  3170   0.656E-02    0.164E-02
DAV:  20    -0.587309412523E+03   -0.32956E-04   -0.44228E-05  2920   0.639E-02    0.811E-03
DAV:  21    -0.587309419337E+03   -0.68142E-05   -0.28171E-05  2760   0.451E-02
   1 F= -.58730942E+03 E0= -.58730942E+03  d E =-.254805E-30  mag=    -0.0000
```

```
 spin component 2
 k-point     2 :       0.3333   -0.2500    0.1667
  band No.  band energies     occupation
    199       2.2125      1.00000
    200       2.2222      1.00000
    201       2.4627      1.00000
    202       2.6602      1.00000
    203       2.8225      1.00000
    204       3.0608      0.99177
    205       5.2247      0.00000
    206       5.5007      0.00000
    207       5.6019      0.00000
    208       5.8091      0.00000
    209       6.0126      0.00000
    210       6.0261      0.00000
 spin component 1
 k-point     3 :       0.3333    0.0000   -0.3333
  band No.  band energies     occupation
    199       2.3022      1.00000
    200       2.3029      1.00000
    201       2.3838      1.00000
    202       2.5010      1.00000
    203       2.5276      1.00000
    204       2.6950      1.00000
    205       5.1372      0.00000
    206       5.5186      0.00000
    207       5.5384      0.00000
    208       5.8007      0.00000
    209       5.8086      0.00000
    210       5.9355      0.00000
```

In the supercell's zone the valence edge lies at (0.333, −0.25, 0.167) in spin 2, and the conduction edge at (0.333, 0, −0.333) in spin 1. The gap at rest is 5.1372 − 3.0608 = 2.0764 eV, the energy is −587.3094 eV, and the root mean square force 0.051 eV/Å.

Vibrations mix levels that are closer than a phonon's energy, which here reaches 133 meV. So each edge is followed as the mean of a group of levels, cut off at the widest spacing that starts within 100 meV of the edge and ends beyond 35 meV. That is one level for the valence edge, at 3.0608 eV, and one level for the conduction edge, at 5.1372 eV. Their separation at rest is 2.0764 eV, and its change is taken as the gap's shift.

#### Main supercell at 0 K

Pattern 1, forward: 19 cycles, energy −585.5866 eV, root mean square force 0.668 eV/Å.

```
 spin component 2
 k-point     2 :       0.3333   -0.2500    0.1667
  band No.  band energies     occupation
    199       2.3220      1.00000
    200       2.3646      1.00000
    201       2.4574      1.00000
    202       2.6739      1.00000
    203       2.8515      1.00000
    204       3.1002      0.63541
    205       5.0778      0.00000
    206       5.4594      0.00000
    207       5.5707      0.00000
    208       5.7379      0.00000
    209       5.9154      0.00000
    210       5.9610      0.00000
 spin component 1
 k-point     3 :       0.3333    0.0000   -0.3333
  band No.  band energies     occupation
    199       2.2781      1.00000
    200       2.3427      1.00000
    201       2.3451      1.00000
    202       2.4564      1.00000
    203       2.5047      1.00000
    204       2.6845      1.00000
    205       5.0047      0.00000
    206       5.4330      0.00000
    207       5.5797      0.00000
    208       5.6290      0.00000
    209       5.7395      0.00000
    210       5.8176      0.00000
```

Pattern 1, reversed: 20 cycles, energy −585.4372 eV, root mean square force 0.749 eV/Å.

```
 spin component 2
 k-point     2 :       0.3333   -0.2500    0.1667
  band No.  band energies     occupation
    199       2.2527      1.00000
    200       2.3036      1.00000
    201       2.4678      1.00000
    202       2.6666      1.00000
    203       2.8288      1.00000
    204       3.1089      0.99998
    205       4.8822      0.00000
    206       5.2528      0.00000
    207       5.5312      0.00000
    208       5.7443      0.00000
    209       5.8780      0.00000
    210       5.9676      0.00000
 spin component 1
 k-point     3 :       0.3333    0.0000   -0.3333
  band No.  band energies     occupation
    199       2.3856      1.00000
    200       2.4114      1.00000
    201       2.4608      1.00000
    202       2.5575      1.00000
    203       2.6919      1.00000
    204       2.8119      1.00000
    205       4.8205      0.00000
    206       5.2212      0.00000
    207       5.4528      0.00000
    208       5.6952      0.00000
    209       5.7573      0.00000
    210       5.8523      0.00000
```

Pattern 2, forward: 21 cycles, energy −585.4375 eV, root mean square force 0.735 eV/Å.

```
 spin component 2
 k-point     2 :       0.3333   -0.2500    0.1667
  band No.  band energies     occupation
    199       2.2864      1.00000
    200       2.3719      1.00000
    201       2.4295      1.00000
    202       2.5787      1.00000
    203       2.8881      1.00000
    204       3.0769      0.52712
    205       5.1146      0.00000
    206       5.4274      0.00000
    207       5.6584      0.00000
    208       5.8144      0.00000
    209       5.9085      0.00000
    210       5.9260      0.00000
 spin component 1
 k-point     3 :       0.3333    0.0000   -0.3333
  band No.  band energies     occupation
    199       2.2870      1.00000
    200       2.3222      1.00000
    201       2.4192      1.00000
    202       2.4692      1.00000
    203       2.5103      1.00000
    204       2.7259      1.00000
    205       5.0457      0.00000
    206       5.4059      0.00000
    207       5.6134      0.00000
    208       5.7300      0.00000
    209       5.8586      0.00000
    210       5.9093      0.00000
```

Pattern 2, reversed: 19 cycles, energy −585.3645 eV, root mean square force 0.709 eV/Å.

```
 spin component 2
 k-point     2 :       0.3333   -0.2500    0.1667
  band No.  band energies     occupation
    199       2.2863      1.00000
    200       2.3457      1.00000
    201       2.5249      1.00000
    202       2.6477      1.00000
    203       2.9561      1.00000
    204       3.1555      0.99973
    205       5.0429      0.00000
    206       5.2984      0.00000
    207       5.5183      0.00000
    208       5.7390      0.00000
    209       5.8556      0.00000
    210       5.9330      0.00000
 spin component 1
 k-point     3 :       0.3333    0.0000   -0.3333
  band No.  band energies     occupation
    199       2.3604      1.00000
    200       2.4050      1.00000
    201       2.4954      1.00000
    202       2.5260      1.00000
    203       2.6399      1.00000
    204       2.7887      1.00000
    205       4.9684      0.00000
    206       5.2675      0.00000
    207       5.5060      0.00000
    208       5.6359      0.00000
    209       5.7348      0.00000
    210       5.8505      0.00000
```

Pattern 3, forward: 20 cycles, energy −585.3990 eV, root mean square force 0.760 eV/Å.

```
 spin component 2
 k-point     2 :       0.3333   -0.2500    0.1667
  band No.  band energies     occupation
    199       2.2232      1.00000
    200       2.2689      1.00000
    201       2.4810      1.00000
    202       2.6769      1.00000
    203       2.8402      1.00000
    204       3.0688      0.94865
    205       5.2439      0.00000
    206       5.4655      0.00000
    207       5.6849      0.00000
    208       5.8425      0.00000
    209       5.9611      0.00000
    210       5.9748      0.00000
 spin component 1
 k-point     3 :       0.3333    0.0000   -0.3333
  band No.  band energies     occupation
    199       2.2591      1.00000
    200       2.3266      1.00000
    201       2.4230      1.00000
    202       2.4447      1.00000
    203       2.4958      1.00000
    204       2.6854      1.00000
    205       5.1263      0.00000
    206       5.4140      0.00000
    207       5.6509      0.00000
    208       5.7015      0.00000
    209       5.8011      0.00000
    210       5.8605      0.00000
```

Pattern 3, reversed: 20 cycles, energy −585.4677 eV, root mean square force 0.681 eV/Å.

```
 spin component 2
 k-point     2 :       0.3333   -0.2500    0.1667
  band No.  band energies     occupation
    199       2.2565      1.00000
    200       2.3050      1.00000
    201       2.4795      1.00000
    202       2.7115      1.00000
    203       2.8500      1.00000
    204       3.0980      0.15522
    205       5.0565      0.00000
    206       5.3048      0.00000
    207       5.5011      0.00000
    208       5.6879      0.00000
    209       5.9701      0.00000
    210       5.9990      0.00000
 spin component 1
 k-point     3 :       0.3333    0.0000   -0.3333
  band No.  band energies     occupation
    199       2.3680      1.00000
    200       2.4473      1.00000
    201       2.5704      1.00000
    202       2.5732      1.00000
    203       2.7505      1.00000
    204       2.8504      1.00000
    205       4.9860      0.00000
    206       5.3037      0.00000
    207       5.4916      0.00000
    208       5.6838      0.00000
    209       5.7999      0.00000
    210       5.9213      0.00000
```

| Pattern | Separation, forward (eV) | Reversed (eV) | Their mean (eV) | Less that at rest (meV) | Valence edge's shift (meV) | Conduction edge's shift (meV) |
| --- | --- | --- | --- | --- | --- | --- |
| 1 | 1.9045 | 1.7116 | 1.8080 | −268.4 | +43.8 | −224.6 |
| 2 | 1.9688 | 1.8129 | 1.8908 | −185.6 | +55.4 | −130.2 |
| 3 | 2.0575 | 1.8880 | 1.9727 | −103.7 | +22.6 | −81.1 |

The mean shift of the gap is −185.9 meV, with a standard error of 47.5 meV over the 3 patterns.

#### Main supercell at 300 K

Pattern 1, forward: 21 cycles, energy −583.3864 eV, root mean square force 0.828 eV/Å.

```
 spin component 2
 k-point     2 :       0.3333   -0.2500    0.1667
  band No.  band energies     occupation
    199       2.4303      1.00000
    200       2.4806      1.00000
    201       2.6009      1.00000
    202       2.7390      1.00000
    203       2.9492      1.00000
    204       3.1928      0.93010
    205       4.7565      0.00000
    206       5.2104      0.00000
    207       5.5071      0.00000
    208       5.6030      0.00000
    209       5.8184      0.00000
    210       5.9349      0.00000
 spin component 1
 k-point     3 :       0.3333    0.0000   -0.3333
  band No.  band energies     occupation
    199       2.2935      1.00000
    200       2.3996      1.00000
    201       2.4342      1.00000
    202       2.5459      1.00000
    203       2.5634      1.00000
    204       2.7429      1.00000
    205       4.6662      0.00000
    206       5.0631      0.00000
    207       5.5374      0.00000
    208       5.5972      0.00000
    209       5.6592      0.00000
    210       5.7866      0.00000
```

Pattern 1, reversed: 20 cycles, energy −581.0834 eV, root mean square force 1.497 eV/Å.

```
 spin component 2
 k-point     2 :       0.3333   -0.2500    0.1667
  band No.  band energies     occupation
    199       2.3620      1.00000
    200       2.4460      1.00000
    201       2.5127      1.00000
    202       2.6658      1.00000
    203       2.8092      1.00000
    204       3.2075      1.00000
    205       4.6745      0.00000
    206       5.1257      0.00000
    207       5.3113      0.00000
    208       5.4981      0.00000
    209       5.6205      0.00000
    210       5.7532      0.00000
 spin component 1
 k-point     3 :       0.3333    0.0000   -0.3333
  band No.  band energies     occupation
    199       2.4572      1.00000
    200       2.5446      1.00000
    201       2.5792      1.00000
    202       2.6293      1.00000
    203       2.7743      1.00000
    204       3.1727      1.00000
    205       4.6157      0.00000
    206       5.0832      0.00000
    207       5.2109      0.00000
    208       5.2454      0.00000
    209       5.6876      0.00000
    210       5.8650      0.00000
```

Pattern 2, forward: 20 cycles, energy −583.0170 eV, root mean square force 0.933 eV/Å.

```
 spin component 2
 k-point     2 :       0.3333   -0.2500    0.1667
  band No.  band energies     occupation
    199       2.4216      1.00000
    200       2.4745      1.00000
    201       2.6132      1.00000
    202       2.6590      1.00000
    203       3.0028      1.00000
    204       3.1619      1.00000
    205       4.9026      0.00000
    206       5.3074      0.00000
    207       5.6238      0.00000
    208       5.6771      0.00000
    209       5.7628      0.00000
    210       5.8143      0.00000
 spin component 1
 k-point     3 :       0.3333    0.0000   -0.3333
  band No.  band energies     occupation
    199       2.3233      1.00000
    200       2.4425      1.00000
    201       2.4960      1.00000
    202       2.5146      1.00000
    203       2.6277      1.00000
    204       2.8156      1.00000
    205       4.8543      0.00000
    206       5.2584      0.00000
    207       5.5799      0.00000
    208       5.6383      0.00000
    209       5.7430      0.00000
    210       5.8433      0.00000
```

Pattern 2, reversed: 20 cycles, energy −581.3464 eV, root mean square force 1.312 eV/Å.

```
 spin component 2
 k-point     2 :       0.3333   -0.2500    0.1667
  band No.  band energies     occupation
    199       2.4165      1.00000
    200       2.5064      1.00000
    201       2.5815      1.00000
    202       2.6716      1.00000
    203       2.9732      1.00000
    204       3.2978      1.00000
    205       4.8785      0.00000
    206       5.1153      0.00000
    207       5.4120      0.00000
    208       5.5198      0.00000
    209       5.6455      0.00000
    210       5.7896      0.00000
 spin component 1
 k-point     3 :       0.3333    0.0000   -0.3333
  band No.  band energies     occupation
    199       2.3795      1.00000
    200       2.4892      1.00000
    201       2.5577      1.00000
    202       2.7069      1.00000
    203       2.8740      1.00000
    204       3.0596      1.00000
    205       4.7990      0.00000
    206       5.0824      0.00000
    207       5.3514      0.00000
    208       5.4935      0.00000
    209       5.6069      0.00000
    210       5.6754      0.00000
```

Pattern 3, forward: 20 cycles, energy −583.1383 eV, root mean square force 0.956 eV/Å.

```
 spin component 2
 k-point     2 :       0.3333   -0.2500    0.1667
  band No.  band energies     occupation
    199       2.3057      1.00000
    200       2.3531      1.00000
    201       2.4892      1.00000
    202       2.7213      1.00000
    203       2.8820      1.00000
    204       3.1276      1.00000
    205       5.1036      0.00000
    206       5.3544      0.00000
    207       5.6028      0.00000
    208       5.7034      0.00000
    209       5.8874      0.00000
    210       5.9149      0.00000
 spin component 1
 k-point     3 :       0.3333    0.0000   -0.3333
  band No.  band energies     occupation
    199       2.3227      1.00000
    200       2.3638      1.00000
    201       2.4700      1.00000
    202       2.5527      1.00000
    203       2.6265      1.00000
    204       2.7550      1.00000
    205       4.9150      0.00000
    206       5.2969      0.00000
    207       5.5486      0.00000
    208       5.6512      0.00000
    209       5.6847      0.00000
    210       5.7423      0.00000
```

Pattern 3, reversed: 20 cycles, energy −583.0392 eV, root mean square force 0.909 eV/Å.

```
 spin component 2
 k-point     2 :       0.3333   -0.2500    0.1667
  band No.  band energies     occupation
    199       2.3470      1.00000
    200       2.3938      1.00000
    201       2.5207      1.00000
    202       2.7616      1.00000
    203       2.8904      1.00000
    204       3.1290      0.72667
    205       4.9830      0.00000
    206       5.2735      0.00000
    207       5.4288      0.00000
    208       5.5876      0.00000
    209       5.8346      0.00000
    210       5.9176      0.00000
 spin component 1
 k-point     3 :       0.3333    0.0000   -0.3333
  band No.  band energies     occupation
    199       2.3750      1.00000
    200       2.4885      1.00000
    201       2.5563      1.00000
    202       2.6926      1.00000
    203       2.8923      1.00000
    204       3.2160      1.00000
    205       4.9263      0.00000
    206       5.2738      0.00000
    207       5.3718      0.00000
    208       5.6194      0.00000
    209       5.7540      0.00000
    210       5.8429      0.00000
```

| Pattern | Separation, forward (eV) | Reversed (eV) | Their mean (eV) | Less that at rest (meV) | Valence edge's shift (meV) | Conduction edge's shift (meV) |
| --- | --- | --- | --- | --- | --- | --- |
| 1 | 1.4734 | 1.4082 | 1.4408 | −635.6 | +139.3 | −496.2 |
| 2 | 1.6924 | 1.5012 | 1.5968 | −479.6 | +169.0 | −310.5 |
| 3 | 1.7874 | 1.7973 | 1.7924 | −284.0 | +67.5 | −216.5 |

The mean shift of the gap is −466.4 meV, with a standard error of 101.7 meV over the 3 patterns.

#### Main supercell at 600 K

Pattern 3, forward: 20 cycles, energy −579.6080 eV, root mean square force 1.243 eV/Å.

```
 spin component 2
 k-point     2 :       0.3333   -0.2500    0.1667
  band No.  band energies     occupation
    199       2.4079      1.00000
    200       2.4605      1.00000
    201       2.5285      1.00000
    202       2.7614      1.00000
    203       2.9245      1.00000
    204       3.2364      1.00000
    205       4.9180      0.00000
    206       5.2682      0.00000
    207       5.4354      0.00000
    208       5.6143      0.00000
    209       5.7711      0.00000
    210       5.8301      0.00000
 spin component 1
 k-point     3 :       0.3333    0.0000   -0.3333
  band No.  band energies     occupation
    199       2.3718      1.00000
    200       2.4329      1.00000
    201       2.5139      1.00000
    202       2.6388      1.00000
    203       2.7422      1.00000
    204       2.8225      1.00000
    205       4.6461      0.00000
    206       5.2127      0.00000
    207       5.3871      0.00000
    208       5.5375      0.00000
    209       5.5535      0.00000
    210       5.6519      0.00000
```

Pattern 3, reversed: 20 cycles, energy −579.0355 eV, root mean square force 1.367 eV/Å.

```
 spin component 2
 k-point     2 :       0.3333   -0.2500    0.1667
  band No.  band energies     occupation
    199       2.4266      1.00000
    200       2.5016      1.00000
    201       2.5882      1.00000
    202       2.8272      1.00000
    203       2.9388      1.00000
    204       3.1662      1.00000
    205       4.8344      0.00000
    206       5.1508      0.00000
    207       5.3159      0.00000
    208       5.4823      0.00000
    209       5.6439      0.00000
    210       5.7960      0.00000
 spin component 1
 k-point     3 :       0.3333    0.0000   -0.3333
  band No.  band energies     occupation
    199       2.4716      1.00000
    200       2.5809      1.00000
    201       2.6046      1.00000
    202       2.8249      1.00000
    203       3.0370      1.00000
    204       3.6113      1.00000
    205       4.7932      0.00000
    206       5.1483      0.00000
    207       5.2441      0.00000
    208       5.5325      0.00000
    209       5.6784      0.00000
    210       5.7652      0.00000
```

| Pattern | Separation, forward (eV) | Reversed (eV) | Their mean (eV) | Less that at rest (meV) | Valence edge's shift (meV) | Conduction edge's shift (meV) |
| --- | --- | --- | --- | --- | --- | --- |
| 3 | 1.4097 | 1.6270 | 1.5183 | −558.1 | +140.5 | −417.6 |

The mean shift of the gap is −558.1 meV, from one pattern.

Pattern 1 at 600 K isn't used, since a moment turned over or changed by more than 1 μB.

Pattern 2 at 600 K isn't used, since a moment turned over or changed by more than 1 μB.

### The small supercell, of 30 atoms

At rest its 204 electrons fill 102 and 102 bands in the two spins. VASP's settings, its cycles and its levels round the gap were:

```
ENCUT = 500
EDIFF = 9e-06
NBANDS = 129
ISMEAR = 0
SIGMA = 0.02
ISPIN = 2
NUPDOWN = 0
LDAU = True
LDAUL = -1 -1 -1 2
LDAUU = 0.0 0.0 0.0 1.8
METAGGA = R2SCAN
LUSE_VDW = True
BPARAM = 11.95
CPARAM = 0.0093
ISYM = -1
```

```
       N       E                     dE             d eps       ncg     rms          rms(c)
DAV:   1     0.296471635158E+04    0.29647E+04   -0.81354E+04  1784   0.146E+03
DAV:   2     0.343212787098E+03   -0.26215E+04   -0.24982E+04  2520   0.831E+02
DAV:   3    -0.252433683099E+03   -0.59565E+03   -0.55849E+03  3100   0.443E+02
DAV:   4    -0.346787298845E+03   -0.94354E+02   -0.90808E+02  3136   0.238E+02
DAV:   5    -0.358429439731E+03   -0.11642E+02   -0.11191E+02  3096   0.871E+01
DAV:   6    -0.360600559605E+03   -0.21711E+01   -0.20833E+01  3104   0.243E+01    0.439E+01
DAV:   7    -0.290541770330E+03    0.70059E+02   -0.17002E+02  2904   0.114E+02    0.238E+01
DAV:   8    -0.293026923540E+03   -0.24852E+01   -0.17116E+01  2984   0.324E+01    0.170E+01
DAV:   9    -0.293310681349E+03   -0.28376E+00   -0.75209E+00  2952   0.193E+01    0.856E+00
DAV:  10    -0.293615521695E+03   -0.30484E+00   -0.34513E+00  2752   0.166E+01    0.415E+00
DAV:  11    -0.293678264193E+03   -0.62742E-01   -0.49101E-01  2888   0.801E+00    0.179E+00
DAV:  12    -0.293662635720E+03    0.15628E-01   -0.36690E-01  2896   0.489E+00    0.895E-01
DAV:  13    -0.293669397300E+03   -0.67616E-02   -0.79031E-02  2752   0.171E+00    0.602E-01
DAV:  14    -0.293667024935E+03    0.23724E-02   -0.14947E-02  2928   0.130E+00    0.268E-01
DAV:  15    -0.293667866740E+03   -0.84181E-03   -0.16705E-02  3008   0.687E-01    0.161E-01
DAV:  16    -0.293667752146E+03    0.11459E-03   -0.10910E-03  2848   0.291E-01    0.116E-01
DAV:  17    -0.293667814512E+03   -0.62366E-04   -0.27814E-03  2784   0.311E-01    0.774E-02
DAV:  18    -0.293667713353E+03    0.10116E-03   -0.64454E-04  2416   0.185E-01    0.368E-02
DAV:  19    -0.293667751305E+03   -0.37952E-04   -0.61225E-04  2696   0.124E-01    0.254E-02
DAV:  20    -0.293667749252E+03    0.20530E-05   -0.62047E-05  2136   0.692E-02
   1 F= -.29366775E+03 E0= -.29366775E+03  d E =-.419980E-31  mag=     0.0000
```

```
 spin component 2
 k-point     2 :       0.2500    0.0833   -0.3333
  band No.  band energies     occupation
     97       1.9338      1.00000
     98       2.0276      1.00000
     99       2.0689      1.00000
    100       2.2127      1.00000
    101       2.4615      1.00000
    102       3.0605      0.04297
    103       5.5003      0.00000
    104       5.6015      0.00000
    105       6.0120      0.00000
    106       6.0563      0.00000
    107       6.2716      0.00000
    108       6.4547      0.00000
 spin component 1
 k-point     3 :       0.0000    0.3333   -0.3333
  band No.  band energies     occupation
     97       2.0103      1.00000
     98       2.1505      1.00000
     99       2.1892      1.00000
    100       2.2939      1.00000
    101       2.3825      1.00000
    102       2.6934      1.00000
    103       5.1372      0.00000
    104       5.7985      0.00000
    105       5.8085      0.00000
    106       5.9740      0.00000
    107       6.2007      0.00000
    108       6.2918      0.00000
```

In the supercell's zone the valence edge lies at (0.25, 0.083, −0.333) in spin 2, and the conduction edge at (0, 0.333, −0.333) in spin 1. The gap at rest is 5.1372 − 3.0605 = 2.0767 eV, the energy is −293.6677 eV, and the root mean square force 0.053 eV/Å.

Vibrations mix levels that are closer than a phonon's energy, which here reaches 133 meV. So each edge is followed as the mean of a group of levels, cut off at the widest spacing that starts within 100 meV of the edge and ends beyond 35 meV. That is one level for the valence edge, at 3.0605 eV, and one level for the conduction edge, at 5.1372 eV. Their separation at rest is 2.0767 eV, and its change is taken as the gap's shift.

#### Small supercell at 300 K

Pattern 1, forward: 21 cycles, energy −292.0617 eV, root mean square force 0.773 eV/Å.

```
 spin component 2
 k-point     2 :       0.2500    0.0833   -0.3333
  band No.  band energies     occupation
     97       1.8802      1.00000
     98       1.9515      1.00000
     99       2.0806      1.00000
    100       2.1967      1.00000
    101       2.3668      1.00000
    102       3.0475      0.00000
    103       5.1212      0.00000
    104       5.5104      0.00000
    105       5.8737      0.00000
    106       5.9703      0.00000
    107       6.1956      0.00000
    108       6.2957      0.00000
 spin component 1
 k-point     3 :       0.0000    0.3333   -0.3333
  band No.  band energies     occupation
     97       1.9314      1.00000
     98       2.1083      1.00000
     99       2.2421      1.00000
    100       2.4364      1.00000
    101       2.4870      1.00000
    102       2.9231      1.00000
    103       4.8423      0.00000
    104       5.5385      0.00000
    105       5.7347      0.00000
    106       5.9511      0.00000
    107       6.0381      0.00000
    108       6.2375      0.00000
```

Pattern 1, reversed: 21 cycles, energy −291.9922 eV, root mean square force 0.820 eV/Å.

```
 spin component 2
 k-point     2 :       0.2500    0.0833   -0.3333
  band No.  band energies     occupation
     97       2.0605      1.00000
     98       2.1870      1.00000
     99       2.2886      1.00000
    100       2.3408      1.00000
    101       2.6771      1.00000
    102       3.2169      1.00000
    103       5.3753      0.00000
    104       5.7399      0.00000
    105       5.8909      0.00000
    106       6.0558      0.00000
    107       6.1260      0.00000
    108       6.2603      0.00000
 spin component 1
 k-point     3 :       0.0000    0.3333   -0.3333
  band No.  band energies     occupation
     97       2.0826      1.00000
     98       2.1576      1.00000
     99       2.2129      1.00000
    100       2.3513      1.00000
    101       2.5262      1.00000
    102       2.9573      1.00000
    103       5.1858      0.00000
    104       5.6209      0.00000
    105       5.8311      0.00000
    106       5.9333      0.00000
    107       6.0976      0.00000
    108       6.2510      0.00000
```

Pattern 2, forward: 21 cycles, energy −291.8489 eV, root mean square force 0.908 eV/Å.

```
 spin component 2
 k-point     2 :       0.2500    0.0833   -0.3333
  band No.  band energies     occupation
     97       1.8871      1.00000
     98       1.9652      1.00000
     99       2.1295      1.00000
    100       2.2328      1.00000
    101       2.3198      1.00000
    102       2.9441      0.99942
    103       4.9992      0.00000
    104       5.4792      0.00000
    105       5.9208      0.00000
    106       6.0090      0.00000
    107       6.2604      0.00000
    108       6.3514      0.00000
 spin component 1
 k-point     3 :       0.0000    0.3333   -0.3333
  band No.  band energies     occupation
     97       2.0179      1.00000
     98       2.1142      1.00000
     99       2.2113      1.00000
    100       2.4003      1.00000
    101       2.5756      1.00000
    102       2.8950      1.00000
    103       4.7443      0.00000
    104       5.5861      0.00000
    105       5.6944      0.00000
    106       5.9564      0.00000
    107       6.0975      0.00000
    108       6.2393      0.00000
```

Pattern 2, reversed: 20 cycles, energy −291.8145 eV, root mean square force 0.845 eV/Å.

```
 spin component 2
 k-point     2 :       0.2500    0.0833   -0.3333
  band No.  band energies     occupation
     97       2.0303      1.00000
     98       2.2075      1.00000
     99       2.3451      1.00000
    100       2.4217      1.00000
    101       2.6324      1.00000
    102       3.2515      0.76610
    103       5.4381      0.00000
    104       5.7233      0.00000
    105       5.8121      0.00000
    106       5.9922      0.00000
    107       6.1142      0.00000
    108       6.2134      0.00000
 spin component 1
 k-point     3 :       0.0000    0.3333   -0.3333
  band No.  band energies     occupation
     97       2.0515      1.00000
     98       2.1245      1.00000
     99       2.3029      1.00000
    100       2.4066      1.00000
    101       2.5255      1.00000
    102       2.6674      1.00000
    103       5.1820      0.00000
    104       5.5979      0.00000
    105       5.7348      0.00000
    106       5.9708      0.00000
    107       6.0656      0.00000
    108       6.1413      0.00000
```

| Pattern | Separation, forward (eV) | Reversed (eV) | Their mean (eV) | Less that at rest (meV) | Valence edge's shift (meV) | Conduction edge's shift (meV) |
| --- | --- | --- | --- | --- | --- | --- |
| 1 | 1.7948 | 1.9689 | 1.8819 | −194.8 | +71.7 | −123.1 |
| 2 | 1.8002 | 1.9305 | 1.8654 | −211.3 | +37.3 | −174.0 |

The mean shift of the gap is −203.1 meV, with a standard error of 8.3 meV over the 2 patterns.

### Wider groups of levels

Displacements also make the edge's levels repel those a little further out. That narrows the gap in the real crystal too, but a supercell holds only a few of those levels, and one that happens to lie close can push far too hard. In a flat band the outermost level is also just that of the site which the displacements favour most. The mean of a wider group, cut off at the widest spacing between 0.15 and 0.35 eV from the edge, has none of these effects among its own levels, real or not, though it keeps those with deeper ones, and may take in other bands that move differently. Its difference from the edge's own shift is counted as an error. In the main supercell the wide groups have 1 and 1 of the valence and conduction levels, whose means lie 2.0764 eV apart at rest. In the small supercell the wide groups have 1 and 1 of the valence and conduction levels, whose means lie 2.0767 eV apart at rest.

| Supercell | T (K) | Pattern | Separation, forward (eV) | Reversed (eV) | Their mean less that at rest (meV) |
| --- | --- | --- | --- | --- | --- |
| Main | 0 | 1 | 1.9045 | 1.7116 | −268.4 |
| Main | 0 | 2 | 1.9688 | 1.8129 | −185.6 |
| Main | 0 | 3 | 2.0575 | 1.8880 | −103.7 |
| Main | 300 | 1 | 1.4734 | 1.4082 | −635.6 |
| Main | 300 | 2 | 1.6924 | 1.5012 | −479.6 |
| Main | 300 | 3 | 1.7874 | 1.7973 | −284.0 |
| Small | 300 | 1 | 1.7948 | 1.9689 | −194.8 |
| Small | 300 | 2 | 1.8002 | 1.9305 | −211.3 |

### The amplitudes against DFT's forces

The displaced supercells also test the amplitudes. DFT's forces F do the work W = −F·u against the displacements u, which for harmonic motion is twice the energy E above rest. So 2E − W/2 is the quadratic part of DFT's energy, which should equal the potential's harmonic energy, and W/2 − E is the quartic part.

| T (K) | Pattern | Potential's harmonic energy (eV) | E, mean of the pair (eV) | W, mean of the pair (eV) | Quadratic part (eV) | Quartic part (eV) |
| --- | --- | --- | --- | --- | --- | --- |
| 0 | 1 | 1.558 | 1.798 | 3.605 | 1.793 | 0.005 |
| 0 | 2 | 1.558 | 1.908 | 3.832 | 1.901 | 0.008 |
| 0 | 3 | 1.558 | 1.876 | 3.747 | 1.878 | −0.002 |
| 300 | 1 | 2.750 | 5.075 | 11.397 | 4.451 | 0.624 |
| 300 | 2 | 2.750 | 5.128 | 11.485 | 4.513 | 0.615 |
| 300 | 3 | 2.750 | 4.221 | 8.767 | 4.058 | 0.163 |

The mean work over twice the potential's mean harmonic energy is r = 1.196 at 0 K and r = 1.918 at 300 K. A ratio above 1, from either part, means that DFT's own amplitudes would be smaller. Their squares, and with them the shift, go as 1/√r at 0 K and nearer to 1/r when warm.

### Along molecular dynamics at 300 K

Harmonic displacements can strain bonds that real motion would keep, both because they run in straight lines and because the potential's modes are laid on DFT's positions, which aren't quite its own. As a check, the main supercell was also run by classical Langevin dynamics in PET-MAD at the static lattice, in steps of 3 fs. Every atom was given a mass of 30 u, which leaves classical averages over positions unchanged. This has the potential's full anharmonicity, and no zero-point motion. The shifts are measured from the potential's own structure at rest, which cancels part of its error in the structure. In DFT that structure lies +6.256 eV from the one used above, with a root mean square force of 0.972 eV/Å, and its levels were:

```
 spin component 2
 k-point     2 :       0.3333   -0.2500    0.1667
  band No.  band energies     occupation
    199       2.2851      1.00000
    200       2.5045      1.00000
    201       2.9643      1.00000
    202       3.1616      1.00000
    203       3.2963      1.00000
    204       3.6163      0.05221
    205       4.9440      0.00000
    206       5.2035      0.00000
    207       5.3680      0.00000
    208       5.3892      0.00000
    209       5.4926      0.00000
    210       5.5372      0.00000
 spin component 1
 k-point     3 :       0.3333    0.0000   -0.3333
  band No.  band energies     occupation
    199       2.7592      1.00000
    200       2.8408      1.00000
    201       2.8633      1.00000
    202       3.0264      1.00000
    203       3.0386      1.00000
    204       3.2599      1.00000
    205       4.7353      0.00000
    206       5.0419      0.00000
    207       5.0540      0.00000
    208       5.0852      0.00000
    209       5.2250      0.00000
    210       5.2766      0.00000
```

Its gap is 1.1190 eV, −957.4 meV from that of DFT's structure. As above, the valence edge is the mean of 1 and the conduction edge of 1 of its levels, and their separation is 4.7353 − 3.6163 = 1.1190 eV.

Snapshot 1, at 3 ps:

```
 spin component 2
 k-point     2 :       0.3333   -0.2500    0.1667
  band No.  band energies     occupation
    199       2.8074      1.00000
    200       2.8472      1.00000
    201       2.9415      1.00000
    202       3.1472      1.00000
    203       3.2765      1.00000
    204       3.5246      1.00000
    205       3.7549      0.00000
    206       3.8975      0.00000
    207       4.4582      0.00000
    208       4.9240      0.00000
    209       5.0870      0.00000
    210       5.3100      0.00000
 spin component 1
 k-point     3 :       0.3333    0.0000   -0.3333
  band No.  band energies     occupation
    199       2.4830      1.00000
    200       2.8281      1.00000
    201       2.8584      1.00000
    202       2.9055      1.00000
    203       3.0376      1.00000
    204       3.1759      1.00000
    205       3.3981      0.00000
    206       3.9317      0.00000
    207       4.5720      0.00000
    208       4.7774      0.00000
    209       5.2445      0.00000
    210       5.3132      0.00000
```

Snapshot 2, at 4.2 ps:

```
 spin component 2
 k-point     2 :       0.3333   -0.2500    0.1667
  band No.  band energies     occupation
    199       2.8096      1.00000
    200       2.8658      1.00000
    201       2.9488      1.00000
    202       3.1953      1.00000
    203       3.4089      1.00000
    204       3.5162      1.00000
    205       4.2303      0.00000
    206       4.3348      0.00000
    207       4.7590      0.00000
    208       5.0162      0.00000
    209       5.1201      0.00000
    210       5.2504      0.00000
 spin component 1
 k-point     3 :       0.3333    0.0000   -0.3333
  band No.  band energies     occupation
    199       2.6833      1.00000
    200       2.9310      1.00000
    201       2.9497      1.00000
    202       3.1859      1.00000
    203       3.3968      1.00000
    204       3.5210      1.00000
    205       3.6692      0.00000
    206       4.1048      0.00000
    207       4.6508      0.00000
    208       4.8820      0.00000
    209       5.0481      0.00000
    210       5.2840      0.00000
```

Snapshot 3, at 5.4 ps:

```
 spin component 2
 k-point     2 :       0.3333   -0.2500    0.1667
  band No.  band energies     occupation
    199       2.7563      1.00000
    200       2.8304      1.00000
    201       2.9091      1.00000
    202       3.1783      1.00000
    203       3.3859      1.00000
    204       3.6537      1.00000
    205       4.0680      0.00000
    206       4.5859      0.00000
    207       4.8700      0.00000
    208       4.9787      0.00000
    209       5.1725      0.00000
    210       5.2984      0.00000
 spin component 1
 k-point     3 :       0.3333    0.0000   -0.3333
  band No.  band energies     occupation
    199       2.6963      1.00000
    200       2.9578      1.00000
    201       3.0504      1.00000
    202       3.2025      1.00000
    203       3.4667      1.00000
    204       3.6178      1.00000
    205       3.8310      0.00000
    206       4.3305      0.00000
    207       4.4681      0.00000
    208       4.6024      0.00000
    209       5.1542      0.00000
    210       5.2876      0.00000
```

Snapshot 4, at 6.6 ps:

```
 spin component 2
 k-point     2 :       0.3333   -0.2500    0.1667
  band No.  band energies     occupation
    199       2.6543      1.00000
    200       2.7437      1.00000
    201       3.0363      1.00000
    202       3.2343      1.00000
    203       3.5077      1.00000
    204       3.6757      1.00000
    205       3.9871      0.00000
    206       4.6023      0.00000
    207       4.8169      0.00000
    208       4.9098      0.00000
    209       4.9973      0.00000
    210       5.3542      0.00000
 spin component 1
 k-point     3 :       0.3333    0.0000   -0.3333
  band No.  band energies     occupation
    199       2.7375      1.00000
    200       2.8298      1.00000
    201       2.9112      1.00000
    202       3.0130      1.00000
    203       3.2057      1.00000
    204       3.7123      0.89835
    205       3.7613      0.01423
    206       4.4936      0.00000
    207       4.7030      0.00000
    208       4.8251      0.00000
    209       5.0869      0.00000
    210       5.1905      0.00000
```

Snapshot 5, at 7.8 ps:

```
 spin component 2
 k-point     2 :       0.3333   -0.2500    0.1667
  band No.  band energies     occupation
    199       2.7390      1.00000
    200       2.9447      1.00000
    201       3.0094      1.00000
    202       3.1926      1.00000
    203       3.4937      1.00000
    204       3.6382      1.00000
    205       3.9975      0.00000
    206       4.6956      0.00000
    207       4.9941      0.00000
    208       5.0481      0.00000
    209       5.1867      0.00000
    210       5.2911      0.00000
 spin component 1
 k-point     3 :       0.3333    0.0000   -0.3333
  band No.  band energies     occupation
    199       2.7693      1.00000
    200       2.7955      1.00000
    201       3.0509      1.00000
    202       3.1459      1.00000
    203       3.3048      1.00000
    204       3.5378      0.98737
    205       3.6321      0.00000
    206       4.5088      0.00000
    207       4.7373      0.00000
    208       4.8456      0.00000
    209       4.9169      0.00000
    210       4.9787      0.00000
```

Snapshot 6, at 9 ps:

```
 spin component 2
 k-point     2 :       0.3333   -0.2500    0.1667
  band No.  band energies     occupation
    199       2.7288      1.00000
    200       2.7987      1.00000
    201       2.9382      1.00000
    202       3.3628      1.00000
    203       3.4714      1.00000
    204       3.5889      1.00000
    205       3.8869      0.00000
    206       4.7816      0.00000
    207       4.9188      0.00000
    208       4.9943      0.00000
    209       5.0519      0.00000
    210       5.1666      0.00000
 spin component 1
 k-point     3 :       0.3333    0.0000   -0.3333
  band No.  band energies     occupation
    199       2.6737      1.00000
    200       2.8627      1.00000
    201       3.0169      1.00000
    202       3.0893      1.00000
    203       3.1866      1.00000
    204       3.4443      1.00000
    205       3.6499      0.00000
    206       4.4441      0.00000
    207       4.6298      0.00000
    208       4.8035      0.00000
    209       4.9437      0.00000
    210       5.1719      0.00000
```

Snapshot 7, at 10.2 ps:

```
 spin component 2
 k-point     2 :       0.3333   -0.2500    0.1667
  band No.  band energies     occupation
    199       2.7527      1.00000
    200       2.9575      1.00000
    201       3.0256      1.00000
    202       3.3168      1.00000
    203       3.5525      1.00000
    204       3.6920      1.00000
    205       3.9631      0.00000
    206       4.7862      0.00000
    207       4.8962      0.00000
    208       5.1010      0.00000
    209       5.2452      0.00000
    210       5.3309      0.00000
 spin component 1
 k-point     3 :       0.3333    0.0000   -0.3333
  band No.  band energies     occupation
    199       2.7000      1.00000
    200       2.7970      1.00000
    201       2.9120      1.00000
    202       3.0604      1.00000
    203       3.3708      1.00000
    204       3.4815      1.00000
    205       3.5961      0.00052
    206       4.3269      0.00000
    207       4.6136      0.00000
    208       4.8385      0.00000
    209       5.0008      0.00000
    210       5.0916      0.00000
```

Snapshot 8, at 11.4 ps:

```
 spin component 2
 k-point     2 :       0.3333   -0.2500    0.1667
  band No.  band energies     occupation
    199       2.6462      1.00000
    200       2.6958      1.00000
    201       2.9641      1.00000
    202       3.0366      1.00000
    203       3.4225      1.00000
    204       3.6623      1.00000
    205       3.8572      0.00000
    206       4.2989      0.00000
    207       4.9275      0.00000
    208       5.1396      0.00000
    209       5.2310      0.00000
    210       5.3257      0.00000
 spin component 1
 k-point     3 :       0.3333    0.0000   -0.3333
  band No.  band energies     occupation
    199       2.6330      1.00000
    200       2.7373      1.00000
    201       2.7787      1.00000
    202       3.0899      1.00000
    203       3.2309      1.00000
    204       3.2976      0.99887
    205       3.3821      0.00178
    206       4.0721      0.00000
    207       4.4321      0.00000
    208       4.9050      0.00000
    209       5.0055      0.00000
    210       5.1163      0.00000
```

| Snapshot | Potential's energy above rest (eV) | DFT's (eV) | Valence edge (eV) | Conduction edge (eV) | Shift of their separation (meV) | The same by the wide groups (meV) |
| --- | --- | --- | --- | --- | --- | --- |
| 1 | 1.517 | 5.692 | 3.5246 | 3.3981 | −1245.5 | −1245.5 |
| 2 | 1.318 | 5.706 | 3.5162 | 3.6692 | −966.0 | −966.0 |
| 3 | 1.661 | 6.525 | 3.6537 | 3.8310 | −941.7 | −941.7 |
| 4 | 1.946 | 5.701 | 3.6757 | 3.7613 | −1033.4 | −1033.4 |
| 5 | 1.318 | 5.758 | 3.6382 | 3.6321 | −1125.1 | −1125.1 |
| 6 | 1.990 | 7.753 | 3.5889 | 3.6499 | −1058.0 | −1058.0 |
| 7 | 1.479 | 6.758 | 3.6920 | 3.5961 | −1214.9 | −1214.9 |
| 8 | 1.432 | 5.448 | 3.6623 | 3.3821 | −1399.2 | −1399.2 |

The mean shift is −1123.0 meV, with a standard error of 55.0 meV over the 8 snapshots. The wide groups, of 1 and 1 levels, give −1123.0 meV, and that difference, the standard error and the difference between the two gaps at rest make an error bar of 959.0 meV in quadrature. DFT's mean energy above rest is 3.90 times the potential's. In the snapshots the root mean square displacements along one axis are 25.8 pm for O, 15.4 pm for Si, 27.8 pm for S and 29.6 pm for Mn, and the farthest that any atom lies from its site is 2.01 Å.

### Polar waves longer than the supercell

A periodic supercell holds no wave longer than itself, and so misses the long-range field of those longitudinal optical phonons, which binds a free electron and a free hole. That part is added by Fröhlich's model, to lowest order, over a sphere of wave vectors with the volume of the supercell's zone. Its radius is q = (6π²/1364)^(1/3) = 0.3515 Å⁻¹. A phonon of energy ħω and strength s moves an edge of mass m into the gap by s (e²k/π) [(n + 1) arctan(q/k) + (n/2) ln|(q − k)/(q + k)|], where k = √(2mω/ħ), n is its Bose occupation and e² = 14.400 eV Å. The second term, for absorption, works against the first, so this part need not grow on warming. Its singularity at q = k is rounded off over a tenth of k.

The phonons and strengths are the poles of the inverse of the direction-averaged permittivity, from this structure's Born charges, modes at Γ and electronic permittivity, ε∞ = 4.125. Those three are taken from the calculation of the permittivity and Born charges, by perturbation theory and finite displacements. The strengths add up to 0.0934, which is 1/ε∞ less the inverse of the static permittivity. The bands' curvatures are second differences of VASP's r²SCAN levels in the relaxed structure, at each edge and 0.05 Å⁻¹ to either side of it:

| Inverse mass (1/mₑ) | Along x | Along y | Along z |
| --- | --- | --- | --- |
| Holes | 0.777 | 0.882 | 1.081 |
| Electrons | 0.252 | 1.354 | 0.262 |

The masses are the inverses of these. The formula is averaged over 400 directions d, along each of which the inverse mass is the sum of d²/m over x, y and z. Those masses are from a run without a U that started from parallel spins, and the permittivity has its own calculation's spin order and U, so they need not be of the supercell's electronic state.

| Phonon (meV) | Strength s | Hole at 0 K (meV) | Electron at 0 K (meV) | Hole at 300 K (meV) | Electron at 300 K (meV) |
| --- | --- | --- | --- | --- | --- |
| 5.99 | 0.0003 | 0.1 | 0.1 | 0.4 | 0.5 |
| 8.14 | 0.0007 | 0.2 | 0.3 | 0.8 | 1.0 |
| 9.16 | 0.0118 | 4.0 | 5.1 | 12.3 | 15.2 |
| 11.07 | 0.0008 | 0.3 | 0.4 | 0.7 | 0.9 |
| 11.83 | 0.0004 | 0.1 | 0.2 | 0.3 | 0.4 |
| 12.85 | 0.0024 | 0.9 | 1.2 | 2.2 | 2.6 |
| 13.70 | 0.0034 | 1.4 | 1.7 | 3.0 | 3.7 |
| 14.03 | 0.0018 | 0.7 | 0.9 | 1.6 | 1.9 |
| 15.16 | 0.0015 | 0.6 | 0.8 | 1.3 | 1.6 |
| 17.72 | 0.0011 | 0.5 | 0.6 | 0.9 | 1.1 |
| 18.44 | 0.0004 | 0.2 | 0.2 | 0.3 | 0.4 |
| 19.11 | 0.0002 | 0.1 | 0.1 | 0.2 | 0.2 |
| 19.65 | 0.0002 | 0.1 | 0.1 | 0.2 | 0.2 |
| 22.74 | 0.0011 | 0.6 | 0.7 | 0.9 | 1.1 |
| 23.09 | 0.0027 | 1.4 | 1.7 | 2.2 | 2.6 |
| 24.81 | 0.0006 | 0.3 | 0.4 | 0.5 | 0.5 |
| 27.69 | 0.0015 | 0.8 | 1.0 | 1.1 | 1.4 |
| 28.23 | 0.0005 | 0.3 | 0.3 | 0.4 | 0.5 |
| 28.59 | 0.0007 | 0.4 | 0.5 | 0.5 | 0.7 |
| 29.89 | 0.0008 | 0.4 | 0.6 | 0.6 | 0.7 |
| 31.07 | 0.0035 | 2.0 | 2.4 | 2.6 | 3.1 |
| 33.59 | 0.0012 | 0.7 | 0.9 | 0.9 | 1.1 |
| 35.34 | 0.0036 | 2.2 | 2.7 | 2.8 | 3.3 |
| 36.40 | 0.0034 | 2.1 | 2.5 | 2.6 | 3.0 |
| 38.30 | 0.0052 | 3.2 | 3.9 | 3.9 | 4.6 |
| 40.01 | 0.0016 | 1.0 | 1.2 | 1.2 | 1.4 |
| 43.40 | 0.0019 | 1.2 | 1.5 | 1.4 | 1.7 |
| 46.64 | 0.0004 | 0.3 | 0.3 | 0.3 | 0.3 |
| 51.37 | 0.0013 | 0.9 | 1.1 | 1.0 | 1.2 |
| 54.91 | 0.0045 | 3.2 | 3.8 | 3.5 | 4.0 |
| 57.96 | 0.0005 | 0.3 | 0.4 | 0.4 | 0.4 |
| 58.63 | 0.0036 | 2.6 | 3.2 | 2.9 | 3.3 |
| 63.78 | 0.0020 | 1.5 | 1.8 | 1.6 | 1.9 |
| 64.79 | 0.0031 | 2.3 | 2.8 | 2.5 | 2.9 |
| 67.16 | 0.0026 | 2.0 | 2.4 | 2.1 | 2.4 |
| 68.29 | 0.0022 | 1.7 | 2.0 | 1.7 | 2.0 |
| 70.01 | 0.0051 | 4.0 | 4.7 | 4.1 | 4.8 |
| 75.80 | 0.0084 | 6.7 | 7.9 | 6.9 | 8.0 |
| 83.36 | 0.0007 | 0.6 | 0.7 | 0.6 | 0.7 |
| 136.48 | 0.0060 | 5.8 | 6.6 | 5.8 | 6.6 |
| Sum | 0.0934 | 57.4 | 69.6 | 79.0 | 93.9 |

Both edges move into the gap, so its shift is minus their sum. A band isn't parabolic over the whole sphere, so the sum is repeated with every mass halved and doubled, and the larger change is its error bar.

| T (K) | Shift of the gap (meV) | With the masses halved | Doubled | Error bar |
| --- | --- | --- | --- | --- |
| 0 | −126.9 | −97.9 | −159.3 | 32.4 |
| 300 | −173.0 | −135.4 | −210.0 | 37.5 |

Fröhlich's coupling constant, the sum of s e²k/2ħω averaged over directions, is 2.10 for holes and 2.82 for electrons with these masses. The carriers' calculation uses its own bands' thermally averaged masses and one effective phonon, so its constants differ.

### Thermal expansion

The supercells keep the static lattice. In the calculation of compression and biaxial strain, VASP's relaxations under pressure changed this polymorph's gap by dE/d ln V = 3.83 eV. The calculation of thermal expansion and heat capacity works to first order in the phonons' Grüneisen tensors, in the structure search's learned potential, which isn't PET-MAD. It gave the volume's expansion coefficient, in 10⁻⁶/K, as 22.1 at 100 K, 29.5 at 200 K and 32.3 at 300 K. That is joined by straight lines from zero at 0 K and integrated. This leaves out the expansion by zero-point motion, and takes the cell to swell in the shape in which it shrinks under pressure.

| T (K) | ΔV/V | Shift of the gap (meV) |
| --- | --- | --- |
| 300 | 0.00677 | 3.83 eV × 0.00677 = +26.0 |

### Error bars and the sum

The sampling error is the standard error over the patterns. The error from the choice of levels is the difference from the wide groups' mean shifts, of −185.9 meV at 0 K and −466.4 meV at 300 K. The error from the size is the difference between the two supercells' wide groups at 300 K, |−466.4 − (−203.1)| = 263.3 meV, or that difference's standard error of 102.0 meV if it is more. It includes the smaller supercell's sampling noise and its coarser sum over the electrons' wave vectors, and tests no direction in which the two are equally long. At another temperature it is multiplied by the ratio of the wide groups' shifts, capped at 2. The error from the amplitudes is the shift times |1/√r − 1| at 0 K, and times |1/r − 1| above.

| T (K) | Sampling (meV) | Choice of levels (meV) | Supercell's size, by the wider groups (meV) | Amplitudes (meV) | In quadrature (meV) | DFT's restoring work over the harmonic one |
| --- | --- | --- | --- | --- | --- | --- |
| 0 | 47.5 | 0.0 | 104.9 | 15.9 | 116.3 | 1.20 |
| 300 | 101.7 | 0.0 | 263.3 | 223.3 | 359.9 | 1.92 |

The parts add up as follows, and their bars in quadrature.

| T (K) | In the supercell (meV) | By longer polar waves (meV) | By expansion (meV) | In all (meV) |
| --- | --- | --- | --- | --- |
| 0 | −186 ± 116 | −127 ± 32 | 0 | −313 ± 121 |
| 300, with strained bonds | −466 ± 360 | −173 ± 38 | +26 | −613 ± 362 |
| 300, by classical dynamics | −1123 ± 959 | −173 ± 38 | +26 | −1270 ± 960 |

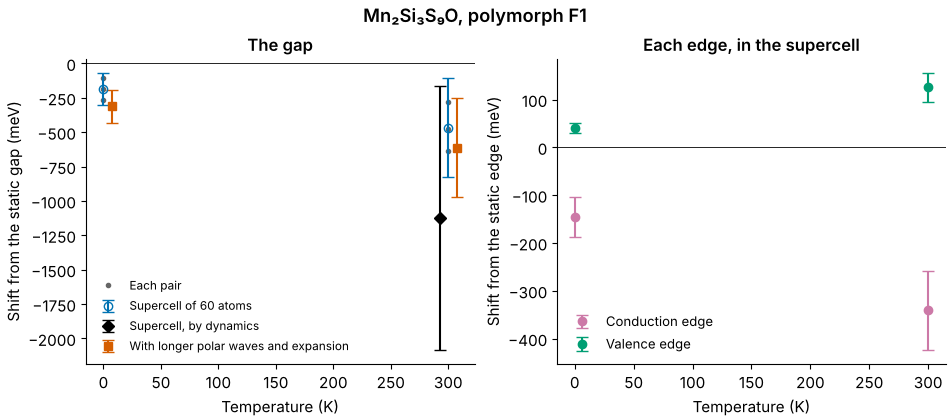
The gap's shift from its value with the atoms at rest, with its error bars (left), and each edge's shift in the main supercell, with its standard error (right). Points of one temperature are set a little apart. The diamond is measured from the potential's own structure at rest. The harmonic points at 300 K have strained bonds.

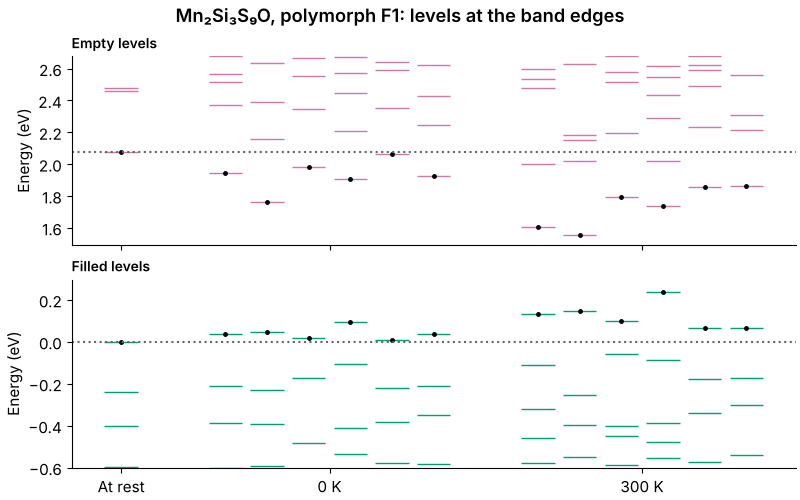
The levels at each band edge's wave vector in the main supercell, at rest and in each displaced arrangement that is used, measured from the highest filled level at rest. Black dots are the means that stand for the edges, and the dotted lines are those at rest.

### Limits

At 600 K fewer than two pairs of runs finished with their moments kept, so the results have no harmonic row there, and a lone pair's shift isn't used.

No bar covers the functional's error in the coupling, or the error of the expansion's part. Self-trapping, spin disorder and spin–orbit coupling are left out. Each edge is followed at one wave vector and in one spin, and another may pass it.

The phonons are those of the potential's own structure, whose atoms lie up to 0.36 Å from DFT's.

At 300 K DFT's restoring work is over 1.25 times the harmonic one. The amplitudes' error is then one-sided, towards a smaller shift. Rows where it is over 1.5 times are marked as strained. At 300 K the most shortened contact, S–Mn, closes from 2.56 to 1.86 Å.

The row by dynamics has 8 snapshots of the potential's anharmonic motion, in which DFT's energy above rest is 3.90 times the potential's and atoms lie up to 2.01 Å from their sites. It is measured from the potential's own structure, whose gap is 1.119 eV and on which DFT's root mean square force is 0.97 eV/Å, so its edges need not be the same states. Its bar covers that gap's difference from DFT's structure's, sampling and the choice of levels. It lacks the supercell's zero-point motion, so it can't be set against the row at 0 K.

The longer polar waves' part is for a free electron and a free hole, and would be smaller for a bound pair. Its bar is from halving and doubling the masses. They come from a run without a U that started from parallel spins, so this state's own may lie outside that range.

The expansion by zero-point motion is left out.

The harmonic row at 300 K has strained bonds and the one by dynamics has its limits above, so neither is preferred, and their difference is a further measure of the error.

### Wall time and hardware

Phonons by finite displacements in PET-MAD, supercells of 60 and 30 atoms: 90 s of wall time on 16 virtual x86-64 CPUs (Intel(R) Xeon(R) Processor @ 2.80GHz), loading included
Molecular dynamics in PET-MAD, 60 atoms, 3800 steps: 454 s of wall time on 16 virtual x86-64 CPUs (AMD EPYC), loading included

## Molecular dynamics of Mn2Si3S9O, polymorph F1

Classical molecular dynamics in a learned interatomic potential, by velocity Verlet with stochastic rescaling of the velocities and of the cell, which sample the constant-temperature, constant-pressure ensemble. It asks whether the structure survives heat, where it melts, and how its atoms move. The nuclei are classical, which overstates the heat capacity and the expansion of light or stiffly bound atoms near room temperature, and understates their motion. The potential has no explicit electrons or spins. The runs last tens of picoseconds in small boxes, so surviving them shows that nothing happens quickly, and says nothing of slow decomposition.

Polymorph F1 has several orderings. Only F1-1 was run, and it stands for orderings that have 100% of the weight at 300 K. No run is long enough for the orderings to come to equilibrium, so each keeps the one that it began with unless atoms are seen to move.

### The box

Relaxed again in the learned potential, the cell has 15 atoms, with a = 6.774, b = 7.048 and c = 8.096 Å, α = 101.9°, β = 97.1° and γ = 111.8°. Its volume is 22.825 Å³ per atom, 0.4% more than in r²SCAN+rVV10. This is the smallest cell with its shortest edges, and all directions below refer to it.

| Atom | Element | x | y | z |
| --- | --- | --- | --- | --- |
| 1 | O | 0.3544 | 0.9541 | 0.3676 |
| 2 | Si | 0.2661 | 0.8563 | 0.5200 |
| 3 | Si | 0.5058 | 0.0415 | 0.2368 |
| 4 | Si | 0.1936 | 0.1068 | 0.9270 |
| 5 | S | 0.9169 | 0.7103 | 0.4292 |
| 6 | S | 0.4261 | 0.2818 | 0.1649 |
| 7 | S | 0.9772 | 0.8023 | 0.9185 |
| 8 | S | 0.4018 | 0.1342 | 0.7413 |
| 9 | S | 0.8441 | 0.2012 | 0.3703 |
| 10 | S | 0.5046 | 0.7860 | 0.0525 |
| 11 | S | 0.3873 | 0.6407 | 0.5822 |
| 12 | S | 0.9886 | 0.2648 | 0.8920 |
| 13 | S | 0.8263 | 0.4566 | 0.5370 |
| 14 | Mn | 0.6752 | 0.9236 | 0.8268 |
| 15 | Mn | 0.1688 | 0.5867 | 0.8109 |

It was repeated 3×3×2 times, which gives 270 atoms and a box 15.4 Å wide at its narrowest. The time step was 2 fs, set by the lightest atom.

### Heating until it flows

Three independent runs began at 100 K and were heated at 20 K/ps at zero pressure, with the cell free to change size and shape. The first run's table has every element. Each row is a mean over 2 ps. An element's order is the projection of its 20 strongest Bragg amplitudes on those of the crystal at rest, Re Σ F(hkl) F₀(hkl)* / Σ |F₀(hkl)|². Vibration lowers it gently, and melting takes it to 0. Its move is the mean squared shift, in Å², of its atoms' mean positions since two rows before. The order counts as lost from where its mean over the atoms stays under 0.25, which sliding layers or turning groups can bring about too. The box flows from where every element's move stays over 1.5 Å².

| T (K) | Enthalpy (meV/atom) | V (Å³/atom) | O order | Si order | S order | Mn order | Mean order | O move | Si move | S move | Mn move |
| --- | --- | --- | --- | --- | --- | --- | --- | --- | --- | --- | --- |
| 120 | 0.0 | 22.804 | 0.99 | 0.99 | 0.98 | 0.99 | 0.98 | 0.00 | 0.00 | 0.00 | 0.00 |
| 160 | 9.7 | 22.837 | 0.99 | 0.99 | 0.97 | 0.98 | 0.98 | 0.00 | 0.00 | 0.00 | 0.00 |
| 200 | 21.1 | 22.984 | 0.98 | 0.98 | 0.96 | 0.98 | 0.97 | 0.00 | 0.00 | 0.00 | 0.00 |
| 240 | 31.6 | 22.953 | 0.98 | 0.98 | 0.95 | 0.97 | 0.96 | 0.00 | 0.00 | 0.00 | 0.00 |
| 280 | 41.5 | 22.994 | 0.97 | 0.97 | 0.94 | 0.97 | 0.95 | 0.00 | 0.00 | 0.00 | 0.00 |
| 320 | 52.0 | 23.140 | 0.97 | 0.97 | 0.93 | 0.96 | 0.94 | 0.00 | 0.00 | 0.00 | 0.00 |
| 360 | 61.6 | 23.080 | 0.97 | 0.97 | 0.92 | 0.96 | 0.94 | 0.00 | 0.00 | 0.00 | 0.00 |
| 400 | 71.4 | 23.074 | 0.96 | 0.96 | 0.92 | 0.96 | 0.93 | 0.00 | 0.00 | 0.00 | 0.00 |
| 440 | 83.8 | 23.032 | 0.96 | 0.95 | 0.90 | 0.95 | 0.92 | 0.00 | 0.00 | 0.00 | 0.00 |
| 480 | 94.1 | 23.141 | 0.96 | 0.95 | 0.90 | 0.95 | 0.92 | 0.01 | 0.00 | 0.01 | 0.00 |
| 520 | 104.4 | 23.060 | 0.95 | 0.95 | 0.89 | 0.94 | 0.91 | 0.00 | 0.00 | 0.01 | 0.00 |
| 560 | 108.9 | 23.177 | 0.96 | 0.95 | 0.89 | 0.94 | 0.91 | 0.00 | 0.00 | 0.00 | 0.00 |
| 600 | 128.4 | 23.442 | 0.96 | 0.95 | 0.88 | 0.94 | 0.90 | 0.01 | 0.00 | 0.01 | 0.01 |
| 640 | 136.0 | 23.384 | 0.94 | 0.94 | 0.87 | 0.93 | 0.90 | 0.00 | 0.00 | 0.01 | 0.01 |
| 680 | 144.6 | 23.029 | 0.94 | 0.94 | 0.87 | 0.93 | 0.90 | 0.00 | 0.00 | 0.01 | 0.00 |
| 720 | 163.1 | 23.135 | 0.94 | 0.94 | 0.85 | 0.92 | 0.88 | 0.00 | 0.00 | 0.01 | 0.01 |
| 760 | 176.5 | 23.509 | 0.93 | 0.93 | 0.84 | 0.91 | 0.87 | 0.01 | 0.00 | 0.01 | 0.01 |
| 800 | 184.4 | 23.145 | 0.93 | 0.92 | 0.83 | 0.91 | 0.87 | 0.02 | 0.01 | 0.02 | 0.01 |
| 840 | 188.2 | 23.328 | 0.92 | 0.91 | 0.82 | 0.90 | 0.86 | 0.01 | 0.01 | 0.02 | 0.01 |
| 880 | 199.0 | 23.418 | 0.93 | 0.93 | 0.83 | 0.91 | 0.87 | 0.02 | 0.01 | 0.01 | 0.01 |
| 920 | 207.4 | 23.408 | 0.92 | 0.92 | 0.81 | 0.88 | 0.85 | 0.01 | 0.01 | 0.02 | 0.01 |
| 960 | 221.0 | 23.738 | 0.92 | 0.92 | 0.81 | 0.88 | 0.85 | 0.01 | 0.01 | 0.01 | 0.01 |
| 1000 | 235.5 | 23.653 | 0.92 | 0.90 | 0.79 | 0.87 | 0.83 | 0.02 | 0.01 | 0.03 | 0.02 |
| 1040 | 248.4 | 23.754 | 0.91 | 0.90 | 0.77 | 0.88 | 0.82 | 0.02 | 0.01 | 0.02 | 0.02 |
| 1080 | 258.3 | 23.699 | 0.90 | 0.89 | 0.76 | 0.87 | 0.81 | 0.03 | 0.01 | 0.03 | 0.03 |
| 1120 | 270.2 | 24.069 | 0.89 | 0.89 | 0.75 | 0.86 | 0.80 | 0.03 | 0.01 | 0.03 | 0.03 |
| 1160 | 275.6 | 23.815 | 0.91 | 0.90 | 0.78 | 0.86 | 0.82 | 0.03 | 0.01 | 0.02 | 0.03 |
| 1200 | 289.0 | 23.494 | 0.89 | 0.90 | 0.76 | 0.86 | 0.81 | 0.03 | 0.01 | 0.02 | 0.02 |
| 1240 | 304.0 | 23.522 | 0.85 | 0.87 | 0.72 | 0.84 | 0.78 | 0.04 | 0.01 | 0.03 | 0.04 |
| 1280 | 312.9 | 23.750 | 0.89 | 0.88 | 0.73 | 0.84 | 0.78 | 0.03 | 0.01 | 0.02 | 0.04 |
| 1320 | 314.3 | 23.644 | 0.87 | 0.86 | 0.72 | 0.83 | 0.77 | 0.03 | 0.01 | 0.02 | 0.04 |
| 1360 | 347.0 | 23.811 | 0.89 | 0.87 | 0.71 | 0.81 | 0.77 | 0.03 | 0.01 | 0.04 | 0.05 |
| 1400 | 347.1 | 24.229 | 0.88 | 0.85 | 0.68 | 0.81 | 0.75 | 0.02 | 0.01 | 0.03 | 0.03 |
| 1440 | 369.2 | 24.086 | 0.87 | 0.85 | 0.67 | 0.77 | 0.73 | 0.02 | 0.01 | 0.03 | 0.06 |
| 1480 | 370.5 | 24.356 | 0.86 | 0.84 | 0.66 | 0.77 | 0.72 | 0.03 | 0.02 | 0.04 | 0.05 |
| 1520 | 391.7 | 24.283 | 0.83 | 0.84 | 0.66 | 0.77 | 0.72 | 0.04 | 0.01 | 0.04 | 0.09 |
| 1560 | 405.4 | 24.081 | 0.84 | 0.82 | 0.62 | 0.70 | 0.69 | 0.05 | 0.02 | 0.07 | 0.32 |
| 1600 | 414.6 | 24.387 | 0.82 | 0.80 | 0.61 | 0.68 | 0.67 | 0.04 | 0.04 | 0.06 | 0.55 |
| 1640 | 414.3 | 24.199 | 0.82 | 0.79 | 0.59 | 0.71 | 0.66 | 0.10 | 0.04 | 0.08 | 0.28 |
| 1680 | 436.6 | 24.849 | 0.84 | 0.80 | 0.57 | 0.72 | 0.66 | 0.07 | 0.06 | 0.07 | 0.54 |
| 1720 | 456.2 | 24.168 | 0.83 | 0.81 | 0.60 | 0.72 | 0.67 | 0.11 | 0.05 | 0.10 | 0.14 |
| 1760 | 471.7 | 24.419 | 0.82 | 0.80 | 0.59 | 0.68 | 0.66 | 0.07 | 0.04 | 0.11 | 0.91 |
| 1800 | 475.7 | 24.249 | 0.83 | 0.80 | 0.58 | 0.67 | 0.66 | 0.08 | 0.03 | 0.11 | 0.70 |
| 1840 | 486.6 | 24.381 | 0.80 | 0.77 | 0.54 | 0.64 | 0.62 | 0.10 | 0.04 | 0.11 | 0.45 |
| 1880 | 509.6 | 24.276 | 0.79 | 0.76 | 0.51 | 0.54 | 0.58 | 0.13 | 0.07 | 0.26 | 1.68 |
| 1920 | 571.0 | 24.788 | 0.72 | 0.61 | 0.38 | 0.43 | 0.46 | 0.28 | 0.38 | 0.69 | 2.53 |
| 1960 | 570.6 | 25.545 | 0.73 | 0.59 | 0.35 | 0.40 | 0.43 | 0.48 | 0.50 | 1.04 | 3.38 |
| 2000 | 612.0 | 25.111 | 0.61 | 0.41 | 0.24 | 0.27 | 0.30 | 0.91 | 0.91 | 2.05 | 4.51 |
| 2040 | 659.6 | 25.787 | 0.40 | 0.14 | 0.10 | 0.10 | 0.13 | 2.04 | 2.32 | 3.86 | 10.43 |
| 2080 | 680.3 | 26.125 | 0.28 | 0.10 | 0.02 | 0.02 | 0.06 | 2.49 | 2.84 | 4.43 | 12.64 |
| 2120 | 702.6 | 27.047 | 0.22 | 0.05 | 0.01 | 0.01 | 0.03 | 2.34 | 2.66 | 5.02 | 13.77 |
| 2160 | 728.9 | 28.038 | 0.08 | 0.03 | 0.00 | 0.01 | 0.01 | 7.27 | 6.91 | 9.85 | 18.46 |
| 2200 | 725.2 | 28.340 | 0.07 | 0.03 | 0.01 | 0.01 | 0.02 | 9.57 | 7.76 | 11.50 | 18.47 |
| 2240 | 748.6 | 28.310 | 0.03 | -0.01 | 0.00 | -0.01 | 0.00 | 4.85 | 4.61 | 11.16 | 15.65 |
| 2280 | 786.2 | 28.142 | 0.01 | 0.00 | 0.01 | -0.01 | 0.00 | 7.04 | 7.01 | 12.02 | 19.30 |

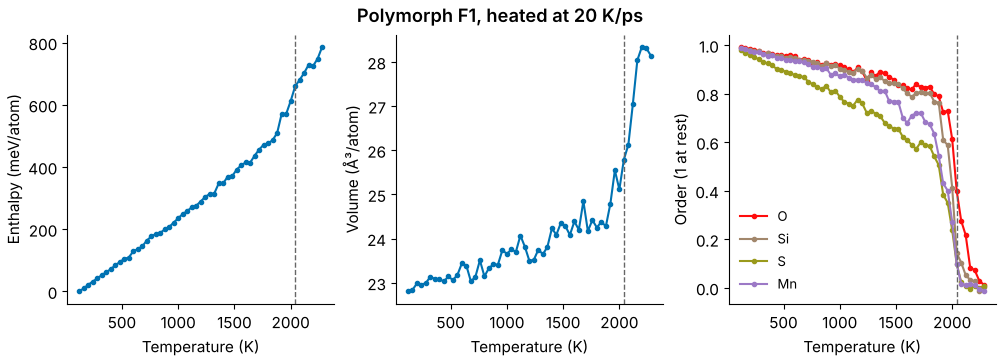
The enthalpy (from the first point), volume and each element's order as polymorph F1 is heated at 20 K/ps in the learned potential. The dashed line, at 2040 K, is where the order's mean over the atoms falls under 0.25 for good.

Heated at 20 K/ps, the crystal lost its order at about 2040 K and flowed from there. A perfect crystal with no surface superheats at this rate, so it would melt below where it flowed.

Another run, with the order's mean over the atoms, and the least move among the elements:

| T (K) | Enthalpy (meV/atom) | V (Å³/atom) | Mean order | Move |
| --- | --- | --- | --- | --- |
| 120 | 0.0 | 22.984 | 0.98 | 0.00 |
| 160 | 9.4 | 22.800 | 0.97 | 0.00 |
| 200 | 18.5 | 22.757 | 0.97 | 0.00 |
| 240 | 29.7 | 22.877 | 0.96 | 0.00 |
| 280 | 41.2 | 22.956 | 0.95 | 0.00 |
| 320 | 51.4 | 22.963 | 0.94 | 0.00 |
| 360 | 63.2 | 22.858 | 0.94 | 0.00 |
| 400 | 73.7 | 23.189 | 0.93 | 0.00 |
| 440 | 82.3 | 23.472 | 0.92 | 0.00 |
| 480 | 97.9 | 23.401 | 0.92 | 0.00 |
| 520 | 103.7 | 23.482 | 0.91 | 0.00 |
| 560 | 116.6 | 23.419 | 0.91 | 0.00 |
| 600 | 128.5 | 23.192 | 0.90 | 0.00 |
| 640 | 136.2 | 23.411 | 0.90 | 0.00 |
| 680 | 145.6 | 23.394 | 0.88 | 0.00 |
| 720 | 160.3 | 23.254 | 0.87 | 0.00 |
| 760 | 172.0 | 23.608 | 0.86 | 0.01 |
| 800 | 184.7 | 23.414 | 0.85 | 0.01 |
| 840 | 187.0 | 23.332 | 0.85 | 0.00 |
| 880 | 206.1 | 23.463 | 0.85 | 0.01 |
| 920 | 220.0 | 23.287 | 0.83 | 0.01 |
| 960 | 222.8 | 23.617 | 0.85 | 0.00 |
| 1000 | 244.0 | 23.596 | 0.84 | 0.01 |
| 1040 | 243.5 | 23.313 | 0.81 | 0.01 |
| 1080 | 253.8 | 23.800 | 0.81 | 0.01 |
| 1120 | 265.9 | 23.906 | 0.80 | 0.01 |
| 1160 | 277.1 | 23.809 | 0.79 | 0.01 |
| 1200 | 286.7 | 23.844 | 0.78 | 0.01 |
| 1240 | 310.1 | 23.724 | 0.74 | 0.03 |
| 1280 | 327.6 | 23.483 | 0.75 | 0.04 |
| 1320 | 337.0 | 23.521 | 0.74 | 0.03 |
| 1360 | 332.6 | 23.918 | 0.76 | 0.05 |
| 1400 | 341.5 | 23.691 | 0.75 | 0.02 |
| 1440 | 357.9 | 23.752 | 0.73 | 0.02 |
| 1480 | 365.2 | 24.125 | 0.73 | 0.01 |
| 1520 | 380.4 | 23.796 | 0.72 | 0.01 |
| 1560 | 401.7 | 23.861 | 0.66 | 0.03 |
| 1600 | 408.4 | 24.261 | 0.67 | 0.02 |
| 1640 | 421.3 | 24.421 | 0.65 | 0.02 |
| 1680 | 438.3 | 24.649 | 0.64 | 0.03 |
| 1720 | 447.5 | 24.018 | 0.64 | 0.05 |
| 1760 | 462.7 | 23.985 | 0.64 | 0.04 |
| 1800 | 489.5 | 24.314 | 0.59 | 0.08 |
| 1840 | 541.4 | 24.760 | 0.47 | 0.22 |
| 1880 | 580.5 | 24.351 | 0.40 | 0.37 |
| 1920 | 627.6 | 25.366 | 0.24 | 1.06 |
| 1960 | 634.4 | 25.566 | 0.09 | 2.13 |
| 2000 | 649.8 | 26.124 | 0.04 | 3.06 |
| 2040 | 663.7 | 26.409 | 0.02 | 3.85 |
| 2080 | 683.4 | 25.494 | 0.02 | 4.75 |
| 2120 | 714.6 | 25.797 | 0.01 | 5.96 |
| 2160 | 730.9 | 26.161 | 0.00 | 6.25 |

Another run, with the order's mean over the atoms, and the least move among the elements:

| T (K) | Enthalpy (meV/atom) | V (Å³/atom) | Mean order | Move |
| --- | --- | --- | --- | --- |
| 120 | 0.0 | 22.921 | 0.98 | 0.00 |
| 160 | 8.7 | 23.001 | 0.98 | 0.00 |
| 200 | 19.4 | 23.061 | 0.97 | 0.00 |
| 240 | 29.9 | 22.989 | 0.97 | 0.00 |
| 280 | 39.5 | 22.884 | 0.96 | 0.00 |
| 320 | 54.8 | 23.032 | 0.94 | 0.00 |
| 360 | 65.1 | 23.112 | 0.94 | 0.00 |
| 400 | 73.6 | 23.171 | 0.94 | 0.00 |
| 440 | 82.7 | 23.059 | 0.93 | 0.00 |
| 480 | 93.7 | 23.181 | 0.92 | 0.00 |
| 520 | 104.3 | 23.145 | 0.91 | 0.00 |
| 560 | 117.6 | 23.307 | 0.91 | 0.00 |
| 600 | 126.1 | 23.196 | 0.90 | 0.00 |
| 640 | 133.6 | 23.301 | 0.90 | 0.00 |
| 680 | 143.5 | 23.180 | 0.88 | 0.00 |
| 720 | 157.1 | 23.484 | 0.87 | 0.01 |
| 760 | 170.0 | 23.625 | 0.88 | 0.00 |
| 800 | 178.5 | 23.547 | 0.87 | 0.00 |
| 840 | 199.5 | 23.625 | 0.85 | 0.00 |
| 880 | 199.7 | 23.456 | 0.84 | 0.01 |
| 920 | 222.5 | 23.721 | 0.84 | 0.01 |
| 960 | 218.8 | 23.356 | 0.84 | 0.01 |
| 1000 | 234.7 | 23.524 | 0.84 | 0.01 |
| 1040 | 242.7 | 23.538 | 0.81 | 0.01 |
| 1080 | 258.2 | 23.776 | 0.79 | 0.01 |
| 1120 | 275.2 | 23.784 | 0.79 | 0.01 |
| 1160 | 279.6 | 23.742 | 0.80 | 0.01 |
| 1200 | 292.9 | 23.700 | 0.77 | 0.02 |
| 1240 | 297.7 | 23.757 | 0.77 | 0.01 |
| 1280 | 322.8 | 23.604 | 0.77 | 0.01 |
| 1320 | 325.1 | 23.628 | 0.76 | 0.01 |
| 1360 | 316.6 | 24.012 | 0.76 | 0.02 |
| 1400 | 344.2 | 24.084 | 0.76 | 0.01 |
| 1440 | 359.3 | 24.067 | 0.75 | 0.01 |
| 1480 | 364.4 | 23.893 | 0.73 | 0.02 |
| 1520 | 390.9 | 24.095 | 0.72 | 0.02 |
| 1560 | 395.3 | 24.516 | 0.74 | 0.01 |
| 1600 | 400.9 | 24.462 | 0.71 | 0.02 |
| 1640 | 407.1 | 24.455 | 0.69 | 0.02 |
| 1680 | 414.6 | 24.371 | 0.70 | 0.02 |
| 1720 | 451.5 | 24.025 | 0.67 | 0.03 |
| 1760 | 471.2 | 24.500 | 0.62 | 0.08 |
| 1800 | 487.2 | 24.486 | 0.65 | 0.05 |
| 1840 | 511.0 | 24.884 | 0.60 | 0.08 |
| 1880 | 529.4 | 24.660 | 0.56 | 0.10 |
| 1920 | 539.6 | 24.858 | 0.57 | 0.14 |
| 1960 | 532.8 | 24.872 | 0.48 | 0.35 |
| 2000 | 601.7 | 25.582 | 0.42 | 0.25 |
| 2040 | 621.4 | 25.188 | 0.35 | 0.83 |
| 2080 | 670.4 | 25.198 | 0.17 | 1.69 |
| 2120 | 685.9 | 25.129 | 0.09 | 2.15 |
| 2160 | 695.6 | 25.613 | 0.07 | 2.48 |
| 2200 | 722.1 | 26.801 | 0.03 | 6.17 |
| 2240 | 763.5 | 27.804 | 0.00 | 6.42 |
| 2280 | 766.6 | 27.677 | 0.00 | 5.10 |
| 2320 | 841.8 | 28.661 | 0.01 | 5.97 |
| 2360 | 833.3 | 28.787 | 0.01 | 11.04 |

Read in the same way, the runs give:

| Run | Order lost (K) | Flows (K) |
| --- | --- | --- |
| 1 | 2040 | 2040 |
| 2 | 1920 | 1960 |
| 3 | 2080 | 2080 |

Over 3 independent heating runs the order was lost at 2013 ± 48 K. That error is the runs' scatter, and leaves out the potential's own. It is the standard error of the mean, or half the step between rows if that is larger.

### The crystal beside its own melt

A second copy of the box was melted, and cooled to 1480 K. That melt and the crystal were each followed there for 8 ps at zero pressure. The enthalpy is from the crystal at rest. Errors are from five blocks, and are doubled, since blocks so short are correlated.

|  | Enthalpy (meV/atom) | V (Å³/atom) |
| --- | --- | --- |
| Crystal | 409.2 ± 10.2 | 24.205 ± 0.141 |
| Melt | 508.2 ± 14.9 | 26.651 ± 0.488 |

So the heat of melting at that temperature is 508.2 − 409.2 = 99 ± 18 meV per atom, and the volume changes by 26.651/24.205 − 1 = 10%. A melt that is thick at that temperature may not have had time to settle, which those errors leave out.

A surface takes away the barrier to melting, so such a melt was stacked on a slab of the crystal 37.4 Å thick, cut across the a axis where that leaves the least dipole. That gave 810 atoms, 59.0 Å long, with two interfaces of 352 Å². Copies settled for 4 ps at each temperature and then ran for 40 ps at zero pressure. Melting takes up heat and freezing gives it out, so the enthalpy shows which side grows. The table has it in meV per atom, from the mean of each run's first three values.

| Time (ps) | 1190 K | 1340 K | 1480 K | 1630 K | 1780 K | 1930 K |
| --- | --- | --- | --- | --- | --- | --- |
| 1 | 1.2 | -1.2 | -0.5 | 2.7 | -6.2 | -5.4 |
| 3 | -3.3 | 4.5 | 1.4 | -2.7 | 6.0 | -0.9 |
| 5 | 2.1 | -3.3 | -0.8 | 0.1 | 0.2 | 6.3 |
| 7 | -9.5 | -15.0 | -9.0 | -1.0 | 2.5 | 4.4 |
| 9 | -2.6 | -6.5 | 5.1 | 0.0 | 21.3 | 19.5 |
| 11 | 0.2 | -16.2 | 1.5 | -4.8 | 16.9 | 11.2 |
| 13 | -0.1 | -8.7 | 1.0 | -7.0 | 21.3 | 17.0 |
| 15 | -0.8 | -9.1 | 1.3 | -8.2 | 17.0 | 16.5 |
| 17 | -2.6 | -11.1 | -2.4 | -7.9 | 24.7 | 9.9 |
| 19 | -6.7 | -6.7 | 8.4 | -8.3 | 21.9 | 6.2 |
| 21 | -5.6 | -7.6 | -1.1 | -0.6 | 30.1 | 19.4 |
| 23 | -3.1 | -12.9 | 4.1 | 4.2 | 32.1 | 10.1 |
| 25 | -5.2 | -17.6 | 4.6 | 2.6 | 44.8 | 14.9 |
| 27 | -3.2 | -6.6 | 1.2 | 6.2 | 49.5 | 18.9 |
| 29 | -7.0 | -13.5 | 16.4 | 6.7 | 35.0 | 10.3 |
| 31 | -3.1 | -18.1 | 9.5 | 1.3 | 47.9 | 22.8 |
| 33 | -8.0 | -13.2 | -1.5 | 4.0 | 40.5 | 21.5 |
| 35 | -3.7 | -4.2 | 4.6 | 6.8 | 36.2 | 2.0 |
| 37 | -5.1 | -8.2 | -1.1 | -4.6 | 42.8 | 23.7 |
| 39 | -4.9 | -9.7 | -4.2 | 4.5 | 44.4 | 38.2 |

The mean of the last three values, over the heat of melting of 99 meV per atom, is the run's rise, which is about the share of the box that melted between those times. It misses what melted sooner, so it can be small in a hot run whose slab has gone. Its error is from the scatter between successive values, taken 1.6 times since they are correlated. The table also gives the share of each element's atoms in the slab that ended within 1.5 Å of where they began, and the share of the melt's atoms within 0.7 Å of the crystal's lattice, carried on beyond its faces, at the start and at the end. A run melts if its rise is over 6% and over twice its error. If instead no element kept 30% of its places, its slab counts as gone, by melting while it settled, provided that a colder run melted. Otherwise it has only left its places, as sliding would do too. It grows if half the melt ends on the lattice, or if the enthalpy fell by 6% and the share on the lattice rose by 10 points, since a cold melt also gives out heat by relaxing.

| T (K) | Rise (%) | O kept (%) | Si kept (%) | S kept (%) | Mn kept (%) | Melt on the lattice (%) | Verdict |
| --- | --- | --- | --- | --- | --- | --- | --- |
| 1190 | -5 ± 4 | 94 | 94 | 94 | 82 | 6 to 2 | steady |
| 1340 | -7 ± 6 | 100 | 97 | 94 | 76 | 4 to 4 | steady |
| 1480 | 0 ± 7 | 97 | 97 | 85 | 72 | 5 to 4 | steady |
| 1630 | 2 ± 4 | 83 | 86 | 74 | 67 | 3 to 3 | steady |
| 1780 | 42 ± 8 | 0 | 6 | 4 | 0 | 3 to 2 | melts |
| 1930 | 21 ± 9 | 3 | 2 | 1 | 0 | 1 to 3 | melts |

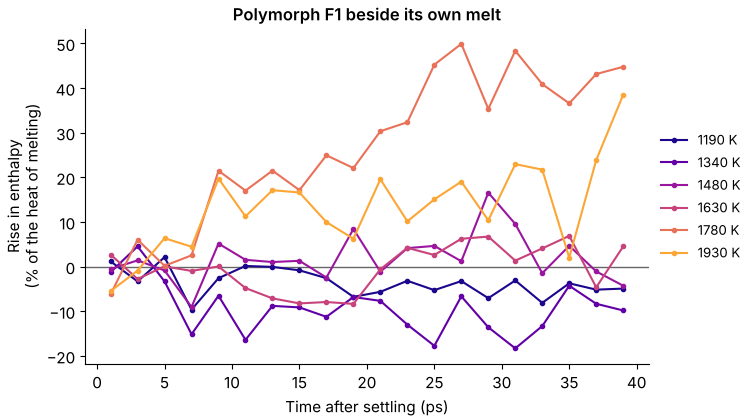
The enthalpy of a box of polymorph F1 and its melt against time, at 6 temperatures, from each run's start and as a share of the heat of melting. A rising line is melting, and a falling one is growth or a relaxing melt. A level line is a slab that neither melts nor grows, or one that has already gone.

Beside its own melt it melted from 1780 K, and at 1630 K did not clearly melt in 40 ps. It was never seen to grow, so the melting point may be well below 1780 K, and below runs in which the slab stood. A complex crystal grows far more slowly than it melts, and a slab this thin can melt a little below the bulk. This is melting to a liquid of the same composition, and a real sample may first split into other compounds, which takes longer than any of these runs.

### Runs at fixed temperatures

Independent runs began from the crystal at rest. Each settled for 10 ps and was measured for 20 ps at zero pressure, and then ran for 20 ps in its mean cell with a weak thermostat, so that the vibrations are undisturbed. The temperatures were chosen from the runs above. The enthalpy is measured from the crystal at rest, and errors are from five blocks.

| T set (K) | T found (K) | Enthalpy (meV/atom) | V (Å³/atom) | a (Å) | b (Å) | c (Å) | α (°) | β (°) | γ (°) |
| --- | --- | --- | --- | --- | --- | --- | --- | --- | --- |
| 300 | 302 | 79.0 ± 0.6 | 23.090 ± 0.026 | 6.808 ± 0.009 | 7.087 ± 0.008 | 8.121 ± 0.007 | 101.46 ± 0.04 | 96.88 ± 0.07 | 112.50 ± 0.12 |
| 650 | 649 | 171.4 ± 1.6 | 23.273 ± 0.047 | 6.859 ± 0.010 | 7.076 ± 0.012 | 8.111 ± 0.010 | 101.24 ± 0.31 | 97.30 ± 0.31 | 112.02 ± 0.17 |
| 975 | 956 | 254.7 ± 1.3 | 23.465 ± 0.046 | 6.880 ± 0.008 | 7.117 ± 0.018 | 8.125 ± 0.013 | 100.73 ± 0.15 | 97.30 ± 0.15 | 112.62 ± 0.04 |
| 1300 | 1289 | 351.5 ± 1.6 | 23.921 ± 0.049 | 6.980 ± 0.020 | 7.162 ± 0.021 | 8.114 ± 0.016 | 98.03 ± 0.32 | 98.08 ± 0.25 | 113.72 ± 0.20 |
| 1650 | 1643 | 471.5 ± 4.4 | 24.028 ± 0.085 | 7.024 ± 0.043 | 7.119 ± 0.016 | 8.142 ± 0.010 | 99.14 ± 0.42 | 97.82 ± 0.25 | 113.16 ± 0.52 |

A run that is still changing shows a drift. These are successive tenths of each measured stretch, as the enthalpy in meV per atom and V in Å³ per atom.

| Tenth | 300 K | 650 K | 975 K | 1300 K | 1650 K |
| --- | --- | --- | --- | --- | --- |
| 1 | 78.3, 23.111 | 167.4, 23.496 | 250.5, 23.465 | 354.1, 23.992 | 468.9, 23.750 |
| 2 | 79.0, 23.149 | 170.4, 23.321 | 250.8, 23.334 | 346.8, 24.062 | 463.7, 23.937 |
| 3 | 82.3, 23.057 | 167.5, 23.394 | 257.0, 23.364 | 345.4, 23.952 | 455.1, 23.839 |
| 4 | 80.9, 23.112 | 172.2, 23.324 | 255.5, 23.334 | 353.9, 23.800 | 458.1, 23.901 |
| 5 | 77.3, 23.157 | 173.4, 23.215 | 248.6, 23.385 | 341.9, 23.890 | 476.6, 24.126 |
| 6 | 79.1, 23.129 | 165.7, 23.248 | 257.5, 23.478 | 352.5, 24.041 | 478.6, 23.827 |
| 7 | 79.6, 23.042 | 176.8, 23.250 | 258.9, 23.533 | 351.9, 23.906 | 478.3, 24.066 |
| 8 | 77.2, 23.161 | 178.2, 23.067 | 257.2, 23.637 | 360.9, 24.066 | 479.9, 24.272 |
| 9 | 77.3, 22.919 | 171.9, 23.209 | 249.8, 23.440 | 362.6, 23.765 | 472.5, 24.175 |
| 10 | 79.4, 23.067 | 170.1, 23.208 | 261.5, 23.676 | 345.1, 23.738 | 483.2, 24.383 |

Straight lines were put through the runs at 300, 650, 975 and 1300 K. They take the two coldest runs, and further ones for as long as the framework stands, no element diffuses and the relaxed frame stays within 3 meV per atom of the coldest's (below). A line's slope is Σ (T − T̄) y / Σ (T − T̄)², where T is the temperature found and Σ (T − T̄)² = 534258 K². With y = ln V, the volume's expansion is 18.660/534258 = 35 ± 6 × 10⁻⁶/K. The same for a, b and c gives 24 ± 5, 11 ± 4 and 0 ± 2 × 10⁻⁶/K. With y the enthalpy in meV, the heat capacity is 147246/534258 = 0.2756 meV/K per atom, or 3.20 ± 0.05 k. The errors are from the blocks' errors, or from the points' scatter about the line where that is larger. These are means over that range with classical nuclei, and a classical harmonic crystal has exactly 3 k.

### Whether it survives

The last frame of each run was relaxed at 0 K, cell and all. A crystal that only vibrated returns to its starting energy, one that gathered defects ends above it, and an end below it is a lower structure or distortion that this box can hold. The framework counts as standing if the order's mean over the atoms is over 0.2 and some element's is over 0.3.

| T (K) | O order | Si order | S order | Mn order | Mean order | Relaxed energy (meV/atom) | Relaxed V (Å³/atom) | Atoms off their sites |
| --- | --- | --- | --- | --- | --- | --- | --- | --- |
| 300 | 0.97 | 0.97 | 0.94 | 0.97 | 0.96 | 0.0 | 22.817 | 0 |
| 650 | 0.94 | 0.94 | 0.87 | 0.93 | 0.90 | 0.0 | 22.824 | 0 |
| 975 | 0.91 | 0.90 | 0.78 | 0.87 | 0.83 | 0.0 | 22.824 | 0 |
| 1300 | 0.88 | 0.86 | 0.70 | 0.82 | 0.76 | 0.0 | 22.830 | 0 |
| 1650 | 0.73 | 0.67 | 0.42 | 0.51 | 0.50 | 52.2 | 22.990 | 7 O, 14 Si, 69 S, 19 Mn |

The framework stood for 50 ps at 300, 650, 975, 1300 and 1650 K. Relaxed at 0 K, the last frame from 300, 650, 975 and 1300 K returned to the starting structure. That from 1650 K ended 52.2 meV per atom above the starting structure, with 109 atoms more than 0.7 Å from any starting site of their element. S diffused through the standing framework at 1650 K, with D = 6.7 × 10⁻⁷ cm²/s at 1650 K. Most Mn atoms were at some time over 1 Å from their first site at 1650 K, though no D was resolved. Wide swings, groups that turn or tilt, and a few hops can each do that.

### Thermal motion

The atoms' paths were followed over the last 40 ps of each run.

The mean squared displacement of O, in Å²:

| Time (ps) | 300 K | 650 K | 975 K | 1300 K | 1650 K |
| --- | --- | --- | --- | --- | --- |
| 0.05 | 0.051 | 0.109 | 0.166 | 0.212 | 0.263 |
| 0.10 | 0.076 | 0.161 | 0.242 | 0.309 | 0.388 |
| 0.15 | 0.112 | 0.239 | 0.365 | 0.474 | 0.588 |
| 0.25 | 0.161 | 0.355 | 0.535 | 0.700 | 0.841 |
| 0.45 | 0.179 | 0.421 | 0.654 | 0.912 | 1.117 |
| 0.75 | 0.117 | 0.298 | 0.489 | 0.745 | 1.118 |
| 1.35 | 0.138 | 0.314 | 0.505 | 0.731 | 1.087 |
| 2.30 | 0.123 | 0.297 | 0.508 | 0.770 | 1.136 |
| 4.00 | 0.123 | 0.296 | 0.481 | 0.742 | 1.163 |
| 6.00 | 0.147 | 0.338 | 0.463 | 0.703 | 1.205 |
| 8.00 | 0.137 | 0.302 | 0.488 | 0.759 | 1.290 |
| 10.00 | 0.124 | 0.338 | 0.486 | 0.701 | 1.274 |
| 12.00 | 0.132 | 0.329 | 0.482 | 0.678 | 1.328 |
| 14.00 | 0.121 | 0.330 | 0.527 | 0.740 | 1.331 |
| 16.00 | 0.125 | 0.324 | 0.520 | 0.790 | 1.266 |

The mean squared displacement of Si, in Å²:

| Time (ps) | 300 K | 650 K | 975 K | 1300 K | 1650 K |
| --- | --- | --- | --- | --- | --- |
| 0.05 | 0.021 | 0.046 | 0.071 | 0.096 | 0.129 |
| 0.10 | 0.045 | 0.096 | 0.148 | 0.202 | 0.263 |
| 0.15 | 0.056 | 0.120 | 0.186 | 0.256 | 0.336 |
| 0.25 | 0.074 | 0.165 | 0.258 | 0.363 | 0.483 |
| 0.45 | 0.087 | 0.200 | 0.319 | 0.462 | 0.639 |
| 0.75 | 0.062 | 0.154 | 0.254 | 0.383 | 0.634 |
| 1.35 | 0.063 | 0.140 | 0.230 | 0.364 | 0.605 |
| 2.30 | 0.058 | 0.141 | 0.251 | 0.402 | 0.632 |
| 4.00 | 0.058 | 0.140 | 0.229 | 0.375 | 0.654 |
| 6.00 | 0.072 | 0.160 | 0.248 | 0.357 | 0.702 |
| 8.00 | 0.066 | 0.145 | 0.234 | 0.374 | 0.724 |
| 10.00 | 0.063 | 0.156 | 0.254 | 0.361 | 0.733 |
| 12.00 | 0.065 | 0.156 | 0.241 | 0.361 | 0.750 |
| 14.00 | 0.060 | 0.145 | 0.267 | 0.387 | 0.789 |
| 16.00 | 0.068 | 0.156 | 0.255 | 0.373 | 0.703 |

The mean squared displacement of S, in Å²:

| Time (ps) | 300 K | 650 K | 975 K | 1300 K | 1650 K |
| --- | --- | --- | --- | --- | --- |
| 0.05 | 0.035 | 0.075 | 0.115 | 0.155 | 0.200 |
| 0.10 | 0.074 | 0.160 | 0.246 | 0.340 | 0.444 |
| 0.15 | 0.102 | 0.219 | 0.341 | 0.477 | 0.630 |
| 0.25 | 0.131 | 0.290 | 0.461 | 0.663 | 0.891 |
| 0.45 | 0.133 | 0.307 | 0.510 | 0.764 | 1.103 |
| 0.75 | 0.100 | 0.241 | 0.408 | 0.648 | 1.104 |
| 1.35 | 0.106 | 0.238 | 0.406 | 0.648 | 1.158 |
| 2.30 | 0.100 | 0.239 | 0.426 | 0.689 | 1.227 |
| 4.00 | 0.099 | 0.232 | 0.402 | 0.653 | 1.330 |
| 6.00 | 0.116 | 0.254 | 0.412 | 0.629 | 1.459 |
| 8.00 | 0.107 | 0.239 | 0.416 | 0.653 | 1.587 |
| 10.00 | 0.102 | 0.253 | 0.423 | 0.642 | 1.646 |
| 12.00 | 0.107 | 0.254 | 0.416 | 0.639 | 1.651 |
| 14.00 | 0.102 | 0.240 | 0.435 | 0.645 | 1.835 |
| 16.00 | 0.110 | 0.251 | 0.420 | 0.657 | 1.805 |

The mean squared displacement of Mn, in Å²:

| Time (ps) | 300 K | 650 K | 975 K | 1300 K | 1650 K |
| --- | --- | --- | --- | --- | --- |
| 0.05 | 0.028 | 0.060 | 0.092 | 0.122 | 0.156 |
| 0.10 | 0.074 | 0.160 | 0.250 | 0.341 | 0.450 |
| 0.15 | 0.111 | 0.242 | 0.387 | 0.548 | 0.747 |
| 0.25 | 0.138 | 0.315 | 0.529 | 0.800 | 1.175 |
| 0.45 | 0.123 | 0.292 | 0.531 | 0.862 | 1.470 |
| 0.75 | 0.100 | 0.247 | 0.441 | 0.721 | 1.518 |
| 1.35 | 0.105 | 0.235 | 0.431 | 0.732 | 1.710 |
| 2.30 | 0.097 | 0.236 | 0.465 | 0.781 | 1.978 |
| 4.00 | 0.098 | 0.245 | 0.410 | 0.748 | 2.326 |
| 6.00 | 0.115 | 0.248 | 0.463 | 0.736 | 2.558 |
| 8.00 | 0.108 | 0.256 | 0.448 | 0.748 | 2.769 |
| 10.00 | 0.100 | 0.258 | 0.486 | 0.711 | 3.116 |
| 12.00 | 0.104 | 0.256 | 0.446 | 0.765 | 3.346 |
| 14.00 | 0.105 | 0.227 | 0.477 | 0.747 | 3.467 |
| 16.00 | 0.107 | 0.241 | 0.466 | 0.779 | 3.774 |

U is the variance of an atom's position along one direction, for the atoms that kept to one site, with their mean position over each picosecond within 1 Å of it, and B = 8π²U is the thermal factor that diffraction would measure. Their errors are from the scatter among copies of one site, and from how far the run was off its temperature, and are doubled, since the copies don't move independently. The counts and the furthest move compare an atom's mean position in the last picosecond with that in the first, so they leave out vibration and fast turning. D is a sixth of the slope of the mean squared displacement, between a tenth and four tenths of the run. It is resolved if it's over three times its error, from resampling the atoms, and ten atoms went beyond 2 Å, or if it's over twice its error and five went beyond 6 Å. The element then diffuses if two went beyond 6 Å, and otherwise D is an upper limit. Short of that, it changes place if any atom went beyond 2 Å, and strays if over a quarter of its atoms didn't keep to one site. Otherwise it vibrates, off its site if half its atoms ended over 0.5 Å from any.

| T (K) | Element | Atoms | Kept one site | Median from a site (Å) | U (Å²) | B (Å²) | Over 2 Å | Over 6 Å | Furthest (Å) | D (cm²/s) | Verdict |
| --- | --- | --- | --- | --- | --- | --- | --- | --- | --- | --- | --- |
| 300 | O | 18 | 18 | 0.05 | 0.0223 ± 0.0008 | 1.76 ± 0.06 | 0 | 0 | 0.1 | not resolved | vibrates |
| 300 | Si | 54 | 54 | 0.03 | 0.0108 ± 0.0003 | 0.85 ± 0.02 | 0 | 0 | 0.1 | not resolved | vibrates |
| 300 | S | 162 | 162 | 0.04 | 0.0177 ± 0.0004 | 1.39 ± 0.03 | 0 | 0 | 0.1 | not resolved | vibrates |
| 300 | Mn | 36 | 36 | 0.04 | 0.0177 ± 0.0005 | 1.40 ± 0.04 | 0 | 0 | 0.1 | not resolved | vibrates |
| 650 | O | 18 | 18 | 0.09 | 0.0519 ± 0.0016 | 4.10 ± 0.13 | 0 | 0 | 0.2 | not resolved | vibrates |
| 650 | Si | 54 | 54 | 0.06 | 0.0251 ± 0.0005 | 1.98 ± 0.04 | 0 | 0 | 0.2 | not resolved | vibrates |
| 650 | S | 162 | 162 | 0.08 | 0.0410 ± 0.0005 | 3.24 ± 0.04 | 0 | 0 | 0.5 | not resolved | vibrates |
| 650 | Mn | 36 | 36 | 0.11 | 0.0419 ± 0.0009 | 3.31 ± 0.07 | 0 | 0 | 0.3 | not resolved | vibrates |
| 975 | O | 18 | 18 | 0.14 | 0.0822 ± 0.0037 | 6.49 ± 0.29 | 0 | 0 | 0.5 | not resolved | vibrates |
| 975 | Si | 54 | 54 | 0.08 | 0.0407 ± 0.0017 | 3.22 ± 0.13 | 0 | 0 | 0.3 | not resolved | vibrates |
| 975 | S | 162 | 160 | 0.11 | 0.0688 ± 0.0028 | 5.43 ± 0.22 | 0 | 0 | 0.7 | not resolved | vibrates |
| 975 | Mn | 36 | 35 | 0.13 | 0.0741 ± 0.0035 | 5.85 ± 0.28 | 0 | 0 | 0.4 | not resolved | vibrates |
| 1300 | O | 18 | 18 | 0.16 | 0.1189 ± 0.0052 | 9.39 ± 0.41 | 0 | 0 | 0.6 | not resolved | vibrates |
| 1300 | Si | 54 | 54 | 0.15 | 0.0607 ± 0.0017 | 4.79 ± 0.13 | 0 | 0 | 0.4 | not resolved | vibrates |
| 1300 | S | 162 | 146 | 0.20 | 0.1039 ± 0.0023 | 8.20 ± 0.18 | 0 | 0 | 1.0 | not resolved | vibrates |
| 1300 | Mn | 36 | 29 | 0.22 | 0.1205 ± 0.0049 | 9.52 ± 0.39 | 0 | 0 | 1.0 | not resolved | vibrates |
| 1650 | O | 18 | 9 | 0.51 | 0.1853 ± 0.0110 | 14.63 ± 0.87 | 0 | 0 | 2.0 | not resolved | strays |
| 1650 | Si | 54 | 41 | 0.39 | 0.1069 ± 0.0055 | 8.44 ± 0.43 | 1 | 0 | 2.0 | not resolved | changes place |
| 1650 | S | 162 | 58 | 0.55 | 0.1558 ± 0.0047 | 12.30 ± 0.37 | 21 | 2 | 7.0 | 6.68e-7 ± 1.49e-7 | diffuses |
| 1650 | Mn | 36 | 4 | 0.73 | 0.2112 ± 0.0103 | 16.67 ± 0.82 | 10 | 0 | 5.2 | not resolved | changes place |

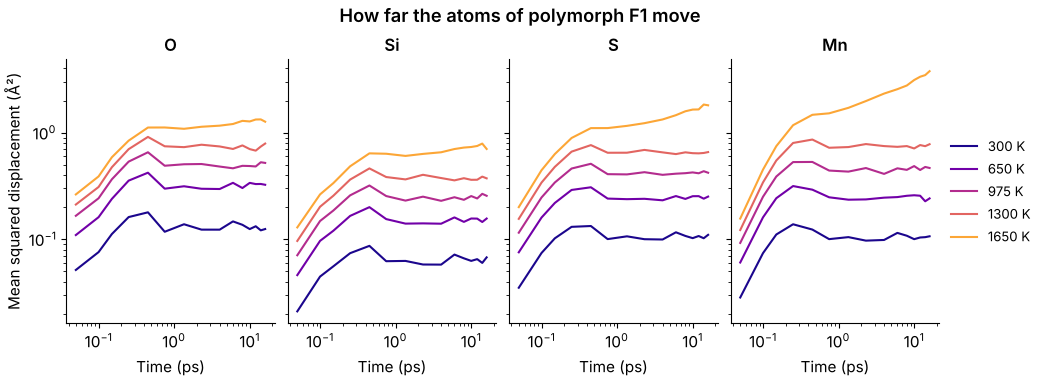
Each element's mean squared displacement against time in polymorph F1, with no defects put in. A level line is bounded motion, such as vibration or a group's turning, and one that keeps rising is hopping, diffusion or the sliding of layers or chains.

### Radial distributions

g(r) is the density of one element's atoms at a distance r from another's, over their mean density. It was gathered in the mean cell in steps of 0.05 Å, and is printed in steps of 0.1 Å from the first that isn't empty.

At 300 K:

| r (Å) | O–O | O–Si | O–S | O–Mn | Si–Si | Si–S | Si–Mn | S–S | S–Mn | Mn–Mn |
| --- | --- | --- | --- | --- | --- | --- | --- | --- | --- | --- |
| 1.55 | 0 | 21.38 | 0 | 0 | 0 | 0 | 0 | 0 | 0 | 0 |
| 1.65 | 0 | 48.61 | 0 | 0 | 0 | 0 | 0 | 0 | 0 | 0 |
| 1.75 | 0 | 0.31 | 0 | 0 | 0 | 0 | 0 | 0 | 0 | 0 |
| 1.85 | 0 | 0 | 0 | 0 | 0 | 0 | 0 | 0 | 0 | 0 |
| 1.95 | 0 | 0 | 0 | 0 | 0 | 0.08 | 0 | 0.13 | 0 | 0 |
| 2.05 | 0 | 0 | 0 | 0 | 0 | 6.62 | 0 | 2.19 | 0 | 0 |
| 2.15 | 0 | 0 | 0 | 0 | 0 | 13.24 | 0 | 0.84 | 0 | 0 |
| 2.25 | 0 | 0 | 0 | 0 | 0 | 2.46 | 0 | 0.01 | 0.15 | 0 |
| 2.35 | 0 | 0 | 0 | 0 | 0 | 0.06 | 0 | 0 | 3.34 | 0 |
| 2.45 | 0 | 0 | 0 | 0 | 0 | 0 | 0 | 0 | 8.24 | 0 |
| 2.55 | 0 | 0 | 0 | 0 | 0 | 0 | 0 | 0 | 5.93 | 0 |
| 2.65 | 0 | 0 | 0.01 | 0 | 0 | 0 | 0 | 0 | 2.41 | 0 |
| 2.75 | 0 | 0 | 0.16 | 0 | 0 | 0 | 0 | 0 | 1.42 | 0 |
| 2.85 | 0 | 0 | 1.58 | 0 | 0 | 0 | 0 | 0 | 0.85 | 0 |
| 2.95 | 0 | 0 | 5.08 | 0 | 0 | 0.02 | 0.09 | 0.01 | 0.50 | 0.02 |
| 3.05 | 0 | 0 | 7.44 | 0 | 0.25 | 0.14 | 0.90 | 0.05 | 0.32 | 0.26 |
| 3.15 | 0 | 0 | 4.32 | 0 | 3.87 | 0.49 | 2.52 | 0.29 | 0.18 | 1.41 |
| 3.25 | 0 | 0 | 1.22 | 0 | 4.15 | 0.71 | 3.86 | 1.19 | 0.10 | 3.22 |
| 3.35 | 0 | 0 | 0.33 | 0 | 2.51 | 0.45 | 3.76 | 2.21 | 0.08 | 3.54 |
| 3.45 | 0 | 0 | 0.45 | 0 | 1.44 | 0.16 | 2.99 | 2.63 | 0.07 | 2.59 |
| 3.55 | 0 | 0 | 0.64 | 0 | 2.03 | 0.12 | 2.27 | 2.80 | 0.25 | 1.06 |
| 3.65 | 0 | 0.01 | 0.75 | 0.01 | 1.57 | 0.28 | 2.52 | 2.69 | 0.58 | 0.21 |
| 3.75 | 0 | 0.02 | 0.72 | 0.09 | 0.48 | 0.43 | 2.60 | 2.17 | 0.94 | 0.02 |
| 3.85 | 0 | 0.25 | 0.50 | 0.23 | 0.05 | 0.52 | 2.53 | 1.64 | 1.13 | 0.01 |
| 3.95 | 0 | 0.75 | 0.41 | 0.75 | 0 | 0.52 | 1.98 | 1.20 | 0.97 | 0 |
| 4.05 | 0 | 1.57 | 0.30 | 1.42 | 0 | 0.70 | 1.35 | 1.00 | 0.93 | 0 |
| 4.15 | 0 | 1.72 | 0.30 | 2.06 | 0 | 1.18 | 0.75 | 0.89 | 0.87 | 0 |
| 4.25 | 0 | 0.85 | 0.28 | 2.38 | 0 | 1.67 | 0.43 | 0.87 | 0.84 | 0.02 |
| 4.35 | 0 | 0.21 | 0.42 | 2.21 | 0 | 1.76 | 0.17 | 0.89 | 0.86 | 0.12 |
| 4.45 | 0 | 0.05 | 0.82 | 2.00 | 0 | 1.60 | 0.08 | 0.87 | 0.82 | 0.72 |
| 4.55 | 0 | 0.07 | 1.33 | 1.77 | 0 | 1.54 | 0.01 | 0.85 | 0.87 | 1.70 |
| 4.65 | 0 | 0.55 | 1.20 | 1.19 | 0 | 1.34 | 0.02 | 0.85 | 1.14 | 3.25 |
| 4.75 | 0 | 1.55 | 0.95 | 1.37 | 0 | 1.10 | 0.08 | 0.72 | 1.19 | 3.31 |
| 4.85 | 0 | 1.27 | 1.06 | 2.50 | 0 | 1.02 | 0.28 | 0.58 | 1.07 | 1.95 |
| 4.95 | 0 | 0.53 | 1.25 | 2.39 | 0 | 1.15 | 0.57 | 0.52 | 0.84 | 0.83 |
| 5.05 | 0 | 0.05 | 1.31 | 1.93 | 0.01 | 1.40 | 0.81 | 0.53 | 0.64 | 0.36 |
| 5.15 | 0 | 0 | 1.38 | 1.92 | 0.04 | 1.55 | 0.85 | 0.57 | 0.64 | 0.10 |
| 5.25 | 0 | 0 | 1.04 | 1.05 | 0.23 | 1.45 | 0.69 | 0.65 | 0.84 | 0.02 |
| 5.35 | 0 | 0.01 | 1.01 | 0.64 | 0.64 | 1.19 | 0.76 | 0.76 | 1.09 | 0.01 |
| 5.45 | 0 | 0.01 | 1.21 | 0.56 | 1.58 | 1.22 | 1.01 | 0.83 | 1.23 | 0 |
| 5.55 | 0 | 0.05 | 1.34 | 1.13 | 1.92 | 1.35 | 1.35 | 0.84 | 1.32 | 0.01 |
| 5.65 | 0 | 0.22 | 1.15 | 1.72 | 1.39 | 1.33 | 1.51 | 0.83 | 1.33 | 0 |
| 5.75 | 0 | 0.37 | 0.96 | 2.23 | 0.81 | 1.08 | 1.20 | 0.92 | 1.28 | 0 |
| 5.85 | 0 | 0.75 | 0.96 | 2.22 | 0.93 | 0.80 | 0.92 | 1.01 | 1.20 | 0 |
| 5.95 | 0.02 | 0.98 | 1.08 | 2.13 | 1.34 | 0.64 | 0.70 | 1.06 | 1.24 | 0 |

At 650 K:

| r (Å) | O–O | O–Si | O–S | O–Mn | Si–Si | Si–S | Si–Mn | S–S | S–Mn | Mn–Mn |
| --- | --- | --- | --- | --- | --- | --- | --- | --- | --- | --- |
| 1.45 | 0 | 0.05 | 0 | 0 | 0 | 0 | 0 | 0 | 0 | 0 |
| 1.55 | 0 | 24.22 | 0 | 0 | 0 | 0 | 0 | 0 | 0 | 0 |
| 1.65 | 0 | 43.84 | 0 | 0 | 0 | 0 | 0 | 0 | 0 | 0 |
| 1.75 | 0 | 2.48 | 0 | 0 | 0 | 0 | 0 | 0 | 0 | 0 |
| 1.85 | 0 | 0 | 0 | 0 | 0 | 0 | 0 | 0 | 0 | 0 |
| 1.95 | 0 | 0 | 0 | 0 | 0 | 0.44 | 0 | 0.36 | 0 | 0 |
| 2.05 | 0 | 0 | 0 | 0 | 0 | 7.00 | 0 | 1.72 | 0 | 0 |
| 2.15 | 0 | 0 | 0 | 0 | 0 | 11.07 | 0 | 0.95 | 0.01 | 0 |
| 2.25 | 0 | 0 | 0 | 0 | 0 | 3.58 | 0 | 0.13 | 0.69 | 0 |
| 2.35 | 0 | 0 | 0 | 0 | 0 | 0.41 | 0 | 0.01 | 3.85 | 0 |
| 2.45 | 0 | 0 | 0 | 0 | 0 | 0.03 | 0 | 0 | 6.65 | 0 |
| 2.55 | 0 | 0 | 0.01 | 0 | 0 | 0 | 0 | 0 | 5.10 | 0 |
| 2.65 | 0 | 0 | 0.12 | 0 | 0 | 0 | 0 | 0 | 2.95 | 0 |
| 2.75 | 0 | 0 | 0.64 | 0 | 0 | 0 | 0.02 | 0 | 1.66 | 0 |
| 2.85 | 0 | 0 | 2.19 | 0 | 0 | 0.01 | 0.09 | 0.01 | 0.93 | 0.06 |
| 2.95 | 0 | 0 | 4.49 | 0 | 0.08 | 0.07 | 0.44 | 0.04 | 0.56 | 0.09 |
| 3.05 | 0 | 0 | 5.83 | 0 | 0.85 | 0.18 | 1.26 | 0.17 | 0.34 | 0.40 |
| 3.15 | 0 | 0 | 4.38 | 0 | 3.76 | 0.39 | 2.21 | 0.56 | 0.24 | 1.30 |
| 3.25 | 0 | 0 | 1.96 | 0 | 3.67 | 0.54 | 2.92 | 1.28 | 0.19 | 2.06 |
| 3.35 | 0 | 0 | 0.79 | 0 | 1.97 | 0.49 | 3.48 | 2.03 | 0.23 | 2.69 |
| 3.45 | 0 | 0 | 0.48 | 0.01 | 1.99 | 0.28 | 3.22 | 2.40 | 0.26 | 2.46 |
| 3.55 | 0 | 0 | 0.54 | 0.07 | 1.74 | 0.24 | 2.95 | 2.61 | 0.37 | 1.74 |
| 3.65 | 0 | 0.02 | 0.63 | 0.17 | 1.40 | 0.28 | 2.86 | 2.40 | 0.59 | 0.85 |
| 3.75 | 0 | 0.17 | 0.58 | 0.35 | 0.70 | 0.37 | 2.56 | 2.01 | 0.84 | 0.32 |
| 3.85 | 0 | 0.56 | 0.52 | 0.73 | 0.24 | 0.49 | 2.07 | 1.66 | 0.92 | 0.11 |
| 3.95 | 0 | 0.93 | 0.44 | 0.98 | 0.04 | 0.57 | 1.67 | 1.31 | 0.92 | 0.02 |
| 4.05 | 0 | 1.02 | 0.44 | 1.37 | 0.01 | 0.83 | 1.34 | 1.16 | 0.92 | 0.04 |
| 4.15 | 0 | 1.13 | 0.38 | 1.95 | 0 | 1.15 | 0.76 | 1.01 | 0.88 | 0.04 |
| 4.25 | 0 | 0.88 | 0.39 | 1.79 | 0 | 1.45 | 0.47 | 0.93 | 0.84 | 0.20 |
| 4.35 | 0 | 0.49 | 0.58 | 1.97 | 0 | 1.67 | 0.29 | 0.89 | 0.85 | 0.39 |
| 4.45 | 0 | 0.22 | 0.81 | 1.62 | 0 | 1.66 | 0.18 | 0.85 | 0.86 | 0.93 |
| 4.55 | 0 | 0.24 | 1.05 | 1.53 | 0 | 1.50 | 0.11 | 0.84 | 0.96 | 1.56 |
| 4.65 | 0 | 0.60 | 1.07 | 1.40 | 0 | 1.32 | 0.11 | 0.75 | 0.97 | 2.12 |
| 4.75 | 0 | 1.10 | 1.10 | 1.86 | 0 | 1.11 | 0.22 | 0.74 | 1.03 | 2.37 |
| 4.85 | 0 | 1.10 | 1.06 | 2.19 | 0 | 1.13 | 0.33 | 0.68 | 0.92 | 1.97 |
| 4.95 | 0 | 0.65 | 1.04 | 2.15 | 0.01 | 1.23 | 0.47 | 0.64 | 0.85 | 1.23 |
| 5.05 | 0 | 0.26 | 1.09 | 2.47 | 0.02 | 1.34 | 0.60 | 0.62 | 0.84 | 0.73 |
| 5.15 | 0 | 0.09 | 1.12 | 1.84 | 0.17 | 1.44 | 0.79 | 0.64 | 0.84 | 0.43 |
| 5.25 | 0 | 0.04 | 1.26 | 1.25 | 0.45 | 1.41 | 0.83 | 0.67 | 1.03 | 0.17 |
| 5.35 | 0 | 0.05 | 1.21 | 1.05 | 0.76 | 1.27 | 0.91 | 0.71 | 1.11 | 0.11 |
| 5.45 | 0 | 0.10 | 1.27 | 0.99 | 1.23 | 1.21 | 1.02 | 0.75 | 1.19 | 0.05 |
| 5.55 | 0 | 0.23 | 1.26 | 1.23 | 1.47 | 1.22 | 1.13 | 0.79 | 1.27 | 0.01 |
| 5.65 | 0 | 0.37 | 1.17 | 1.42 | 1.37 | 1.17 | 1.15 | 0.84 | 1.32 | 0.01 |
| 5.75 | 0 | 0.51 | 1.10 | 1.62 | 1.15 | 1.03 | 1.11 | 0.92 | 1.22 | 0 |
| 5.85 | 0.02 | 0.68 | 1.03 | 1.67 | 1.13 | 0.93 | 0.90 | 0.96 | 1.20 | 0 |
| 5.95 | 0.04 | 0.89 | 1.06 | 1.66 | 1.32 | 0.81 | 0.80 | 1.09 | 1.14 | 0.01 |

At 975 K:

| r (Å) | O–O | O–Si | O–S | O–Mn | Si–Si | Si–S | Si–Mn | S–S | S–Mn | Mn–Mn |
| --- | --- | --- | --- | --- | --- | --- | --- | --- | --- | --- |
| 1.45 | 0 | 0.33 | 0 | 0 | 0 | 0 | 0 | 0 | 0 | 0 |
| 1.55 | 0 | 21.33 | 0 | 0 | 0 | 0 | 0 | 0 | 0 | 0 |
| 1.65 | 0 | 41.02 | 0 | 0 | 0 | 0 | 0 | 0 | 0 | 0 |
| 1.75 | 0 | 7.17 | 0 | 0 | 0 | 0 | 0 | 0 | 0 | 0 |
| 1.85 | 0 | 0.34 | 0 | 0 | 0 | 0.03 | 0 | 0.02 | 0 | 0 |
| 1.95 | 0 | 0 | 0 | 0 | 0 | 0.95 | 0 | 0.46 | 0 | 0 |
| 2.05 | 0 | 0 | 0 | 0 | 0 | 6.82 | 0 | 1.43 | 0 | 0 |
| 2.15 | 0 | 0 | 0 | 0 | 0 | 9.36 | 0 | 1.01 | 0.13 | 0 |
| 2.25 | 0 | 0 | 0 | 0 | 0 | 4.44 | 0 | 0.22 | 1.24 | 0 |
| 2.35 | 0 | 0 | 0 | 0 | 0 | 0.85 | 0 | 0.04 | 4.04 | 0 |
| 2.45 | 0 | 0 | 0 | 0 | 0 | 0.14 | 0 | 0 | 5.29 | 0 |
| 2.55 | 0 | 0 | 0.03 | 0 | 0 | 0.02 | 0 | 0 | 4.61 | 0 |
| 2.65 | 0 | 0 | 0.28 | 0 | 0 | 0 | 0.01 | 0 | 3.15 | 0 |
| 2.75 | 0 | 0 | 1.12 | 0 | 0 | 0.01 | 0.06 | 0.01 | 1.74 | 0.02 |
| 2.85 | 0 | 0 | 2.46 | 0 | 0.06 | 0.03 | 0.13 | 0.04 | 0.98 | 0.11 |
| 2.95 | 0 | 0 | 3.76 | 0 | 0.32 | 0.09 | 0.57 | 0.10 | 0.71 | 0.32 |
| 3.05 | 0 | 0 | 5.06 | 0 | 1.14 | 0.23 | 1.31 | 0.29 | 0.45 | 0.54 |
| 3.15 | 0 | 0 | 4.02 | 0 | 3.06 | 0.36 | 2.05 | 0.72 | 0.38 | 1.19 |
| 3.25 | 0 | 0.01 | 2.58 | 0.03 | 3.34 | 0.50 | 2.90 | 1.29 | 0.29 | 2.04 |
| 3.35 | 0 | 0.01 | 1.24 | 0.01 | 2.15 | 0.43 | 3.22 | 1.94 | 0.33 | 2.04 |
| 3.45 | 0 | 0.01 | 0.72 | 0.06 | 2.05 | 0.36 | 3.08 | 2.28 | 0.37 | 2.08 |
| 3.55 | 0 | 0.05 | 0.54 | 0.12 | 1.74 | 0.29 | 2.85 | 2.45 | 0.48 | 1.44 |
| 3.65 | 0 | 0.17 | 0.57 | 0.32 | 1.27 | 0.29 | 2.89 | 2.27 | 0.62 | 1.04 |
| 3.75 | 0 | 0.24 | 0.57 | 0.52 | 0.78 | 0.37 | 2.51 | 1.94 | 0.76 | 0.71 |
| 3.85 | 0 | 0.47 | 0.49 | 0.84 | 0.39 | 0.53 | 2.14 | 1.61 | 0.74 | 0.31 |
| 3.95 | 0 | 0.69 | 0.46 | 0.87 | 0.14 | 0.71 | 1.67 | 1.34 | 0.89 | 0.23 |
| 4.05 | 0 | 0.99 | 0.44 | 1.25 | 0.03 | 0.92 | 1.24 | 1.17 | 0.87 | 0.06 |
| 4.15 | 0 | 1.01 | 0.44 | 1.49 | 0.01 | 1.15 | 0.90 | 1.07 | 0.81 | 0.24 |
| 4.25 | 0 | 0.69 | 0.45 | 1.58 | 0 | 1.39 | 0.55 | 0.96 | 0.87 | 0.34 |
| 4.35 | 0 | 0.56 | 0.55 | 1.60 | 0 | 1.47 | 0.36 | 0.94 | 0.84 | 0.71 |
| 4.45 | 0 | 0.38 | 0.79 | 1.58 | 0 | 1.49 | 0.28 | 0.86 | 0.88 | 1.14 |
| 4.55 | 0 | 0.54 | 0.96 | 1.71 | 0 | 1.43 | 0.25 | 0.85 | 0.93 | 1.62 |
| 4.65 | 0 | 0.65 | 0.97 | 1.68 | 0 | 1.27 | 0.20 | 0.76 | 0.92 | 1.68 |
| 4.75 | 0 | 0.82 | 0.94 | 1.90 | 0.01 | 1.19 | 0.24 | 0.72 | 0.98 | 1.63 |
| 4.85 | 0 | 0.83 | 0.97 | 2.24 | 0.01 | 1.14 | 0.34 | 0.72 | 0.95 | 1.51 |
| 4.95 | 0 | 0.77 | 1.03 | 2.45 | 0.03 | 1.22 | 0.43 | 0.68 | 0.91 | 1.30 |
| 5.05 | 0 | 0.44 | 1.07 | 2.29 | 0.11 | 1.31 | 0.51 | 0.68 | 0.94 | 0.91 |
| 5.15 | 0 | 0.16 | 1.09 | 1.71 | 0.24 | 1.33 | 0.69 | 0.68 | 1.00 | 0.50 |
| 5.25 | 0 | 0.11 | 1.17 | 1.67 | 0.45 | 1.38 | 0.89 | 0.65 | 1.07 | 0.32 |
| 5.35 | 0 | 0.14 | 1.28 | 1.24 | 0.74 | 1.30 | 0.91 | 0.68 | 1.11 | 0.12 |
| 5.45 | 0 | 0.20 | 1.28 | 1.12 | 1.10 | 1.31 | 1.00 | 0.73 | 1.19 | 0.13 |
| 5.55 | 0 | 0.38 | 1.25 | 1.17 | 1.23 | 1.21 | 1.07 | 0.78 | 1.22 | 0.10 |
| 5.65 | 0.08 | 0.42 | 1.17 | 1.23 | 1.36 | 1.12 | 1.08 | 0.83 | 1.23 | 0.06 |
| 5.75 | 0.15 | 0.62 | 1.14 | 1.35 | 1.35 | 1.06 | 0.99 | 0.90 | 1.21 | 0.05 |
| 5.85 | 0.13 | 0.58 | 1.12 | 1.44 | 1.26 | 0.97 | 1.02 | 0.98 | 1.17 | 0.01 |
| 5.95 | 0.35 | 0.82 | 1.17 | 1.50 | 1.35 | 0.87 | 0.99 | 1.05 | 1.10 | 0.08 |

At 1300 K:

| r (Å) | O–O | O–Si | O–S | O–Mn | Si–Si | Si–S | Si–Mn | S–S | S–Mn | Mn–Mn |
| --- | --- | --- | --- | --- | --- | --- | --- | --- | --- | --- |
| 1.45 | 0 | 0.97 | 0 | 0 | 0 | 0 | 0 | 0 | 0 | 0 |
| 1.55 | 0 | 21.53 | 0 | 0 | 0 | 0 | 0 | 0 | 0 | 0 |
| 1.65 | 0 | 39.53 | 0 | 0 | 0 | 0 | 0 | 0 | 0 | 0 |
| 1.75 | 0 | 8.95 | 0 | 0 | 0 | 0 | 0 | 0 | 0 | 0 |
| 1.85 | 0 | 0.51 | 0 | 0 | 0 | 0.02 | 0 | 0.03 | 0 | 0 |
| 1.95 | 0 | 0 | 0 | 0 | 0 | 1.38 | 0 | 0.58 | 0 | 0 |
| 2.05 | 0 | 0 | 0 | 0 | 0 | 6.57 | 0 | 1.25 | 0.01 | 0 |
| 2.15 | 0 | 0 | 0 | 0 | 0 | 8.63 | 0 | 0.98 | 0.34 | 0 |
| 2.25 | 0 | 0 | 0 | 0 | 0 | 4.70 | 0 | 0.31 | 1.70 | 0 |
| 2.35 | 0 | 0 | 0 | 0 | 0 | 1.36 | 0 | 0.05 | 3.94 | 0 |
| 2.45 | 0 | 0 | 0.02 | 0 | 0 | 0.23 | 0 | 0.01 | 5.00 | 0 |
| 2.55 | 0 | 0 | 0.15 | 0 | 0 | 0.04 | 0 | 0 | 3.92 | 0 |
| 2.65 | 0 | 0 | 0.49 | 0 | 0.01 | 0.02 | 0.02 | 0 | 2.75 | 0 |
| 2.75 | 0 | 0 | 1.28 | 0 | 0 | 0.02 | 0.10 | 0.01 | 1.78 | 0.11 |
| 2.85 | 0 | 0 | 2.57 | 0 | 0.10 | 0.04 | 0.32 | 0.05 | 1.13 | 0.27 |
| 2.95 | 0 | 0 | 3.86 | 0 | 0.49 | 0.09 | 0.74 | 0.15 | 0.77 | 0.54 |
| 3.05 | 0 | 0 | 4.68 | 0.05 | 1.48 | 0.24 | 1.38 | 0.39 | 0.55 | 0.82 |
| 3.15 | 0 | 0 | 3.84 | 0.05 | 2.77 | 0.33 | 1.95 | 0.76 | 0.46 | 1.15 |
| 3.25 | 0 | 0.01 | 2.71 | 0.06 | 3.00 | 0.42 | 2.46 | 1.39 | 0.45 | 1.62 |
| 3.35 | 0 | 0.01 | 1.51 | 0.04 | 2.03 | 0.42 | 2.76 | 1.81 | 0.38 | 1.64 |
| 3.45 | 0 | 0.04 | 0.79 | 0.12 | 2.13 | 0.42 | 3.13 | 2.12 | 0.41 | 1.64 |
| 3.55 | 0 | 0.06 | 0.54 | 0.23 | 1.66 | 0.33 | 2.91 | 2.18 | 0.46 | 1.51 |
| 3.65 | 0 | 0.27 | 0.47 | 0.45 | 1.27 | 0.32 | 2.83 | 2.14 | 0.53 | 1.13 |
| 3.75 | 0 | 0.33 | 0.47 | 0.50 | 1.01 | 0.41 | 2.54 | 1.87 | 0.70 | 0.70 |
| 3.85 | 0 | 0.53 | 0.46 | 0.76 | 0.48 | 0.55 | 2.32 | 1.65 | 0.76 | 0.51 |
| 3.95 | 0 | 0.86 | 0.40 | 1.01 | 0.22 | 0.80 | 1.71 | 1.33 | 0.82 | 0.48 |
| 4.05 | 0 | 0.83 | 0.38 | 1.04 | 0.05 | 0.93 | 1.30 | 1.21 | 0.86 | 0.31 |
| 4.15 | 0 | 0.76 | 0.44 | 1.46 | 0.03 | 1.13 | 0.87 | 1.14 | 0.87 | 0.44 |
| 4.25 | 0 | 0.63 | 0.47 | 1.42 | 0 | 1.34 | 0.60 | 1.02 | 0.91 | 0.56 |
| 4.35 | 0 | 0.47 | 0.56 | 1.60 | 0 | 1.39 | 0.48 | 0.96 | 0.93 | 0.63 |
| 4.45 | 0 | 0.52 | 0.80 | 1.66 | 0 | 1.39 | 0.41 | 0.91 | 0.97 | 0.94 |
| 4.55 | 0 | 0.50 | 0.86 | 1.64 | 0 | 1.34 | 0.34 | 0.85 | 0.97 | 1.20 |
| 4.65 | 0 | 0.68 | 0.86 | 1.92 | 0 | 1.27 | 0.32 | 0.78 | 0.98 | 1.47 |
| 4.75 | 0 | 0.86 | 0.93 | 1.94 | 0.02 | 1.17 | 0.33 | 0.74 | 0.94 | 1.51 |
| 4.85 | 0 | 0.85 | 0.91 | 2.19 | 0.04 | 1.13 | 0.33 | 0.71 | 0.93 | 1.32 |
| 4.95 | 0 | 0.73 | 0.97 | 2.18 | 0.07 | 1.19 | 0.47 | 0.74 | 0.94 | 1.26 |
| 5.05 | 0 | 0.44 | 0.99 | 2.10 | 0.17 | 1.21 | 0.48 | 0.72 | 1.00 | 0.76 |
| 5.15 | 0.02 | 0.28 | 1.17 | 1.89 | 0.34 | 1.30 | 0.59 | 0.70 | 1.02 | 0.55 |
| 5.25 | 0 | 0.18 | 1.19 | 1.61 | 0.54 | 1.30 | 0.72 | 0.70 | 1.09 | 0.49 |
| 5.35 | 0 | 0.16 | 1.24 | 1.38 | 0.69 | 1.27 | 0.83 | 0.73 | 1.17 | 0.37 |
| 5.45 | 0.02 | 0.16 | 1.26 | 1.15 | 0.77 | 1.24 | 0.85 | 0.72 | 1.25 | 0.20 |
| 5.55 | 0.04 | 0.24 | 1.21 | 1.17 | 1.11 | 1.18 | 0.99 | 0.79 | 1.20 | 0.21 |
| 5.65 | 0.04 | 0.32 | 1.27 | 1.02 | 1.30 | 1.14 | 1.03 | 0.81 | 1.09 | 0.14 |
| 5.75 | 0.06 | 0.45 | 1.22 | 1.13 | 1.19 | 1.13 | 1.12 | 0.90 | 1.11 | 0.13 |
| 5.85 | 0.17 | 0.62 | 1.26 | 1.10 | 1.21 | 1.04 | 1.06 | 0.95 | 1.08 | 0.11 |
| 5.95 | 0.27 | 0.68 | 1.27 | 1.12 | 1.28 | 0.99 | 1.11 | 0.99 | 1.03 | 0.12 |

At 1650 K:

| r (Å) | O–O | O–Si | O–S | O–Mn | Si–Si | Si–S | Si–Mn | S–S | S–Mn | Mn–Mn |
| --- | --- | --- | --- | --- | --- | --- | --- | --- | --- | --- |
| 1.45 | 0 | 1.03 | 0 | 0 | 0 | 0 | 0 | 0 | 0 | 0 |
| 1.55 | 0 | 21.54 | 0 | 0 | 0 | 0 | 0 | 0 | 0 | 0 |
| 1.65 | 0 | 34.83 | 0 | 0 | 0 | 0 | 0 | 0 | 0 | 0 |
| 1.75 | 0 | 11.32 | 0 | 0 | 0 | 0 | 0 | 0 | 0 | 0 |
| 1.85 | 0 | 2.09 | 0 | 0 | 0 | 0.12 | 0 | 0.06 | 0 | 0 |
| 1.95 | 0 | 0.17 | 0 | 0 | 0 | 1.92 | 0 | 0.53 | 0 | 0 |
| 2.05 | 0 | 0 | 0 | 0.07 | 0 | 6.27 | 0 | 1.17 | 0.03 | 0 |
| 2.15 | 0 | 0 | 0 | 0 | 0 | 7.62 | 0 | 0.85 | 0.58 | 0 |
| 2.25 | 0 | 0 | 0 | 0.09 | 0 | 4.44 | 0 | 0.34 | 2.11 | 0 |
| 2.35 | 0 | 0 | 0.01 | 0 | 0.01 | 1.78 | 0 | 0.12 | 3.54 | 0 |
| 2.45 | 0 | 0 | 0.01 | 0.10 | 0.04 | 0.54 | 0 | 0.04 | 4.12 | 0 |
| 2.55 | 0 | 0 | 0.21 | 0.07 | 0.20 | 0.16 | 0.03 | 0.01 | 3.58 | 0.05 |
| 2.65 | 0 | 0 | 0.69 | 0.07 | 0.22 | 0.07 | 0.11 | 0.03 | 2.67 | 0.02 |
| 2.75 | 0 | 0 | 1.50 | 0.06 | 0.32 | 0.06 | 0.25 | 0.06 | 1.77 | 0.10 |
| 2.85 | 0 | 0 | 2.76 | 0.08 | 0.42 | 0.09 | 0.67 | 0.15 | 1.25 | 0.16 |
| 2.95 | 0 | 0 | 3.40 | 0.09 | 0.86 | 0.15 | 1.14 | 0.30 | 0.92 | 0.27 |
| 3.05 | 0 | 0.01 | 4.15 | 0.17 | 1.73 | 0.23 | 1.51 | 0.56 | 0.72 | 0.75 |
| 3.15 | 0 | 0 | 3.72 | 0.16 | 2.27 | 0.32 | 1.84 | 0.94 | 0.58 | 0.80 |
| 3.25 | 0 | 0 | 2.76 | 0.27 | 2.40 | 0.38 | 2.08 | 1.42 | 0.57 | 0.73 |
| 3.35 | 0 | 0 | 1.58 | 0.41 | 1.58 | 0.39 | 2.41 | 1.74 | 0.54 | 0.94 |
| 3.45 | 0 | 0.06 | 0.92 | 0.50 | 1.58 | 0.45 | 2.47 | 2.03 | 0.53 | 0.93 |
| 3.55 | 0 | 0.06 | 0.58 | 0.61 | 1.53 | 0.46 | 2.64 | 2.09 | 0.52 | 0.97 |
| 3.65 | 0 | 0.12 | 0.47 | 0.57 | 1.27 | 0.53 | 2.45 | 1.93 | 0.60 | 0.98 |
| 3.75 | 0 | 0.18 | 0.48 | 0.93 | 0.95 | 0.60 | 2.23 | 1.71 | 0.64 | 0.92 |
| 3.85 | 0 | 0.32 | 0.49 | 0.85 | 0.55 | 0.73 | 2.06 | 1.55 | 0.69 | 0.93 |
| 3.95 | 0 | 0.36 | 0.46 | 1.17 | 0.36 | 0.83 | 1.73 | 1.33 | 0.80 | 0.90 |
| 4.05 | 0 | 0.43 | 0.47 | 1.19 | 0.20 | 0.95 | 1.37 | 1.18 | 0.78 | 0.92 |
| 4.15 | 0.04 | 0.50 | 0.57 | 1.29 | 0.07 | 1.08 | 1.07 | 1.10 | 0.80 | 0.80 |
| 4.25 | 0 | 0.48 | 0.67 | 1.35 | 0.09 | 1.17 | 0.81 | 1.03 | 0.81 | 0.89 |
| 4.35 | 0 | 0.68 | 0.76 | 1.41 | 0.08 | 1.24 | 0.74 | 0.98 | 0.91 | 0.81 |
| 4.45 | 0.03 | 0.57 | 0.79 | 1.55 | 0.05 | 1.24 | 0.61 | 0.91 | 0.92 | 0.84 |
| 4.55 | 0 | 0.90 | 0.88 | 1.68 | 0.09 | 1.25 | 0.52 | 0.87 | 0.94 | 1.12 |
| 4.65 | 0.03 | 0.95 | 0.90 | 1.89 | 0.08 | 1.23 | 0.48 | 0.83 | 0.98 | 1.25 |
| 4.75 | 0.03 | 1.13 | 0.86 | 1.81 | 0.13 | 1.15 | 0.47 | 0.80 | 0.95 | 1.28 |
| 4.85 | 0 | 0.90 | 0.89 | 1.91 | 0.15 | 1.19 | 0.49 | 0.77 | 1.00 | 1.15 |
| 4.95 | 0.05 | 0.73 | 0.90 | 2.18 | 0.19 | 1.15 | 0.56 | 0.81 | 1.04 | 1.04 |
| 5.05 | 0.03 | 0.69 | 0.83 | 2.05 | 0.34 | 1.21 | 0.66 | 0.77 | 1.03 | 0.77 |
| 5.15 | 0.02 | 0.48 | 0.91 | 1.80 | 0.40 | 1.23 | 0.70 | 0.76 | 1.09 | 0.62 |
| 5.25 | 0.14 | 0.47 | 1.00 | 1.70 | 0.55 | 1.24 | 0.70 | 0.75 | 1.15 | 0.56 |
| 5.35 | 0.29 | 0.44 | 1.14 | 1.38 | 0.66 | 1.25 | 0.84 | 0.76 | 1.11 | 0.63 |
| 5.45 | 0.15 | 0.47 | 1.10 | 1.35 | 0.83 | 1.18 | 0.92 | 0.79 | 1.16 | 0.59 |
| 5.55 | 0.31 | 0.44 | 1.18 | 1.10 | 0.97 | 1.19 | 1.02 | 0.83 | 1.19 | 0.47 |
| 5.65 | 0.26 | 0.50 | 1.22 | 1.09 | 1.12 | 1.08 | 0.99 | 0.84 | 1.15 | 0.44 |
| 5.75 | 0.42 | 0.60 | 1.24 | 0.98 | 1.20 | 1.09 | 1.07 | 0.92 | 1.12 | 0.49 |
| 5.85 | 0.63 | 0.72 | 1.28 | 0.94 | 1.26 | 1.03 | 1.07 | 0.97 | 1.16 | 0.44 |
| 5.95 | 0.52 | 0.75 | 1.26 | 1.00 | 1.28 | 1.01 | 1.19 | 0.98 | 1.10 | 0.50 |

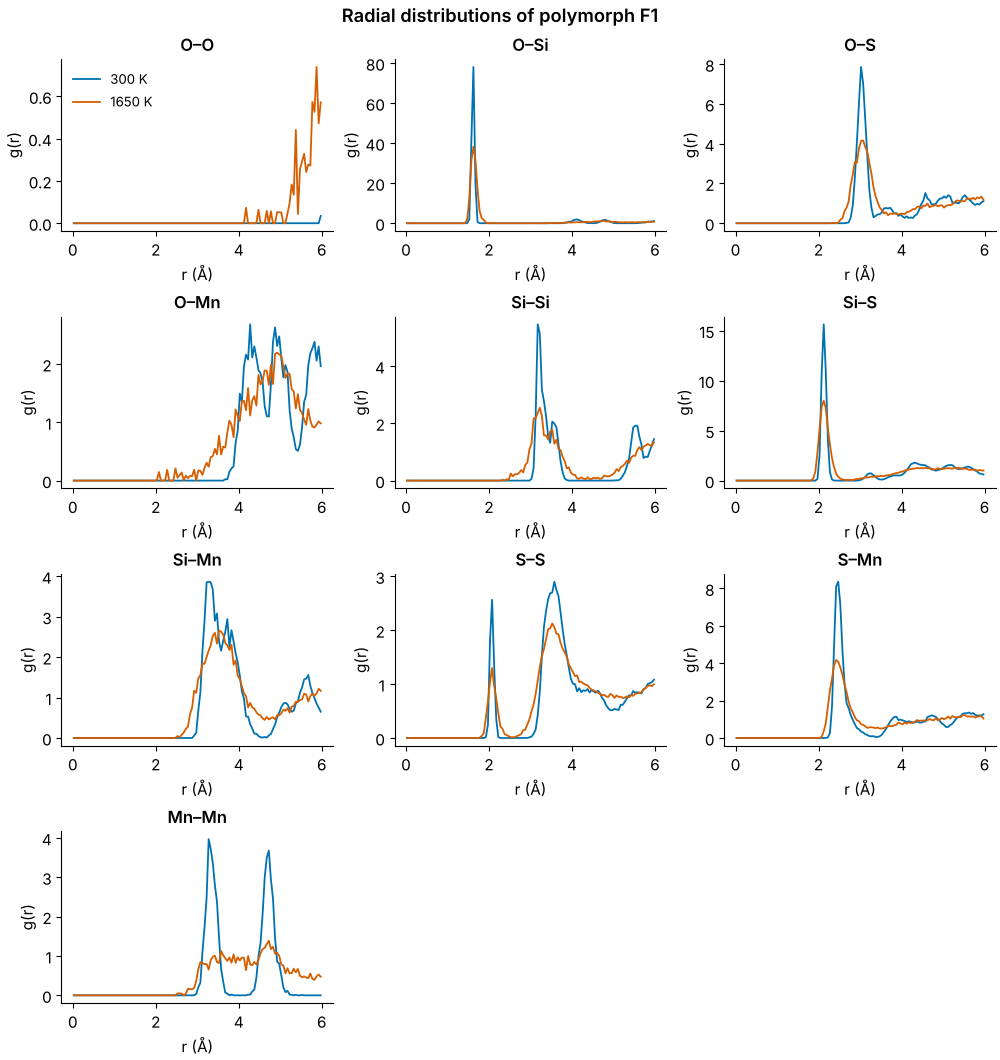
The radial distribution of each pair of elements in polymorph F1, at 300 and 1650 K.

The number of neighbours is the integral of 4πr²ρ g(r) out to the minimum after the first peak, on the finer steps. A peak under 0.8 doesn't count, and a pair is left out unless g(r), smoothed, then falls to under 1 and under 0.6 of the peak within the range gathered.

| T (K) | Pair | Peak (Å) | Height | Minimum (Å) | Of the second round the first | Of the first round the second |
| --- | --- | --- | --- | --- | --- | --- |
| 300 | O–Si | 1.62 | 78.1 | 1.90 | 2.00 | 0.67 |
| 650 | O–Si | 1.62 | 59.2 | 1.95 | 2.00 | 0.67 |
| 975 | O–Si | 1.62 | 49.4 | 2.05 | 2.00 | 0.67 |
| 1300 | O–Si | 1.62 | 47.0 | 2.00 | 2.00 | 0.67 |
| 1650 | O–Si | 1.62 | 38.3 | 2.15 | 2.00 | 0.67 |
| 300 | O–S | 3.03 | 7.9 | 4.20 | 7.99 | 0.89 |
| 650 | O–S | 3.08 | 6.1 | 4.20 | 8.01 | 0.89 |
| 975 | O–S | 3.03 | 5.2 | 4.15 | 7.97 | 0.89 |
| 1300 | O–S | 3.08 | 4.7 | 4.05 | 7.60 | 0.84 |
| 1650 | O–S | 3.08 | 4.2 | 4.00 | 7.46 | 0.83 |
| 1650 | O–Mn | 4.93 | 2.2 | 5.85 | 5.31 | 2.66 |
| 300 | Si–Si | 3.18 | 5.5 | 4.05 | 2.00 | 2.00 |
| 650 | Si–Si | 3.18 | 4.5 | 4.20 | 2.00 | 2.00 |
| 975 | Si–Si | 3.23 | 3.6 | 4.60 | 2.00 | 2.00 |
| 1300 | Si–Si | 3.23 | 3.2 | 4.40 | 2.00 | 2.00 |
| 1650 | Si–Si | 3.23 | 2.5 | 4.45 | 1.97 | 1.97 |
| 300 | Si–S | 2.12 | 15.6 | 2.55 | 3.33 | 1.11 |
| 650 | Si–S | 2.12 | 12.2 | 2.70 | 3.33 | 1.11 |
| 975 | Si–S | 2.12 | 10.5 | 2.70 | 3.33 | 1.11 |
| 1300 | Si–S | 2.12 | 8.9 | 2.70 | 3.33 | 1.11 |
| 1650 | Si–S | 2.12 | 8.0 | 2.75 | 3.34 | 1.11 |
| 300 | Si–Mn | 3.28 | 3.9 | 4.60 | 2.67 | 4.00 |
| 650 | Si–Mn | 3.33 | 3.7 | 4.60 | 2.66 | 3.99 |
| 975 | Si–Mn | 3.43 | 3.2 | 4.70 | 2.70 | 4.04 |
| 1300 | Si–Mn | 3.48 | 3.2 | 4.65 | 2.67 | 4.01 |
| 1650 | Si–Mn | 3.53 | 2.7 | 4.70 | 2.69 | 4.04 |
| 300 | S–S | 2.08 | 2.6 | 2.40 | 0.44 | 0.44 |
| 650 | S–S | 2.08 | 1.9 | 2.50 | 0.44 | 0.44 |
| 975 | S–S | 2.08 | 1.4 | 2.60 | 0.44 | 0.44 |
| 1300 | S–S | 2.08 | 1.3 | 2.60 | 0.44 | 0.44 |
| 1650 | S–S | 2.08 | 1.3 | 2.60 | 0.43 | 0.43 |
| 300 | S–Mn | 2.48 | 8.4 | 3.40 | 1.11 | 4.99 |
| 650 | S–Mn | 2.48 | 6.8 | 3.30 | 1.09 | 4.90 |
| 975 | S–Mn | 2.48 | 5.3 | 3.30 | 1.08 | 4.86 |
| 1300 | S–Mn | 2.43 | 5.3 | 3.40 | 1.08 | 4.88 |
| 1650 | S–Mn | 2.43 | 4.2 | 3.50 | 1.13 | 5.09 |
| 300 | Mn–Mn | 3.28 | 4.0 | 4.00 | 1.00 | 1.00 |
| 650 | Mn–Mn | 3.38 | 3.0 | 4.05 | 1.00 | 1.00 |
| 975 | Mn–Mn | 3.28 | 2.3 | 4.10 | 1.01 | 1.01 |
| 1300 | Mn–Mn | 3.33 | 1.9 | 4.10 | 1.02 | 1.02 |
| 1650 | Mn–Mn | 4.73 | 1.4 | 5.85 | 3.22 | 3.22 |

### Vibrational spectra

Each element's spectrum is the power of the Fourier transform of its velocities, in overlapping windows of 4 ps, with the frequencies corrected for the time step. For comparison the 810 harmonic modes of the same box were found at 0 K by finite displacements, up to 33.7 THz, and none is imaginary beyond 0.3i THz. The difference between the two is from expansion and anharmonic motion.

The spectrum of O in 1/THz, smoothed by a Gaussian of σ = 0.45 THz, up to 38.6 THz and without the empty rows:

| THz | Harmonic | 300 K | 650 K | 975 K | 1300 K | 1650 K |
| --- | --- | --- | --- | --- | --- | --- |
| 0.38 | 0.011 | 0.008 | 0.010 | 0.012 | 0.013 | 0.012 |
| 1.12 | 0.043 | 0.036 | 0.038 | 0.038 | 0.036 | 0.031 |
| 1.88 | 0.045 | 0.042 | 0.041 | 0.039 | 0.035 | 0.034 |
| 2.62 | 0.035 | 0.037 | 0.032 | 0.031 | 0.031 | 0.034 |
| 3.38 | 0.032 | 0.036 | 0.034 | 0.035 | 0.033 | 0.035 |
| 4.12 | 0.041 | 0.041 | 0.042 | 0.043 | 0.037 | 0.040 |
| 4.88 | 0.039 | 0.036 | 0.042 | 0.042 | 0.039 | 0.042 |
| 5.62 | 0.037 | 0.035 | 0.045 | 0.041 | 0.039 | 0.040 |
| 6.38 | 0.056 | 0.056 | 0.063 | 0.054 | 0.050 | 0.044 |
| 7.12 | 0.105 | 0.090 | 0.081 | 0.069 | 0.060 | 0.054 |
| 7.88 | 0.076 | 0.067 | 0.067 | 0.063 | 0.061 | 0.069 |
| 8.62 | 0.067 | 0.082 | 0.093 | 0.099 | 0.110 | 0.108 |
| 9.38 | 0.188 | 0.185 | 0.169 | 0.163 | 0.164 | 0.131 |
| 10.12 | 0.101 | 0.097 | 0.091 | 0.091 | 0.093 | 0.085 |
| 10.88 | 0.028 | 0.035 | 0.039 | 0.043 | 0.049 | 0.053 |
| 11.62 | 0.019 | 0.023 | 0.024 | 0.029 | 0.031 | 0.036 |
| 12.38 | 0.014 | 0.016 | 0.016 | 0.019 | 0.019 | 0.022 |
| 13.12 | 0.008 | 0.008 | 0.009 | 0.010 | 0.011 | 0.014 |
| 13.88 | 0.002 | 0.003 | 0.005 | 0.006 | 0.007 | 0.011 |
| 14.62 | 0.002 | 0.003 | 0.004 | 0.005 | 0.006 | 0.009 |
| 15.38 | 0.002 | 0.004 | 0.005 | 0.006 | 0.006 | 0.008 |
| 16.12 | 0.004 | 0.004 | 0.004 | 0.005 | 0.005 | 0.008 |
| 16.88 | 0.002 | 0.003 | 0.003 | 0.004 | 0.005 | 0.007 |
| 17.62 | 0.001 | 0.002 | 0.003 | 0.004 | 0.005 | 0.007 |
| 18.38 | 0.001 | 0.002 | 0.003 | 0.004 | 0.005 | 0.007 |
| 19.12 | 0.001 | 0.002 | 0.003 | 0.005 | 0.005 | 0.008 |
| 19.88 | 0.006 | 0.006 | 0.005 | 0.006 | 0.006 | 0.009 |
| 20.62 | 0.008 | 0.005 | 0.004 | 0.005 | 0.006 | 0.009 |
| 21.38 | 0.001 | 0.002 | 0.003 | 0.004 | 0.004 | 0.007 |
| 22.12 | 0.000 | 0.001 | 0.002 | 0.002 | 0.003 | 0.005 |
| 22.88 | 0.000 | 0.001 | 0.001 | 0.002 | 0.002 | 0.006 |
| 23.62 | 0.000 | 0.000 | 0.001 | 0.001 | 0.002 | 0.007 |
| 24.38 | 0.000 | 0.000 | 0.001 | 0.001 | 0.002 | 0.009 |
| 25.12 | 0.000 | 0.000 | 0.001 | 0.001 | 0.002 | 0.008 |
| 25.88 | 0.000 | 0.000 | 0.001 | 0.002 | 0.003 | 0.008 |
| 26.62 | 0.000 | 0.000 | 0.001 | 0.002 | 0.004 | 0.011 |
| 27.38 | 0.000 | 0.001 | 0.001 | 0.003 | 0.006 | 0.017 |
| 28.12 | 0.000 | 0.001 | 0.002 | 0.005 | 0.009 | 0.026 |
| 28.88 | 0.000 | 0.001 | 0.003 | 0.008 | 0.016 | 0.037 |
| 29.62 | 0.000 | 0.002 | 0.005 | 0.015 | 0.032 | 0.046 |
| 30.38 | 0.000 | 0.003 | 0.010 | 0.034 | 0.053 | 0.049 |
| 31.12 | 0.000 | 0.007 | 0.030 | 0.074 | 0.074 | 0.044 |
| 31.88 | 0.002 | 0.036 | 0.094 | 0.094 | 0.066 | 0.029 |
| 32.62 | 0.071 | 0.142 | 0.120 | 0.057 | 0.037 | 0.017 |
| 33.38 | 0.208 | 0.128 | 0.048 | 0.022 | 0.016 | 0.010 |
| 34.12 | 0.073 | 0.026 | 0.014 | 0.010 | 0.008 | 0.006 |
| 34.88 | 0.003 | 0.006 | 0.006 | 0.006 | 0.005 | 0.004 |
| 35.62 | 0.000 | 0.003 | 0.004 | 0.003 | 0.003 | 0.003 |
| 36.38 | 0.000 | 0.002 | 0.002 | 0.002 | 0.002 | 0.002 |
| 37.12 | 0.000 | 0.001 | 0.001 | 0.001 | 0.001 | 0.001 |
| 37.88 | 0.000 | 0.000 | 0.001 | 0.001 | 0.001 | 0.001 |
| 38.62 | 0.000 | 0.000 | 0.001 | 0.001 | 0.001 | 0.001 |

The spectrum of Si in 1/THz, smoothed by a Gaussian of σ = 0.45 THz, up to 38.6 THz and without the empty rows:

| THz | Harmonic | 300 K | 650 K | 975 K | 1300 K | 1650 K |
| --- | --- | --- | --- | --- | --- | --- |
| 0.38 | 0.009 | 0.006 | 0.008 | 0.009 | 0.011 | 0.013 |
| 1.12 | 0.031 | 0.027 | 0.029 | 0.030 | 0.032 | 0.032 |
| 1.88 | 0.034 | 0.032 | 0.034 | 0.033 | 0.035 | 0.037 |
| 2.62 | 0.033 | 0.035 | 0.035 | 0.035 | 0.037 | 0.039 |
| 3.38 | 0.037 | 0.039 | 0.039 | 0.039 | 0.039 | 0.042 |
| 4.12 | 0.046 | 0.045 | 0.047 | 0.047 | 0.047 | 0.049 |
| 4.88 | 0.056 | 0.053 | 0.056 | 0.055 | 0.054 | 0.055 |
| 5.62 | 0.053 | 0.051 | 0.058 | 0.053 | 0.055 | 0.057 |
| 6.38 | 0.045 | 0.043 | 0.050 | 0.046 | 0.049 | 0.051 |
| 7.12 | 0.045 | 0.041 | 0.047 | 0.045 | 0.048 | 0.047 |
| 7.88 | 0.040 | 0.036 | 0.040 | 0.038 | 0.039 | 0.039 |
| 8.62 | 0.025 | 0.022 | 0.023 | 0.023 | 0.023 | 0.028 |
| 9.38 | 0.018 | 0.017 | 0.017 | 0.017 | 0.019 | 0.023 |
| 10.12 | 0.010 | 0.010 | 0.012 | 0.013 | 0.016 | 0.021 |
| 10.88 | 0.006 | 0.008 | 0.010 | 0.013 | 0.016 | 0.023 |
| 11.62 | 0.008 | 0.011 | 0.014 | 0.018 | 0.021 | 0.030 |
| 12.38 | 0.017 | 0.019 | 0.019 | 0.025 | 0.027 | 0.037 |
| 13.12 | 0.014 | 0.015 | 0.022 | 0.032 | 0.038 | 0.047 |
| 13.88 | 0.020 | 0.034 | 0.044 | 0.051 | 0.056 | 0.062 |
| 14.62 | 0.055 | 0.059 | 0.065 | 0.083 | 0.093 | 0.081 |
| 15.38 | 0.083 | 0.107 | 0.119 | 0.127 | 0.124 | 0.097 |
| 16.12 | 0.143 | 0.159 | 0.139 | 0.130 | 0.115 | 0.095 |
| 16.88 | 0.161 | 0.138 | 0.108 | 0.093 | 0.083 | 0.080 |
| 17.62 | 0.085 | 0.082 | 0.073 | 0.067 | 0.059 | 0.055 |
| 18.38 | 0.068 | 0.068 | 0.050 | 0.042 | 0.039 | 0.036 |
| 19.12 | 0.029 | 0.027 | 0.032 | 0.037 | 0.034 | 0.031 |
| 19.88 | 0.055 | 0.059 | 0.055 | 0.047 | 0.037 | 0.030 |
| 20.62 | 0.071 | 0.046 | 0.035 | 0.027 | 0.022 | 0.020 |
| 21.38 | 0.006 | 0.006 | 0.008 | 0.009 | 0.009 | 0.010 |
| 22.12 | 0.000 | 0.001 | 0.003 | 0.004 | 0.004 | 0.006 |
| 22.88 | 0.000 | 0.001 | 0.001 | 0.002 | 0.003 | 0.004 |
| 23.62 | 0.000 | 0.000 | 0.001 | 0.002 | 0.002 | 0.004 |
| 24.38 | 0.000 | 0.000 | 0.001 | 0.001 | 0.002 | 0.004 |
| 25.12 | 0.000 | 0.000 | 0.001 | 0.001 | 0.002 | 0.003 |
| 25.88 | 0.000 | 0.000 | 0.001 | 0.001 | 0.002 | 0.003 |
| 26.62 | 0.000 | 0.000 | 0.001 | 0.001 | 0.002 | 0.003 |
| 27.38 | 0.000 | 0.000 | 0.001 | 0.001 | 0.002 | 0.003 |
| 28.12 | 0.000 | 0.000 | 0.001 | 0.002 | 0.002 | 0.004 |
| 28.88 | 0.000 | 0.000 | 0.001 | 0.002 | 0.003 | 0.004 |
| 29.62 | 0.000 | 0.000 | 0.001 | 0.002 | 0.004 | 0.005 |
| 30.38 | 0.000 | 0.001 | 0.001 | 0.004 | 0.005 | 0.005 |
| 31.12 | 0.000 | 0.001 | 0.003 | 0.007 | 0.007 | 0.005 |
| 31.88 | 0.000 | 0.003 | 0.008 | 0.008 | 0.006 | 0.003 |
| 32.62 | 0.006 | 0.011 | 0.010 | 0.005 | 0.004 | 0.002 |
| 33.38 | 0.017 | 0.010 | 0.004 | 0.002 | 0.002 | 0.001 |
| 34.12 | 0.006 | 0.002 | 0.001 | 0.001 | 0.001 | 0.001 |
| 34.88 | 0.000 | 0.001 | 0.001 | 0.001 | 0.001 | 0.001 |
| 35.62 | 0.000 | 0.000 | 0.000 | 0.000 | 0.000 | 0.001 |

The spectrum of S in 1/THz, smoothed by a Gaussian of σ = 0.45 THz, up to 38.6 THz and without the empty rows:

| THz | Harmonic | 300 K | 650 K | 975 K | 1300 K | 1650 K |
| --- | --- | --- | --- | --- | --- | --- |
| 0.38 | 0.013 | 0.011 | 0.013 | 0.016 | 0.020 | 0.026 |
| 1.12 | 0.055 | 0.054 | 0.057 | 0.060 | 0.065 | 0.069 |
| 1.88 | 0.082 | 0.083 | 0.084 | 0.084 | 0.088 | 0.090 |
| 2.62 | 0.088 | 0.094 | 0.093 | 0.096 | 0.099 | 0.098 |
| 3.38 | 0.097 | 0.100 | 0.099 | 0.095 | 0.093 | 0.098 |
| 4.12 | 0.083 | 0.081 | 0.082 | 0.081 | 0.081 | 0.091 |
| 4.88 | 0.071 | 0.069 | 0.073 | 0.076 | 0.078 | 0.089 |
| 5.62 | 0.067 | 0.069 | 0.080 | 0.079 | 0.085 | 0.087 |
| 6.38 | 0.078 | 0.080 | 0.091 | 0.087 | 0.089 | 0.080 |
| 7.12 | 0.092 | 0.089 | 0.089 | 0.085 | 0.079 | 0.070 |
| 7.88 | 0.074 | 0.069 | 0.069 | 0.067 | 0.062 | 0.061 |
| 8.62 | 0.060 | 0.056 | 0.056 | 0.053 | 0.050 | 0.052 |
| 9.38 | 0.054 | 0.050 | 0.047 | 0.047 | 0.047 | 0.047 |
| 10.12 | 0.037 | 0.038 | 0.039 | 0.040 | 0.041 | 0.041 |
| 10.88 | 0.036 | 0.040 | 0.039 | 0.041 | 0.043 | 0.042 |
| 11.62 | 0.041 | 0.043 | 0.042 | 0.044 | 0.045 | 0.042 |
| 12.38 | 0.043 | 0.041 | 0.038 | 0.041 | 0.042 | 0.040 |
| 13.12 | 0.026 | 0.027 | 0.032 | 0.042 | 0.046 | 0.040 |
| 13.88 | 0.039 | 0.053 | 0.059 | 0.057 | 0.050 | 0.040 |
| 14.62 | 0.069 | 0.059 | 0.044 | 0.039 | 0.036 | 0.034 |
| 15.38 | 0.030 | 0.033 | 0.031 | 0.031 | 0.029 | 0.026 |
| 16.12 | 0.031 | 0.034 | 0.028 | 0.026 | 0.023 | 0.020 |
| 16.88 | 0.030 | 0.027 | 0.020 | 0.017 | 0.015 | 0.015 |
| 17.62 | 0.015 | 0.014 | 0.012 | 0.011 | 0.010 | 0.010 |
| 18.38 | 0.011 | 0.011 | 0.007 | 0.006 | 0.005 | 0.006 |
| 19.12 | 0.004 | 0.003 | 0.003 | 0.003 | 0.003 | 0.003 |
| 19.88 | 0.001 | 0.002 | 0.002 | 0.002 | 0.002 | 0.002 |
| 20.62 | 0.002 | 0.001 | 0.001 | 0.001 | 0.001 | 0.002 |
| 21.38 | 0.000 | 0.000 | 0.000 | 0.001 | 0.001 | 0.001 |
| 22.12 | 0.000 | 0.000 | 0.000 | 0.000 | 0.001 | 0.001 |
| 22.88 | 0.000 | 0.000 | 0.000 | 0.000 | 0.001 | 0.001 |
| 23.62 | 0.000 | 0.000 | 0.000 | 0.000 | 0.000 | 0.001 |
| 24.38 | 0.000 | 0.000 | 0.000 | 0.000 | 0.000 | 0.001 |
| 25.12 | 0.000 | 0.000 | 0.000 | 0.000 | 0.001 | 0.001 |
| 25.88 | 0.000 | 0.000 | 0.000 | 0.000 | 0.001 | 0.001 |
| 26.62 | 0.000 | 0.000 | 0.000 | 0.001 | 0.001 | 0.001 |
| 27.38 | 0.000 | 0.000 | 0.000 | 0.001 | 0.001 | 0.001 |
| 28.12 | 0.000 | 0.000 | 0.000 | 0.000 | 0.000 | 0.001 |

The spectrum of Mn in 1/THz, smoothed by a Gaussian of σ = 0.45 THz, up to 38.6 THz and without the empty rows:

| THz | Harmonic | 300 K | 650 K | 975 K | 1300 K | 1650 K |
| --- | --- | --- | --- | --- | --- | --- |
| 0.38 | 0.019 | 0.017 | 0.021 | 0.029 | 0.039 | 0.063 |
| 1.12 | 0.086 | 0.091 | 0.103 | 0.121 | 0.146 | 0.176 |
| 1.88 | 0.157 | 0.176 | 0.184 | 0.191 | 0.210 | 0.220 |
| 2.62 | 0.212 | 0.223 | 0.208 | 0.209 | 0.202 | 0.188 |
| 3.38 | 0.174 | 0.171 | 0.171 | 0.163 | 0.154 | 0.143 |
| 4.12 | 0.116 | 0.121 | 0.125 | 0.123 | 0.113 | 0.104 |
| 4.88 | 0.108 | 0.102 | 0.098 | 0.092 | 0.085 | 0.079 |
| 5.62 | 0.077 | 0.074 | 0.080 | 0.072 | 0.068 | 0.066 |
| 6.38 | 0.075 | 0.073 | 0.077 | 0.070 | 0.063 | 0.053 |
| 7.12 | 0.081 | 0.075 | 0.069 | 0.065 | 0.058 | 0.047 |
| 7.88 | 0.069 | 0.062 | 0.056 | 0.054 | 0.049 | 0.044 |
| 8.62 | 0.055 | 0.052 | 0.045 | 0.042 | 0.039 | 0.037 |
| 9.38 | 0.045 | 0.037 | 0.032 | 0.031 | 0.030 | 0.029 |
| 10.12 | 0.025 | 0.023 | 0.023 | 0.022 | 0.022 | 0.021 |
| 10.88 | 0.015 | 0.014 | 0.013 | 0.014 | 0.015 | 0.015 |
| 11.62 | 0.006 | 0.007 | 0.008 | 0.009 | 0.010 | 0.010 |
| 12.38 | 0.003 | 0.004 | 0.005 | 0.006 | 0.006 | 0.007 |
| 13.12 | 0.001 | 0.002 | 0.003 | 0.004 | 0.005 | 0.005 |
| 13.88 | 0.000 | 0.001 | 0.002 | 0.003 | 0.004 | 0.004 |
| 14.62 | 0.000 | 0.001 | 0.002 | 0.003 | 0.003 | 0.003 |
| 15.38 | 0.000 | 0.001 | 0.002 | 0.002 | 0.003 | 0.003 |
| 16.12 | 0.001 | 0.001 | 0.002 | 0.002 | 0.002 | 0.002 |
| 16.88 | 0.001 | 0.001 | 0.001 | 0.001 | 0.002 | 0.002 |
| 17.62 | 0.001 | 0.001 | 0.001 | 0.001 | 0.001 | 0.001 |
| 18.38 | 0.000 | 0.000 | 0.000 | 0.001 | 0.001 | 0.001 |
| 19.12 | 0.000 | 0.000 | 0.000 | 0.000 | 0.000 | 0.001 |

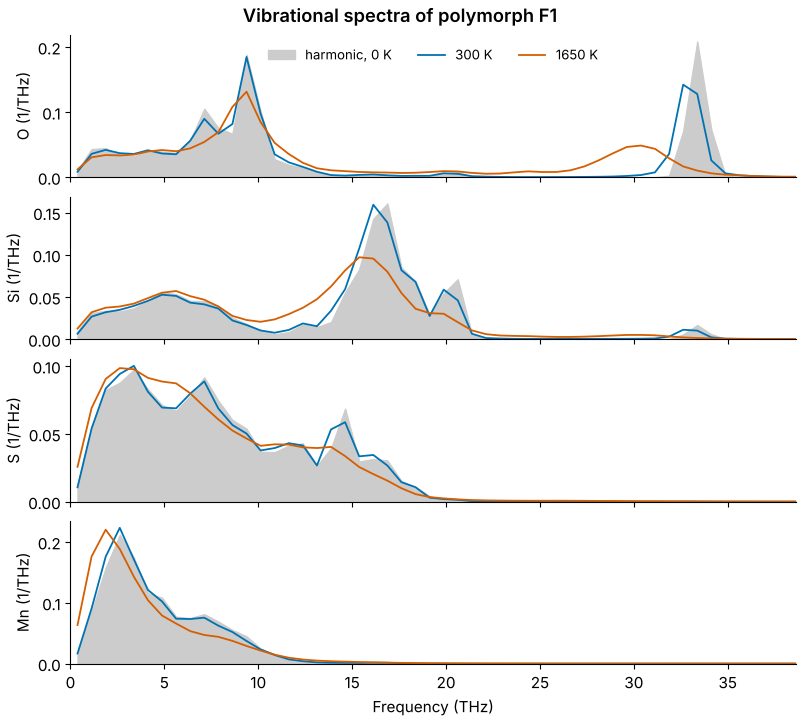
Each element's vibrational spectrum in polymorph F1, from its velocities at 300 and 1650 K, over the harmonic spectrum of the same box at 0 K (grey). Each curve has an area of 1.

Each element's mean frequency is the first moment of its spectrum before smoothing, from 0.2 THz to a quarter above the highest harmonic mode. Broad tails count in it, so it can rise while the peaks fall. The table has it in THz, with the error from the scatter between parts of the run, and its change from the harmonic one.

| Element | Harmonic | 300 K | 650 K | 975 K | 1300 K | 1650 K |
| --- | --- | --- | --- | --- | --- | --- |
| O | 14.43 | 14.55 ± 0.57 (+0.9%) | 14.16 ± 0.28 (−1.8%) | 14.14 ± 0.20 (−2.0%) | 14.15 ± 0.23 (−1.9%) | 13.99 ± 0.16 (−3.0%) |
| Si | 13.02 | 13.11 ± 0.05 (+0.7%) | 12.70 ± 0.07 (−2.4%) | 12.66 ± 0.16 (−2.7%) | 12.40 ± 0.07 (−4.8%) | 12.10 ± 0.03 (−7.1%) |
| S | 7.78 | 7.81 ± 0.11 (+0.5%) | 7.58 ± 0.05 (−2.5%) | 7.56 ± 0.12 (−2.7%) | 7.41 ± 0.01 (−4.8%) | 7.20 ± 0.02 (−7.3%) |
| Mn | 4.56 | 4.49 ± 0.02 (−1.7%) | 4.42 ± 0.01 (−3.1%) | 4.34 ± 0.04 (−4.9%) | 4.21 ± 0.04 (−7.7%) | 4.01 ± 0.02 (−12.0%) |

In the heating the potential warned, for 20% of the configurations, that its answers are less reliable.

In the runs beside the melt the potential warned, for 72% of the configurations, that its answers are less reliable.

In the runs at fixed temperatures the potential warned, for 21% of the configurations, that its answers are less reliable.

## Ion migration in Mn2Si3S9O, polymorph F1

Barriers to a vacancy's hops by the climbing-image nudged elastic band, in a learned interatomic potential that is given the cell's charge. It asks whether any ion moves easily enough to conduct. Only single vacancies are followed. Interstitials, the cost of making a vacancy, its trapping by dopants, grain boundaries and electronic conduction are left out, and the nuclei are classical. No run with vacancies was made. No barrier was checked in DFT.

Polymorph F1 has several orderings. Only F1-1 was run, and it stands for orderings that have 100% of the weight at 300 K. No run is long enough for the orderings to come to equilibrium, so each keeps the one that it began with unless atoms are seen to move.

### The cell

The hops below are between the numbered atoms of the cell as the potential relaxed it.

Relaxed again in the learned potential, the cell has 15 atoms, with a = 6.774, b = 7.048 and c = 8.096 Å, α = 101.9°, β = 97.1° and γ = 111.8°. Its volume is 22.825 Å³ per atom, 0.4% more than in r²SCAN+rVV10. This is the smallest cell with its shortest edges, and all directions below refer to it.

(This table is printed above, under “Molecular dynamics of Mn2Si3S9O, polymorph F1”.)

Hops of up to 6.5 Å don't join the O sites into any path across the crystal. Longer ones weren't tried.

With no vacancies put in, no diffusion of O through the framework was resolved in 40 ps at up to 1650 K.

### Hops of an S vacancy

Taking out one S ion leaves a cell of charge +2, by the nominal charges, and that was given to the potential. The box was 2×2×2 cells, with 120 sites and a width of 12.3 Å. All energies are differences at one charge. In P1 the cell's 9 S sites are of 9 kinds, with 130 distinct hops of up to 6.5 Å. The shortest, and any others needed to join the sites, were calculated, 27 in all. A longer hop, or a way through another element's sites, can be easier, so the barriers below are upper bounds in that respect.

For each hop both ends were relaxed, and a band of seven images between them was relaxed with its highest image climbing to the saddle, until no nudged force was over 0.03 eV/Å. Each band follows, with the moving ion's fractional coordinates. Energies are measured from the lowest point of all the bands, which is the vacancy's lowest form and can lie between two sites. A band can settle on a ridge or fail to converge, so those that failed, and those within 0.25 eV of the highest crossing, were tried twice more from other starts. The lowest is kept.

Hop 1 takes the ion from the site of atom 13 in cell [0 0 0] to that of atom 9. At the highest image its neighbours are S at 2.00, Mn at 2.90, Si at 3.08, Si at 3.32, S at 3.38, S at 3.40 Å. The tries that converged had saddles at 0.957, 0.958 and 0.960 eV.

| Path (Å) | x | y | z | Energy (eV) |
| --- | --- | --- | --- | --- |
| 0.00 | 0.867 | 0.464 | 0.559 | 0.001 |
| 0.57 | 0.873 | 0.444 | 0.547 | 0.049 |
| 1.12 | 0.874 | 0.423 | 0.526 | 0.165 |
| 1.69 | 0.860 | 0.397 | 0.488 | 0.482 |
| 2.25 | 0.852 | 0.382 | 0.473 | 0.957 |
| 2.67 | 0.835 | 0.359 | 0.454 | 0.689 |
| 3.10 | 0.829 | 0.337 | 0.444 | 0.565 |
| 3.54 | 0.846 | 0.326 | 0.429 | 0.501 |
| 3.97 | 0.864 | 0.309 | 0.400 | 0.504 |

Hop 4 takes the ion from the site of atom 12 in cell [0 1 0] to that of atom 7. At the highest image its neighbours are Si at 2.11, Mn at 2.41, Mn at 2.58, S at 3.38, S at 3.47, S at 3.52 Å.

| Path (Å) | x | y | z | Energy (eV) |
| --- | --- | --- | --- | --- |
| 0.00 | 0.993 | 1.196 | 0.831 | 1.239 |
| 1.74 | 0.988 | 1.166 | 0.818 | 1.255 |
| 3.46 | 1.005 | 1.143 | 0.828 | 0.778 |
| 5.17 | 1.007 | 1.176 | 0.844 | 0.299 |
| 6.87 | 0.979 | 1.059 | 0.809 | 0.688 |
| 8.56 | 0.939 | 0.850 | 0.852 | 0.723 |
| 10.25 | 0.961 | 0.816 | 0.870 | 0.611 |
| 11.91 | 0.971 | 0.854 | 0.894 | 0.665 |
| 13.57 | 0.984 | 0.890 | 0.891 | 1.908 |

Hop 6 takes the ion from the site of atom 8 in cell [0 0 −1] to that of atom 6. At the highest image its neighbours are Si at 2.01, Mn at 2.65, S at 3.36, Si at 3.43, S at 3.58, S at 3.63 Å. The tries that converged had saddles at 2.709, 2.708 and 2.709 eV.

| Path (Å) | x | y | z | Energy (eV) |
| --- | --- | --- | --- | --- |
| 0.00 | 0.405 | 0.124 | -0.239 | 1.762 |
| 0.96 | 0.415 | 0.128 | -0.238 | 1.916 |
| 1.91 | 0.419 | 0.128 | -0.231 | 2.264 |
| 2.87 | 0.442 | 0.157 | -0.184 | 2.437 |
| 3.81 | 0.486 | 0.205 | -0.083 | 2.708 |
| 4.47 | 0.492 | 0.202 | -0.018 | 2.409 |
| 5.13 | 0.486 | 0.223 | 0.047 | 1.799 |
| 5.78 | 0.475 | 0.261 | 0.097 | 1.610 |
| 6.43 | 0.465 | 0.282 | 0.132 | 1.569 |

Hop 7 takes the ion from the site of atom 9 in cell [0 0 0] to that of atom 5. At the highest image its neighbours are S at 2.07, Si at 2.20, O at 2.96, S at 3.32, S at 3.37, S at 3.53 Å. The tries that converged had saddles at 0.800 and 0.803 eV.

| Path (Å) | x | y | z | Energy (eV) |
| --- | --- | --- | --- | --- |
| 0.00 | 0.880 | 0.271 | 0.371 | 0.510 |
| 1.75 | 0.867 | 0.322 | 0.392 | 0.366 |
| 3.50 | 0.872 | 0.393 | 0.491 | 0.382 |
| 5.27 | 0.904 | 0.441 | 0.467 | 0.289 |
| 7.02 | 0.966 | 0.450 | 0.299 | 0.498 |
| 8.77 | 0.980 | 0.576 | 0.315 | 0.800 |
| 9.69 | 0.968 | 0.643 | 0.358 | 0.477 |
| 10.62 | 0.942 | 0.698 | 0.414 | 0.125 |
| 11.55 | 0.919 | 0.729 | 0.473 | 0.000 |

Hop 8 takes the ion from the site of atom 9 in cell [0 0 0] to that of atom 6. At the highest image its neighbours are S at 2.08, Si at 2.18, O at 3.09, Si at 3.18, S at 3.18, S at 3.42 Å. The tries that converged had saddles at 2.336, 2.332 and 2.335 eV.

| Path (Å) | x | y | z | Energy (eV) |
| --- | --- | --- | --- | --- |
| 0.00 | 0.732 | 0.308 | 0.229 | 1.760 |
| 0.43 | 0.721 | 0.316 | 0.229 | 1.778 |
| 0.87 | 0.706 | 0.319 | 0.227 | 1.861 |
| 1.30 | 0.680 | 0.318 | 0.220 | 2.111 |
| 1.73 | 0.652 | 0.308 | 0.211 | 2.332 |
| 2.48 | 0.604 | 0.285 | 0.176 | 1.527 |
| 3.22 | 0.527 | 0.268 | 0.147 | 0.636 |
| 3.96 | 0.494 | 0.272 | 0.157 | 0.114 |
| 4.69 | 0.455 | 0.271 | 0.163 | 0.000 |

Hop 9 takes the ion from the site of atom 11 in cell [0 −1 0] to that of atom 8. At the highest image its neighbours are Si at 2.18, Si at 2.22, Mn at 2.59, O at 2.98, S at 3.29, S at 3.52 Å. The tries that converged had saddles at 2.319, 2.319 and 2.319 eV.

| Path (Å) | x | y | z | Energy (eV) |
| --- | --- | --- | --- | --- |
| 0.00 | 0.392 | -0.361 | 0.588 | 1.569 |
| 0.79 | 0.392 | -0.337 | 0.596 | 1.610 |
| 1.58 | 0.387 | -0.288 | 0.620 | 1.706 |
| 2.36 | 0.373 | -0.201 | 0.666 | 1.899 |
| 3.14 | 0.363 | -0.108 | 0.708 | 1.978 |
| 3.92 | 0.375 | -0.034 | 0.727 | 2.023 |
| 4.71 | 0.394 | 0.013 | 0.731 | 2.298 |
| 5.49 | 0.407 | 0.082 | 0.738 | 2.319 |
| 6.60 | 0.403 | 0.140 | 0.748 | 2.302 |

Hop 11 takes the ion from the site of atom 13 in cell [0 0 0] to that of atom 6. At the highest image its neighbours are Si at 2.11, S at 2.17, S at 3.13, O at 3.20, S at 3.64, S at 3.70 Å.

| Path (Å) | x | y | z | Energy (eV) |
| --- | --- | --- | --- | --- |
| 0.00 | 0.784 | 0.492 | 0.469 | 1.761 |
| 1.93 | 0.715 | 0.541 | 0.351 | 1.979 |
| 3.87 | 0.829 | 0.528 | 0.243 | 1.817 |
| 5.80 | 0.872 | 0.511 | 0.227 | 2.233 |
| 7.72 | 0.892 | 0.465 | 0.250 | 1.997 |
| 9.62 | 0.702 | 0.319 | 0.244 | 2.652 |
| 11.08 | 0.552 | 0.309 | 0.204 | 2.576 |
| 12.54 | 0.452 | 0.292 | 0.150 | 1.377 |
| 13.99 | 0.409 | 0.312 | 0.172 | 0.504 |

Hop 14 takes the ion from the site of atom 11 in cell [1 0 0] to that of atom 5. At the highest image its neighbours are S at 2.08, Si at 2.18, O at 2.82, S at 3.18, S at 3.59, Mn at 3.68 Å. The tries that converged had saddles at 2.519, 2.523 and 2.522 eV.

| Path (Å) | x | y | z | Energy (eV) |
| --- | --- | --- | --- | --- |
| 0.00 | 1.406 | 0.610 | 0.599 | 0.507 |
| 1.13 | 1.409 | 0.643 | 0.600 | 0.808 |
| 2.25 | 1.405 | 0.662 | 0.589 | 1.320 |
| 3.36 | 1.346 | 0.637 | 0.572 | 1.701 |
| 4.47 | 1.219 | 0.582 | 0.509 | 2.342 |
| 5.58 | 1.159 | 0.599 | 0.397 | 2.519 |
| 6.78 | 1.081 | 0.646 | 0.391 | 2.455 |
| 7.97 | 1.004 | 0.683 | 0.403 | 2.327 |
| 9.16 | 0.930 | 0.707 | 0.422 | 2.302 |

Hop 15 takes the ion from the site of atom 12 in cell [−1 0 0] to that of atom 8. At the highest image its neighbours are Si at 2.05, Mn at 2.52, Mn at 2.57, S at 3.33, S at 3.54, S at 3.54 Å. The tries that converged had saddles at 2.124, 2.173 and 1.918 eV.

| Path (Å) | x | y | z | Energy (eV) |
| --- | --- | --- | --- | --- |
| 0.00 | -0.024 | 0.300 | 0.939 | 1.569 |
| 0.72 | -0.011 | 0.261 | 0.879 | 1.598 |
| 1.44 | 0.006 | 0.223 | 0.824 | 1.639 |
| 2.16 | 0.015 | 0.210 | 0.812 | 1.775 |
| 2.88 | 0.033 | 0.199 | 0.806 | 1.918 |
| 4.30 | 0.056 | 0.185 | 0.805 | 1.420 |
| 5.72 | 0.155 | 0.154 | 0.743 | 1.589 |
| 7.13 | 0.295 | 0.167 | 0.726 | 0.620 |
| 8.54 | 0.364 | 0.167 | 0.718 | 0.532 |

Hop 19 takes the ion from the site of atom 8 in cell [1 1 0] to that of atom 7. At the highest image its neighbours are Si at 2.05, Si at 2.35, Mn at 2.60, S at 3.24, O at 3.32, S at 3.37 Å. The tries that converged had saddles at 1.846, 1.848 and 1.848 eV.

| Path (Å) | x | y | z | Energy (eV) |
| --- | --- | --- | --- | --- |
| 0.00 | 1.437 | 1.138 | 0.732 | 1.243 |
| 0.86 | 1.415 | 1.128 | 0.741 | 1.386 |
| 1.71 | 1.375 | 1.079 | 0.756 | 1.718 |
| 2.58 | 1.315 | 0.999 | 0.772 | 1.678 |
| 3.45 | 1.200 | 0.938 | 0.760 | 1.846 |
| 4.31 | 1.098 | 0.917 | 0.746 | 1.753 |
| 5.19 | 1.032 | 0.891 | 0.794 | 1.625 |
| 6.05 | 0.988 | 0.849 | 0.852 | 1.570 |
| 6.91 | 0.965 | 0.813 | 0.910 | 1.569 |

Hop 20 takes the ion from the site of atom 13 in cell [0 0 0] to that of atom 12. At the highest image its neighbours are Mn at 2.29, Mn at 2.30, Si at 3.12, S at 3.32, S at 3.34, S at 3.39 Å.

| Path (Å) | x | y | z | Energy (eV) |
| --- | --- | --- | --- | --- |
| 0.00 | 0.825 | 0.455 | 0.550 | 0.531 |
| 1.96 | 0.842 | 0.426 | 0.566 | 0.922 |
| 3.93 | 0.860 | 0.268 | 0.660 | 1.199 |
| 5.86 | 0.861 | 0.267 | 0.666 | 1.074 |
| 7.77 | 0.900 | 0.248 | 0.640 | 1.384 |
| 9.67 | 0.903 | 0.236 | 0.649 | 1.123 |
| 11.57 | 0.976 | 0.227 | 0.790 | 1.605 |
| 12.82 | 0.989 | 0.225 | 0.821 | 0.523 |
| 14.08 | 0.991 | 0.258 | 0.885 | 0.510 |

Hop 23 takes the ion from the site of atom 13 in cell [0 0 0] to that of atom 11. At the highest image its neighbours are S at 2.07, Mn at 2.38, S at 3.30, S at 3.60, Si at 3.60, Si at 3.65 Å. The tries that converged had saddles at 3.788, 3.760 and 3.793 eV.

| Path (Å) | x | y | z | Energy (eV) |
| --- | --- | --- | --- | --- |
| 0.00 | 0.820 | 0.457 | 0.532 | 2.302 |
| 2.19 | 0.791 | 0.491 | 0.563 | 2.423 |
| 4.37 | 0.658 | 0.650 | 0.548 | 3.760 |
| 5.63 | 0.606 | 0.707 | 0.540 | 2.746 |
| 6.91 | 0.610 | 0.716 | 0.565 | 2.610 |
| 8.20 | 0.579 | 0.719 | 0.580 | 2.871 |
| 9.49 | 0.479 | 0.665 | 0.596 | 1.211 |
| 10.77 | 0.422 | 0.643 | 0.589 | 0.613 |
| 12.06 | 0.384 | 0.636 | 0.581 | 0.505 |

Hop 24 takes the ion from the site of atom 8 in cell [1 1 0] to that of atom 5. At the highest image its neighbours are Si at 1.97, S at 2.92, O at 3.12, S at 3.31, S at 3.59, Mn at 3.69 Å. The tries that converged had saddles at 2.371, 2.374 and 2.373 eV.

| Path (Å) | x | y | z | Energy (eV) |
| --- | --- | --- | --- | --- |
| 0.00 | 1.356 | 1.087 | 0.711 | 0.508 |
| 1.03 | 1.266 | 1.089 | 0.665 | 0.583 |
| 2.05 | 1.195 | 1.075 | 0.647 | 1.120 |
| 3.06 | 1.155 | 1.046 | 0.636 | 1.522 |
| 4.07 | 1.059 | 0.939 | 0.579 | 2.267 |
| 5.06 | 0.973 | 0.839 | 0.486 | 2.371 |
| 5.68 | 0.941 | 0.770 | 0.467 | 1.888 |
| 6.31 | 0.920 | 0.713 | 0.420 | 1.607 |
| 6.94 | 0.910 | 0.678 | 0.391 | 1.570 |

Hop 25 takes the ion from the site of atom 12 in cell [0 0 0] to that of atom 8. At the highest image its neighbours are Mn at 2.25, Mn at 2.41, S at 3.10, Si at 3.46, O at 3.53, S at 3.53 Å. The tries that converged had saddles at 3.600, 4.750 and 3.597 eV.

| Path (Å) | x | y | z | Energy (eV) |
| --- | --- | --- | --- | --- |
| 0.00 | 0.980 | 0.253 | 0.894 | 1.569 |
| 1.03 | 0.981 | 0.253 | 0.901 | 1.821 |
| 2.06 | 0.936 | 0.272 | 0.901 | 3.337 |
| 3.11 | 0.813 | 0.276 | 0.848 | 3.491 |
| 4.17 | 0.736 | 0.243 | 0.786 | 3.597 |
| 5.14 | 0.626 | 0.175 | 0.741 | 2.424 |
| 6.11 | 0.517 | 0.147 | 0.757 | 1.616 |
| 7.10 | 0.448 | 0.128 | 0.762 | 0.634 |
| 8.09 | 0.424 | 0.118 | 0.757 | 0.531 |

A hop's forward barrier is its saddle less its start, and its backward one the saddle less its end. The last column is the furthest that any other atom ends from where it began, which is large when the hop rearranges its surroundings.

| Hop | Length (Å) | Start (eV) | Saddle (eV) | End (eV) | Forward (eV) | Back (eV) | Steps | Others move (Å) |
| --- | --- | --- | --- | --- | --- | --- | --- | --- |
| 1 | 2.07 | 0.001 | 0.957 | 0.504 | 0.956 | 0.453 | 89 | 1.29 |
| 2 | 2.07 | did not converge |  |  |  |  |  |  |
| 3 | 3.28 | did not converge |  |  |  |  |  |  |
| 4 | 3.28 | 1.239 | 1.908 | 1.908 | 0.669 | 0.000 | 259 | 0.90 |
| 5 | 3.30 | did not converge |  |  |  |  |  |  |
| 6 | 3.34 | 1.762 | 2.708 | 1.569 | 0.947 | 1.140 | 137 | 1.72 |
| 7 | 3.36 | 0.510 | 0.800 | 0.000 | 0.290 | 0.800 | 386 | 1.21 |
| 8 | 3.39 | 1.760 | 2.332 | 0.000 | 0.572 | 2.332 | 111 | 0.97 |
| 9 | 3.41 | 1.569 | 2.319 | 2.302 | 0.750 | 0.016 | 228 | 0.77 |
| 10 | 3.42 | did not converge |  |  |  |  |  |  |
| 11 | 3.45 | 1.761 | 2.652 | 0.504 | 0.892 | 2.148 | 231 | 1.54 |
| 12 | 3.47 | did not converge |  |  |  |  |  |  |
| 13 | 3.48 | did not converge |  |  |  |  |  |  |
| 14 | 3.52 | 0.507 | 2.519 | 2.302 | 2.012 | 0.217 | 298 | 0.85 |
| 15 | 3.53 | 1.569 | 1.918 | 0.532 | 0.349 | 1.387 | 228 | 1.41 |
| 16 | 3.57 | did not converge |  |  |  |  |  |  |
| 17 | 3.58 | did not converge |  |  |  |  |  |  |
| 18 | 3.63 | did not converge |  |  |  |  |  |  |
| 19 | 3.64 | 1.243 | 1.846 | 1.569 | 0.604 | 0.277 | 101 | 1.07 |
| 20 | 3.64 | 0.531 | 1.605 | 0.510 | 1.074 | 1.096 | 250 | 0.96 |
| 21 | 3.65 | did not converge |  |  |  |  |  |  |
| 22 | 3.68 | did not converge |  |  |  |  |  |  |
| 23 | 3.69 | 2.302 | 3.760 | 0.505 | 1.458 | 3.256 | 256 | 0.69 |
| 24 | 3.69 | 0.508 | 2.371 | 1.570 | 1.863 | 0.802 | 151 | 0.90 |
| 25 | 3.71 | 1.569 | 3.597 | 0.531 | 2.028 | 3.066 | 167 | 1.16 |
| 26 | 3.71 | did not converge |  |  |  |  |  |  |
| 27 | 3.72 | did not converge |  |  |  |  |  |  |

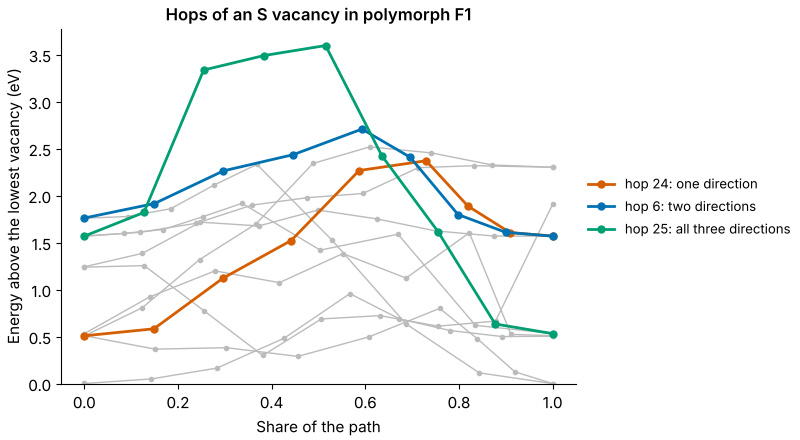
The energy along the ten lowest hops of an S vacancy in polymorph F1, and 2 more that open a way across, with a point for each image of the band. The coloured ones are those that first open a way across the crystal.

The ends also give a vacancy's energy on each kind of site. Where the lowest and highest differ, the vacancy can relax in more than one way.

| Atoms | Lowest end (eV) | Highest end (eV) |
| --- | --- | --- |
| 9 | 0.000 | 0.001 |
| 13 | 0.504 | 0.510 |
| 5 | 0.507 | 0.510 |
| 12 | 0.531 | 1.908 |
| 7 | 1.239 | 1.243 |
| 8 | 1.569 | 1.570 |
| 6 | 1.760 | 1.762 |
| 11 | 2.302 | 2.302 |

An easy hop may only rattle a vacancy between two sites. So the hops and their copies under the symmetry were added in order of their saddles, until they joined a site to its own image in another cell. That saddle, measured from the lowest vacancy, is the barrier to crossing the crystal.

| Crosses | Barrier (eV) | Set by hop |
| --- | --- | --- |
| along [0 1 0] | 2.371 | 24 |
| within the (1 0 −1) planes | 2.708 | 6 |
| in all three directions | 3.597 | 25 |

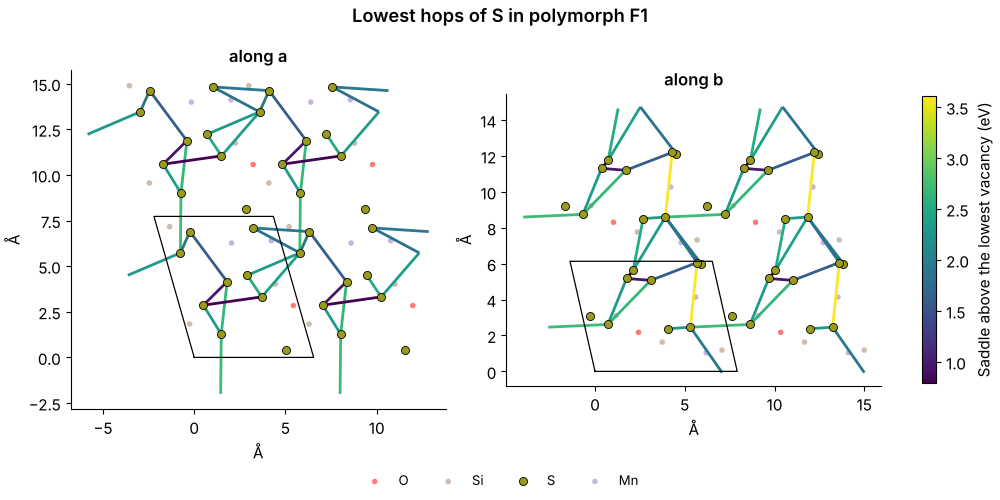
The S sites of polymorph F1 (outlined) and the hops between them whose saddles lie at most 3.60 eV above the lowest vacancy, drawn as straight lines and coloured by that height. They cross the crystal in all three directions. The black outline is the smallest cell (a, b, c = 6.77, 7.05, 8.10 Å; α, β, γ = 102°, 97°, 112°), whose axes needn't be the conventional cell's. Hops that overlap in projection may lie at different depths.

A vacancy's strain and charge reach its images, so the limiting hops were found again in 3×3×3 cells (405 sites, 18.4 Å wide). The largest of the changes in a hop's forward barrier, its backward barrier and its saddle's height above the band's lowest point is taken as the error, or 0.01 eV if it's less.

| Hop | The band's energies in the larger box (eV) | Forward and back there (eV) | In the first box (eV) |
| --- | --- | --- | --- |
| 6 | 0.000, 0.231, 1.654, 2.260, 2.421, 1.902, 1.448, 0.273, 0.138 | 2.421, 2.283 | 0.947, 1.140 |
| 24 | 0.000, 0.055, 0.136, 0.436, 1.615, 2.302, 3.529, 1.698, 1.328 | 3.529, 2.201 | 1.863, 0.802 |

In hops 24 and 6 the difference between the ends, or the band's dip below its start, changes by over 0.1 eV, so the vacancy relaxed differently in the larger box.

An S vacancy crosses the crystal along [0 1 0] over 2.37 ± 1.67 eV, within the (1 0 −1) planes over 2.71 ± 1.47 eV and in all three directions over 3.60 eV. The error is the change in the limiting hop's own barrier in a larger box,
  though a way in more directions may need an earlier row's hop too, and share its error. It leaves out any change in that hop's height above the lowest vacancy, and the potential's own error. Of the 27 bands, 13 did not converge and are left out, so an easier way may exist.

With no vacancies put in, the molecular dynamics of the perfect crystal resolved a D for S at 1650 K. At 1650 K it was 6.7 × 10⁻⁷ cm²/s, with 21 of 162 atoms beyond 2 Å and 2 beyond 6 Å. Of the other atoms 10% went beyond 2 Å, so this may be a part of the box that slid, and not this ion's own motion.

In the bands of S the potential warned, for 43% of the configurations, that its answers are less reliable.

S has a bond to S at 3 of its 9 sites, so the cell's charge, taken from its nominal one, needn't be that of a vacancy there.

## Field gradients and hyperfine fields at the nuclei of Mn2Si3S9O, polymorph F1

A nucleus with a spin above 1/2 isn't spherical, so its energy depends on its direction in the gradient of the electric field at its site. That gradient is a traceless tensor, zero at a cubic site, and comes mostly from the atom's own p and d electrons close to the nucleus. It is therefore a sensitive mark of how a site is bonded. Its principal values are ordered so that |Vxx| ≤ |Vyy| ≤ |Vzz|, and it is described by Vzz and the asymmetry η = |Vxx − Vyy|/|Vzz|. The sign of Vzz means little where η is near 1.

VASP finds the tensor from the all-electron density that the PAW method rebuilds inside each atom. The structures are held as they were relaxed in r²SCAN+rVV10, and the dispersion term, which hardly touches the density, is left out here. Each run is made in r²SCAN+U and again in LAK, a meta-GGA of another design, and the difference is the error bar. Each functional has its own zero of total energy, so the two energies can't be compared. The bar shows how far a value hangs on the functional, and leaves out the error of the structure, vibrations and spin–orbit coupling. Like atoms' values are averaged. A gradient under 0.005×10²¹ V/m² is within the numerical noise, and gets no η or coupling.

The coupling C_Q = eQVzz/h sets the levels of H = h C_Q [3Iz² − I(I + 1) + η(Ix² − Iy²)]/(4I(2I − 1)), whose transitions in no magnetic field are the lines of quadrupole resonance. Nuclear constants, which are inputs: ¹⁷O, spin 5/2, Q = -25.6 mb; ³³S, spin 3/2, Q = -69.4 mb; ⁵⁵Mn, spin 5/2, Q = 330 mb. The usual NMR nuclei of Si have no quadrupole moment, so their gradients split no NMR line.

In a magnet, the spin density at and around a nucleus gives it a field. The contact part has a share from the valence electrons and one from the core, which their exchange polarises. VASP estimates the core's share afterwards, and in PBE whatever the valence's functional. The field at an ion with a large moment also hangs strongly on how exchange is treated, so it is far less sure than the change between two meta-GGAs says. The core here is only what the PAW file freezes, so a semicore s shell that the file treats as valence counts in the valence share. The two shares have opposite signs at an ion with a large moment. The dipolar part, from the spin density round the nucleus, is a traceless tensor, of which the principal value of largest size is given. The orbital part is left out.

Ordering of polymorph F1: F1-1, P1, 15 atoms, standing for orderings with 100% of the polymorph's weight at 300 K.

Spins in F1-1 are collinear and opposed, the lowest order found in this cell; in Mn2SiS4 are parallel (ferromagnetic), as relaxed, which need not be the lowest order. The atoms of F1-1 stay where they were relaxed with parallel spins, and ± leaves out relaxing them again. U − J is 1.8 eV on Mn (set by HSE06's moment), in r²SCAN and LAK alike. The orbitals' filling isn't controlled, so a shell that can be filled in several ways need not be in the lowest, or in the same one in every run.

For reference, Mn2SiS4, SiS2, S and SiO2 are relaxed in the same way and put through the same calculation. They made up the lowest mixture of competing phases at 0 K in the learned potential of the structure search. DFT may favour another mixture, so a sample that split could hold other phases, with other spectra.

### Mn2Si3S9O, polymorph F1, ordering F1-1

Within 0.02 Å its space group is P1, and its cell of 15 atoms has these vectors in Å, which fix x, y and z: a₁ = (6.7705, 0.0179, 0.0177); a₂ = (-2.6049, 6.5174, -0.0139); a₃ = (-0.9904, -2.2089, 7.7180). Each atom's number in VASP's tables for this cell (a supercell has its own), its site and its fractional coordinates are:

```
  1 O1    0.35254 0.95151 0.36497
  2 Si1   0.26690 0.85834 0.52110
  3 Si2   0.50629 0.04010 0.23498
  4 Si3   0.19488 0.11033 0.92872
  5 S1    0.91708 0.71156 0.43271
  6 S2    0.42829 0.28478 0.16648
  7 S3    0.98015 0.80375 0.92147
  8 S4    0.40046 0.14040 0.73999
  9 S5    0.84407 0.19546 0.36987
 10 S6    0.50174 0.78474 0.04577
 11 S7    0.38827 0.64172 0.58487
 12 S8    0.98571 0.26703 0.89685
 13 S9    0.82858 0.45418 0.53743
 14 Mn1   0.67920 0.92095 0.82430
 15 Mn2   0.16271 0.58213 0.80764
```

| Site | Atoms in the cell | Neighbours (within 1.2 times either atom's nearest, as they are or scaled by covalent radii, with no atom but hydrogen between; a cation among anions lists only those) |
| --- | --- | --- |
| O1 | 1 | 2 Si at 1.61–1.62 Å |
| Si1 | 1 | 1 O at 1.61 Å; 3 S at 2.10–2.17 Å |
| Si2 | 1 | 1 O at 1.62 Å; 3 S at 2.09–2.16 Å |
| Si3 | 1 | 4 S at 2.09–2.18 Å |
| S1 | 1 | 1 S at 2.08 Å; 1 Si at 2.16 Å |
| S2 | 1 | 2 Si at 2.13 Å |
| S3 | 1 | 1 Si at 2.09 Å; 2 Mn at 2.43–2.56 Å |
| S4 | 1 | 2 Si at 2.17–2.18 Å |
| S5 | 1 | 1 S at 2.07 Å; 1 Si at 2.16 Å |
| S6 | 1 | 1 Si at 2.09 Å; 2 Mn at 2.44–2.53 Å |
| S7 | 1 | 1 Si at 2.10 Å; 2 Mn at 2.47–2.50 Å |
| S8 | 1 | 1 Si at 2.11 Å; 2 Mn at 2.40–2.44 Å |
| S9 | 1 | 2 S at 2.07 Å; 1 Mn at 2.68 Å |
| Mn1 | 1 | 4 S at 2.44–2.56 Å |
| Mn2 | 1 | 5 S at 2.40–2.68 Å |

The main run is in r²SCAN+U, on a 4×4×3 mesh of k-points. Its settings, its last cycles and its gradients are:

```
ENCUT = 600
LASPH = True
EDIFF = 3e-06
ISMEAR = 0
SIGMA = 0.03
ISPIN = 2
LDAU = True
LDAUL = -1 -1 -1 2
LDAUU = 0.0 0.0 0.0 1.8
METAGGA = R2SCAN
LEFG = True

       N       E                     dE             d eps       ncg     rms          rms(c)
DAV:  18    -0.149785642711E+03    0.27211E-05   -0.63156E-05 11646   0.151E-01    0.134E-02
DAV:  19    -0.149785653429E+03   -0.10718E-04   -0.21796E-05  7976   0.296E-02    0.952E-03
DAV:  20    -0.149785656189E+03   -0.27597E-05   -0.34387E-06  5628   0.532E-02
   1 F= -.14978566E+03 E0= -.14978566E+03  d E =-.198623E-27  mag=    -0.0000

Electric field gradients (V/A^2)
---------------------------------------------------------------------
 ion       V_xx      V_yy      V_zz      V_xy      V_xz      V_yz
---------------------------------------------------------------------
   1     -16.806    -5.107    21.913    40.466   -42.927   -62.337
   2       1.180    -6.984     5.803     0.523    -3.267    13.751
   3       4.386    -5.402     1.016     5.665    10.203    -1.379
   4       0.753   -13.179    12.426    -1.626    -9.970    -3.970
   5     -54.536   174.290  -119.754    64.787    64.381  -101.920
   6     -44.224    15.740    28.484   -69.172   100.100    12.210
   7      -3.975    75.502   -71.527    44.882     2.046    11.278
   8     -17.540   -35.297    52.837    37.232   -65.498    47.566
   9     -14.266    17.225    -2.960   -63.654   -24.067   196.258
  10     -38.660     8.226    30.435   -25.752   -39.744    61.044
  11      26.211    12.888   -39.099   -48.321    24.915   -37.664
  12      71.482     5.196   -76.678   -38.079    25.461   -12.527
  13    -208.908   194.088    14.820   -83.595  -130.796    -8.742
  14       5.507    -8.324     2.817   -38.024   -15.008    -4.273
  15       3.178     0.011    -3.189   -12.386    11.627     3.119
```

For an error bar it is repeated in LAK+U, on a 4×4×3 mesh of k-points. Its settings, its last cycles and its gradients are:

```
ENCUT = 600
LASPH = True
EDIFF = 3e-06
ISMEAR = 0
SIGMA = 0.03
ISPIN = 2
LDAU = True
LDAUL = -1 -1 -1 2
LDAUU = 0.0 0.0 0.0 1.8
METAGGA = LAK
LEFG = True

       N       E                     dE             d eps       ncg     rms          rms(c)
DAV:  20    -0.509805530105E+02    0.12451E-04   -0.88155E-06  7490   0.912E-02    0.174E-02
DAV:  21    -0.509805353605E+02    0.17650E-04   -0.26162E-05 10512   0.954E-02    0.447E-03
DAV:  22    -0.509805338082E+02    0.15523E-05   -0.22526E-06  5016   0.297E-02
   1 F= -.50980534E+02 E0= -.50980534E+02  d E =-.639416E-36  mag=     0.0000

Electric field gradients (V/A^2)
---------------------------------------------------------------------
 ion       V_xx      V_yy      V_zz      V_xy      V_xz      V_yz
---------------------------------------------------------------------
   1     -16.871    -5.261    22.132    41.091   -43.538   -63.627
   2       1.259    -7.241     5.982     0.542    -3.351    14.125
   3       4.893    -5.617     0.724     6.356    10.238    -1.573
   4       0.724   -13.553    12.829    -1.227   -10.462    -4.156
   5     -53.346   175.759  -122.413    67.331    66.139  -103.136
   6     -44.379    15.917    28.462   -70.703   101.346    12.222
   7      -7.402    81.106   -73.705    48.640     2.413     9.754
   8     -19.964   -35.239    55.202    39.851   -68.653    49.626
   9     -12.809    15.912    -3.103   -63.750   -23.599   199.126
  10     -40.687     9.544    31.143   -28.455   -42.175    63.581
  11      25.698    15.383   -41.081   -52.824    25.227   -37.556
  12      73.919     3.018   -76.937   -42.274    24.824   -11.940
  13    -207.761   196.861    10.900   -86.373  -131.866    -9.077
  14       7.087    -9.715     2.628   -40.029   -15.017    -4.726
  15       2.623    -0.866    -1.757   -12.074    13.655     3.194
```

VASP's hyperfine couplings need a net moment, so for those the cell is run in r²SCAN with its spins parallel, as a strong field would leave them.

```
       N       E                     dE             d eps       ncg     rms          rms(c)
DAV:  19    -0.149708142457E+03   -0.71927E-05   -0.13465E-05  7610   0.289E-02    0.868E-03
DAV:  20    -0.149708145579E+03   -0.31228E-05   -0.32069E-06  6320   0.528E-02    0.317E-03
DAV:  21    -0.149708147034E+03   -0.14549E-05   -0.38872E-06  6348   0.297E-02
   1 F= -.14970815E+03 E0= -.14970815E+03  d E =-.379072E-15  mag=    10.0001
```

In r²SCAN, every nucleus was given a gyromagnetic ratio of 1 MHz/T, so a coupling in MHz, times half of the cell's moment of 10.000 μB, is a field in tesla.

```
Fermi contact (isotropic) hyperfine coupling parameter (MHz)
 -------------------------------------------------------------
  ion      A_pw      A_1PS     A_1AE     A_1c      A_tot
 -------------------------------------------------------------
   1       0.013     0.013     0.095    -0.008     0.095
   2      -0.002    -0.002     0.427     0.005     0.427
   3      -0.002    -0.002     0.350     0.003     0.350
   4      -0.002    -0.002     0.618     0.006     0.618
   5      -0.003    -0.003     0.065    -0.005     0.065
   6      -0.002    -0.002     0.134    -0.003     0.134
   7      -0.012    -0.012     1.673    -0.005     1.673
   8      -0.008    -0.008     0.648    -0.009     0.648
   9      -0.001    -0.001     0.257     0.001     0.257
  10      -0.012    -0.012     1.737    -0.002     1.737
  11      -0.005    -0.005     0.882    -0.001     0.882
  12      -0.008    -0.008     1.363     0.001     1.363
  13      -0.008    -0.008     1.314     0.000     1.314
  14      11.446    11.447    15.485   -18.966    15.484
  15      11.380    11.380    15.219   -18.861    15.218

Dipolar hyperfine coupling parameters (MHz)
 ---------------------------------------------------------------------
  ion      A_xx      A_yy      A_zz      A_xy      A_xz      A_yz
 ---------------------------------------------------------------------
   1      -0.021    -0.023     0.043    -0.011    -0.000    -0.006
   2      -0.003    -0.011     0.014    -0.007     0.023    -0.045
   3      -0.023    -0.022     0.045    -0.009    -0.022     0.028
   4       0.051     0.029    -0.080    -0.022     0.015     0.008
   5      -0.016    -0.038     0.055    -0.006    -0.012    -0.040
   6      -0.005     0.013    -0.008     0.008     0.014     0.029
   7       0.058    -0.078     0.020    -0.145     0.032    -0.031
   8       0.107     0.023    -0.130    -0.129     0.047    -0.063
   9      -0.016    -0.044     0.060     0.013     0.010     0.002
  10       0.060    -0.084     0.024     0.069     0.096    -0.089
  11      -0.096    -0.031     0.126     0.016    -0.046     0.013
  12      -0.136     0.017     0.119    -0.027    -0.088     0.034
  13       0.078    -0.123     0.045     0.027     0.132     0.056
  14      -0.002     0.010    -0.008     0.088     0.013    -0.005
  15      -0.015     0.055    -0.039     0.015    -0.046    -0.001
```

VASP's hyperfine couplings need a net moment, so for those the cell is run in LAK with its spins parallel, as a strong field would leave them.

```
       N       E                     dE             d eps       ncg     rms          rms(c)
DAV:  21    -0.509016037131E+02    0.12383E-04   -0.14861E-05 10096   0.496E-02    0.557E-03
DAV:  22    -0.509016003522E+02    0.33609E-05   -0.27171E-06  5760   0.329E-02    0.268E-03
DAV:  23    -0.509015988020E+02    0.15502E-05   -0.19661E-06  5848   0.312E-02
   1 F= -.50901599E+02 E0= -.50901599E+02  d E =-.163444E-22  mag=    10.0000
```

In LAK, every nucleus was given a gyromagnetic ratio of 1 MHz/T, so a coupling in MHz, times half of the cell's moment of 10.000 μB, is a field in tesla.

```
Fermi contact (isotropic) hyperfine coupling parameter (MHz)
 -------------------------------------------------------------
  ion      A_pw      A_1PS     A_1AE     A_1c      A_tot
 -------------------------------------------------------------
   1       0.015     0.015     0.107    -0.010     0.107
   2      -0.002    -0.002     0.404     0.005     0.404
   3      -0.002    -0.002     0.336     0.004     0.336
   4      -0.002    -0.002     0.570     0.006     0.570
   5      -0.002    -0.002     0.084    -0.004     0.084
   6      -0.002    -0.002     0.156    -0.002     0.156
   7      -0.015    -0.014     1.745    -0.010     1.745
   8      -0.008    -0.008     0.700    -0.010     0.700
   9      -0.001    -0.001     0.253     0.001     0.253
  10      -0.014    -0.014     1.823    -0.007     1.823
  11      -0.008    -0.008     0.957    -0.006     0.957
  12      -0.010    -0.010     1.452    -0.004     1.452
  13      -0.009    -0.009     1.287    -0.003     1.286
  14      11.543    11.541    16.361   -19.048    16.364
  15      11.498    11.493    16.352   -18.965    16.356

Dipolar hyperfine coupling parameters (MHz)
 ---------------------------------------------------------------------
  ion      A_xx      A_yy      A_zz      A_xy      A_xz      A_yz
 ---------------------------------------------------------------------
   1      -0.021    -0.021     0.042    -0.012    -0.000    -0.006
   2      -0.003    -0.011     0.013    -0.007     0.024    -0.046
   3      -0.022    -0.022     0.045    -0.010    -0.023     0.028
   4       0.051     0.028    -0.079    -0.022     0.015     0.008
   5      -0.011    -0.037     0.049    -0.010    -0.014    -0.036
   6      -0.006     0.011    -0.005     0.006     0.012     0.026
   7       0.112    -0.104    -0.008    -0.179     0.034    -0.018
   8       0.121     0.008    -0.129    -0.137     0.061    -0.062
   9      -0.019    -0.039     0.059     0.014     0.010     0.002
  10       0.052    -0.079     0.027     0.109     0.093    -0.099
  11      -0.078    -0.044     0.122     0.068    -0.046     0.011
  12      -0.151     0.064     0.086     0.029    -0.074     0.023
  13       0.069    -0.131     0.062     0.025     0.153     0.053
  14       0.002     0.023    -0.025     0.122     0.039    -0.006
  15      -0.012     0.043    -0.031     0.034    -0.049    -0.007
```

At Mn1, atom 14 of the table, the tensor's principal values are 4.23, 39.47 and -43.71 V/Å². As 1 V/Å² is 10²⁰ V/m², Vzz = -4.371×10²¹ V/m², and η = |0.423 − (3.947)|/4.371 = 0.81. Its coupling is C_Q = eQVzz/h = 0.02418 × (330) × (-4.371) = -34.875 MHz.

| Site | Atoms | Vzz (10²¹ V/m²) | η |
| --- | --- | --- | --- |
| O1 | 1 | +10.147 ± 0.175 | 0.12 ± <0.01 |
| Si1 | 1 | -1.604 ± 0.048 | 0.87 ± 0.01 |
| Si2 | 1 | +1.369 ± 0.040 | 0.69 ± 0.05 |
| Si3 | 1 | +1.837 ± 0.077 | 0.59 ± 0.04 |
| S1 | 1 | +21.343 ± 0.246 | 0.86 ± 0.02 |
| S2 | 1 | -14.086 ± 0.196 | 0.56 ± <0.01 |
| S3 | 1 | +9.645 ± 0.672 | 0.50 ± 0.06 |
| S4 | 1 | -10.436 ± 0.548 | 0.84 ± 0.02 |
| S5 | 1 | +22.053 ± 0.192 | 0.75 ± 0.02 |
| S6 | 1 | +9.762 ± 0.508 | 0.17 ± 0.01 |
| S7 | 1 | +8.389 ± 0.471 | 0.40 ± 0.05 |
| S8 | 1 | +9.355 ± 0.443 | 0.74 ± 0.08 |
| S9 | 1 | -28.250 ± 0.129 | 0.50 ± 0.02 |
| Mn1 | 1 | -4.371 ± 0.213 | 0.81 ± 0.01 |
| Mn2 | 1 | -1.824 ± 0.129 | 0.84 ± 0.04 |

| Site | Nucleus | C_Q (MHz) | Lines with no applied or hyperfine field (MHz) |
| --- | --- | --- | --- |
| O1 | ¹⁷O | -6.28 ± 0.11 | 0.96, 1.88 |
| S1 | ³³S | -35.8 ± 0.4 | 20.0 |
| S2 | ³³S | +23.64 ± 0.33 | 12.43 |
| S3 | ³³S | -16.18 ± 1.13 | 8.43 |
| S4 | ³³S | +17.51 ± 0.92 | 9.74 |
| S5 | ³³S | -37.0 ± 0.3 | 20.2 |
| S6 | ³³S | -16.38 ± 0.85 | 8.23 |
| S7 | ³³S | -14.08 ± 0.79 | 7.23 |
| S8 | ³³S | -15.70 ± 0.74 | 8.54 |
| S9 | ³³S | +47.4 ± 0.2 | 24.7 |
| Mn1 | ⁵⁵Mn | -34.9 ± 1.7 | 8.1, 9.5 |
| Mn2 | ⁵⁵Mn | -14.55 ± 1.03 | 3.46, 3.95 |

A contact field is the valence coupling A_tot and the core's A_1c together. The table's values are r²SCAN's, but for its last column. At Mn1 the field is (15.484 + (-18.966)) × 5.000 = -17.41 T. A negative field opposes the cell's net magnetic moment. Moments are those inside a sphere round each atom.

| Site | Moment (μB) | Valence part (T) | Core part (T) | Contact field (T) | Largest dipolar part (T) | Contact field in LAK (T) |
| --- | --- | --- | --- | --- | --- | --- |
| O1 | +0.004 | +0.48 | -0.04 | +0.44 ± 0.05 | +0.22 | +0.48 |
| Si1 | +0.003 | +2.14 | +0.03 | +2.16 ± 0.12 | +0.28 | +2.04 |
| Si2 | +0.004 | +1.75 | +0.02 | +1.77 ± 0.07 | +0.31 | +1.70 |
| Si3 | +0.005 | +3.09 | +0.03 | +3.12 ± 0.24 | -0.41 | +2.88 |
| S1 | +0.008 | +0.33 | -0.03 | +0.30 ± 0.10 | +0.35 | +0.40 |
| S2 | +0.006 | +0.67 | -0.02 | +0.66 ± 0.11 | +0.19 | +0.77 |
| S3 | +0.040 | +8.37 | -0.03 | +8.34 ± 0.33 | -0.85 | +8.67 |
| S4 | +0.022 | +3.24 | -0.05 | +3.20 ± 0.25 | +1.08 | +3.45 |
| S5 | +0.005 | +1.29 | +0.01 | +1.29 ± 0.02 | +0.31 | +1.27 |
| S6 | +0.038 | +8.69 | -0.01 | +8.68 ± 0.40 | -0.92 | +9.08 |
| S7 | +0.018 | +4.41 | -0.01 | +4.41 ± 0.35 | +0.68 | +4.75 |
| S8 | +0.028 | +6.82 | +0.01 | +6.82 ± 0.42 | -0.82 | +7.24 |
| S9 | +0.024 | +6.57 | +0.00 | +6.57 ± 0.16 | +1.02 | +6.41 |
| Mn1 | +4.355 | +77.42 | -94.83 | -17.41 ± 3.99 | +0.46 | -13.42 |
| Mn2 | +4.327 | +76.09 | -94.31 | -18.22 ± 5.17 | -0.38 | -13.04 |

### Mn2SiS4, a competing phase

Within 0.02 Å its space group is Pnma, and its cell of 28 atoms has these vectors in Å, which fix x, y and z: a₁ = (0.0000, 0.0000, -5.9063); a₂ = (0.0000, -7.4166, 0.0000); a₃ = (-12.6132, 0.0000, 0.0000). Each atom's number in VASP's tables for this cell (a supercell has its own), its site and its fractional coordinates are:

```
  1 Si1   0.09322 0.75000 0.58999
  2 Si1   0.90678 0.25000 0.41001
  3 Si1   0.40678 0.75000 0.08999
  4 Si1   0.59322 0.25000 0.91001
  5 S1    0.75409 0.47655 0.33294
  6 S1    0.25409 0.52345 0.16706
  7 S1    0.24591 0.97655 0.66706
  8 S1    0.74591 0.02345 0.83294
  9 S1    0.25409 0.97655 0.16706
 10 S1    0.24591 0.52345 0.66706
 11 S1    0.75409 0.02345 0.33294
 12 S1    0.74591 0.47655 0.83294
 13 S2    0.23718 0.25000 0.90766
 14 S2    0.73718 0.75000 0.59234
 15 S2    0.76282 0.75000 0.09234
 16 S2    0.26282 0.25000 0.40766
 17 S3    0.73742 0.25000 0.06599
 18 S3    0.23742 0.75000 0.43401
 19 S3    0.26258 0.75000 0.93401
 20 S3    0.76257 0.25000 0.56599
 21 Mn1   0.48966 0.25000 0.23093
 22 Mn1   0.98966 0.75000 0.26907
 23 Mn1   0.51034 0.75000 0.76907
 24 Mn1   0.01034 0.25000 0.73093
 25 Mn2   0.00000 0.50000 0.00000
 26 Mn2   0.50000 0.50000 0.50000
 27 Mn2   0.00000 0.00000 0.00000
 28 Mn2   0.50000 0.00000 0.50000
```

| Site | Atoms in the cell | Neighbours (within 1.2 times either atom's nearest, as they are or scaled by covalent radii, with no atom but hydrogen between; a cation among anions lists only those) |
| --- | --- | --- |
| Si1 | 4 | 4 S at 2.10–2.14 Å |
| S1 | 8 | 1 Si at 2.14 Å; 3 Mn at 2.59–2.63 Å |
| S2 | 4 | 1 Si at 2.10 Å; 3 Mn at 2.60 Å |
| S3 | 4 | 1 Si at 2.14 Å; 3 Mn at 2.54–2.56 Å |
| Mn1 | 4 | 6 S at 2.54–2.63 Å |
| Mn2 | 4 | 6 S at 2.56–2.60 Å |

The main run is in r²SCAN+U, on a 4×3×2 mesh of k-points. Its settings, its last cycles and its gradients are:

```
ENCUT = 600
LASPH = True
EDIFF = 5.6e-06
ISMEAR = 0
SIGMA = 0.03
ISPIN = 2
LDAU = True
LDAUL = -1 -1 2
LDAUU = 0.0 0.0 1.8
METAGGA = R2SCAN
LEFG = True
LHYPERFINE = True
NGYROMAG = 1 1 1

       N       E                     dE             d eps       ncg     rms          rms(c)
DAV:  19    -0.317157748002E+03   -0.41898E-04   -0.74525E-06  6952   0.414E-02    0.426E-03
DAV:  20    -0.317157759999E+03   -0.11997E-04   -0.60792E-06  6576   0.360E-02    0.265E-03
DAV:  21    -0.317157755939E+03    0.40601E-05   -0.37080E-06  6432   0.347E-02
   1 F= -.31715776E+03 E0= -.31715776E+03  d E =-.152881E-16  mag=    40.0004

Electric field gradients (V/A^2)
---------------------------------------------------------------------
 ion       V_xx      V_yy      V_zz      V_xy      V_xz      V_yz
---------------------------------------------------------------------
   1       6.008     3.288    -9.297     0.000    -0.614     0.000
   2       6.008     3.288    -9.297     0.000    -0.614    -0.000
   3       6.008     3.288    -9.297     0.000     0.614    -0.000
   4       6.008     3.288    -9.297    -0.000     0.614    -0.000
   5     -30.592    38.473    -7.880   -50.464    29.241   -45.487
   6     -30.592    38.473    -7.880   -50.464   -29.241    45.487
   7     -30.592    38.473    -7.880    50.464    29.241    45.487
   8     -30.592    38.473    -7.880    50.464   -29.241   -45.487
   9     -30.592    38.473    -7.880    50.464   -29.241   -45.487
  10     -30.592    38.473    -7.880   -50.464    29.241   -45.487
  11     -30.592    38.473    -7.880    50.464    29.241    45.487
  12     -30.592    38.473    -7.880   -50.464   -29.241    45.487
  13     -43.945   -64.012   107.958     0.000     1.463    -0.000
  14     -43.945   -64.012   107.958    -0.000    -1.463     0.000
  15     -43.945   -64.012   107.958    -0.000     1.463    -0.000
  16     -43.945   -64.012   107.958     0.000    -1.463    -0.000
  17      66.677   -66.374    -0.303    -0.000    49.728    -0.000
  18      66.677   -66.374    -0.303    -0.000   -49.728    -0.000
  19      66.677   -66.374    -0.303    -0.000    49.728    -0.000
  20      66.677   -66.374    -0.303    -0.000   -49.728    -0.000
  21      -2.581    -6.775     9.356     0.000     6.592    -0.000
  22      -2.581    -6.775     9.356    -0.000    -6.592     0.000
  23      -2.581    -6.775     9.356    -0.000     6.592    -0.000
  24      -2.581    -6.775     9.356    -0.000    -6.592     0.000
  25       0.439     4.020    -4.459     2.020     0.369   -12.185
  26       0.439     4.020    -4.459     2.020    -0.369    12.185
  27       0.439     4.020    -4.459    -2.020     0.369    12.185
  28       0.439     4.020    -4.459    -2.020    -0.369   -12.185
```

For an error bar it is repeated in LAK+U, on a 4×3×2 mesh of k-points. Its settings, its last cycles and its gradients are:

```
ENCUT = 600
LASPH = True
EDIFF = 5.6e-06
ISMEAR = 0
SIGMA = 0.03
ISPIN = 2
LDAU = True
LDAUL = -1 -1 2
LDAUU = 0.0 0.0 1.8
METAGGA = LAK
LEFG = True
LHYPERFINE = True
NGYROMAG = 1 1 1

       N       E                     dE             d eps       ncg     rms          rms(c)
DAV:  19    -0.808371000709E+02   -0.16401E-03   -0.23241E-05  7720   0.539E-02    0.874E-03
DAV:  20    -0.808372180850E+02   -0.11801E-03   -0.58564E-06  6624   0.372E-02    0.406E-03
DAV:  21    -0.808372224674E+02   -0.43824E-05   -0.50610E-06  6480   0.386E-02
   1 F= -.80837222E+02 E0= -.80837222E+02  d E =-.129690E-68  mag=    40.0002

Electric field gradients (V/A^2)
---------------------------------------------------------------------
 ion       V_xx      V_yy      V_zz      V_xy      V_xz      V_yz
---------------------------------------------------------------------
   1       6.236     3.421    -9.657    -0.000    -0.692     0.000
   2       6.236     3.421    -9.657     0.000    -0.692     0.000
   3       6.236     3.421    -9.657     0.000     0.692    -0.000
   4       6.236     3.421    -9.657    -0.000     0.692    -0.000
   5     -31.072    41.412   -10.340   -53.646    30.943   -49.443
   6     -31.072    41.412   -10.340   -53.646   -30.943    49.443
   7     -31.072    41.412   -10.340    53.646    30.943    49.443
   8     -31.072    41.412   -10.340    53.646   -30.943   -49.443
   9     -31.072    41.412   -10.340    53.646   -30.943   -49.443
  10     -31.072    41.412   -10.340   -53.646    30.943   -49.443
  11     -31.072    41.412   -10.340    53.646    30.943    49.443
  12     -31.072    41.412   -10.340   -53.646   -30.943    49.443
  13     -46.849   -66.679   113.529    -0.000     1.539     0.000
  14     -46.849   -66.679   113.529    -0.000    -1.539    -0.000
  15     -46.849   -66.679   113.529    -0.000     1.539     0.000
  16     -46.849   -66.679   113.529    -0.000    -1.539    -0.000
  17      71.696   -68.979    -2.717     0.000    53.704    -0.000
  18      71.696   -68.979    -2.717     0.000   -53.704     0.000
  19      71.696   -68.979    -2.717    -0.000    53.704    -0.000
  20      71.696   -68.979    -2.717    -0.000   -53.704     0.000
  21      -2.588    -6.477     9.065     0.000     6.482     0.000
  22      -2.588    -6.477     9.065    -0.000    -6.482     0.000
  23      -2.588    -6.477     9.065    -0.000     6.482    -0.000
  24      -2.588    -6.477     9.065    -0.000    -6.482     0.000
  25       0.404     4.357    -4.761     2.563     0.283   -12.690
  26       0.404     4.357    -4.761     2.563    -0.283    12.690
  27       0.404     4.357    -4.761    -2.563     0.283    12.690
  28       0.404     4.357    -4.761    -2.563    -0.283   -12.690
```

In r²SCAN, every nucleus was given a gyromagnetic ratio of 1 MHz/T, so a coupling in MHz, times half of the cell's moment of 40.000 μB, is a field in tesla.

```
Fermi contact (isotropic) hyperfine coupling parameter (MHz)
 -------------------------------------------------------------
  ion      A_pw      A_1PS     A_1AE     A_1c      A_tot
 -------------------------------------------------------------
   1      -0.001    -0.001     0.267     0.001     0.266
   2      -0.001    -0.001     0.267     0.001     0.266
   3      -0.001    -0.001     0.267     0.001     0.266
   4      -0.001    -0.001     0.267     0.001     0.266
   5      -0.004    -0.005     0.661    -0.001     0.662
   6      -0.004    -0.005     0.661    -0.001     0.662
   7      -0.004    -0.005     0.661    -0.001     0.662
   8      -0.004    -0.005     0.661    -0.001     0.662
   9      -0.004    -0.005     0.661    -0.001     0.662
  10      -0.004    -0.005     0.661    -0.001     0.662
  11      -0.004    -0.005     0.661    -0.001     0.662
  12      -0.004    -0.005     0.661    -0.001     0.662
  13      -0.004    -0.004     0.749     0.002     0.749
  14      -0.004    -0.004     0.749     0.002     0.749
  15      -0.004    -0.004     0.749     0.002     0.749
  16      -0.004    -0.004     0.749     0.002     0.749
  17      -0.004    -0.004     0.658    -0.001     0.658
  18      -0.004    -0.004     0.658    -0.001     0.658
  19      -0.004    -0.004     0.658    -0.001     0.658
  20      -0.004    -0.004     0.658    -0.001     0.658
  21       2.892     2.892     3.706    -4.792     3.706
  22       2.892     2.892     3.706    -4.792     3.706
  23       2.892     2.892     3.706    -4.792     3.706
  24       2.892     2.892     3.706    -4.792     3.706
  25       2.880     2.880     3.661    -4.772     3.661
  26       2.880     2.880     3.661    -4.772     3.661
  27       2.880     2.880     3.661    -4.772     3.661
  28       2.880     2.880     3.661    -4.772     3.661

Dipolar hyperfine coupling parameters (MHz)
 ---------------------------------------------------------------------
  ion      A_xx      A_yy      A_zz      A_xy      A_xz      A_yz
 ---------------------------------------------------------------------
   1      -0.010    -0.010     0.020     0.000    -0.001    -0.000
   2      -0.010    -0.010     0.020     0.000    -0.001    -0.000
   3      -0.010    -0.010     0.020     0.000     0.001    -0.000
   4      -0.010    -0.010     0.020     0.000     0.001     0.000
   5       0.016    -0.017     0.001     0.022    -0.020     0.034
   6       0.016    -0.017     0.001     0.022     0.020    -0.034
   7       0.016    -0.017     0.001    -0.022    -0.020    -0.034
   8       0.016    -0.017     0.001    -0.022     0.020     0.034
   9       0.016    -0.017     0.001    -0.022     0.020     0.034
  10       0.016    -0.017     0.001     0.022    -0.020     0.034
  11       0.016    -0.017     0.001    -0.022    -0.020    -0.034
  12       0.016    -0.017     0.001     0.022     0.020    -0.034
  13       0.016     0.025    -0.041    -0.000    -0.004     0.000
  14       0.016     0.025    -0.041    -0.000     0.004    -0.000
  15       0.016     0.025    -0.041     0.000    -0.004     0.000
  16       0.016     0.025    -0.041    -0.000     0.004    -0.000
  17      -0.029     0.032    -0.004     0.000    -0.038    -0.000
  18      -0.029     0.032    -0.004     0.000     0.038     0.000
  19      -0.029     0.032    -0.004     0.000    -0.038    -0.000
  20      -0.029     0.032    -0.004     0.000     0.038     0.000
  21       0.008     0.010    -0.018     0.000    -0.005     0.000
  22       0.008     0.010    -0.018     0.000     0.005     0.000
  23       0.008     0.010    -0.018     0.000    -0.005     0.000
  24       0.008     0.010    -0.018     0.000     0.005    -0.000
  25       0.005     0.001    -0.006    -0.004    -0.002     0.006
  26       0.005     0.001    -0.006    -0.004     0.002    -0.006
  27       0.005     0.001    -0.006     0.004    -0.002    -0.006
  28       0.005     0.001    -0.006     0.004     0.002     0.006
```

In LAK, every nucleus was given a gyromagnetic ratio of 1 MHz/T, so a coupling in MHz, times half of the cell's moment of 40.000 μB, is a field in tesla.

```
Fermi contact (isotropic) hyperfine coupling parameter (MHz)
 -------------------------------------------------------------
  ion      A_pw      A_1PS     A_1AE     A_1c      A_tot
 -------------------------------------------------------------
   1      -0.001    -0.001     0.246     0.002     0.246
   2      -0.001    -0.001     0.246     0.002     0.246
   3      -0.001    -0.001     0.246     0.002     0.246
   4      -0.001    -0.001     0.246     0.002     0.246
   5      -0.005    -0.005     0.690    -0.003     0.690
   6      -0.005    -0.005     0.690    -0.003     0.690
   7      -0.005    -0.005     0.690    -0.003     0.690
   8      -0.005    -0.005     0.690    -0.003     0.690
   9      -0.005    -0.005     0.690    -0.003     0.690
  10      -0.005    -0.005     0.690    -0.003     0.690
  11      -0.005    -0.005     0.690    -0.003     0.690
  12      -0.005    -0.005     0.690    -0.003     0.690
  13      -0.005    -0.005     0.765     0.000     0.765
  14      -0.005    -0.005     0.765     0.000     0.765
  15      -0.005    -0.005     0.765     0.000     0.765
  16      -0.005    -0.005     0.765     0.000     0.765
  17      -0.005    -0.005     0.681    -0.003     0.681
  18      -0.005    -0.005     0.681    -0.003     0.681
  19      -0.005    -0.005     0.681    -0.003     0.681
  20      -0.005    -0.005     0.681    -0.003     0.681
  21       2.918     2.917     4.005    -4.813     4.006
  22       2.918     2.917     4.005    -4.813     4.006
  23       2.918     2.917     4.005    -4.813     4.006
  24       2.918     2.917     4.005    -4.813     4.006
  25       2.909     2.907     4.006    -4.795     4.007
  26       2.909     2.907     4.006    -4.795     4.007
  27       2.909     2.907     4.006    -4.795     4.007
  28       2.909     2.907     4.006    -4.795     4.007

Dipolar hyperfine coupling parameters (MHz)
 ---------------------------------------------------------------------
  ion      A_xx      A_yy      A_zz      A_xy      A_xz      A_yz
 ---------------------------------------------------------------------
   1      -0.010    -0.010     0.020     0.000    -0.001     0.000
   2      -0.010    -0.010     0.020    -0.000    -0.001     0.000
   3      -0.010    -0.010     0.020     0.000     0.001    -0.000
   4      -0.010    -0.010     0.020    -0.000     0.001    -0.000
   5       0.015    -0.018     0.003     0.027    -0.023     0.041
   6       0.015    -0.018     0.003     0.027     0.023    -0.041
   7       0.015    -0.018     0.003    -0.027    -0.023    -0.041
   8       0.015    -0.018     0.003    -0.027     0.023     0.041
   9       0.015    -0.018     0.003    -0.027     0.023     0.041
  10       0.015    -0.018     0.003     0.027    -0.023     0.041
  11       0.015    -0.018     0.003    -0.027    -0.023    -0.041
  12       0.015    -0.018     0.003     0.027     0.023    -0.041
  13       0.022     0.026    -0.048    -0.000    -0.004     0.000
  14       0.022     0.026    -0.048    -0.000     0.004    -0.000
  15       0.022     0.026    -0.048    -0.000    -0.004    -0.000
  16       0.022     0.026    -0.048     0.000     0.004     0.000
  17      -0.034     0.032     0.002     0.000    -0.046     0.000
  18      -0.034     0.032     0.002     0.000     0.046     0.000
  19      -0.034     0.032     0.002     0.000    -0.046    -0.000
  20      -0.034     0.032     0.002     0.000     0.046    -0.000
  21       0.008     0.014    -0.022     0.000    -0.007     0.000
  22       0.008     0.014    -0.022     0.000     0.007    -0.000
  23       0.008     0.014    -0.022     0.000    -0.007     0.000
  24       0.008     0.014    -0.022     0.000     0.007    -0.000
  25       0.003     0.001    -0.004    -0.001    -0.002     0.010
  26       0.003     0.001    -0.004    -0.001     0.002    -0.010
  27       0.003     0.001    -0.004     0.001    -0.002    -0.010
  28       0.003     0.001    -0.004     0.001     0.002     0.010
```

At Mn2, atom 25 of the table, the tensor's principal values are 0.43, 12.85 and -13.28 V/Å². As 1 V/Å² is 10²⁰ V/m², Vzz = -1.328×10²¹ V/m², and η = |0.043 − (1.285)|/1.328 = 0.94. Its coupling is C_Q = eQVzz/h = 0.02418 × (330) × (-1.328) = -10.596 MHz.

| Site | Atoms | Vzz (10²¹ V/m²) | η |
| --- | --- | --- | --- |
| Si1 | 4 | -0.932 ± 0.037 | 0.29 ± <0.01 |
| S1 | 8 | +9.370 ± 0.678 | 0.24 ± 0.04 |
| S2 | 4 | +10.797 ± 0.557 | 0.19 ± 0.01 |
| S3 | 4 | +9.314 ± 0.668 | 0.43 ± 0.04 |
| Mn1 | 4 | +1.228 ± 0.033 | 0.10 ± 0.02 |
| Mn2 | 4 | -1.328 ± 0.061 | 0.94 ± 0.02 |

| Site | Nucleus | C_Q (MHz) | Lines with no applied or hyperfine field (MHz) |
| --- | --- | --- | --- |
| S1 | ³³S | -15.72 ± 1.14 | 7.94 |
| S2 | ³³S | -18.12 ± 0.93 | 9.11 |
| S3 | ³³S | -15.63 ± 1.12 | 8.05 |
| Mn1 | ⁵⁵Mn | +9.80 ± 0.26 | 1.49, 2.93 |
| Mn2 | ⁵⁵Mn | -10.60 ± 0.49 | 2.69, 2.83 |

A contact field is the valence coupling A_tot and the core's A_1c together. The table's values are r²SCAN's, but for its last column. At Mn1 the field is (3.706 + (-4.792)) × 20.000 = -21.72 T. A negative field opposes the cell's net magnetic moment. Moments are those inside a sphere round each atom.

| Site | Moment (μB) | Valence part (T) | Core part (T) | Contact field (T) | Largest dipolar part (T) | Contact field in LAK (T) |
| --- | --- | --- | --- | --- | --- | --- |
| Si1 | +0.025 | +5.32 | +0.02 | +5.34 ± 0.38 | +0.40 | +4.96 |
| S1 | +0.058 | +13.24 | -0.02 | +13.22 ± 0.52 | -1.11 | +13.74 |
| S2 | +0.053 | +14.98 | +0.04 | +15.02 ± 0.28 | -0.83 | +15.30 |
| S3 | +0.057 | +13.16 | -0.02 | +13.14 ± 0.42 | -1.13 | +13.56 |
| Mn1 | +4.470 | +74.12 | -95.84 | -21.72 ± 5.58 | -0.38 | -16.14 |
| Mn2 | +4.449 | +73.22 | -95.44 | -22.22 ± 6.46 | -0.19 | -15.76 |

### SiS2, a competing phase

Within 0.02 Å its space group is P21/c, and its cell of 12 atoms has these vectors in Å, which fix x, y and z: a₁ = (-1.4122, 0.0000, 5.6612); a₂ = (6.1742, 0.0000, 0.0276); a₃ = (0.0000, 7.8369, 0.0000). Each atom's number in VASP's tables for this cell (a supercell has its own), its site and its fractional coordinates are:

```
  1 Si1   0.61724 0.62208 0.36484
  2 Si1   0.88276 0.37792 0.86484
  3 Si1   0.38276 0.37792 0.63516
  4 Si1   0.11724 0.62208 0.13516
  5 S1    0.51262 0.72932 0.60576
  6 S1    0.98738 0.27068 0.10576
  7 S1    0.48738 0.27068 0.39424
  8 S1    0.01262 0.72932 0.89424
  9 S2    0.49074 0.75136 0.14160
 10 S2    0.00926 0.24864 0.64160
 11 S2    0.50926 0.24864 0.85840
 12 S2    0.99074 0.75136 0.35840
```

| Site | Atoms in the cell | Neighbours (within 1.2 times either atom's nearest, as they are or scaled by covalent radii, with no atom but hydrogen between; a cation among anions lists only those) |
| --- | --- | --- |
| Si1 | 4 | 4 S at 2.13–2.14 Å |
| S1 | 4 | 2 Si at 2.13 Å |
| S2 | 4 | 2 Si at 2.13–2.14 Å |

The main run is in r²SCAN, on a 4×4×3 mesh of k-points. Its settings, its last cycles and its gradients are:

```
ENCUT = 600
LASPH = True
EDIFF = 2.4e-06
ISMEAR = 0
SIGMA = 0.03
METAGGA = R2SCAN
LEFG = True

       N       E                     dE             d eps       ncg     rms          rms(c)
DAV:   5    -0.108128767400E+03   -0.33713E-04   -0.83101E-04  2312   0.106E-01    0.739E-02
DAV:   6    -0.108128764014E+03    0.33856E-05   -0.85054E-05  2168   0.392E-02    0.362E-02
DAV:   7    -0.108128765865E+03   -0.18506E-05   -0.13694E-05  2144   0.202E-02
   1 F= -.10812877E+03 E0= -.10812877E+03  d E =-.231290E-17

Electric field gradients (V/A^2)
---------------------------------------------------------------------
 ion       V_xx      V_yy      V_zz      V_xy      V_xz      V_yz
---------------------------------------------------------------------
   1       2.784    -3.786     1.002     4.054    -4.853    -0.657
   2       2.784    -3.786     1.002    -4.054    -4.853     0.657
   3       2.784    -3.786     1.002     4.054    -4.853    -0.657
   4       2.784    -3.786     1.002    -4.054    -4.853     0.657
   5      23.290    48.531   -71.821   -11.025    54.564   -77.279
   6      23.290    48.531   -71.821    11.025    54.564    77.279
   7      23.290    48.531   -71.821   -11.025    54.564   -77.279
   8      23.290    48.531   -71.821    11.025    54.564    77.279
   9     -84.067     1.796    82.271   -75.825    -0.617    50.486
  10     -84.067     1.796    82.271    75.825    -0.617   -50.486
  11     -84.067     1.796    82.271   -75.825    -0.617    50.486
  12     -84.067     1.796    82.271    75.825    -0.617   -50.486
```

For an error bar it is repeated in LAK, on a 4×4×3 mesh of k-points. Its settings, its last cycles and its gradients are:

```
ENCUT = 600
LASPH = True
EDIFF = 2.4e-06
ISMEAR = 0
SIGMA = 0.03
METAGGA = LAK
LEFG = True

       N       E                     dE             d eps       ncg     rms          rms(c)
DAV:   6    -0.430667765262E+02   -0.98085E-04   -0.22777E-04  2068   0.726E-02    0.666E-02
DAV:   7    -0.430668303790E+02   -0.53853E-04   -0.15858E-04  1932   0.720E-02    0.194E-02
DAV:   8    -0.430668288923E+02    0.14867E-05   -0.83144E-06  1888   0.138E-02
   1 F= -.43066829E+02 E0= -.43066829E+02  d E =-.193294E-12

Electric field gradients (V/A^2)
---------------------------------------------------------------------
 ion       V_xx      V_yy      V_zz      V_xy      V_xz      V_yz
---------------------------------------------------------------------
   1       3.391    -4.026     0.635     4.382    -4.919    -0.664
   2       3.391    -4.026     0.635    -4.382    -4.919     0.664
   3       3.391    -4.026     0.635     4.382    -4.919    -0.664
   4       3.391    -4.026     0.635    -4.382    -4.919     0.664
   5      26.956    49.391   -76.347    -8.434    56.416   -78.888
   6      26.956    49.391   -76.347     8.434    56.416    78.888
   7      26.956    49.391   -76.347    -8.434    56.416   -78.888
   8      26.956    49.391   -76.347     8.434    56.416    78.888
   9     -86.240     2.081    84.159   -78.641    -0.093    52.818
  10     -86.240     2.081    84.159    78.641    -0.093   -52.818
  11     -86.240     2.081    84.159   -78.641    -0.093    52.818
  12     -86.240     2.081    84.159    78.641    -0.093   -52.818
```

At S2, atom 9 of the table, the tensor's principal values are 17.88, 113.44 and -131.33 V/Å². As 1 V/Å² is 10²⁰ V/m², Vzz = -13.133×10²¹ V/m², and η = |1.788 − (11.344)|/13.133 = 0.73. Its coupling is C_Q = eQVzz/h = 0.02418 × (-69.4) × (-13.133) = 22.038 MHz.

| Site | Atoms | Vzz (10²¹ V/m²) | η |
| --- | --- | --- | --- |
| Si1 | 4 | +0.793 ± 0.045 | 0.55 ± 0.01 |
| S1 | 4 | -12.341 ± 0.565 | 0.66 ± 0.07 |
| S2 | 4 | -13.133 ± 0.434 | 0.73 ± <0.01 |

| Site | Nucleus | C_Q (MHz) | Lines with no applied or hyperfine field (MHz) |
| --- | --- | --- | --- |
| S1 | ³³S | +20.71 ± 0.95 | 11.09 |
| S2 | ³³S | +22.04 ± 0.73 | 11.95 |

### S, a competing phase

Within 0.02 Å its space group is Fddd, and its cell of 32 atoms has these vectors in Å, which fix x, y and z: a₁ = (5.1717, 6.3596, 0.0000); a₂ = (-5.1717, 6.3596, 0.0000); a₃ = (5.1717, 0.0000, 12.1862). Each atom's number in VASP's tables for this cell (a supercell has its own), its site and its fractional coordinates are:

```
  1 S1    0.57675 0.76540 0.64918
  2 S1    0.88378 0.77407 0.35082
  3 S1    0.76540 0.57675 0.35082
  4 S1    0.77407 0.88378 0.64918
  5 S1    0.67325 0.48460 0.85082
  6 S1    0.36622 0.47593 0.14918
  7 S1    0.48460 0.67325 0.14918
  8 S1    0.47593 0.36622 0.85082
  9 S2    0.34425 0.93890 0.75613
 10 S2    0.81723 0.89962 0.24387
 11 S2    0.93890 0.34426 0.24387
 12 S2    0.89961 0.81723 0.75613
 13 S2    0.90574 0.31110 0.74387
 14 S2    0.43277 0.35038 0.25613
 15 S2    0.31110 0.90574 0.25613
 16 S2    0.35038 0.43277 0.74387
 17 S3    0.29896 0.88418 0.90218
 18 S3    0.01800 0.79887 0.09782
 19 S3    0.88418 0.29896 0.09782
 20 S3    0.79887 0.01800 0.90218
 21 S3    0.95104 0.36582 0.59782
 22 S3    0.23200 0.45113 0.40218
 23 S3    0.36582 0.95104 0.40218
 24 S3    0.45113 0.23200 0.59782
 25 S4    0.36991 0.05979 0.01093
 26 S4    0.95114 0.61917 0.98907
 27 S4    0.05979 0.36991 0.98907
 28 S4    0.61917 0.95114 0.01093
 29 S4    0.88009 0.19021 0.48907
 30 S4    0.29886 0.63083 0.51093
 31 S4    0.19021 0.88009 0.51093
 32 S4    0.63083 0.29886 0.48907
```

| Site | Atoms in the cell | Neighbours (within 1.2 times either atom's nearest, as they are or scaled by covalent radii, with no atom but hydrogen between; a cation among anions lists only those) |
| --- | --- | --- |
| S1 | 8 | 2 S at 2.05–2.06 Å |
| S2 | 8 | 2 S at 2.05 Å |
| S3 | 8 | 2 S at 2.05 Å |
| S4 | 8 | 2 S at 2.05 Å |

The main run is in r²SCAN, on a 3×3×2 mesh of k-points. Its settings, its last cycles and its gradients are:

```
ENCUT = 600
LASPH = True
EDIFF = 6.4e-06
ISMEAR = 0
SIGMA = 0.03
METAGGA = R2SCAN
LEFG = True

       N       E                     dE             d eps       ncg     rms          rms(c)
DAV:   6    -0.255790456739E+03   -0.35323E-05   -0.12890E-04  2448   0.305E-02    0.378E-02
DAV:   7    -0.255790473646E+03   -0.16906E-04   -0.32689E-05  2168   0.162E-02    0.147E-02
DAV:   8    -0.255790471184E+03    0.24620E-05   -0.40970E-06  1384   0.642E-03
   1 F= -.25579047E+03 E0= -.25579047E+03  d E =-.575743E-18

Electric field gradients (V/A^2)
---------------------------------------------------------------------
 ion       V_xx      V_yy      V_zz      V_xy      V_xz      V_yz
---------------------------------------------------------------------
   1     -48.795   108.747   -59.952   108.649  -182.096     7.780
   2     -48.795   108.748   -59.953  -108.649   182.097     7.780
   3     -48.795   108.747   -59.952  -108.649  -182.096    -7.780
   4     -48.795   108.748   -59.953   108.649   182.097    -7.780
   5     -48.795   108.747   -59.952   108.649  -182.096     7.780
   6     -48.795   108.748   -59.953  -108.649   182.097     7.780
   7     -48.795   108.747   -59.952  -108.649  -182.096    -7.780
   8     -48.795   108.748   -59.953   108.649   182.097    -7.780
   9      59.367  -211.984   152.617    34.343   -17.383  -127.335
  10      59.367  -211.984   152.617   -34.343    17.385  -127.334
  11      59.367  -211.984   152.617   -34.343   -17.383   127.335
  12      59.367  -211.984   152.617    34.343    17.385   127.334
  13      59.367  -211.984   152.617    34.343   -17.383  -127.335
  14      59.367  -211.984   152.617   -34.343    17.385  -127.334
  15      59.367  -211.984   152.617   -34.343   -17.383   127.335
  16      59.367  -211.984   152.617    34.343    17.385   127.334
  17    -213.188    63.722   149.466   -29.012   120.493    49.553
  18    -213.188    63.721   149.467    29.012  -120.491    49.553
  19    -213.188    63.722   149.466    29.012   120.493   -49.553
  20    -213.188    63.721   149.467   -29.012  -120.491   -49.553
  21    -213.188    63.722   149.466   -29.012   120.493    49.553
  22    -213.188    63.721   149.467    29.012  -120.491    49.553
  23    -213.188    63.722   149.466    29.012   120.493   -49.553
  24    -213.188    63.721   149.467   -29.012  -120.491   -49.553
  25      51.622     3.360   -54.982   135.512   -49.791   172.399
  26      51.622     3.360   -54.982  -135.512    49.793   172.400
  27      51.622     3.360   -54.982  -135.512   -49.791  -172.399
  28      51.622     3.360   -54.982   135.512    49.793  -172.400
  29      51.622     3.360   -54.982   135.512   -49.791   172.399
  30      51.622     3.360   -54.982  -135.512    49.793   172.400
  31      51.622     3.360   -54.982  -135.512   -49.791  -172.399
  32      51.622     3.360   -54.982   135.512    49.793  -172.400
```

For an error bar it is repeated in LAK, on a 3×3×2 mesh of k-points. Its settings, its last cycles and its gradients are:

```
ENCUT = 600
LASPH = True
EDIFF = 6.4e-06
ISMEAR = 0
SIGMA = 0.03
METAGGA = LAK
LEFG = True

       N       E                     dE             d eps       ncg     rms          rms(c)
DAV:   7    -0.671256738155E+02   -0.59921E-04   -0.18400E-04  2328   0.405E-02    0.249E-02
DAV:   8    -0.671256673157E+02    0.64998E-05   -0.14976E-05  1656   0.122E-02    0.716E-03
DAV:   9    -0.671256710241E+02   -0.37084E-05   -0.92892E-06  1352   0.973E-03
   1 F= -.67125671E+02 E0= -.67125671E+02  d E =-.275534E-13

Electric field gradients (V/A^2)
---------------------------------------------------------------------
 ion       V_xx      V_yy      V_zz      V_xy      V_xz      V_yz
---------------------------------------------------------------------
   1     -47.651   110.641   -62.989   110.104  -184.437     5.397
   2     -47.651   110.641   -62.990  -110.104   184.438     5.397
   3     -47.651   110.641   -62.989  -110.104  -184.437    -5.397
   4     -47.651   110.641   -62.990   110.104   184.438    -5.397
   5     -47.651   110.641   -62.989   110.104  -184.437     5.397
   6     -47.651   110.641   -62.990  -110.104   184.438     5.397
   7     -47.651   110.641   -62.989  -110.104  -184.437    -5.397
   8     -47.651   110.641   -62.990   110.104   184.438    -5.397
   9      59.063  -214.552   155.489    33.017   -19.341  -129.881
  10      59.062  -214.552   155.489   -33.017    19.342  -129.881
  11      59.063  -214.552   155.489   -33.017   -19.341   129.881
  12      59.062  -214.552   155.489    33.017    19.342   129.881
  13      59.063  -214.552   155.489    33.017   -19.341  -129.881
  14      59.062  -214.552   155.489   -33.017    19.342  -129.881
  15      59.063  -214.552   155.489   -33.017   -19.341   129.881
  16      59.062  -214.552   155.489    33.017    19.342   129.881
  17    -214.493    61.969   152.525   -30.549   122.940    51.907
  18    -214.493    61.968   152.525    30.549  -122.939    51.907
  19    -214.493    61.969   152.525    30.549   122.940   -51.907
  20    -214.493    61.968   152.525   -30.549  -122.939   -51.907
  21    -214.493    61.969   152.525   -30.549   122.940    51.907
  22    -214.493    61.968   152.525    30.549  -122.939    51.907
  23    -214.493    61.969   152.525    30.549   122.940   -51.907
  24    -214.493    61.968   152.525   -30.549  -122.939   -51.907
  25      52.017     5.203   -57.220   138.069   -48.571   175.101
  26      52.017     5.203   -57.220  -138.069    48.572   175.102
  27      52.017     5.203   -57.220  -138.069   -48.571  -175.101
  28      52.017     5.203   -57.220   138.069    48.572  -175.102
  29      52.017     5.203   -57.220   138.069   -48.571   175.101
  30      52.017     5.203   -57.220  -138.069    48.572   175.102
  31      52.017     5.203   -57.220  -138.069   -48.571  -175.101
  32      52.017     5.203   -57.220   138.069    48.572  -175.102
```

At S1, atom 1 of the table, the tensor's principal values are 56.92, 198.46 and -255.39 V/Å². As 1 V/Å² is 10²⁰ V/m², Vzz = -25.539×10²¹ V/m², and η = |5.692 − (19.846)|/25.539 = 0.55. Its coupling is C_Q = eQVzz/h = 0.02418 × (-69.4) × (-25.539) = 42.856 MHz.

| Site | Atoms | Vzz (10²¹ V/m²) | η |
| --- | --- | --- | --- |
| S1 | 8 | -25.539 ± 0.267 | 0.55 ± 0.02 |
| S2 | 8 | -25.448 ± 0.320 | 0.56 ± 0.01 |
| S3 | 8 | -25.519 ± 0.289 | 0.55 ± 0.02 |
| S4 | 8 | -25.435 ± 0.309 | 0.55 ± 0.02 |

| Site | Nucleus | C_Q (MHz) | Lines with no applied or hyperfine field (MHz) |
| --- | --- | --- | --- |
| S1 | ³³S | +42.9 ± 0.4 | 22.5 |
| S2 | ³³S | +42.7 ± 0.5 | 22.4 |
| S3 | ³³S | +42.8 ± 0.5 | 22.5 |
| S4 | ³³S | +42.7 ± 0.5 | 22.4 |

### SiO2, a competing phase

Within 0.02 Å its space group is P3221, and its cell of 9 atoms has these vectors in Å, which fix x, y and z: a₁ = (4.8643, 0.0000, 0.0000); a₂ = (-2.4322, 4.2126, 0.0000); a₃ = (0.0000, 0.0000, 5.3741). Each atom's number in VASP's tables for this cell (a supercell has its own), its site and its fractional coordinates are:

```
  1 O1    0.13230 0.72212 0.55596
  2 O1    0.58982 0.86770 0.88929
  3 O1    0.27788 0.41018 0.22262
  4 O1    0.41018 0.27788 0.77738
  5 O1    0.86770 0.58982 0.11071
  6 O1    0.72212 0.13230 0.44404
  7 Si1   0.00000 0.46366 0.33333
  8 Si1   0.53635 0.53634 0.00000
  9 Si1   0.46366 0.00000 0.66667
```

| Site | Atoms in the cell | Neighbours (within 1.2 times either atom's nearest, as they are or scaled by covalent radii, with no atom but hydrogen between; a cation among anions lists only those) |
| --- | --- | --- |
| O1 | 6 | 2 Si at 1.61–1.62 Å |
| Si1 | 3 | 4 O at 1.61–1.62 Å |

The main run is in r²SCAN, on a 6×6×4 mesh of k-points. Its settings, its last cycles and its gradients are:

```
ENCUT = 600
LASPH = True
EDIFF = 1.8e-06
ISMEAR = 0
SIGMA = 0.03
METAGGA = R2SCAN
LEFG = True

       N       E                     dE             d eps       ncg     rms          rms(c)
DAV:   6    -0.895703131305E+02   -0.10003E-04   -0.15507E-05  2320   0.345E-02    0.173E-02
DAV:   7    -0.895703165666E+02   -0.34361E-05   -0.18066E-06  1712   0.173E-02    0.278E-03
DAV:   8    -0.895703172917E+02   -0.72511E-06   -0.12185E-06  1496   0.112E-02
   1 F= -.89570317E+02 E0= -.89570317E+02  d E =-.226963E-13

Electric field gradients (V/A^2)
---------------------------------------------------------------------
 ion       V_xx      V_yy      V_zz      V_xy      V_xz      V_yz
---------------------------------------------------------------------
   1     -25.454    24.003     1.451    34.951    17.614    63.957
   2     -18.629    17.180     1.449   -38.903    46.581   -47.236
   3      41.919   -43.367     1.448     3.933   -64.198   -16.727
   4     -25.452    24.003     1.448   -34.963   -17.616    63.956
   5      41.919   -43.368     1.449    -3.946    64.196   -16.726
   6     -18.630    17.178     1.451    38.890   -46.583   -47.236
   7      -2.050     4.073    -2.023    -5.301     2.202     1.271
   8      -2.050     4.072    -2.022     5.301    -2.202     1.271
   9       7.132    -5.110    -2.022    -0.000    -0.000    -2.544
```

For an error bar it is repeated in LAK, on a 6×6×4 mesh of k-points. Its settings, its last cycles and its gradients are:

```
ENCUT = 600
LASPH = True
EDIFF = 1.8e-06
ISMEAR = 0
SIGMA = 0.03
METAGGA = LAK
LEFG = True

       N       E                     dE             d eps       ncg     rms          rms(c)
DAV:   6    -0.686809743814E+02   -0.33164E-04   -0.10084E-04  2824   0.969E-02    0.273E-02
DAV:   7    -0.686809866265E+02   -0.12245E-04   -0.39256E-05  2768   0.746E-02    0.667E-03
DAV:   8    -0.686809858036E+02    0.82289E-06   -0.23919E-06  1712   0.161E-02
   1 F= -.68680986E+02 E0= -.68680986E+02  d E =-.837318E-19

Electric field gradients (V/A^2)
---------------------------------------------------------------------
 ion       V_xx      V_yy      V_zz      V_xy      V_xz      V_yz
---------------------------------------------------------------------
   1     -25.590    24.169     1.420    35.169    17.631    64.480
   2     -18.726    17.308     1.419   -39.140    47.026   -47.512
   3      42.195   -43.614     1.419     3.956   -64.659   -16.974
   4     -25.588    24.169     1.418   -35.179   -17.632    64.480
   5      42.196   -43.614     1.418    -3.966    64.657   -16.974
   6     -18.727    17.307     1.421    39.130   -47.028   -47.512
   7      -2.243     4.389    -2.145    -5.742     2.273     1.313
   8      -2.244     4.388    -2.145     5.742    -2.274     1.313
   9       7.703    -5.558    -2.145    -0.000    -0.000    -2.626
```

At O1, atom 1 of the table, the tensor's principal values are -34.02, -56.25 and 90.28 V/Å². As 1 V/Å² is 10²⁰ V/m², Vzz = 9.028×10²¹ V/m², and η = |-3.402 − (-5.625)|/9.028 = 0.25. Its coupling is C_Q = eQVzz/h = 0.02418 × (-25.6) × (9.028) = -5.588 MHz.

| Site | Atoms | Vzz (10²¹ V/m²) | η |
| --- | --- | --- | --- |
| O1 | 6 | +9.028 ± 0.063 | 0.25 ± <0.01 |
| Si1 | 3 | +0.713 ± 0.057 | 0.83 ± 0.02 |

| Site | Nucleus | C_Q (MHz) | Lines with no applied or hyperfine field (MHz) |
| --- | --- | --- | --- |
| O1 | ¹⁷O | -5.59 ± 0.04 | 0.89, 1.66 |

### Pictures

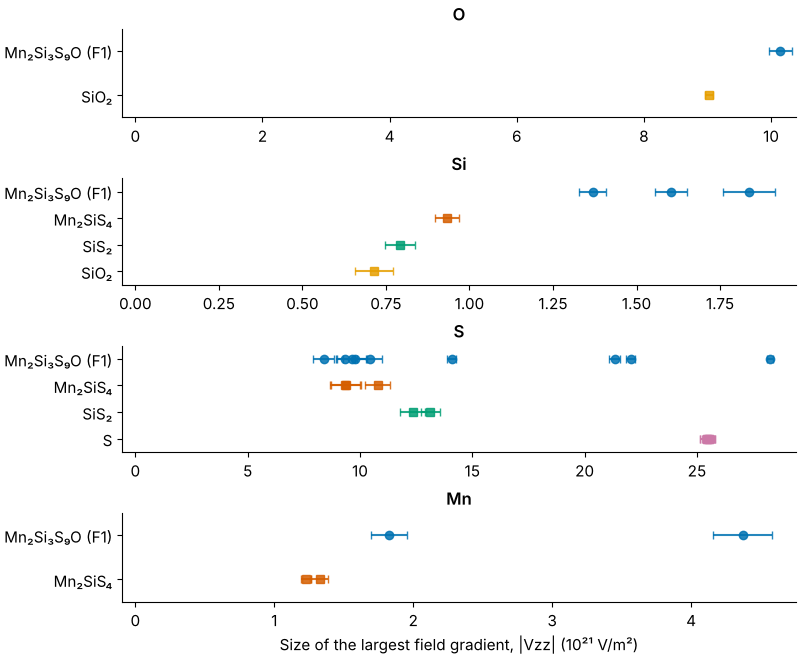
The size of the largest principal field gradient, |Vzz|, at each site of Mn2Si3S9O (F1), as circles, and of its competing phases, as squares, in VASP's r²SCAN+U. A bar is the change to LAK. Each element has its own scale.


Each is the whole time from the start to the converged result. Like runs can differ several times over from one machine to another.

```
```

Further known sources of error: the PAW files or their frozen cores.

## Valence photoemission of Mn2Si3S9O, polymorph F1

An X-ray ejects a valence electron from close to a nucleus, where its orbital is much as in the free atom. So the spectrum is the density of filled states, with each element's s, p, d and f parts weighted by that atomic shell's cross-section: I(E) = Σ (σ/s) × D(E), with s the share that is explained below. The weights fall at different rates as the photons harden, so two photon energies tell the orbitals apart.

The states are from r²SCAN+U, at a cutoff of 500 eV, on the structure that r²SCAN+rVV10 relaxed, and are repeated in LAK, a meta-GGA of another design, for an error bar. Their energies are Kohn–Sham levels, which put localised bands at too small a binding energy. Spin–orbit splitting, satellites, lifetimes and the angle of emission are left out. Spectra are broadened to 0.6 eV at half height.

A cross-section is for a whole electron, while D(E) counts only the part of each state that lies inside the atoms' spheres. So each cross-section is divided by the share of the free atom's orbital that lies inside the same sphere. That is rough where the share is small, as for a cation's empty outer shells.

Nothing bound by more than 34 eV is shown.

Ordering of polymorph F1: F1-1, P1, 15 atoms, standing for orderings with 100% of the polymorph's weight at 300 K.

Spins in F1-1 are collinear and opposed, the lowest order found in this cell; in Mn2SiS4 are parallel (ferromagnetic), as relaxed, which need not be the lowest order. The atoms of F1-1 stay where they were relaxed with parallel spins, and ± leaves out relaxing them again. U − J is 1.8 eV on Mn (set by HSE06's moment), in r²SCAN and LAK alike. The orbitals' filling isn't controlled, so a shell that can be filled in several ways need not be in the lowest, or in the same one in every run.

For reference, Mn2SiS4, SiS2, S and SiO2 are relaxed in the same way and put through the same calculation. They made up the lowest mixture of competing phases at 0 K in the learned potential of the structure search. DFT may favour another mixture, so a sample that split could hold other phases, with other spectra.

The cross-sections are calculated for free atoms in their ground configurations, in the Hartree–Fock–Slater model, without relativity. For each electron of a shell l they are σ = (4π²αω/3)[l R(l − 1)² + (l + 1) R(l + 1)²]/(2l + 1), with R the radial dipole integral to the continuum. Each orbital is given the cross-section of the element's outermost shell of that kind. Where the filled s or p shell beneath is in the valence too, states within 6 eV of that deep band's peak are given the deep shell's cross-section instead. A d or f part with no such shell in the valence is mostly the neighbours' tails, and gets no weight.

| Shell | Level in the free atom (eV) | Barns per electron at 1.5 keV | Barns per electron at 6 keV | Radius set for the sphere (Å) | Share inside it |
| --- | --- | --- | --- | --- | --- |
| O 2s | -29.2 | 934 | 18.3 | 0.85 | 0.85 |
| O 2p | -14.2 | 63.5 | 0.31 | 0.85 | 0.778 |
| Si 3s | -13.6 | 538 | 16.4 | 1.11 | 0.571 |
| Si 3p | -6.5 | 92.5 | 0.771 | 1.11 | 0.358 |
| S 3s | -20.8 | 975 | 33.4 | 1.1 | 0.783 |
| S 3p | -10.3 | 255 | 2.46 | 1.1 | 0.62 |
| Mn 4s | -7.2 | 308 | 14.9 | 1.39 | 0.402 |
| Mn 4p | -3.6 | 81 | 1.36 | 1.39 | 0.135 |
| Mn 3d | -12.1 | 278 | 1.03 | 1.39 | 0.973 |

### Mn2Si3S9O, polymorph F1, ordering F1-1

In r²SCAN+U, on a 5×5×4 mesh, the highest filled level is at 3.0851 eV. The settings and the last cycles are below, and then, as a sample of VASP's projections, those of the highest filled band of spin up at the first k-point. The atoms are 1 O, 3 Si, 9 S, 2 Mn, in that order.

```
ENCUT = 500
ISMEAR = 0
SIGMA = 0.03
ISPIN = 2
LDAU = True
LDAUL = -1 -1 -1 2
LDAUU = 0.0 0.0 0.0 1.8
METAGGA = R2SCAN
LORBIT = 1
RWIGS = 0.85 1.11 1.1 1.39

       N       E                     dE             d eps       ncg     rms          rms(c)
DAV:  17    -0.149767355626E+03   -0.24709E-04   -0.23909E-04 23168   0.104E-01    0.231E-02
DAV:  18    -0.149767350953E+03    0.46729E-05   -0.27468E-05 12058   0.158E-01
   1 F= -.14976735E+03 E0= -.14976735E+03  d E =-.192536E-21  mag=     0.0000

band    51 # energy    2.61717318 # occ.  1.00000000
ion      s     py     pz     px    dxy    dyz    dz2    dxz  x2-y2  fy3x2   fxyz   fyz2    fz3   fxz2   fzx2    fx3    tot
    1  0.000  0.000  0.000  0.000  0.000  0.000  0.000  0.000  0.000  0.000  0.000  0.000  0.000  0.000  0.000  0.000  0.001
    2  0.000  0.000  0.000  0.000  0.000  0.000  0.000  0.000  0.001  0.000  0.000  0.000  0.000  0.000  0.000  0.000  0.003
    3  0.000  0.000  0.000  0.000  0.000  0.000  0.000  0.000  0.000  0.000  0.000  0.000  0.000  0.000  0.000  0.000  0.002
    4  0.000  0.000  0.000  0.000  0.000  0.001  0.000  0.000  0.000  0.000  0.000  0.000  0.000  0.000  0.000  0.000  0.003
    5  0.000  0.000  0.000  0.002  0.000  0.000  0.000  0.000  0.000  0.000  0.000  0.000  0.000  0.000  0.000  0.000  0.003
    6  0.000  0.001  0.000  0.005  0.000  0.000  0.000  0.000  0.000  0.000  0.000  0.000  0.000  0.000  0.000  0.000  0.006
    7  0.002  0.004  0.024  0.086  0.000  0.000  0.000  0.000  0.000  0.000  0.000  0.000  0.000  0.000  0.000  0.000  0.117
    8  0.001  0.044  0.010  0.060  0.000  0.000  0.000  0.000  0.000  0.000  0.000  0.000  0.000  0.000  0.000  0.000  0.115
    9  0.000  0.001  0.000  0.000  0.000  0.000  0.000  0.000  0.000  0.000  0.000  0.000  0.000  0.000  0.000  0.000  0.002
   10  0.000  0.001  0.002  0.022  0.000  0.000  0.000  0.000  0.000  0.000  0.000  0.000  0.000  0.000  0.000  0.000  0.025
   11  0.000  0.038  0.038  0.008  0.000  0.000  0.000  0.000  0.000  0.000  0.000  0.000  0.000  0.000  0.000  0.000  0.085
   12  0.002  0.031  0.006  0.023  0.000  0.000  0.000  0.000  0.000  0.000  0.000  0.000  0.000  0.000  0.000  0.000  0.064
   13  0.001  0.001  0.000  0.007  0.000  0.000  0.000  0.000  0.000  0.000  0.000  0.000  0.000  0.000  0.000  0.000  0.009
   14  0.003  0.001  0.002  0.002  0.098  0.038  0.026  0.003  0.052  0.000  0.000  0.000  0.000  0.000  0.000  0.000  0.227
   15  0.000  0.006  0.000  0.001  0.003  0.005  0.000  0.007  0.010  0.000  0.001  0.000  0.000  0.000  0.000  0.000  0.034
tot    0.010  0.127  0.085  0.216  0.102  0.045  0.028  0.010  0.065  0.000  0.001  0.001  0.000  0.001  0.000  0.001  0.693
```

In LAK+U, on a 5×5×4 mesh, the highest filled level is at 3.0652 eV. The settings and the last cycles are below, and then, as a sample of VASP's projections, those of the highest filled band of spin up at the first k-point. The atoms are 1 O, 3 Si, 9 S, 2 Mn, in that order.

```
ENCUT = 500
ISMEAR = 0
SIGMA = 0.03
ISPIN = 2
LDAU = True
LDAUL = -1 -1 -1 2
LDAUU = 0.0 0.0 0.0 1.8
METAGGA = LAK
LORBIT = 1
RWIGS = 0.85 1.11 1.1 1.39

       N       E                     dE             d eps       ncg     rms          rms(c)
DAV:  19    -0.509499871435E+02   -0.51424E-04   -0.15110E-04 20416   0.798E-02    0.248E-02
DAV:  20    -0.509499753379E+02    0.11806E-04   -0.74471E-06  9882   0.877E-02
   1 F= -.50949975E+02 E0= -.50949975E+02  d E =-.475862E-33  mag=     0.0000

band    51 # energy    2.59897051 # occ.  1.00000000
ion      s     py     pz     px    dxy    dyz    dz2    dxz  x2-y2  fy3x2   fxyz   fyz2    fz3   fxz2   fzx2    fx3    tot
    1  0.000  0.000  0.000  0.001  0.000  0.000  0.000  0.000  0.000  0.000  0.000  0.000  0.000  0.000  0.000  0.000  0.001
    2  0.000  0.000  0.000  0.000  0.000  0.000  0.000  0.000  0.001  0.000  0.000  0.000  0.000  0.000  0.000  0.000  0.003
    3  0.000  0.000  0.000  0.000  0.000  0.000  0.000  0.000  0.000  0.000  0.000  0.000  0.000  0.000  0.000  0.000  0.002
    4  0.000  0.000  0.000  0.000  0.000  0.001  0.000  0.000  0.000  0.000  0.000  0.000  0.000  0.000  0.000  0.000  0.003
    5  0.000  0.000  0.000  0.002  0.000  0.000  0.000  0.000  0.000  0.000  0.000  0.000  0.000  0.000  0.000  0.000  0.003
    6  0.000  0.000  0.000  0.004  0.000  0.000  0.000  0.000  0.000  0.000  0.000  0.000  0.000  0.000  0.000  0.000  0.005
    7  0.002  0.005  0.026  0.086  0.000  0.000  0.000  0.000  0.000  0.000  0.000  0.000  0.000  0.000  0.000  0.000  0.120
    8  0.001  0.041  0.010  0.056  0.000  0.000  0.000  0.000  0.000  0.000  0.000  0.000  0.000  0.000  0.000  0.000  0.108
    9  0.000  0.000  0.000  0.000  0.000  0.000  0.000  0.000  0.000  0.000  0.000  0.000  0.000  0.000  0.000  0.000  0.001
   10  0.000  0.002  0.003  0.021  0.000  0.000  0.000  0.000  0.000  0.000  0.000  0.000  0.000  0.000  0.000  0.000  0.025
   11  0.000  0.036  0.040  0.008  0.000  0.000  0.000  0.000  0.000  0.000  0.000  0.000  0.000  0.000  0.000  0.000  0.084
   12  0.002  0.033  0.005  0.023  0.000  0.000  0.000  0.000  0.000  0.000  0.000  0.000  0.000  0.000  0.000  0.000  0.064
   13  0.001  0.000  0.000  0.006  0.000  0.000  0.000  0.000  0.000  0.000  0.000  0.000  0.000  0.000  0.000  0.000  0.008
   14  0.003  0.001  0.003  0.002  0.102  0.041  0.025  0.004  0.055  0.000  0.000  0.000  0.000  0.000  0.000  0.000  0.236
   15  0.000  0.007  0.000  0.001  0.003  0.004  0.000  0.006  0.009  0.000  0.001  0.000  0.000  0.000  0.000  0.000  0.032
tot    0.010  0.126  0.087  0.210  0.105  0.048  0.026  0.010  0.067  0.000  0.001  0.001  0.000  0.001  0.000  0.001  0.695
```

The filled states of r²SCAN+U, per eV and atom, summed from VASP's projections with a Gaussian of standard deviation 0.15 eV, and the two spectra in barns per eV and atom, are below. Rows with next to no filled states are left out.

| Binding energy (eV) | O s | O p | Si s | Si p | Si d | S s | S p | S d | Mn s | Mn p | Mn d | At 1.5 keV | At 6 keV |
| --- | --- | --- | --- | --- | --- | --- | --- | --- | --- | --- | --- | --- | --- |
| -0.2 | 0.000 | 0.000 | 0.000 | 0.000 | 0.000 | 0.000 | 0.004 | 0.000 | 0.000 | 0.000 | 0.002 | 6.46 | 0.0632 |
| 0.0 | 0.000 | 0.000 | 0.000 | 0.000 | 0.000 | 0.000 | 0.022 | 0.000 | 0.000 | 0.000 | 0.012 | 17.7 | 0.175 |
| 0.2 | 0.000 | 0.000 | 0.000 | 0.001 | 0.001 | 0.001 | 0.052 | 0.001 | 0.000 | 0.001 | 0.029 | 35.6 | 0.354 |
| 0.4 | 0.000 | 0.001 | 0.001 | 0.002 | 0.002 | 0.002 | 0.093 | 0.001 | 0.001 | 0.002 | 0.051 | 58.1 | 0.575 |
| 0.6 | 0.000 | 0.002 | 0.001 | 0.002 | 0.002 | 0.002 | 0.130 | 0.002 | 0.001 | 0.004 | 0.065 | 83.8 | 0.832 |
| 0.8 | 0.000 | 0.004 | 0.001 | 0.003 | 0.004 | 0.002 | 0.195 | 0.002 | 0.001 | 0.007 | 0.072 | 114 | 1.15 |
| 1.0 | 0.000 | 0.005 | 0.001 | 0.005 | 0.005 | 0.004 | 0.291 | 0.003 | 0.001 | 0.008 | 0.069 | 147 | 1.52 |
| 1.2 | 0.000 | 0.007 | 0.002 | 0.006 | 0.007 | 0.005 | 0.339 | 0.004 | 0.002 | 0.008 | 0.062 | 178 | 1.89 |
| 1.4 | 0.000 | 0.011 | 0.002 | 0.007 | 0.009 | 0.008 | 0.413 | 0.006 | 0.003 | 0.010 | 0.072 | 204 | 2.23 |
| 1.6 | 0.000 | 0.012 | 0.002 | 0.008 | 0.010 | 0.009 | 0.450 | 0.006 | 0.003 | 0.012 | 0.082 | 216 | 2.39 |
| 1.8 | 0.000 | 0.009 | 0.002 | 0.008 | 0.009 | 0.009 | 0.391 | 0.006 | 0.004 | 0.012 | 0.077 | 206 | 2.31 |
| 2.0 | 0.000 | 0.009 | 0.002 | 0.008 | 0.009 | 0.008 | 0.326 | 0.005 | 0.004 | 0.012 | 0.074 | 185 | 2.11 |
| 2.2 | 0.000 | 0.011 | 0.002 | 0.010 | 0.009 | 0.008 | 0.286 | 0.004 | 0.005 | 0.012 | 0.076 | 166 | 1.93 |
| 2.4 | 0.000 | 0.012 | 0.002 | 0.012 | 0.008 | 0.007 | 0.242 | 0.004 | 0.006 | 0.010 | 0.078 | 152 | 1.79 |
| 2.6 | 0.000 | 0.017 | 0.002 | 0.016 | 0.008 | 0.007 | 0.211 | 0.003 | 0.006 | 0.007 | 0.090 | 147 | 1.71 |
| 2.8 | 0.000 | 0.026 | 0.002 | 0.022 | 0.010 | 0.008 | 0.219 | 0.004 | 0.005 | 0.006 | 0.120 | 152 | 1.71 |
| 3.0 | 0.000 | 0.031 | 0.002 | 0.025 | 0.010 | 0.009 | 0.216 | 0.004 | 0.004 | 0.006 | 0.138 | 163 | 1.78 |
| 3.2 | 0.000 | 0.029 | 0.003 | 0.025 | 0.009 | 0.010 | 0.206 | 0.004 | 0.005 | 0.006 | 0.203 | 183 | 1.93 |
| 3.4 | 0.000 | 0.034 | 0.003 | 0.025 | 0.008 | 0.011 | 0.214 | 0.005 | 0.008 | 0.007 | 0.315 | 208 | 2.15 |
| 3.6 | 0.000 | 0.047 | 0.003 | 0.025 | 0.009 | 0.013 | 0.224 | 0.005 | 0.011 | 0.007 | 0.361 | 223 | 2.31 |
| 3.8 | 0.000 | 0.042 | 0.003 | 0.023 | 0.007 | 0.013 | 0.213 | 0.005 | 0.011 | 0.007 | 0.356 | 220 | 2.32 |
| 4.0 | 0.000 | 0.033 | 0.003 | 0.021 | 0.006 | 0.013 | 0.197 | 0.004 | 0.010 | 0.006 | 0.292 | 199 | 2.18 |
| 4.2 | 0.000 | 0.040 | 0.003 | 0.024 | 0.006 | 0.012 | 0.188 | 0.004 | 0.009 | 0.005 | 0.189 | 172 | 2.02 |
| 4.4 | 0.000 | 0.044 | 0.003 | 0.026 | 0.006 | 0.012 | 0.175 | 0.004 | 0.008 | 0.005 | 0.116 | 150 | 1.92 |
| 4.6 | 0.000 | 0.047 | 0.003 | 0.028 | 0.005 | 0.014 | 0.175 | 0.004 | 0.009 | 0.005 | 0.080 | 136 | 1.9 |
| 4.8 | 0.000 | 0.041 | 0.003 | 0.026 | 0.004 | 0.015 | 0.164 | 0.004 | 0.010 | 0.005 | 0.060 | 125 | 1.87 |
| 5.0 | 0.000 | 0.034 | 0.003 | 0.023 | 0.003 | 0.014 | 0.140 | 0.003 | 0.008 | 0.003 | 0.036 | 118 | 1.84 |
| 5.2 | 0.000 | 0.046 | 0.005 | 0.031 | 0.004 | 0.018 | 0.171 | 0.004 | 0.006 | 0.003 | 0.026 | 120 | 1.93 |
| 5.4 | 0.000 | 0.054 | 0.007 | 0.034 | 0.004 | 0.021 | 0.177 | 0.004 | 0.006 | 0.003 | 0.022 | 124 | 2.03 |
| 5.6 | 0.000 | 0.061 | 0.009 | 0.036 | 0.004 | 0.021 | 0.143 | 0.004 | 0.004 | 0.003 | 0.018 | 122 | 2.07 |
| 5.8 | 0.000 | 0.069 | 0.011 | 0.042 | 0.004 | 0.022 | 0.143 | 0.004 | 0.004 | 0.003 | 0.016 | 118 | 2.07 |
| 6.0 | 0.001 | 0.053 | 0.013 | 0.036 | 0.003 | 0.020 | 0.134 | 0.004 | 0.005 | 0.002 | 0.012 | 108 | 1.99 |
| 6.2 | 0.001 | 0.029 | 0.016 | 0.023 | 0.002 | 0.017 | 0.098 | 0.003 | 0.004 | 0.001 | 0.008 | 91.1 | 1.77 |
| 6.4 | 0.001 | 0.013 | 0.015 | 0.012 | 0.001 | 0.013 | 0.061 | 0.002 | 0.002 | 0.001 | 0.004 | 74.7 | 1.52 |
| 6.6 | 0.001 | 0.013 | 0.015 | 0.012 | 0.001 | 0.010 | 0.067 | 0.003 | 0.001 | 0.001 | 0.003 | 70.1 | 1.45 |
| 6.8 | 0.001 | 0.012 | 0.023 | 0.014 | 0.002 | 0.015 | 0.092 | 0.004 | 0.002 | 0.001 | 0.003 | 70.1 | 1.47 |
| 7.0 | 0.001 | 0.005 | 0.019 | 0.008 | 0.001 | 0.012 | 0.061 | 0.003 | 0.001 | 0.000 | 0.002 | 60.7 | 1.33 |
| 7.2 | 0.000 | 0.003 | 0.012 | 0.003 | 0.001 | 0.007 | 0.022 | 0.001 | 0.000 | 0.000 | 0.001 | 52.6 | 1.25 |
| 7.4 | 0.000 | 0.007 | 0.025 | 0.006 | 0.001 | 0.014 | 0.034 | 0.002 | 0.001 | 0.000 | 0.001 | 61.4 | 1.55 |
| 7.6 | 0.001 | 0.008 | 0.043 | 0.009 | 0.002 | 0.021 | 0.055 | 0.003 | 0.001 | 0.001 | 0.002 | 71.5 | 1.83 |
| 7.8 | 0.001 | 0.004 | 0.033 | 0.006 | 0.001 | 0.015 | 0.042 | 0.002 | 0.001 | 0.001 | 0.001 | 59.2 | 1.52 |
| 8.0 | 0.000 | 0.001 | 0.009 | 0.002 | 0.000 | 0.004 | 0.012 | 0.001 | 0.000 | 0.000 | 0.000 | 31.3 | 0.803 |
| 8.2 | 0.000 | 0.000 | 0.001 | 0.000 | 0.000 | 0.000 | 0.001 | 0.000 | 0.000 | 0.000 | 0.000 | 10.2 | 0.26 |
| 9.2 | 0.000 | 0.001 | 0.000 | 0.000 | 0.000 | 0.000 | 0.000 | 0.000 | 0.000 | 0.000 | 0.000 | 9.14 | 0.26 |
| 9.4 | 0.000 | 0.014 | 0.005 | 0.003 | 0.001 | 0.006 | 0.001 | 0.000 | 0.000 | 0.000 | 0.000 | 31.4 | 0.89 |
| 9.6 | 0.000 | 0.070 | 0.027 | 0.017 | 0.005 | 0.030 | 0.007 | 0.001 | 0.000 | 0.000 | 0.000 | 62.8 | 1.77 |
| 9.8 | 0.000 | 0.100 | 0.042 | 0.023 | 0.006 | 0.040 | 0.012 | 0.001 | 0.000 | 0.000 | 0.001 | 73.8 | 2.08 |
| 10.0 | 0.000 | 0.045 | 0.021 | 0.010 | 0.003 | 0.016 | 0.006 | 0.000 | 0.000 | 0.000 | 0.000 | 51.3 | 1.44 |
| 10.2 | 0.000 | 0.006 | 0.003 | 0.001 | 0.000 | 0.002 | 0.001 | 0.000 | 0.000 | 0.000 | 0.000 | 21.2 | 0.593 |
| 10.8 | 0.000 | 0.000 | 0.000 | 0.000 | 0.000 | 0.006 | 0.001 | 0.000 | 0.000 | 0.000 | 0.000 | 41 | 1.36 |
| 11.0 | 0.000 | 0.002 | 0.004 | 0.003 | 0.001 | 0.070 | 0.006 | 0.001 | 0.000 | 0.000 | 0.000 | 104 | 3.45 |
| 11.2 | 0.000 | 0.008 | 0.011 | 0.008 | 0.002 | 0.173 | 0.016 | 0.002 | 0.001 | 0.001 | 0.001 | 150 | 4.96 |
| 11.4 | 0.000 | 0.006 | 0.007 | 0.005 | 0.001 | 0.102 | 0.010 | 0.001 | 0.000 | 0.000 | 0.000 | 122 | 4.04 |
| 11.6 | 0.000 | 0.001 | 0.001 | 0.001 | 0.000 | 0.014 | 0.001 | 0.000 | 0.000 | 0.000 | 0.000 | 56.2 | 1.85 |
| 11.8 | 0.000 | 0.000 | 0.000 | 0.000 | 0.000 | 0.000 | 0.000 | 0.000 | 0.000 | 0.000 | 0.000 | 14.8 | 0.488 |
| 12.2 | 0.000 | 0.000 | 0.000 | 0.000 | 0.000 | 0.001 | 0.000 | 0.000 | 0.000 | 0.000 | 0.000 | 22.3 | 0.75 |
| 12.4 | 0.000 | 0.000 | 0.000 | 0.001 | 0.000 | 0.023 | 0.000 | 0.000 | 0.000 | 0.000 | 0.001 | 89.5 | 3.01 |
| 12.6 | 0.000 | 0.000 | 0.001 | 0.007 | 0.002 | 0.164 | 0.002 | 0.000 | 0.001 | 0.002 | 0.003 | 221 | 7.43 |
| 12.8 | 0.000 | 0.000 | 0.002 | 0.015 | 0.003 | 0.322 | 0.004 | 0.000 | 0.002 | 0.004 | 0.006 | 362 | 12.2 |
| 13.0 | 0.000 | 0.001 | 0.003 | 0.021 | 0.004 | 0.382 | 0.006 | 0.001 | 0.003 | 0.004 | 0.005 | 442 | 14.9 |
| 13.2 | 0.000 | 0.001 | 0.006 | 0.019 | 0.004 | 0.366 | 0.008 | 0.001 | 0.005 | 0.004 | 0.003 | 436 | 14.7 |
| 13.4 | 0.001 | 0.001 | 0.011 | 0.013 | 0.003 | 0.283 | 0.011 | 0.001 | 0.003 | 0.002 | 0.002 | 369 | 12.4 |
| 13.6 | 0.001 | 0.001 | 0.013 | 0.008 | 0.002 | 0.189 | 0.009 | 0.001 | 0.002 | 0.002 | 0.001 | 291 | 9.75 |
| 13.8 | 0.001 | 0.002 | 0.017 | 0.007 | 0.001 | 0.176 | 0.009 | 0.001 | 0.002 | 0.001 | 0.001 | 234 | 7.82 |
| 14.0 | 0.001 | 0.002 | 0.013 | 0.004 | 0.001 | 0.117 | 0.008 | 0.001 | 0.001 | 0.001 | 0.001 | 201 | 6.69 |
| 14.2 | 0.001 | 0.002 | 0.018 | 0.003 | 0.001 | 0.145 | 0.013 | 0.002 | 0.000 | 0.001 | 0.000 | 189 | 6.25 |
| 14.4 | 0.001 | 0.002 | 0.018 | 0.002 | 0.001 | 0.125 | 0.011 | 0.001 | 0.000 | 0.000 | 0.000 | 180 | 5.96 |
| 14.6 | 0.001 | 0.001 | 0.021 | 0.001 | 0.000 | 0.098 | 0.007 | 0.001 | 0.001 | 0.000 | 0.000 | 177 | 5.86 |
| 14.8 | 0.001 | 0.002 | 0.037 | 0.002 | 0.000 | 0.154 | 0.009 | 0.001 | 0.001 | 0.001 | 0.000 | 169 | 5.61 |
| 15.0 | 0.000 | 0.001 | 0.021 | 0.001 | 0.000 | 0.084 | 0.005 | 0.000 | 0.001 | 0.000 | 0.000 | 120 | 3.97 |
| 15.2 | 0.000 | 0.000 | 0.003 | 0.000 | 0.000 | 0.011 | 0.001 | 0.000 | 0.000 | 0.000 | 0.000 | 52 | 1.73 |
| 16.2 | 0.000 | 0.000 | 0.000 | 0.000 | 0.000 | 0.002 | 0.000 | 0.000 | 0.000 | 0.000 | 0.000 | 30.3 | 1.01 |
| 16.4 | 0.000 | 0.000 | 0.001 | 0.000 | 0.000 | 0.043 | 0.003 | 0.001 | 0.000 | 0.000 | 0.000 | 94.1 | 3.15 |
| 16.6 | 0.001 | 0.000 | 0.003 | 0.001 | 0.000 | 0.192 | 0.015 | 0.002 | 0.000 | 0.000 | 0.000 | 159 | 5.31 |
| 16.8 | 0.000 | 0.000 | 0.002 | 0.001 | 0.000 | 0.148 | 0.012 | 0.002 | 0.000 | 0.000 | 0.000 | 145 | 4.86 |
| 17.0 | 0.000 | 0.000 | 0.000 | 0.000 | 0.000 | 0.020 | 0.002 | 0.000 | 0.000 | 0.000 | 0.000 | 71.8 | 2.41 |
| 17.2 | 0.000 | 0.000 | 0.000 | 0.000 | 0.000 | 0.000 | 0.000 | 0.000 | 0.000 | 0.000 | 0.000 | 19.3 | 0.646 |
| 21.2 | 0.003 | 0.000 | 0.000 | 0.000 | 0.000 | 0.000 | 0.000 | 0.000 | 0.000 | 0.000 | 0.000 | 36.6 | 0.737 |
| 21.4 | 0.062 | 0.000 | 0.005 | 0.004 | 0.002 | 0.000 | 0.000 | 0.000 | 0.000 | 0.000 | 0.000 | 107 | 2.16 |
| 21.6 | 0.233 | 0.001 | 0.019 | 0.016 | 0.007 | 0.001 | 0.000 | 0.000 | 0.000 | 0.000 | 0.000 | 170 | 3.42 |
| 21.8 | 0.148 | 0.000 | 0.012 | 0.010 | 0.005 | 0.000 | 0.000 | 0.000 | 0.000 | 0.000 | 0.000 | 145 | 2.93 |
| 22.0 | 0.016 | 0.000 | 0.001 | 0.001 | 0.000 | 0.000 | 0.000 | 0.000 | 0.000 | 0.000 | 0.000 | 67.2 | 1.35 |

The peaks at 1.5 keV are below. A peak's place in LAK is the energy that has the same share of the electrons above it.

| Phase | Binding energy (eV) | In LAK (eV) | Height (b/eV per atom) | Made of |
| --- | --- | --- | --- | --- |
| F1-1 | 1.6 ± <0.1 | 1.6 | 216 | S p 78%, Mn d 10% |
| F1-1 | 3.7 ± 0.1 | 3.6 | 224 | Mn d 43%, S p 39% |
| F1-1 | 7.6 ± <0.1 | 7.6 | 71.5 | Si s 42%, S s 28%, S p 24% |
| F1-1 | 9.8 ± <0.1 | 9.8 | 73.8 | S s 46%, Si s 36% |
| F1-1 | 11.2 ± 0.1 | 11.3 | 150 | S s 91% |
| F1-1 | 13.1 ± 0.2 | 13.3 | 449 | S s 96% |
| F1-1 | 16.7 ± 0.2 | 16.9 | 164 | S s 96% |
| F1-1 | 21.6 ± 0.5 | 22.1 | 170 | O s 92% |

### Mn2SiS4, a competing phase

In r²SCAN+U, on a 5×4×2 mesh, the highest filled level is at 5.2332 eV. The settings and the last cycles are below, and then, as a sample of VASP's projections, those of the highest filled band of spin up at the first k-point. The atoms are 4 Si, 16 S, 8 Mn, in that order.

```
ENCUT = 500
ISMEAR = 0
SIGMA = 0.03
ISPIN = 2
LDAU = True
LDAUL = -1 -1 2
LDAUU = 0.0 0.0 1.8
METAGGA = R2SCAN
LORBIT = 1
RWIGS = 1.11 1.1 1.39

       N       E                     dE             d eps       ncg     rms          rms(c)
DAV:  18    -0.317109530538E+03   -0.30580E-04   -0.50717E-05 10904   0.656E-02    0.105E-02
DAV:  19    -0.317109556540E+03   -0.26002E-04   -0.18995E-05  9840   0.584E-02
   1 F= -.31710956E+03 E0= -.31710956E+03  d E =-.176072E-81  mag=    39.9983

band   136 # energy    5.23321972 # occ.  1.00000000
ion      s     py     pz     px    dxy    dyz    dz2    dxz  x2-y2  fy3x2   fxyz   fyz2    fz3   fxz2   fzx2    fx3    tot
    1  0.000  0.000  0.000  0.000  0.000  0.000  0.000  0.000  0.000  0.000  0.000  0.000  0.000  0.000  0.000  0.000  0.001
    2  0.000  0.000  0.000  0.000  0.000  0.000  0.000  0.000  0.000  0.000  0.000  0.000  0.000  0.000  0.000  0.000  0.001
    3  0.000  0.000  0.000  0.000  0.000  0.000  0.000  0.000  0.000  0.000  0.000  0.000  0.000  0.000  0.000  0.000  0.001
    4  0.000  0.000  0.000  0.000  0.000  0.000  0.000  0.000  0.000  0.000  0.000  0.000  0.000  0.000  0.000  0.000  0.001
    5  0.000  0.003  0.000  0.025  0.000  0.000  0.000  0.000  0.000  0.000  0.000  0.000  0.000  0.000  0.000  0.000  0.029
    6  0.000  0.003  0.000  0.025  0.000  0.000  0.000  0.000  0.000  0.000  0.000  0.000  0.000  0.000  0.000  0.000  0.029
    7  0.000  0.003  0.000  0.025  0.000  0.000  0.000  0.000  0.000  0.000  0.000  0.000  0.000  0.000  0.000  0.000  0.029
    8  0.000  0.003  0.000  0.025  0.000  0.000  0.000  0.000  0.000  0.000  0.000  0.000  0.000  0.000  0.000  0.000  0.029
    9  0.000  0.003  0.000  0.025  0.000  0.000  0.000  0.000  0.000  0.000  0.000  0.000  0.000  0.000  0.000  0.000  0.029
   10  0.000  0.003  0.000  0.025  0.000  0.000  0.000  0.000  0.000  0.000  0.000  0.000  0.000  0.000  0.000  0.000  0.029
   11  0.000  0.003  0.000  0.025  0.000  0.000  0.000  0.000  0.000  0.000  0.000  0.000  0.000  0.000  0.000  0.000  0.029
   12  0.000  0.003  0.000  0.025  0.000  0.000  0.000  0.000  0.000  0.000  0.000  0.000  0.000  0.000  0.000  0.000  0.029
   13  0.000  0.003  0.000  0.000  0.000  0.000  0.000  0.000  0.000  0.000  0.000  0.000  0.000  0.000  0.000  0.000  0.003
   14  0.000  0.003  0.000  0.000  0.000  0.000  0.000  0.000  0.000  0.000  0.000  0.000  0.000  0.000  0.000  0.000  0.003
   15  0.000  0.003  0.000  0.000  0.000  0.000  0.000  0.000  0.000  0.000  0.000  0.000  0.000  0.000  0.000  0.000  0.003
   16  0.000  0.003  0.000  0.000  0.000  0.000  0.000  0.000  0.000  0.000  0.000  0.000  0.000  0.000  0.000  0.000  0.003
   17  0.000  0.057  0.000  0.000  0.000  0.000  0.000  0.000  0.000  0.000  0.000  0.000  0.000  0.000  0.000  0.000  0.058
   18  0.000  0.057  0.000  0.000  0.000  0.000  0.000  0.000  0.000  0.000  0.000  0.000  0.000  0.000  0.000  0.000  0.058
   19  0.000  0.057  0.000  0.000  0.000  0.000  0.000  0.000  0.000  0.000  0.000  0.000  0.000  0.000  0.000  0.000  0.058
   20  0.000  0.057  0.000  0.000  0.000  0.000  0.000  0.000  0.000  0.000  0.000  0.000  0.000  0.000  0.000  0.000  0.058
   21  0.000  0.000  0.000  0.000  0.000  0.004  0.000  0.000  0.000  0.000  0.001  0.000  0.000  0.000  0.000  0.000  0.005
   22  0.000  0.000  0.000  0.000  0.000  0.004  0.000  0.000  0.000  0.000  0.001  0.000  0.000  0.000  0.000  0.000  0.005
   23  0.000  0.000  0.000  0.000  0.000  0.004  0.000  0.000  0.000  0.000  0.001  0.000  0.000  0.000  0.000  0.000  0.005
   24  0.000  0.000  0.000  0.000  0.000  0.004  0.000  0.000  0.000  0.000  0.001  0.000  0.000  0.000  0.000  0.000  0.005
   25  0.000  0.000  0.000  0.000  0.005  0.018  0.001  0.024  0.006  0.000  0.000  0.000  0.000  0.000  0.000  0.000  0.054
   26  0.000  0.000  0.000  0.000  0.005  0.018  0.001  0.024  0.006  0.000  0.000  0.000  0.000  0.000  0.000  0.000  0.054
   27  0.000  0.000  0.000  0.000  0.005  0.018  0.001  0.024  0.006  0.000  0.000  0.000  0.000  0.000  0.000  0.000  0.054
   28  0.000  0.000  0.000  0.000  0.005  0.018  0.001  0.024  0.006  0.000  0.000  0.000  0.000  0.000  0.000  0.000  0.054
tot    0.000  0.268  0.002  0.201  0.023  0.088  0.004  0.096  0.025  0.001  0.002  0.000  0.000  0.000  0.000  0.000  0.711
```

In LAK+U, on a 5×4×2 mesh, the highest filled level is at 5.2620 eV. The settings and the last cycles are below, and then, as a sample of VASP's projections, those of the highest filled band of spin up at the first k-point. The atoms are 4 Si, 16 S, 8 Mn, in that order.

```
ENCUT = 500
ISMEAR = 0
SIGMA = 0.03
ISPIN = 2
LDAU = True
LDAUL = -1 -1 2
LDAUU = 0.0 0.0 1.8
METAGGA = LAK
LORBIT = 1
RWIGS = 1.11 1.1 1.39

       N       E                     dE             d eps       ncg     rms          rms(c)
DAV:  20    -0.807197612603E+02   -0.12991E-03   -0.28214E-05  9720   0.598E-02    0.560E-03
DAV:  21    -0.807197654115E+02   -0.41513E-05   -0.17293E-05  9168   0.799E-02
   1 F= -.80719765E+02 E0= -.80719765E+02  d E =-.111562E-41  mag=    40.0000

band   136 # energy    5.26196943 # occ.  1.00000000
ion      s     py     pz     px    dxy    dyz    dz2    dxz  x2-y2  fy3x2   fxyz   fyz2    fz3   fxz2   fzx2    fx3    tot
    1  0.000  0.000  0.000  0.000  0.000  0.000  0.000  0.000  0.001  0.000  0.000  0.000  0.000  0.000  0.000  0.000  0.001
    2  0.000  0.000  0.000  0.000  0.000  0.000  0.000  0.000  0.001  0.000  0.000  0.000  0.000  0.000  0.000  0.000  0.001
    3  0.000  0.000  0.000  0.000  0.000  0.000  0.000  0.000  0.001  0.000  0.000  0.000  0.000  0.000  0.000  0.000  0.001
    4  0.000  0.000  0.000  0.000  0.000  0.000  0.000  0.000  0.001  0.000  0.000  0.000  0.000  0.000  0.000  0.000  0.001
    5  0.000  0.000  0.012  0.018  0.000  0.000  0.000  0.000  0.000  0.000  0.000  0.000  0.000  0.000  0.000  0.000  0.031
    6  0.000  0.000  0.012  0.018  0.000  0.000  0.000  0.000  0.000  0.000  0.000  0.000  0.000  0.000  0.000  0.000  0.031
    7  0.000  0.000  0.012  0.018  0.000  0.000  0.000  0.000  0.000  0.000  0.000  0.000  0.000  0.000  0.000  0.000  0.031
    8  0.000  0.000  0.012  0.018  0.000  0.000  0.000  0.000  0.000  0.000  0.000  0.000  0.000  0.000  0.000  0.000  0.031
    9  0.000  0.000  0.012  0.018  0.000  0.000  0.000  0.000  0.000  0.000  0.000  0.000  0.000  0.000  0.000  0.000  0.031
   10  0.000  0.000  0.012  0.018  0.000  0.000  0.000  0.000  0.000  0.000  0.000  0.000  0.000  0.000  0.000  0.000  0.031
   11  0.000  0.000  0.012  0.018  0.000  0.000  0.000  0.000  0.000  0.000  0.000  0.000  0.000  0.000  0.000  0.000  0.031
   12  0.000  0.000  0.012  0.018  0.000  0.000  0.000  0.000  0.000  0.000  0.000  0.000  0.000  0.000  0.000  0.000  0.031
   13  0.000  0.000  0.001  0.018  0.000  0.000  0.000  0.000  0.000  0.000  0.000  0.000  0.000  0.000  0.000  0.000  0.020
   14  0.000  0.000  0.001  0.018  0.000  0.000  0.000  0.000  0.000  0.000  0.000  0.000  0.000  0.000  0.000  0.000  0.020
   15  0.000  0.000  0.001  0.018  0.000  0.000  0.000  0.000  0.000  0.000  0.000  0.000  0.000  0.000  0.000  0.000  0.020
   16  0.000  0.000  0.001  0.018  0.000  0.000  0.000  0.000  0.000  0.000  0.000  0.000  0.000  0.000  0.000  0.000  0.020
   17  0.000  0.000  0.010  0.011  0.000  0.000  0.000  0.000  0.000  0.000  0.000  0.000  0.000  0.000  0.000  0.000  0.022
   18  0.000  0.000  0.010  0.011  0.000  0.000  0.000  0.000  0.000  0.000  0.000  0.000  0.000  0.000  0.000  0.000  0.022
   19  0.000  0.000  0.010  0.011  0.000  0.000  0.000  0.000  0.000  0.000  0.000  0.000  0.000  0.000  0.000  0.000  0.022
   20  0.000  0.000  0.010  0.011  0.000  0.000  0.000  0.000  0.000  0.000  0.000  0.000  0.000  0.000  0.000  0.000  0.022
   21  0.001  0.000  0.000  0.000  0.000  0.000  0.000  0.004  0.021  0.000  0.000  0.000  0.000  0.000  0.000  0.000  0.027
   22  0.001  0.000  0.000  0.000  0.000  0.000  0.000  0.004  0.021  0.000  0.000  0.000  0.000  0.000  0.000  0.000  0.027
   23  0.001  0.000  0.000  0.000  0.000  0.000  0.000  0.004  0.021  0.000  0.000  0.000  0.000  0.000  0.000  0.000  0.027
   24  0.001  0.000  0.000  0.000  0.000  0.000  0.000  0.004  0.021  0.000  0.000  0.000  0.000  0.000  0.000  0.000  0.027
   25  0.000  0.000  0.000  0.000  0.001  0.000  0.000  0.019  0.033  0.000  0.000  0.000  0.000  0.000  0.000  0.000  0.053
   26  0.000  0.000  0.000  0.000  0.001  0.000  0.000  0.019  0.033  0.000  0.000  0.000  0.000  0.000  0.000  0.000  0.053
   27  0.000  0.000  0.000  0.000  0.001  0.000  0.000  0.019  0.033  0.000  0.000  0.000  0.000  0.000  0.000  0.000  0.053
   28  0.000  0.000  0.000  0.000  0.001  0.000  0.000  0.019  0.033  0.000  0.000  0.000  0.000  0.000  0.000  0.000  0.053
tot    0.004  0.000  0.144  0.267  0.003  0.002  0.004  0.093  0.220  0.000  0.000  0.000  0.001  0.001  0.001  0.000  0.739
```

The filled states of r²SCAN+U, per eV and atom, summed from VASP's projections with a Gaussian of standard deviation 0.15 eV, and the two spectra in barns per eV and atom, are below. Rows with next to no filled states are left out.

| Binding energy (eV) | Si s | Si p | Si d | S s | S p | S d | Mn s | Mn p | Mn d | At 1.5 keV | At 6 keV |
| --- | --- | --- | --- | --- | --- | --- | --- | --- | --- | --- | --- |
| -0.2 | 0.000 | 0.000 | 0.000 | 0.000 | 0.007 | 0.000 | 0.000 | 0.000 | 0.004 | 15.2 | 0.127 |
| 0.0 | 0.000 | 0.000 | 0.000 | 0.000 | 0.054 | 0.000 | 0.000 | 0.000 | 0.037 | 39.9 | 0.337 |
| 0.2 | 0.000 | 0.001 | 0.001 | 0.001 | 0.131 | 0.001 | 0.001 | 0.001 | 0.093 | 67 | 0.577 |
| 0.4 | 0.000 | 0.001 | 0.002 | 0.002 | 0.133 | 0.001 | 0.001 | 0.002 | 0.097 | 80.4 | 0.715 |
| 0.6 | 0.000 | 0.001 | 0.002 | 0.003 | 0.119 | 0.001 | 0.001 | 0.003 | 0.088 | 81.4 | 0.755 |
| 0.8 | 0.000 | 0.002 | 0.003 | 0.004 | 0.114 | 0.001 | 0.001 | 0.003 | 0.087 | 79.7 | 0.778 |
| 1.0 | 0.000 | 0.002 | 0.002 | 0.005 | 0.102 | 0.001 | 0.001 | 0.004 | 0.084 | 81.3 | 0.834 |
| 1.2 | 0.000 | 0.003 | 0.003 | 0.006 | 0.112 | 0.001 | 0.001 | 0.005 | 0.089 | 91.4 | 0.968 |
| 1.4 | 0.000 | 0.003 | 0.004 | 0.006 | 0.156 | 0.001 | 0.001 | 0.008 | 0.094 | 114 | 1.21 |
| 1.6 | 0.000 | 0.004 | 0.005 | 0.007 | 0.239 | 0.002 | 0.002 | 0.013 | 0.103 | 145 | 1.54 |
| 1.8 | 0.001 | 0.005 | 0.005 | 0.006 | 0.321 | 0.002 | 0.003 | 0.017 | 0.103 | 173 | 1.83 |
| 2.0 | 0.001 | 0.005 | 0.006 | 0.005 | 0.348 | 0.002 | 0.003 | 0.018 | 0.097 | 190 | 2.01 |
| 2.2 | 0.001 | 0.006 | 0.006 | 0.005 | 0.360 | 0.002 | 0.004 | 0.019 | 0.107 | 202 | 2.13 |
| 2.4 | 0.001 | 0.008 | 0.007 | 0.005 | 0.361 | 0.003 | 0.005 | 0.022 | 0.119 | 213 | 2.27 |
| 2.6 | 0.002 | 0.011 | 0.009 | 0.006 | 0.381 | 0.003 | 0.007 | 0.026 | 0.154 | 222 | 2.38 |
| 2.8 | 0.002 | 0.011 | 0.008 | 0.007 | 0.322 | 0.003 | 0.008 | 0.025 | 0.192 | 227 | 2.38 |
| 3.0 | 0.002 | 0.012 | 0.006 | 0.007 | 0.251 | 0.003 | 0.009 | 0.021 | 0.294 | 243 | 2.4 |
| 3.2 | 0.002 | 0.016 | 0.006 | 0.008 | 0.255 | 0.003 | 0.011 | 0.021 | 0.481 | 278 | 2.55 |
| 3.4 | 0.003 | 0.016 | 0.005 | 0.009 | 0.235 | 0.004 | 0.013 | 0.019 | 0.677 | 316 | 2.71 |
| 3.6 | 0.003 | 0.014 | 0.004 | 0.009 | 0.194 | 0.004 | 0.014 | 0.014 | 0.836 | 330 | 2.75 |
| 3.8 | 0.002 | 0.012 | 0.004 | 0.008 | 0.181 | 0.004 | 0.015 | 0.012 | 0.755 | 310 | 2.67 |
| 4.0 | 0.002 | 0.015 | 0.004 | 0.009 | 0.205 | 0.004 | 0.019 | 0.011 | 0.486 | 270 | 2.57 |
| 4.2 | 0.002 | 0.019 | 0.004 | 0.008 | 0.216 | 0.003 | 0.020 | 0.011 | 0.332 | 236 | 2.45 |
| 4.4 | 0.001 | 0.022 | 0.004 | 0.007 | 0.208 | 0.003 | 0.015 | 0.011 | 0.315 | 223 | 2.35 |
| 4.6 | 0.001 | 0.034 | 0.004 | 0.007 | 0.249 | 0.004 | 0.013 | 0.013 | 0.338 | 225 | 2.36 |
| 4.8 | 0.001 | 0.039 | 0.004 | 0.007 | 0.259 | 0.004 | 0.016 | 0.012 | 0.293 | 224 | 2.45 |
| 5.0 | 0.001 | 0.041 | 0.003 | 0.007 | 0.257 | 0.003 | 0.020 | 0.011 | 0.228 | 212 | 2.53 |
| 5.2 | 0.001 | 0.046 | 0.003 | 0.009 | 0.258 | 0.003 | 0.023 | 0.011 | 0.161 | 190 | 2.48 |
| 5.4 | 0.001 | 0.039 | 0.002 | 0.008 | 0.205 | 0.003 | 0.020 | 0.009 | 0.093 | 159 | 2.23 |
| 5.6 | 0.001 | 0.033 | 0.001 | 0.007 | 0.165 | 0.002 | 0.018 | 0.008 | 0.069 | 129 | 1.91 |
| 5.8 | 0.001 | 0.029 | 0.001 | 0.007 | 0.140 | 0.002 | 0.016 | 0.007 | 0.056 | 101 | 1.57 |
| 6.0 | 0.001 | 0.019 | 0.000 | 0.005 | 0.090 | 0.001 | 0.011 | 0.005 | 0.031 | 73.7 | 1.19 |
| 6.2 | 0.001 | 0.012 | 0.000 | 0.004 | 0.056 | 0.001 | 0.007 | 0.003 | 0.018 | 49.6 | 0.837 |
| 6.4 | 0.001 | 0.008 | 0.000 | 0.003 | 0.037 | 0.000 | 0.006 | 0.002 | 0.012 | 32 | 0.574 |
| 6.6 | 0.000 | 0.004 | 0.000 | 0.002 | 0.019 | 0.000 | 0.004 | 0.001 | 0.006 | 19.2 | 0.367 |
| 6.8 | 0.000 | 0.002 | 0.000 | 0.001 | 0.009 | 0.000 | 0.002 | 0.000 | 0.003 | 11.6 | 0.246 |
| 7.0 | 0.000 | 0.000 | 0.000 | 0.000 | 0.003 | 0.000 | 0.001 | 0.000 | 0.001 | 16 | 0.416 |
| 7.2 | 0.008 | 0.000 | 0.000 | 0.006 | 0.009 | 0.000 | 0.000 | 0.000 | 0.001 | 46.7 | 1.28 |
| 7.4 | 0.043 | 0.000 | 0.000 | 0.032 | 0.051 | 0.002 | 0.002 | 0.002 | 0.003 | 105 | 2.89 |
| 7.6 | 0.080 | 0.000 | 0.000 | 0.057 | 0.095 | 0.003 | 0.005 | 0.004 | 0.010 | 155 | 4.26 |
| 7.8 | 0.080 | 0.000 | 0.000 | 0.054 | 0.094 | 0.003 | 0.007 | 0.004 | 0.014 | 154 | 4.23 |
| 8.0 | 0.043 | 0.000 | 0.000 | 0.026 | 0.050 | 0.002 | 0.005 | 0.002 | 0.007 | 105 | 2.88 |
| 8.2 | 0.014 | 0.000 | 0.000 | 0.007 | 0.016 | 0.001 | 0.002 | 0.000 | 0.002 | 49.8 | 1.37 |
| 8.4 | 0.002 | 0.000 | 0.000 | 0.001 | 0.003 | 0.000 | 0.000 | 0.000 | 0.000 | 16.4 | 0.452 |
| 12.6 | 0.000 | 0.000 | 0.000 | 0.003 | 0.000 | 0.000 | 0.000 | 0.000 | 0.000 | 53.3 | 1.8 |
| 12.8 | 0.000 | 0.002 | 0.001 | 0.060 | 0.000 | 0.000 | 0.000 | 0.001 | 0.001 | 209 | 7.07 |
| 13.0 | 0.000 | 0.014 | 0.003 | 0.369 | 0.003 | 0.000 | 0.001 | 0.004 | 0.006 | 506 | 17.1 |
| 13.2 | 0.001 | 0.030 | 0.007 | 0.789 | 0.006 | 0.000 | 0.004 | 0.010 | 0.013 | 782 | 26.4 |
| 13.4 | 0.002 | 0.030 | 0.006 | 0.771 | 0.006 | 0.000 | 0.007 | 0.011 | 0.011 | 806 | 27.3 |
| 13.6 | 0.002 | 0.018 | 0.003 | 0.444 | 0.004 | 0.000 | 0.007 | 0.006 | 0.005 | 581 | 19.7 |
| 13.8 | 0.002 | 0.007 | 0.001 | 0.179 | 0.002 | 0.000 | 0.004 | 0.002 | 0.002 | 305 | 10.3 |
| 14.0 | 0.000 | 0.002 | 0.000 | 0.040 | 0.000 | 0.000 | 0.001 | 0.000 | 0.000 | 118 | 4.01 |
| 14.2 | 0.000 | 0.000 | 0.000 | 0.003 | 0.000 | 0.000 | 0.000 | 0.000 | 0.000 | 43.9 | 1.48 |
| 14.4 | 0.002 | 0.000 | 0.000 | 0.010 | 0.001 | 0.000 | 0.000 | 0.000 | 0.000 | 61.2 | 2.04 |
| 14.6 | 0.020 | 0.000 | 0.000 | 0.081 | 0.004 | 0.000 | 0.001 | 0.001 | 0.001 | 148 | 4.93 |
| 14.8 | 0.050 | 0.001 | 0.000 | 0.208 | 0.010 | 0.001 | 0.003 | 0.003 | 0.002 | 242 | 8.06 |
| 15.0 | 0.050 | 0.000 | 0.000 | 0.215 | 0.010 | 0.001 | 0.005 | 0.003 | 0.001 | 255 | 8.51 |
| 15.2 | 0.026 | 0.000 | 0.000 | 0.116 | 0.005 | 0.000 | 0.004 | 0.001 | 0.000 | 179 | 6 |
| 15.4 | 0.008 | 0.000 | 0.000 | 0.037 | 0.001 | 0.000 | 0.002 | 0.000 | 0.000 | 86.6 | 2.91 |
| 15.6 | 0.001 | 0.000 | 0.000 | 0.006 | 0.000 | 0.000 | 0.000 | 0.000 | 0.000 | 28.9 | 0.972 |

The peaks at 1.5 keV are below. A peak's place in LAK is the energy that has the same share of the electrons above it.

| Phase | Binding energy (eV) | In LAK (eV) | Height (b/eV per atom) | Made of |
| --- | --- | --- | --- | --- |
| Mn2SiS4 | 3.6 ± 0.1 | 3.5 | 330 | Mn d 63%, S p 26% |
| Mn2SiS4 | 7.7 ± <0.1 | 7.7 | 162 | Si s 39%, S s 35%, S p 20% |
| Mn2SiS4 | 13.3 ± 0.2 | 13.5 | 833 | S s 97% |
| Mn2SiS4 | 14.9 ± 0.2 | 15.1 | 262 | S s 82%, Si s 15% |

### SiS2, a competing phase

In r²SCAN, on a 5×5×4 mesh, the highest filled level is at 2.5551 eV. The settings and the last cycles are below, and then, as a sample of VASP's projections, those of the highest filled band at the first k-point. The atoms are 4 Si, 8 S, in that order.

```
ENCUT = 500
ISMEAR = 0
SIGMA = 0.03
METAGGA = R2SCAN
LORBIT = 1
RWIGS = 1.11 1.1

       N       E                     dE             d eps       ncg     rms          rms(c)
DAV:   5    -0.108125885535E+03   -0.34409E-04   -0.84979E-04  4344   0.108E-01    0.725E-02
DAV:   6    -0.108125882506E+03    0.30290E-05   -0.88455E-05  3972   0.398E-02
   1 F= -.10812588E+03 E0= -.10812588E+03  d E =-.133352E-15

band    32 # energy    2.37542281 # occ.  2.00000000
ion      s     py     pz     px    dxy    dyz    dz2    dxz  x2-y2    tot
    1  0.000  0.000  0.001  0.000  0.001  0.000  0.001  0.000  0.002  0.007
    2  0.000  0.000  0.001  0.000  0.001  0.000  0.001  0.000  0.002  0.007
    3  0.000  0.000  0.001  0.000  0.001  0.000  0.001  0.000  0.002  0.007
    4  0.000  0.000  0.001  0.000  0.001  0.000  0.001  0.000  0.002  0.007
    5  0.000  0.008  0.010  0.012  0.000  0.000  0.000  0.000  0.000  0.031
    6  0.000  0.008  0.010  0.012  0.000  0.000  0.000  0.000  0.000  0.031
    7  0.000  0.008  0.010  0.012  0.000  0.000  0.000  0.000  0.000  0.031
    8  0.000  0.008  0.010  0.012  0.000  0.000  0.000  0.000  0.000  0.031
    9  0.000  0.019  0.002  0.085  0.000  0.000  0.000  0.000  0.000  0.107
   10  0.000  0.019  0.002  0.085  0.000  0.000  0.000  0.000  0.000  0.107
   11  0.000  0.019  0.002  0.085  0.000  0.000  0.000  0.000  0.000  0.107
   12  0.000  0.019  0.002  0.085  0.000  0.000  0.000  0.000  0.000  0.107
tot    0.004  0.111  0.051  0.388  0.007  0.000  0.006  0.002  0.010  0.580
```

In LAK, on a 5×5×4 mesh, the highest filled level is at 2.5103 eV. The settings and the last cycles are below, and then, as a sample of VASP's projections, those of the highest filled band at the first k-point. The atoms are 4 Si, 8 S, in that order.

```
ENCUT = 500
ISMEAR = 0
SIGMA = 0.03
METAGGA = LAK
LORBIT = 1
RWIGS = 1.11 1.1

       N       E                     dE             d eps       ncg     rms          rms(c)
DAV:   7    -0.430598574566E+02   -0.53705E-04   -0.15665E-04  3732   0.699E-02    0.171E-02
DAV:   8    -0.430598559786E+02    0.14780E-05   -0.68591E-06  2804   0.130E-02
   1 F= -.43059856E+02 E0= -.43059856E+02  d E =-.113068E-21

band    32 # energy    2.34487268 # occ.  2.00000000
ion      s     py     pz     px    dxy    dyz    dz2    dxz  x2-y2    tot
    1  0.000  0.000  0.001  0.000  0.001  0.000  0.001  0.000  0.002  0.007
    2  0.000  0.000  0.001  0.000  0.001  0.000  0.001  0.000  0.002  0.007
    3  0.000  0.000  0.001  0.000  0.001  0.000  0.001  0.000  0.002  0.007
    4  0.000  0.000  0.001  0.000  0.001  0.000  0.001  0.000  0.002  0.007
    5  0.000  0.008  0.010  0.012  0.000  0.000  0.000  0.000  0.000  0.030
    6  0.000  0.008  0.010  0.012  0.000  0.000  0.000  0.000  0.000  0.030
    7  0.000  0.008  0.010  0.012  0.000  0.000  0.000  0.000  0.000  0.030
    8  0.000  0.008  0.010  0.012  0.000  0.000  0.000  0.000  0.000  0.030
    9  0.000  0.020  0.002  0.085  0.000  0.000  0.000  0.000  0.000  0.108
   10  0.000  0.020  0.002  0.085  0.000  0.000  0.000  0.000  0.000  0.108
   11  0.000  0.020  0.002  0.085  0.000  0.000  0.000  0.000  0.000  0.108
   12  0.000  0.020  0.002  0.085  0.000  0.000  0.000  0.000  0.000  0.108
tot    0.004  0.113  0.049  0.388  0.007  0.000  0.006  0.002  0.010  0.579
```

The filled states of r²SCAN, per eV and atom, summed from VASP's projections with a Gaussian of standard deviation 0.15 eV, and the two spectra in barns per eV and atom, are below. Rows with next to no filled states are left out.

| Binding energy (eV) | Si s | Si p | Si d | S s | S p | S d | At 1.5 keV | At 6 keV |
| --- | --- | --- | --- | --- | --- | --- | --- | --- |
| -0.4 | 0.000 | 0.000 | 0.000 | 0.000 | 0.002 | 0.000 | 11.4 | 0.116 |
| -0.2 | 0.000 | 0.000 | 0.001 | 0.000 | 0.039 | 0.000 | 45.1 | 0.462 |
| 0.0 | 0.001 | 0.002 | 0.007 | 0.001 | 0.234 | 0.001 | 113 | 1.16 |
| 0.2 | 0.002 | 0.006 | 0.017 | 0.003 | 0.520 | 0.004 | 191 | 1.97 |
| 0.4 | 0.002 | 0.010 | 0.025 | 0.005 | 0.626 | 0.005 | 235 | 2.46 |
| 0.6 | 0.002 | 0.012 | 0.025 | 0.007 | 0.570 | 0.005 | 229 | 2.44 |
| 0.8 | 0.002 | 0.011 | 0.020 | 0.007 | 0.437 | 0.004 | 189 | 2.07 |
| 1.0 | 0.002 | 0.009 | 0.012 | 0.006 | 0.268 | 0.002 | 148 | 1.68 |
| 1.2 | 0.001 | 0.015 | 0.012 | 0.007 | 0.246 | 0.002 | 135 | 1.6 |
| 1.4 | 0.002 | 0.027 | 0.014 | 0.012 | 0.313 | 0.003 | 150 | 1.83 |
| 1.6 | 0.002 | 0.038 | 0.015 | 0.015 | 0.351 | 0.004 | 173 | 2.15 |
| 1.8 | 0.003 | 0.051 | 0.016 | 0.018 | 0.391 | 0.004 | 190 | 2.38 |
| 2.0 | 0.003 | 0.060 | 0.016 | 0.019 | 0.401 | 0.005 | 189 | 2.4 |
| 2.2 | 0.003 | 0.054 | 0.012 | 0.016 | 0.317 | 0.005 | 173 | 2.23 |
| 2.4 | 0.003 | 0.054 | 0.010 | 0.017 | 0.271 | 0.005 | 153 | 2.04 |
| 2.6 | 0.004 | 0.054 | 0.009 | 0.018 | 0.254 | 0.005 | 133 | 1.85 |
| 2.8 | 0.004 | 0.040 | 0.006 | 0.016 | 0.179 | 0.004 | 104 | 1.5 |
| 3.0 | 0.003 | 0.022 | 0.003 | 0.009 | 0.092 | 0.002 | 77 | 1.1 |
| 3.2 | 0.002 | 0.026 | 0.003 | 0.004 | 0.086 | 0.002 | 76.1 | 0.994 |
| 3.4 | 0.004 | 0.067 | 0.008 | 0.007 | 0.202 | 0.006 | 101 | 1.26 |
| 3.6 | 0.005 | 0.082 | 0.008 | 0.010 | 0.242 | 0.007 | 125 | 1.59 |
| 3.8 | 0.006 | 0.079 | 0.006 | 0.013 | 0.220 | 0.007 | 135 | 1.79 |
| 4.0 | 0.007 | 0.087 | 0.006 | 0.018 | 0.234 | 0.008 | 134 | 1.86 |
| 4.2 | 0.005 | 0.068 | 0.004 | 0.016 | 0.178 | 0.005 | 129 | 1.87 |
| 4.4 | 0.005 | 0.073 | 0.003 | 0.021 | 0.186 | 0.006 | 130 | 1.97 |
| 4.6 | 0.005 | 0.090 | 0.003 | 0.029 | 0.227 | 0.006 | 125 | 1.95 |
| 4.8 | 0.003 | 0.058 | 0.002 | 0.017 | 0.144 | 0.004 | 94.5 | 1.53 |
| 5.0 | 0.004 | 0.012 | 0.000 | 0.008 | 0.033 | 0.001 | 62.4 | 1.22 |
| 5.2 | 0.012 | 0.003 | 0.001 | 0.017 | 0.023 | 0.001 | 65.6 | 1.66 |
| 5.4 | 0.032 | 0.007 | 0.001 | 0.038 | 0.054 | 0.002 | 105 | 2.84 |
| 5.6 | 0.055 | 0.010 | 0.002 | 0.060 | 0.088 | 0.003 | 151 | 4.12 |
| 5.8 | 0.071 | 0.013 | 0.003 | 0.075 | 0.109 | 0.004 | 167 | 4.56 |
| 6.0 | 0.052 | 0.009 | 0.002 | 0.053 | 0.076 | 0.003 | 135 | 3.71 |
| 6.2 | 0.023 | 0.004 | 0.001 | 0.022 | 0.032 | 0.001 | 83.5 | 2.28 |
| 6.4 | 0.010 | 0.002 | 0.000 | 0.008 | 0.013 | 0.001 | 54.9 | 1.49 |
| 6.6 | 0.026 | 0.004 | 0.001 | 0.014 | 0.028 | 0.002 | 64.5 | 1.74 |
| 6.8 | 0.051 | 0.007 | 0.001 | 0.024 | 0.052 | 0.003 | 91.9 | 2.47 |
| 7.0 | 0.066 | 0.008 | 0.002 | 0.028 | 0.064 | 0.004 | 110 | 2.94 |
| 7.2 | 0.064 | 0.007 | 0.001 | 0.022 | 0.057 | 0.004 | 107 | 2.87 |
| 7.4 | 0.057 | 0.005 | 0.001 | 0.017 | 0.048 | 0.003 | 91.6 | 2.45 |
| 7.6 | 0.040 | 0.003 | 0.001 | 0.009 | 0.033 | 0.002 | 74.7 | 1.98 |
| 7.8 | 0.045 | 0.003 | 0.000 | 0.007 | 0.034 | 0.003 | 63.2 | 1.67 |
| 8.0 | 0.042 | 0.002 | 0.000 | 0.004 | 0.030 | 0.002 | 50.7 | 1.33 |
| 8.2 | 0.023 | 0.001 | 0.000 | 0.001 | 0.016 | 0.001 | 32.1 | 0.839 |
| 8.4 | 0.006 | 0.000 | 0.000 | 0.000 | 0.004 | 0.000 | 14.3 | 0.373 |
| 8.6 | 0.000 | 0.000 | 0.000 | 0.000 | 0.000 | 0.000 | 4.24 | 0.11 |
| 11.6 | 0.000 | 0.000 | 0.000 | 0.001 | 0.000 | 0.000 | 33.2 | 1.12 |
| 11.8 | 0.000 | 0.002 | 0.001 | 0.034 | 0.001 | 0.000 | 141 | 4.76 |
| 12.0 | 0.000 | 0.016 | 0.005 | 0.238 | 0.004 | 0.000 | 375 | 12.6 |
| 12.2 | 0.001 | 0.041 | 0.011 | 0.611 | 0.011 | 0.001 | 644 | 21.7 |
| 12.4 | 0.003 | 0.055 | 0.013 | 0.748 | 0.014 | 0.001 | 739 | 24.9 |
| 12.6 | 0.004 | 0.039 | 0.007 | 0.471 | 0.010 | 0.001 | 594 | 20 |
| 12.8 | 0.008 | 0.017 | 0.003 | 0.204 | 0.006 | 0.001 | 391 | 13.1 |
| 13.0 | 0.019 | 0.013 | 0.002 | 0.188 | 0.007 | 0.001 | 287 | 9.58 |
| 13.2 | 0.026 | 0.012 | 0.002 | 0.197 | 0.008 | 0.001 | 250 | 8.35 |
| 13.4 | 0.025 | 0.008 | 0.001 | 0.159 | 0.007 | 0.001 | 202 | 6.74 |
| 13.6 | 0.014 | 0.004 | 0.001 | 0.079 | 0.003 | 0.000 | 135 | 4.49 |
| 13.8 | 0.008 | 0.002 | 0.000 | 0.036 | 0.002 | 0.000 | 94.2 | 3.12 |
| 14.0 | 0.014 | 0.002 | 0.000 | 0.047 | 0.004 | 0.000 | 117 | 3.85 |
| 14.2 | 0.039 | 0.004 | 0.001 | 0.125 | 0.010 | 0.001 | 192 | 6.31 |
| 14.4 | 0.064 | 0.005 | 0.001 | 0.196 | 0.015 | 0.001 | 256 | 8.42 |
| 14.6 | 0.062 | 0.004 | 0.001 | 0.183 | 0.013 | 0.001 | 251 | 8.29 |
| 14.8 | 0.042 | 0.002 | 0.000 | 0.120 | 0.008 | 0.001 | 183 | 6.02 |
| 15.0 | 0.016 | 0.000 | 0.000 | 0.044 | 0.003 | 0.000 | 95.4 | 3.15 |
| 15.2 | 0.002 | 0.000 | 0.000 | 0.005 | 0.000 | 0.000 | 33.6 | 1.11 |

The peaks at 1.5 keV are below. A peak's place in LAK is the energy that has the same share of the electrons above it.

| Phase | Binding energy (eV) | In LAK (eV) | Height (b/eV per atom) | Made of |
| --- | --- | --- | --- | --- |
| SiS2 | 0.5 ± <0.1 | 0.5 | 238 | S p 95% |
| SiS2 | 1.9 ± <0.1 | 1.9 | 192 | S p 80%, S s 11% |
| SiS2 | 3.9 ± <0.1 | 3.9 | 135 | S p 67%, Si p 15%, S s 13% |
| SiS2 | 5.8 ± <0.1 | 5.8 | 167 | S s 45%, Si s 32%, S p 22% |
| SiS2 | 7.1 ± <0.1 | 7.1 | 111 | Si s 52%, S s 26%, S p 21% |
| SiS2 | 12.4 ± 0.1 | 12.5 | 739 | S s 98% |
| SiS2 | 14.5 ± 0.2 | 14.7 | 263 | S s 78%, Si s 20% |

### S, a competing phase

In r²SCAN, on a 4×4×3 mesh, the highest filled level is at 2.4834 eV. The settings and the last cycles are below, and then, as a sample of VASP's projections, those of the highest filled band at the first k-point. The atoms are 32 S, in that order.

```
ENCUT = 500
ISMEAR = 0
SIGMA = 0.03
METAGGA = R2SCAN
LORBIT = 1
RWIGS = 1.1

       N       E                     dE             d eps       ncg     rms          rms(c)
DAV:   5    -0.255742405878E+03   -0.44386E-04   -0.12014E-03  5839   0.855E-02    0.113E-01
DAV:   6    -0.255742408377E+03   -0.24986E-05   -0.11726E-04  4284   0.306E-02
   1 F= -.25574241E+03 E0= -.25574241E+03  d E =-.606249E-17

band    96 # energy    2.48338316 # occ.  2.00000000
ion      s     py     pz     px    dxy    dyz    dz2    dxz  x2-y2    tot
    1  0.001  0.005  0.001  0.013  0.000  0.000  0.000  0.000  0.000  0.020
    2  0.001  0.005  0.001  0.013  0.000  0.000  0.000  0.000  0.000  0.020
    3  0.001  0.005  0.001  0.013  0.000  0.000  0.000  0.000  0.000  0.020
    4  0.001  0.005  0.001  0.013  0.000  0.000  0.000  0.000  0.000  0.020
    5  0.001  0.005  0.001  0.013  0.000  0.000  0.000  0.000  0.000  0.020
    6  0.001  0.005  0.001  0.013  0.000  0.000  0.000  0.000  0.000  0.020
    7  0.001  0.005  0.001  0.013  0.000  0.000  0.000  0.000  0.000  0.020
    8  0.001  0.005  0.001  0.013  0.000  0.000  0.000  0.000  0.000  0.020
    9  0.001  0.004  0.000  0.012  0.000  0.000  0.001  0.000  0.000  0.017
   10  0.001  0.004  0.000  0.012  0.000  0.000  0.001  0.000  0.000  0.017
   11  0.001  0.004  0.000  0.012  0.000  0.000  0.001  0.000  0.000  0.017
   12  0.001  0.004  0.000  0.012  0.000  0.000  0.001  0.000  0.000  0.017
   13  0.001  0.004  0.000  0.012  0.000  0.000  0.001  0.000  0.000  0.017
   14  0.001  0.004  0.000  0.012  0.000  0.000  0.001  0.000  0.000  0.017
   15  0.001  0.004  0.000  0.012  0.000  0.000  0.001  0.000  0.000  0.017
   16  0.001  0.004  0.000  0.012  0.000  0.000  0.001  0.000  0.000  0.017
   17  0.000  0.006  0.000  0.013  0.000  0.000  0.001  0.000  0.000  0.020
   18  0.000  0.006  0.000  0.013  0.000  0.000  0.001  0.000  0.000  0.020
   19  0.000  0.006  0.000  0.013  0.000  0.000  0.001  0.000  0.000  0.020
   20  0.000  0.006  0.000  0.013  0.000  0.000  0.001  0.000  0.000  0.020
   21  0.000  0.006  0.000  0.013  0.000  0.000  0.001  0.000  0.000  0.020
   22  0.000  0.006  0.000  0.013  0.000  0.000  0.001  0.000  0.000  0.020
   23  0.000  0.006  0.000  0.013  0.000  0.000  0.001  0.000  0.000  0.020
   24  0.000  0.006  0.000  0.013  0.000  0.000  0.001  0.000  0.000  0.020
   25  0.001  0.006  0.000  0.014  0.000  0.000  0.000  0.000  0.000  0.022
   26  0.001  0.006  0.000  0.014  0.000  0.000  0.000  0.000  0.000  0.022
   27  0.001  0.006  0.000  0.014  0.000  0.000  0.000  0.000  0.000  0.022
   28  0.001  0.006  0.000  0.014  0.000  0.000  0.000  0.000  0.000  0.022
   29  0.001  0.006  0.000  0.014  0.000  0.000  0.000  0.000  0.000  0.022
   30  0.001  0.006  0.000  0.014  0.000  0.000  0.000  0.000  0.000  0.022
   31  0.001  0.006  0.000  0.014  0.000  0.000  0.000  0.000  0.000  0.022
   32  0.001  0.006  0.000  0.014  0.000  0.000  0.000  0.000  0.000  0.022
tot    0.023  0.171  0.011  0.410  0.005  0.005  0.011  0.004  0.001  0.641
```

In LAK, on a 4×4×3 mesh, the highest filled level is at 2.4251 eV. The settings and the last cycles are below, and then, as a sample of VASP's projections, those of the highest filled band at the first k-point. The atoms are 32 S, in that order.

```
ENCUT = 500
ISMEAR = 0
SIGMA = 0.03
METAGGA = LAK
LORBIT = 1
RWIGS = 1.1

       N       E                     dE             d eps       ncg     rms          rms(c)
DAV:   7    -0.670876020978E+02   -0.61685E-04   -0.16097E-04  4564   0.362E-02    0.196E-02
DAV:   8    -0.670875950572E+02    0.70406E-05   -0.14060E-05  2844   0.124E-02
   1 F= -.67087595E+02 E0= -.67087595E+02  d E =-.262298E-12

band    96 # energy    2.42507646 # occ.  2.00000000
ion      s     py     pz     px    dxy    dyz    dz2    dxz  x2-y2    tot
    1  0.001  0.005  0.001  0.013  0.000  0.000  0.000  0.000  0.000  0.020
    2  0.001  0.005  0.001  0.013  0.000  0.000  0.000  0.000  0.000  0.020
    3  0.001  0.005  0.001  0.013  0.000  0.000  0.000  0.000  0.000  0.020
    4  0.001  0.005  0.001  0.013  0.000  0.000  0.000  0.000  0.000  0.020
    5  0.001  0.005  0.001  0.013  0.000  0.000  0.000  0.000  0.000  0.020
    6  0.001  0.005  0.001  0.013  0.000  0.000  0.000  0.000  0.000  0.020
    7  0.001  0.005  0.001  0.013  0.000  0.000  0.000  0.000  0.000  0.020
    8  0.001  0.005  0.001  0.013  0.000  0.000  0.000  0.000  0.000  0.020
    9  0.001  0.004  0.000  0.011  0.000  0.000  0.001  0.000  0.000  0.017
   10  0.001  0.004  0.000  0.011  0.000  0.000  0.001  0.000  0.000  0.017
   11  0.001  0.004  0.000  0.011  0.000  0.000  0.001  0.000  0.000  0.017
   12  0.001  0.004  0.000  0.011  0.000  0.000  0.001  0.000  0.000  0.017
   13  0.001  0.004  0.000  0.011  0.000  0.000  0.001  0.000  0.000  0.017
   14  0.001  0.004  0.000  0.011  0.000  0.000  0.001  0.000  0.000  0.017
   15  0.001  0.004  0.000  0.011  0.000  0.000  0.001  0.000  0.000  0.017
   16  0.001  0.004  0.000  0.011  0.000  0.000  0.001  0.000  0.000  0.017
   17  0.000  0.006  0.000  0.013  0.000  0.000  0.001  0.000  0.000  0.020
   18  0.000  0.006  0.000  0.013  0.000  0.000  0.001  0.000  0.000  0.020
   19  0.000  0.006  0.000  0.013  0.000  0.000  0.001  0.000  0.000  0.020
   20  0.000  0.006  0.000  0.013  0.000  0.000  0.001  0.000  0.000  0.020
   21  0.000  0.006  0.000  0.013  0.000  0.000  0.001  0.000  0.000  0.020
   22  0.000  0.006  0.000  0.013  0.000  0.000  0.001  0.000  0.000  0.020
   23  0.000  0.006  0.000  0.013  0.000  0.000  0.001  0.000  0.000  0.020
   24  0.000  0.006  0.000  0.013  0.000  0.000  0.001  0.000  0.000  0.020
   25  0.001  0.006  0.000  0.014  0.000  0.000  0.000  0.000  0.000  0.022
   26  0.001  0.006  0.000  0.014  0.000  0.000  0.000  0.000  0.000  0.022
   27  0.001  0.006  0.000  0.014  0.000  0.000  0.000  0.000  0.000  0.022
   28  0.001  0.006  0.000  0.014  0.000  0.000  0.000  0.000  0.000  0.022
   29  0.001  0.006  0.000  0.014  0.000  0.000  0.000  0.000  0.000  0.022
   30  0.001  0.006  0.000  0.014  0.000  0.000  0.000  0.000  0.000  0.022
   31  0.001  0.006  0.000  0.014  0.000  0.000  0.000  0.000  0.000  0.022
   32  0.001  0.006  0.000  0.014  0.000  0.000  0.000  0.000  0.000  0.022
tot    0.023  0.170  0.011  0.409  0.005  0.005  0.011  0.004  0.001  0.639
```

The filled states of r²SCAN, per eV and atom, summed from VASP's projections with a Gaussian of standard deviation 0.15 eV, and the two spectra in barns per eV and atom, are below. Rows with next to no filled states are left out.

| Binding energy (eV) | S s | S p | S d | At 1.5 keV | At 6 keV |
| --- | --- | --- | --- | --- | --- |
| -0.2 | 0.000 | 0.006 | 0.000 | 10.6 | 0.127 |
| 0.0 | 0.002 | 0.050 | 0.002 | 29.6 | 0.354 |
| 0.2 | 0.005 | 0.134 | 0.006 | 58.7 | 0.703 |
| 0.4 | 0.006 | 0.165 | 0.008 | 105 | 1.26 |
| 0.6 | 0.012 | 0.350 | 0.017 | 187 | 2.23 |
| 0.8 | 0.024 | 0.723 | 0.035 | 285 | 3.39 |
| 1.0 | 0.028 | 0.852 | 0.040 | 340 | 4.04 |
| 1.2 | 0.025 | 0.764 | 0.034 | 335 | 3.97 |
| 1.4 | 0.022 | 0.659 | 0.026 | 293 | 3.5 |
| 1.6 | 0.020 | 0.544 | 0.021 | 233 | 2.8 |
| 1.8 | 0.013 | 0.352 | 0.013 | 155 | 1.87 |
| 2.0 | 0.004 | 0.110 | 0.004 | 77.1 | 0.936 |
| 2.2 | 0.000 | 0.014 | 0.001 | 30.8 | 0.384 |
| 2.4 | 0.002 | 0.021 | 0.002 | 24.1 | 0.34 |
| 2.6 | 0.007 | 0.079 | 0.006 | 42.4 | 0.644 |
| 2.8 | 0.013 | 0.131 | 0.009 | 67.5 | 1.07 |
| 3.0 | 0.023 | 0.170 | 0.012 | 85.8 | 1.41 |
| 3.2 | 0.021 | 0.146 | 0.009 | 98.9 | 1.61 |
| 3.4 | 0.018 | 0.185 | 0.006 | 130 | 2.06 |
| 3.6 | 0.037 | 0.373 | 0.009 | 187 | 2.92 |
| 3.8 | 0.053 | 0.469 | 0.011 | 237 | 3.75 |
| 4.0 | 0.057 | 0.482 | 0.011 | 257 | 4.11 |
| 4.2 | 0.056 | 0.487 | 0.011 | 242 | 3.85 |
| 4.4 | 0.039 | 0.368 | 0.008 | 193 | 3.04 |
| 4.6 | 0.020 | 0.210 | 0.005 | 139 | 2.11 |
| 4.8 | 0.015 | 0.191 | 0.005 | 106 | 1.56 |
| 5.0 | 0.014 | 0.192 | 0.005 | 91.7 | 1.34 |
| 5.2 | 0.011 | 0.130 | 0.003 | 90.7 | 1.42 |
| 5.4 | 0.025 | 0.167 | 0.004 | 113 | 1.93 |
| 5.6 | 0.045 | 0.263 | 0.006 | 150 | 2.64 |
| 5.8 | 0.049 | 0.313 | 0.007 | 172 | 3 |
| 6.0 | 0.045 | 0.313 | 0.007 | 164 | 2.77 |
| 6.2 | 0.026 | 0.211 | 0.005 | 142 | 2.15 |
| 6.4 | 0.006 | 0.272 | 0.013 | 131 | 1.63 |
| 6.6 | 0.002 | 0.399 | 0.022 | 115 | 1.24 |
| 6.8 | 0.001 | 0.136 | 0.007 | 70.8 | 0.719 |
| 7.0 | 0.000 | 0.009 | 0.001 | 25.7 | 0.256 |
| 8.2 | 0.002 | 0.000 | 0.000 | 27 | 0.902 |
| 8.4 | 0.038 | 0.004 | 0.000 | 89 | 2.97 |
| 8.6 | 0.166 | 0.018 | 0.001 | 177 | 5.91 |
| 8.8 | 0.215 | 0.024 | 0.001 | 231 | 7.71 |
| 9.0 | 0.189 | 0.024 | 0.001 | 217 | 7.22 |
| 9.2 | 0.126 | 0.017 | 0.000 | 151 | 5.03 |
| 9.4 | 0.035 | 0.005 | 0.000 | 74 | 2.46 |
| 9.6 | 0.003 | 0.000 | 0.000 | 23.4 | 0.777 |
| 10.4 | 0.001 | 0.000 | 0.000 | 47 | 1.51 |
| 10.6 | 0.041 | 0.012 | 0.001 | 192 | 6.17 |
| 10.8 | 0.349 | 0.098 | 0.011 | 440 | 14.1 |
| 11.0 | 0.663 | 0.185 | 0.020 | 567 | 18.3 |
| 11.2 | 0.298 | 0.082 | 0.009 | 413 | 13.3 |
| 11.4 | 0.032 | 0.009 | 0.001 | 170 | 5.48 |
| 11.6 | 0.001 | 0.000 | 0.000 | 39.6 | 1.28 |
| 13.6 | 0.016 | 0.003 | 0.000 | 142 | 4.68 |
| 13.8 | 0.236 | 0.044 | 0.006 | 389 | 12.8 |
| 14.0 | 0.710 | 0.132 | 0.018 | 590 | 19.4 |
| 14.2 | 0.454 | 0.084 | 0.012 | 498 | 16.3 |
| 14.4 | 0.061 | 0.011 | 0.002 | 234 | 7.67 |
| 14.6 | 0.002 | 0.000 | 0.000 | 61 | 2 |
| 15.8 | 0.007 | 0.001 | 0.000 | 109 | 3.64 |
| 16.0 | 0.159 | 0.016 | 0.003 | 338 | 11.3 |
| 16.2 | 0.676 | 0.067 | 0.011 | 585 | 19.6 |
| 16.4 | 0.606 | 0.060 | 0.009 | 567 | 19 |
| 16.6 | 0.121 | 0.012 | 0.002 | 337 | 11.3 |
| 16.8 | 0.043 | 0.003 | 0.000 | 221 | 7.41 |
| 17.0 | 0.267 | 0.020 | 0.003 | 282 | 9.49 |
| 17.2 | 0.372 | 0.027 | 0.004 | 305 | 10.3 |
| 17.4 | 0.111 | 0.008 | 0.001 | 192 | 6.47 |
| 17.6 | 0.008 | 0.001 | 0.000 | 67.9 | 2.29 |

The peaks at 1.5 keV are below. A peak's place in LAK is the energy that has the same share of the electrons above it.

| Phase | Binding energy (eV) | In LAK (eV) | Height (b/eV per atom) | Made of |
| --- | --- | --- | --- | --- |
| S | 1.1 ± <0.1 | 1.1 | 344 | S p 91% |
| S | 4.0 ± <0.1 | 4.0 | 257 | S p 74%, S s 26% |
| S | 5.8 ± <0.1 | 5.8 | 172 | S p 68%, S s 32% |
| S | 8.9 ± <0.1 | 8.9 | 232 | S s 96% |
| S | 11.0 ± 0.1 | 11.1 | 567 | S s 92% |
| S | 14.0 ± 0.1 | 14.1 | 590 | S s 94% |
| S | 16.3 ± 0.1 | 16.4 | 618 | S s 97% |
| S | 17.1 ± 0.1 | 17.2 | 311 | S s 98% |

### SiO2, a competing phase

In r²SCAN, on a 7×7×5 mesh, the highest filled level is at 1.4770 eV. The settings and the last cycles are below, and then, as a sample of VASP's projections, those of the highest filled band at the first k-point. The atoms are 6 O, 3 Si, in that order.

```
ENCUT = 500
ISMEAR = 0
SIGMA = 0.03
METAGGA = R2SCAN
LORBIT = 1
RWIGS = 0.85 1.11

       N       E                     dE             d eps       ncg     rms          rms(c)
DAV:   6    -0.895651252120E+02   -0.15830E-04   -0.25796E-05  2272   0.461E-02    0.305E-02
DAV:   7    -0.895651270239E+02   -0.18119E-05   -0.48084E-06  1920   0.282E-02
   1 F= -.89565127E+02 E0= -.89565127E+02  d E =-.751744E-11

band    24 # energy    1.21641412 # occ.  2.00000000
ion      s     py     pz     px    dxy    dyz    dz2    dxz  x2-y2    tot
    1  0.000  0.007  0.005  0.031  0.000  0.000  0.000  0.000  0.000  0.043
    2  0.000  0.025  0.057  0.025  0.000  0.000  0.000  0.000  0.000  0.107
    3  0.000  0.064  0.097  0.040  0.000  0.000  0.000  0.000  0.000  0.201
    4  0.000  0.084  0.089  0.017  0.000  0.000  0.000  0.000  0.000  0.191
    5  0.000  0.007  0.069  0.051  0.000  0.000  0.000  0.000  0.000  0.127
    6  0.000  0.015  0.001  0.017  0.000  0.000  0.000  0.000  0.000  0.034
    7  0.000  0.001  0.001  0.000  0.004  0.001  0.000  0.000  0.000  0.007
    8  0.000  0.000  0.002  0.000  0.001  0.002  0.000  0.000  0.002  0.007
    9  0.000  0.000  0.000  0.001  0.001  0.000  0.000  0.000  0.004  0.007
tot    0.001  0.203  0.321  0.183  0.006  0.003  0.000  0.001  0.006  0.725
```

In LAK, on a 7×7×5 mesh, the highest filled level is at 1.5102 eV. The settings and the last cycles are below, and then, as a sample of VASP's projections, those of the highest filled band at the first k-point. The atoms are 6 O, 3 Si, in that order.

```
ENCUT = 500
ISMEAR = 0
SIGMA = 0.03
METAGGA = LAK
LORBIT = 1
RWIGS = 0.85 1.11

       N       E                     dE             d eps       ncg     rms          rms(c)
DAV:   6    -0.687094091245E+02   -0.84501E-05   -0.16102E-04  3456   0.111E-01    0.322E-02
DAV:   7    -0.687094092680E+02   -0.14358E-06   -0.61803E-05  2704   0.864E-02
   1 F= -.68709409E+02 E0= -.68709409E+02  d E =-.881222E-20

band    24 # energy    1.25683753 # occ.  2.00000000
ion      s     py     pz     px    dxy    dyz    dz2    dxz  x2-y2    tot
    1  0.000  0.004  0.002  0.029  0.000  0.000  0.000  0.000  0.000  0.036
    2  0.000  0.023  0.065  0.033  0.000  0.000  0.000  0.000  0.000  0.121
    3  0.000  0.067  0.091  0.035  0.000  0.000  0.000  0.000  0.000  0.195
    4  0.000  0.089  0.095  0.015  0.000  0.000  0.000  0.000  0.000  0.200
    5  0.000  0.005  0.060  0.047  0.000  0.000  0.000  0.000  0.000  0.111
    6  0.000  0.013  0.004  0.024  0.000  0.000  0.000  0.000  0.000  0.040
    7  0.000  0.001  0.001  0.000  0.005  0.001  0.000  0.000  0.000  0.007
    8  0.000  0.000  0.002  0.000  0.001  0.001  0.000  0.000  0.002  0.007
    9  0.000  0.000  0.001  0.000  0.001  0.000  0.000  0.001  0.004  0.007
tot    0.001  0.201  0.321  0.184  0.006  0.003  0.000  0.001  0.006  0.723
```

The filled states of r²SCAN, per eV and atom, summed from VASP's projections with a Gaussian of standard deviation 0.15 eV, and the two spectra in barns per eV and atom, are below. Rows with next to no filled states are left out.

| Binding energy (eV) | O s | O p | Si s | Si p | Si d | At 1.5 keV | At 6 keV |
| --- | --- | --- | --- | --- | --- | --- | --- |
| -0.4 | 0.000 | 0.002 | 0.000 | 0.000 | 0.000 | 3.33 | 0.0206 |
| -0.2 | 0.000 | 0.057 | 0.000 | 0.000 | 0.001 | 12.4 | 0.0777 |
| 0.0 | 0.001 | 0.331 | 0.001 | 0.002 | 0.005 | 28 | 0.179 |
| 0.2 | 0.002 | 0.565 | 0.002 | 0.004 | 0.011 | 41.4 | 0.274 |
| 0.4 | 0.003 | 0.496 | 0.002 | 0.004 | 0.012 | 46.6 | 0.328 |
| 0.6 | 0.004 | 0.448 | 0.002 | 0.006 | 0.015 | 49.6 | 0.375 |
| 0.8 | 0.005 | 0.540 | 0.003 | 0.009 | 0.022 | 57.2 | 0.452 |
| 1.0 | 0.007 | 0.697 | 0.004 | 0.012 | 0.036 | 65.6 | 0.525 |
| 1.2 | 0.007 | 0.696 | 0.004 | 0.013 | 0.044 | 68 | 0.543 |
| 1.4 | 0.007 | 0.626 | 0.003 | 0.013 | 0.047 | 63.9 | 0.514 |
| 1.6 | 0.008 | 0.518 | 0.002 | 0.014 | 0.040 | 57.2 | 0.472 |
| 1.8 | 0.007 | 0.424 | 0.002 | 0.013 | 0.034 | 52.4 | 0.446 |
| 2.0 | 0.008 | 0.459 | 0.003 | 0.015 | 0.039 | 50.6 | 0.44 |
| 2.2 | 0.008 | 0.432 | 0.002 | 0.016 | 0.038 | 49 | 0.436 |
| 2.4 | 0.007 | 0.367 | 0.002 | 0.014 | 0.034 | 48.1 | 0.455 |
| 2.6 | 0.010 | 0.382 | 0.005 | 0.015 | 0.035 | 51 | 0.526 |
| 2.8 | 0.013 | 0.404 | 0.005 | 0.020 | 0.036 | 55.7 | 0.607 |
| 3.0 | 0.016 | 0.398 | 0.005 | 0.027 | 0.033 | 56.5 | 0.627 |
| 3.2 | 0.016 | 0.370 | 0.003 | 0.032 | 0.028 | 47 | 0.52 |
| 3.4 | 0.006 | 0.146 | 0.001 | 0.014 | 0.011 | 27.7 | 0.303 |
| 3.6 | 0.001 | 0.014 | 0.000 | 0.001 | 0.001 | 10.3 | 0.111 |
| 4.2 | 0.000 | 0.002 | 0.000 | 0.001 | 0.000 | 3.1 | 0.023 |
| 4.4 | 0.000 | 0.029 | 0.000 | 0.009 | 0.003 | 11.5 | 0.0868 |
| 4.6 | 0.001 | 0.141 | 0.001 | 0.046 | 0.012 | 28.2 | 0.218 |
| 4.8 | 0.002 | 0.295 | 0.002 | 0.098 | 0.024 | 49.3 | 0.389 |
| 5.0 | 0.003 | 0.379 | 0.003 | 0.130 | 0.028 | 67.7 | 0.542 |
| 5.2 | 0.003 | 0.457 | 0.004 | 0.165 | 0.030 | 77.9 | 0.628 |
| 5.4 | 0.002 | 0.474 | 0.003 | 0.176 | 0.028 | 72.1 | 0.6 |
| 5.6 | 0.002 | 0.213 | 0.004 | 0.079 | 0.012 | 52.6 | 0.507 |
| 5.8 | 0.002 | 0.092 | 0.008 | 0.031 | 0.005 | 39.1 | 0.524 |
| 6.0 | 0.004 | 0.118 | 0.017 | 0.036 | 0.007 | 40.8 | 0.7 |
| 6.2 | 0.006 | 0.148 | 0.025 | 0.044 | 0.009 | 47 | 0.878 |
| 6.4 | 0.006 | 0.136 | 0.026 | 0.039 | 0.008 | 45.5 | 0.884 |
| 6.6 | 0.004 | 0.074 | 0.017 | 0.021 | 0.004 | 37.9 | 0.774 |
| 6.8 | 0.003 | 0.054 | 0.016 | 0.013 | 0.003 | 37.8 | 0.828 |
| 7.0 | 0.005 | 0.086 | 0.030 | 0.019 | 0.005 | 52.1 | 1.2 |
| 7.2 | 0.010 | 0.149 | 0.058 | 0.030 | 0.008 | 68.7 | 1.61 |
| 7.4 | 0.010 | 0.149 | 0.061 | 0.028 | 0.008 | 65.8 | 1.56 |
| 7.6 | 0.003 | 0.052 | 0.022 | 0.009 | 0.003 | 45.2 | 1.09 |
| 7.8 | 0.002 | 0.025 | 0.013 | 0.004 | 0.001 | 35.1 | 0.876 |
| 8.0 | 0.003 | 0.052 | 0.030 | 0.006 | 0.002 | 52.1 | 1.35 |
| 8.2 | 0.007 | 0.134 | 0.081 | 0.015 | 0.004 | 82.3 | 2.14 |
| 8.4 | 0.008 | 0.166 | 0.103 | 0.017 | 0.005 | 92.4 | 2.42 |
| 8.6 | 0.004 | 0.087 | 0.058 | 0.007 | 0.002 | 72.4 | 1.92 |
| 8.8 | 0.002 | 0.048 | 0.034 | 0.003 | 0.001 | 44.4 | 1.19 |
| 9.0 | 0.001 | 0.024 | 0.018 | 0.001 | 0.000 | 24 | 0.653 |
| 9.2 | 0.000 | 0.010 | 0.008 | 0.000 | 0.000 | 11.3 | 0.312 |
| 9.4 | 0.000 | 0.002 | 0.001 | 0.000 | 0.000 | 4.11 | 0.114 |
| 17.8 | 0.018 | 0.000 | 0.000 | 0.002 | 0.001 | 189 | 3.64 |
| 18.0 | 0.347 | 0.003 | 0.000 | 0.036 | 0.016 | 547 | 10.5 |
| 18.2 | 1.216 | 0.012 | 0.001 | 0.128 | 0.057 | 882 | 17 |
| 18.4 | 0.855 | 0.009 | 0.003 | 0.090 | 0.039 | 833 | 16.1 |
| 18.6 | 0.283 | 0.004 | 0.012 | 0.025 | 0.011 | 551 | 10.8 |
| 18.8 | 0.315 | 0.005 | 0.025 | 0.023 | 0.010 | 370 | 7.35 |
| 19.0 | 0.215 | 0.003 | 0.020 | 0.015 | 0.006 | 303 | 6.12 |
| 19.2 | 0.212 | 0.004 | 0.029 | 0.011 | 0.005 | 296 | 6.06 |
| 19.4 | 0.289 | 0.005 | 0.044 | 0.013 | 0.006 | 313 | 6.48 |
| 19.6 | 0.222 | 0.004 | 0.039 | 0.007 | 0.003 | 321 | 6.7 |
| 19.8 | 0.278 | 0.005 | 0.056 | 0.006 | 0.003 | 316 | 6.65 |
| 20.0 | 0.239 | 0.004 | 0.051 | 0.004 | 0.002 | 267 | 5.65 |
| 20.2 | 0.117 | 0.002 | 0.026 | 0.001 | 0.001 | 170 | 3.61 |
| 20.4 | 0.037 | 0.001 | 0.009 | 0.000 | 0.000 | 78 | 1.66 |
| 20.6 | 0.004 | 0.000 | 0.001 | 0.000 | 0.000 | 24.9 | 0.53 |

The peaks at 1.5 keV are below. A peak's place in LAK is the energy that has the same share of the electrons above it.

| Phase | Binding energy (eV) | In LAK (eV) | Height (b/eV per atom) | Made of |
| --- | --- | --- | --- | --- |
| SiO2 | 1.2 ± <0.1 | 1.2 | 68 | O p 79%, O s 12% |
| SiO2 | 2.9 ± <0.1 | 2.9 | 57 | O p 56%, O s 26%, Si p 11% |
| SiO2 | 5.2 ± 0.1 | 5.3 | 77.9 | Si p 49%, O p 43% |
| SiO2 | 6.3 ± 0.1 | 6.4 | 47.5 | Si s 45%, O p 22%, Si p 20%, O s 13% |
| SiO2 | 7.3 ± 0.1 | 7.4 | 70.5 | Si s 65%, O p 14%, O s 12% |
| SiO2 | 8.4 ± 0.1 | 8.5 | 92.4 | Si s 79%, O p 11% |
| SiO2 | 18.3 ± 0.6 | 18.9 | 911 | O s 97% |
| SiO2 | 19.7 ± 0.5 | 20.2 | 321 | O s 86%, Si s 14% |

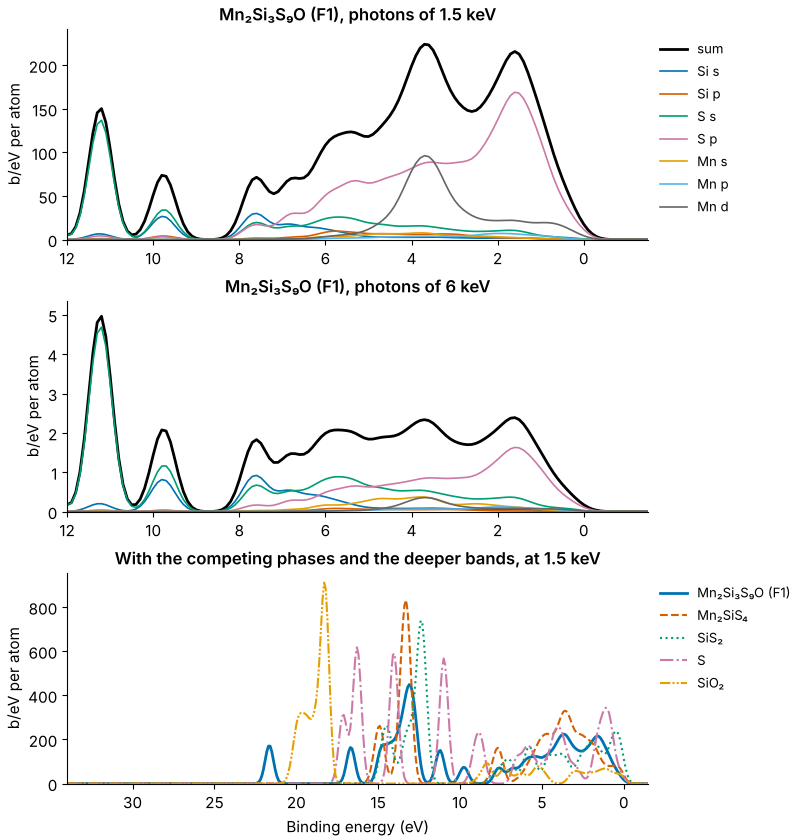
The valence photoemission of Mn2Si3S9O (F1) in r²SCAN+U without spin–orbit coupling, by orbital at two photon energies, and beside its competing phases. Each crystal's energies are counted from its own valence top, or Fermi level if it has no gap, and lines are drawn 0.6 eV wide. The first two panels are scaled to the upper band, so a deeper peak may run off them.


Each is the whole time from the start to the converged result. Like runs can differ several times over from one machine to another.

```
```

## Band edges against the vacuum of Mn₂Si₃S₉O, polymorph F1

### Set-up

The slabs are cut from polymorph F1, in its state F1-1, as DFT relaxed it. Some spins start up and the others down, as in the lowest order that fits the crystal's cell. No other order or filling of the orbitals was tried in the slabs. U is 1.8 eV on Mn, as calculated for this crystal. The crystal's cell and atoms were relaxed without U, and are kept. The slabs are those of the surface energies, with the same indices.

A crystal's levels have no zero of their own, so a slab ties them to the vacuum. A thin slab's own levels are moved by its faces and by confinement, so the crystal's edges are carried into it instead, by the potential at the cores of the atoms in its middle. The ionisation energy runs from the valence top to the vacuum, and the electron affinity from the conduction bottom. Both depend on the face, through its dipole.

### The crystal

In r²SCAN+rVV10+U on a 4×4×3 mesh, VASP printed the potential at each atom's core, and the levels at the k-points of the two edges:

```
 average (electrostatic) potential at core
       1-121.8860       2 -89.9630       3 -89.8206       4 -89.7870       5-141.7390
       6-140.8623       7-140.5756       8-141.2131       9-141.6320      10-140.5689
      11-140.8030      12-140.6861      13-142.6527      14 -95.6580      15 -95.5984

 spin component 2
 k-point    23 :       0.0000   -0.2500    0.3333
  band No.  band energies     occupation 
     49       1.9341      1.00000
     50       2.0695      1.00000
     51       3.0600      1.00000
     52       5.4996      0.00000
     53       6.0533      0.00000
     54       6.4515      0.00000

 spin component 1
 k-point    11 :       0.0000    0.0000    0.3333
  band No.  band energies     occupation 
     49       2.1510      1.00000
     50       2.2933      1.00000
     51       2.6944      1.00000
     52       5.1352      0.00000
     53       5.7973      0.00000
     54       6.2903      0.00000
```

The highest filled level is 3.060 eV and the lowest empty one 5.135, on the crystal's own zero. The gap on this mesh is 2.075 eV.

### The (1 −1 0) face

The slab has 45 atoms in 3 repeats of the crystal, and as cut is 15.2 Å thick. No thicker one was run in DFT.

This is VASP's electrostatic energy of an electron, averaged over planes, on the slab's own zero. Each pair is a height above the slab's middle in Å and the energy in eV.

```
−14.25 4.584; −13.75 4.584; −13.25 4.584; −12.75 4.584; −12.25 4.583; −11.75 4.583; −11.25 4.583; −10.75 4.582; −10.25 4.581; −9.75 4.576; −9.25 4.553; −8.75 4.434; −8.25 3.833; −7.75 0.973; −7.25 −5.796; −6.75 −8.465; −6.25 −7.097; −5.75 −6.977; −5.25 −6.433; −4.75 −5.067; −4.25 −8.882; −3.75 −7.050; −3.25 −0.888; −2.75 1.706; −2.25 −0.035; −1.75 −5.487; −1.25 −8.212; −0.75 −5.086; −0.25 −6.544; 0.25 −4.891; 0.75 −3.026; 1.25 −6.607; 1.75 −9.364; 2.25 −1.970; 2.75 2.836; 3.25 2.488; 3.75 −1.975; 4.25 −7.798; 4.75 −5.059; 5.25 −3.743; 5.75 −5.175; 6.25 −2.213; 6.75 −4.288; 7.25 −7.735; 7.75 −4.138; 8.25 2.853; 8.75 5.573; 9.25 6.174; 9.75 6.302; 10.25 6.329; 10.75 6.335; 11.25 6.337; 11.75 6.338; 12.25 6.338; 12.75 6.338; 13.25 6.338; 13.75 6.338; 14.25 6.338
```

The vacuum level, read 1.5 Å from the cell's edge, is 4.584 eV below the slab and 6.338 above it. It changes by 0.000 eV over the next 0.7 Å inward.

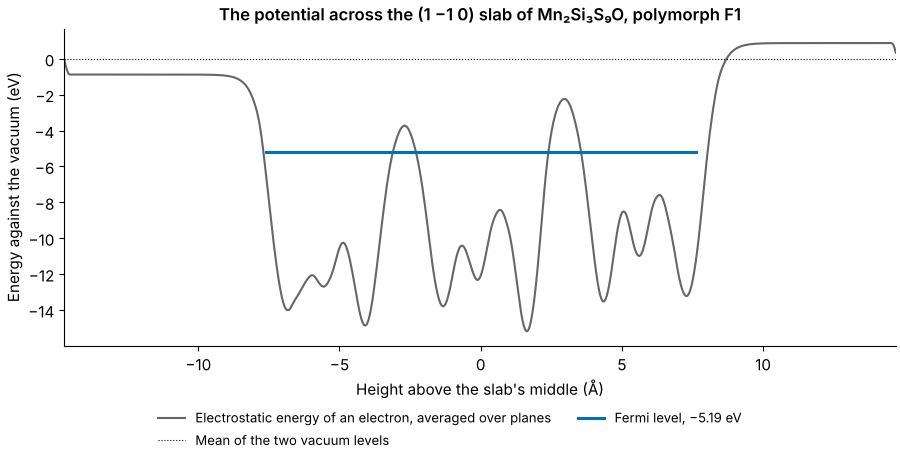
The potential across the (1 −1 0) slab in r²SCAN+rVV10+U, with its Fermi level. The step at the cell's edge is the dipole correction.

At each point of the relaxation the driver returned the mean vacuum level and the held cores' mean potential, in eV.

| Point | Vacuum | Cores | Difference |
| --- | --- | --- | --- |
| 1 | 5.518 | −127.838 | 133.356 |
| 2 | 5.473 | −127.757 | 133.230 |
| 3 | 5.461 | −127.746 | 133.207 |

```
 E-fermi :   0.2672     XC(G=0):  -5.5235     alpha+bet : -5.3692
```

The slab's Fermi level is 0.267 eV, so its work function is 4.32 and 6.07 eV below and above. The crystal has a gap and this slab has none, so the face's own states hold the Fermi level, and it gives no band edges.

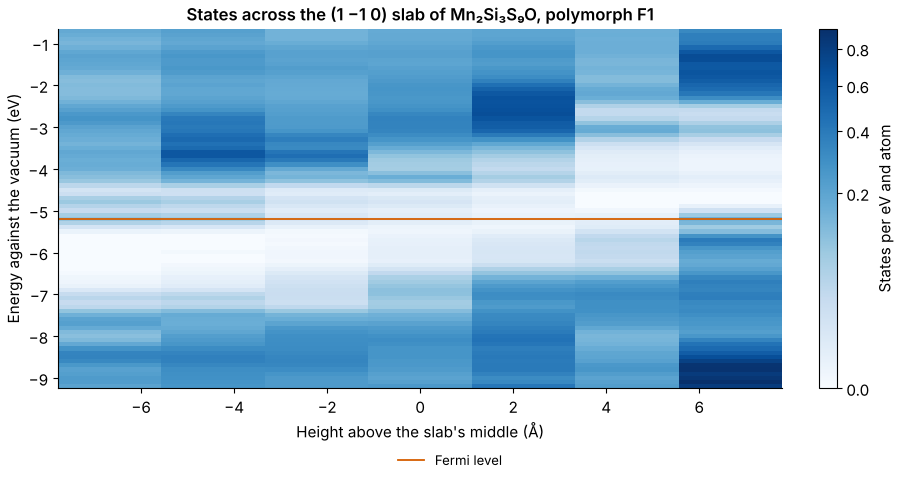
The density of states in slices across the (1 −1 0) slab in r²SCAN+rVV10+U, counting only what lies within the atoms' spheres, with each atom shared between its two nearest slices. It comes from a 3×3×1 mesh with each level broadened by a Gaussian of 0.1 eV, so edges are blurred and a wide band can show false dips. The colour scale is stretched at its low end, so that faint states show.

### The (001) face

The slab has 30 atoms in 2 repeats of the crystal, and as cut is 14.2 Å thick. No thicker one was run in DFT.

This is VASP's electrostatic energy of an electron, averaged over planes, on the slab's own zero. Each pair is a height above the slab's middle in Å and the energy in eV.

```
−13.76 4.046; −13.26 4.046; −12.76 4.047; −12.26 4.048; −11.76 4.049; −11.26 4.050; −10.76 4.052; −10.26 4.053; −9.76 4.047; −9.26 4.006; −8.76 3.788; −8.26 2.775; −7.76 −0.975; −7.26 −4.097; −6.76 −6.617; −6.26 −9.435; −5.76 −8.913; −5.26 −3.597; −4.76 −4.242; −4.26 −4.345; −3.76 −0.564; −3.26 −0.680; −2.76 −0.989; −2.26 −5.502; −1.76 −5.190; −1.26 −6.387; −0.76 −7.460; −0.26 −1.905; 0.24 −1.441; 0.74 −5.269; 1.24 −6.784; 1.74 −10.510; 2.24 −7.147; 2.74 −2.189; 3.24 −0.253; 3.74 −0.989; 4.24 −1.504; 4.74 −0.088; 5.24 −3.273; 5.74 −6.512; 6.24 −3.935; 6.74 −3.022; 7.24 −1.771; 7.74 2.517; 8.24 5.225; 8.74 5.814; 9.24 5.937; 9.74 5.965; 10.24 5.973; 10.74 5.976; 11.24 5.978; 11.74 5.979; 12.24 5.980; 12.74 5.980; 13.24 5.980; 13.74 5.980
```

The vacuum level, read 1.5 Å from the cell's edge, is 4.047 eV below the slab and 5.980 above it. It changes by 0.001 eV over the next 0.7 Å inward.

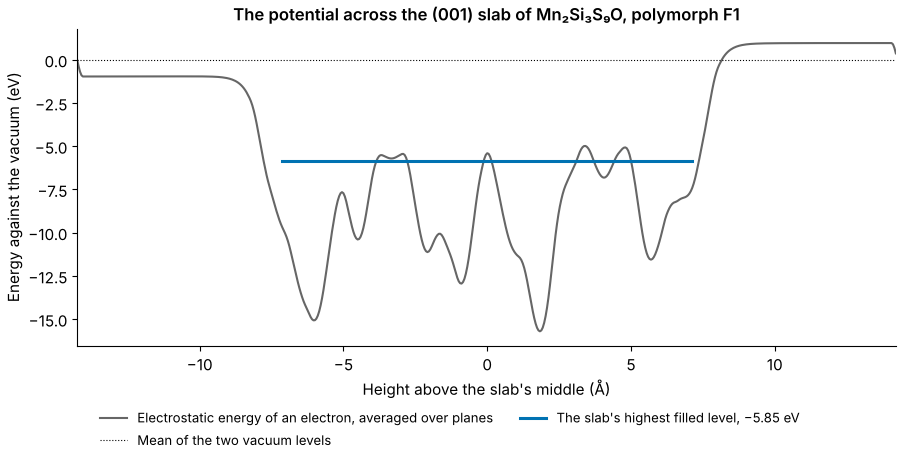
The potential across the (001) slab in r²SCAN+rVV10+U, with the slab's own highest filled level. The step at the cell's edge is the dipole correction.

VASP printed the potential at each atom's core, and the levels at the k-points of the slab's highest filled one and its lowest empty one:

```
 average (electrostatic) potential at core
       1-126.6082       2-125.5659       3 -94.6144       4 -94.6052       5 -94.3464
       6 -93.7770       7 -93.4910       8 -92.9205       9-145.4499      10-145.7159
      11-145.3979      12-145.4842      13-145.8294      14-146.2546      15-146.2124
      16-147.1848      17-145.0894      18-145.3756      19-144.7440      20-144.6286
      21-144.3844      22-144.6359      23-145.0042      24-145.1676      25-145.5952
      26-143.2820      27-100.8073      28-100.8897      29 -99.6808      30 -99.7101

 spin component 2
 k-point     1 :       0.0000    0.0000    0.0000
  band No.  band energies     occupation 
    100      -1.3367      1.00000
    101      -1.0652      1.00000
    102      -0.8384      1.00000
    103       0.6130      0.00000
    104       1.0650      0.00000
    105       1.1526      0.00000

 spin component 1
 k-point     1 :       0.0000    0.0000    0.0000
  band No.  band energies     occupation 
    100      -1.3494      1.00000
    101      -1.1646      1.00000
    102      -0.8606      1.00000
    103       0.5660      0.00000
    104       1.0098      0.00000
    105       1.0943      0.00000
```

The potential at each atom's core, in eV, is compared with that at the same site of the crystal. The atoms marked as inner give the shift between the two zeros, and the others show how far the face's influence reaches.

| Atom | Height (Å) | In the slab | In the crystal | Shift | Inner |
| --- | --- | --- | --- | --- | --- |
| S 9 | −7.54 | −145.450 | −141.213 | −4.237 |  |
| S 10 | −6.88 | −145.716 | −140.686 | −5.030 |  |
| Si 3 | −6.18 | −94.614 | −89.787 | −4.827 |  |
| Mn 27 | −6.17 | −100.807 | −95.598 | −5.209 |  |
| Mn 28 | −6.07 | −100.890 | −95.658 | −5.232 |  |
| S 11 | −5.60 | −145.398 | −140.576 | −4.822 |  |
| S 13 | −4.57 | −145.829 | −140.862 | −4.967 |  |
| S 12 | −4.36 | −145.484 | −140.569 | −4.915 |  |
| Si 4 | −3.31 | −94.605 | −89.821 | −4.785 |  |
| O 1 | −2.30 | −126.608 | −121.886 | −4.722 | yes |
| S 14 | −2.26 | −146.255 | −141.632 | −4.623 | yes |
| S 15 | −1.77 | −146.212 | −141.739 | −4.473 | yes |
| Si 5 | −1.09 | −94.346 | −89.963 | −4.383 | yes |
| S 16 | −0.96 | −147.185 | −142.653 | −4.532 | yes |
| S 17 | −0.60 | −145.089 | −140.803 | −4.286 | yes |
| S 18 | 0.60 | −145.376 | −141.213 | −4.162 | yes |
| Mn 29 | 1.12 | −99.681 | −95.598 | −4.082 | yes |
| Mn 30 | 1.25 | −99.710 | −95.658 | −4.052 | yes |
| S 19 | 1.81 | −144.744 | −140.686 | −4.058 | yes |
| S 20 | 2.00 | −144.629 | −140.576 | −4.053 | yes |
| Si 6 | 2.06 | −93.777 | −89.787 | −3.990 | yes |
| S 21 | 2.93 | −144.384 | −140.569 | −3.815 |  |
| S 22 | 3.87 | −144.636 | −140.862 | −3.774 |  |
| Si 7 | 4.45 | −93.491 | −89.821 | −3.670 |  |
| O 2 | 5.35 | −125.566 | −121.886 | −3.680 |  |
| S 23 | 5.54 | −145.004 | −141.632 | −3.372 |  |
| S 24 | 5.85 | −145.168 | −141.739 | −3.429 |  |
| Si 8 | 6.24 | −92.921 | −89.963 | −2.958 |  |
| S 25 | 6.82 | −145.595 | −142.653 | −2.942 |  |
| S 26 | 7.34 | −143.282 | −140.803 | −2.479 |  |

The 12 inner atoms' mean shift is −4.285 eV, with a scatter of 0.063 about a slope that, if it went on, would drop 1.05 eV from the middle to a side.

No band edges are taken from this face, since its two sides differ, and its middle holds a field of about 0.1 V/Å, in a slab 14 Å thick. Its own highest filled level lies 4.88 and 6.82 eV under the vacuum below and above.

### The (100) face

The slab has 45 atoms in 3 repeats of the crystal, and as cut is 17.4 Å thick. No thicker one was run in DFT.

This is VASP's electrostatic energy of an electron, averaged over planes, on the slab's own zero. Each pair is a height above the slab's middle in Å and the energy in eV.

```
−15.32 4.046; −14.82 4.046; −14.32 4.046; −13.82 4.046; −13.32 4.045; −12.82 4.045; −12.32 4.044; −11.82 4.043; −11.32 4.042; −10.82 4.039; −10.32 4.027; −9.82 3.976; −9.32 3.757; −8.82 2.778; −8.32 −1.255; −7.82 −7.132; −7.32 −5.935; −6.82 −5.023; −6.32 −1.665; −5.82 −2.435; −5.32 −4.160; −4.82 −5.579; −4.32 −9.667; −3.82 −7.980; −3.32 −1.566; −2.82 0.686; −2.32 0.198; −1.82 −3.343; −1.32 −6.099; −0.82 −6.319; −0.32 −2.420; 0.18 −1.496; 0.68 −3.810; 1.18 −3.832; 1.68 −8.409; 2.18 −9.099; 2.68 −4.242; 3.18 0.147; 3.68 0.848; 4.18 −0.884; 4.68 −4.919; 5.18 −4.601; 5.68 −3.025; 6.18 −0.691; 6.68 −2.537; 7.18 −5.525; 7.68 −9.439; 8.18 −8.239; 8.68 −1.649; 9.18 2.928; 9.68 5.661; 10.18 6.271; 10.68 6.396; 11.18 6.421; 11.68 6.427; 12.18 6.428; 12.68 6.429; 13.18 6.429; 13.68 6.430; 14.18 6.430; 14.68 6.430; 15.18 6.430
```

The vacuum level, read 1.5 Å from the cell's edge, is 4.046 eV below the slab and 6.430 above it. It changes by 0.001 eV over the next 0.7 Å inward.

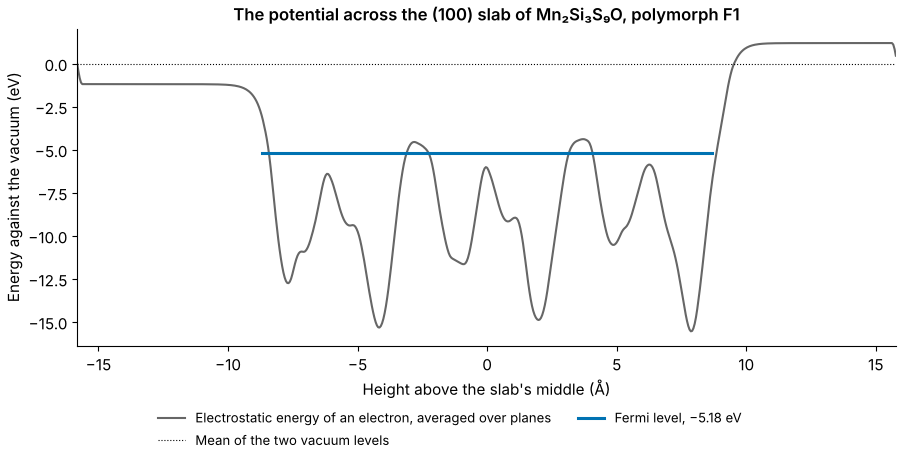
The potential across the (100) slab in r²SCAN+rVV10+U, with its Fermi level. The step at the cell's edge is the dipole correction.

At each point of the relaxation the driver returned the mean vacuum level and the held cores' mean potential, in eV.

| Point | Vacuum | Cores | Difference |
| --- | --- | --- | --- |
| 1 | 5.239 | −127.496 | 132.735 |
| 2 | 5.238 | −127.496 | 132.734 |

```
 E-fermi :   0.0539     XC(G=0):  -5.6145     alpha+bet : -5.3852
```

The slab's Fermi level is 0.054 eV, so its work function is 3.99 and 6.38 eV below and above. The crystal has a gap and this slab has none, so the face's own states hold the Fermi level, and it gives no band edges.

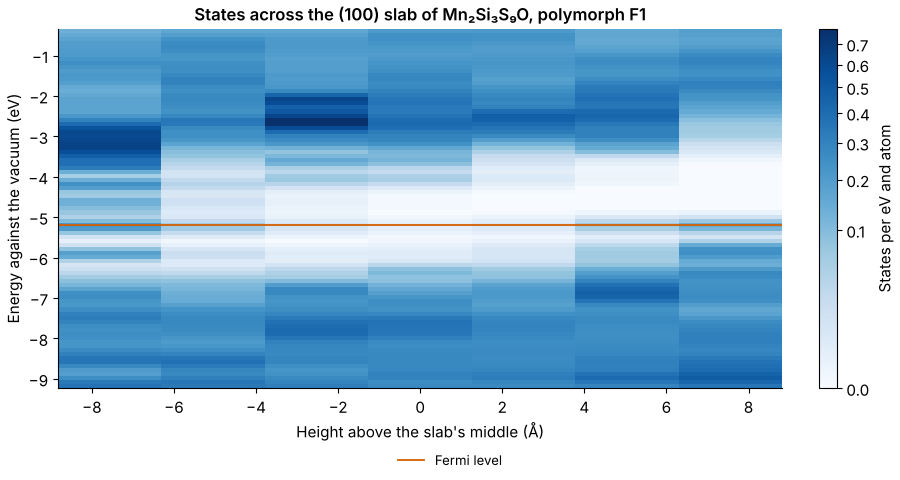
The density of states in slices across the (100) slab in r²SCAN+rVV10+U, counting only what lies within the atoms' spheres, with each atom shared between its two nearest slices. It comes from a 3×3×1 mesh with each level broadened by a Gaussian of 0.1 eV, so edges are blurred and a wide band can show false dips. The colour scale is stretched at its low end, so that faint states show.

### Limits

The faces are clean and in vacuum. Water, adsorbates or another termination add dipoles, which would move these levels. Spin–orbit coupling is left out, and would move an edge that lies on a heavy element. An edge that lies in a shell with a U moves with that U, whose own error isn't in the bar, and multiplets are left out. (1 −1 0) gives no band edges, since its slab has no gap, so the face's own states set the potential inside it. (001) gives no band edges, since its two sides differ, and its middle holds a field of about 0.1 V/Å, in a slab 14 Å thick. (100) gives no band edges, since its slab has no gap, so the face's own states set the potential inside it.

## Adsorption of small molecules on Mn₂Si₃S₉O, polymorph F1

### Set-up

The slabs are cut from polymorph F1, in its state F1-1, as DFT relaxed it. Its indices are those of the surface energies.

The adsorption energy is E = E_both − E_slab − E_molecule, which is negative where the molecule binds. It bears on how the crystal takes to air, and on its use as a sensor or a catalyst.

The face is (1 −1 0), on its best cut. It is the upper side of the (1 −1 0) slab, whose other side differs and isn't searched. It is in a slab of 45 atoms whose surface cell is 7.75 by 8.09 Å at 107.2°, with one molecule in it. The sites are searched in PET-MAD, an open machine-learned potential trained on r²SCAN, with the D3 dispersion correction added. D3 alone treats Mn as Cu. In each try the molecule is turned at random, lowered at a random place until it touches, and relaxed together with 8 of the slab's atoms. Those over 4 Å under the top are held. So are the magnetic atoms and their nearest neighbours, out to 1.15 times each one's shortest distance, where PET-OMat had relaxed them, since PET-MAD has no spin. Any binding to them is therefore unsure, in either direction. Water is also started split, as OH and H. A molecule counts as split if its own bonds have changed. After each try the molecule is taken away and the face relaxed again. If that lies over 0.05 eV under the clean face, the molecule has also set off a change of the face, and E_slab is the changed face's energy. A try doesn't count if it gains over 6 eV, if it only swaps an H with the slab, or if the molecule or a piece of it ends over 4.5 Å from the slab.

### The search

PET-MAD returned −273.2288 eV for the clean slab, and the following for the molecules alone.

| Molecule | Energy (eV) | Bonds (Å) |
| --- | --- | --- |
| H₂O | −15.3019 | O–H 0.96, O–H 0.96 |
| CO₂ | −24.7570 | C–O 1.16, C–O 1.16 |
| CO | −16.0395 | O–C 1.13 |
| NH₃ | −20.7768 | N–H 1.01, N–H 1.01, N–H 1.01 |

#### H₂O

The contacts are the shortest distance from each of the molecule's elements to the slab, and name the molecule's atom first. The height is its mean above the face's outermost atom.

| Started | Ended | Energy (eV) | E_slab (eV) | Adsorption energy (eV) | Its bonds (Å) | Closest contacts (Å) | Height (Å) | Face's largest move (Å) | Counts |
| --- | --- | --- | --- | --- | --- | --- | --- | --- | --- |
| whole | whole | −289.0608 | −273.2288 | −0.530 | O–H 0.97, O–H 0.97 | O–Mn 2.19, H–S 2.26 | 1.55 | 0.07 | yes |
| whole | whole | −289.0588 | −273.2288 | −0.528 | O–H 0.97, O–H 0.97 | O–Mn 2.19, H–S 2.25 | 1.55 | 0.07 | yes |
| whole | whole | −289.0428 | −273.2288 | −0.512 | O–H 0.97, O–H 0.97 | O–Mn 2.20, H–S 2.42 | 1.57 | 0.05 | yes |
| whole | whole | −288.7256 | −273.2288 | −0.195 | O–H 0.96, O–H 0.96 | H–S 2.80, O–Mn 2.87 | 1.87 | 0.02 | yes |
| whole | whole | −288.7212 | −273.2288 | −0.190 | O–H 0.96, O–H 0.96 | H–S 2.48, O–Mn 2.85 | 1.85 | 0.02 | yes |
| whole | whole | −288.7001 | −273.2288 | −0.169 | O–H 0.96, O–H 0.96 | H–S 2.53, O–Mn 2.76 | 1.81 | 0.02 | yes |
| whole | whole | −288.6908 | −273.2288 | −0.160 | O–H 0.96, O–H 0.96 | H–S 2.60, O–S 3.27 | 1.26 | 0.07 | yes |
| whole | whole | −288.6870 | −273.2288 | −0.156 | O–H 0.96, O–H 0.96 | H–S 2.63, O–S 3.55 | 1.53 | 0.02 | yes |
| whole | whole | −288.6562 | −273.2288 | −0.125 | O–H 0.96, O–H 0.97 | H–S 2.53, O–S 3.23 | 1.92 | 0.02 | yes |
| whole | whole | −288.6469 | −273.2288 | −0.116 | O–H 0.96, O–H 0.96 | H–S 3.03, O–S 3.49 | 1.78 | 0.03 | yes |
| whole | whole | −288.6237 | −273.2288 | −0.093 | O–H 0.96, O–H 0.96 | H–S 2.82, O–S 3.65 | 2.16 | 0.06 | yes |
| whole | whole | −288.6144 | −273.2288 | −0.084 | O–H 0.96, O–H 0.96 | H–S 2.73, O–S 3.60 | 2.65 | 0.03 | yes |
| whole | whole | −288.6008 | −273.2288 | −0.070 | O–H 0.96, O–H 0.96 | H–S 2.80, O–S 3.59 | 2.11 | 0.04 | yes |
| whole | whole | −288.5934 | −273.2288 | −0.063 | O–H 0.96, O–H 0.96 | H–S 2.87, O–S 3.46 | 2.31 | 0.03 | yes |
| split | split | −288.5857 | −273.2288 | −0.055 | O–H 0.97 | H–S 1.35, O–Si 1.83 | −2.43 | 1.00 | yes |
| split | split | −288.0208 | −273.2288 | 0.510 | O–H 0.97 | H–Mn 1.53, O–Si 1.95 | −1.04 | 0.56 | yes |
| split | split | −287.9644 | −273.2288 | 0.566 | O–H 0.97 | H–S 1.35, O–Mn 1.87 | 1.05 | 0.18 | yes |
| split | split | −287.6707 | −273.2288 | 0.860 | O–H 0.97 | H–Mn 1.54, O–Mn 1.84 | 1.00 | 0.11 | yes |
| split | split | −287.4103 | −273.2288 | 1.121 | O–H 0.97 | H–S 1.35, O–Mn 1.89 | 1.13 | 0.15 | yes |
| split | split | −287.3409 | −273.2288 | 1.190 | O–H 0.97 | H–S 1.36, O–Mn 1.84 | −0.39 | 0.15 | yes |
| split | split | −287.2032 | −273.2288 | 1.328 | O–H 0.97 | H–S 1.35, O–S 1.68 | 0.57 | 0.44 | yes |
| split | split | −286.9427 | −273.2288 | 1.588 | O–H 0.98 | H–S 1.35, O–S 1.73 | −2.92 | 0.36 | yes |
| split | split | −286.8353 | −273.2288 | 1.695 | O–H 0.99 | H–Mn 1.55, O–S 1.64 | −0.04 | 0.34 | yes |
| split | split | −286.8063 | −273.2288 | 1.725 | O–H 0.97 | H–S 1.35, O–Mn 1.98 | 1.03 | 0.15 | yes |
| split | split | −286.5707 | −273.2288 | 1.960 | O–H 0.97 | H–Mn 1.53, O–S 1.69 | 1.04 | 0.12 | yes |
| split | split | −286.5698 | −273.2288 | 1.961 | O–H 0.97 | H–Mn 1.53, O–S 1.68 | 1.06 | 0.13 | yes |
| split | split | −286.4824 | −273.2288 | 2.048 | O–H 0.96 | H–S 1.36, O–Mn 2.01 | 1.03 | 0.20 | yes |
| split | split | −285.9826 | −273.2288 | 2.548 | O–H 0.98 | H–S 1.36, O–S 1.65 | −0.78 | 1.44 | yes |

#### CO₂

| Started | Ended | Energy (eV) | E_slab (eV) | Adsorption energy (eV) | Its bonds (Å) | Closest contacts (Å) | Height (Å) | Face's largest move (Å) | Counts |
| --- | --- | --- | --- | --- | --- | --- | --- | --- | --- |
| whole | whole | −298.2734 | −273.2288 | −0.288 | C–O 1.16, C–O 1.16 | O–Mn 3.34, C–S 3.42 | 2.43 | 0.04 | yes |
| whole | whole | −298.2535 | −273.2288 | −0.268 | C–O 1.16, C–O 1.16 | O–Mn 3.28, C–S 3.34 | 2.77 | 0.02 | yes |
| whole | whole | −298.2530 | −273.2288 | −0.267 | C–O 1.16, C–O 1.16 | C–S 3.70, O–S 3.81 | 2.84 | 0.01 | yes |
| whole | whole | −298.2523 | −273.2288 | −0.267 | C–O 1.16, C–O 1.16 | C–S 3.41, O–S 3.59 | 2.66 | 0.04 | yes |
| whole | whole | −298.2502 | −273.2288 | −0.264 | C–O 1.16, C–O 1.16 | O–Mn 3.18, C–S 3.35 | 2.56 | 0.02 | yes |
| whole | whole | −298.2500 | −273.2288 | −0.264 | C–O 1.16, C–O 1.16 | C–S 3.50, O–S 3.56 | 2.54 | 0.03 | yes |
| whole | whole | −298.2470 | −273.2288 | −0.261 | C–O 1.16, C–O 1.16 | O–S 3.57, C–S 3.60 | 3.14 | 0.03 | yes |
| whole | whole | −298.2468 | −273.2288 | −0.261 | C–O 1.16, C–O 1.16 | O–S 3.59, C–S 3.86 | 2.58 | 0.01 | yes |
| whole | whole | −298.2454 | −273.2288 | −0.260 | C–O 1.16, C–O 1.16 | O–S 3.58, C–S 3.63 | 2.69 | 0.03 | yes |
| whole | whole | −298.2411 | −273.2288 | −0.255 | C–O 1.16, C–O 1.16 | C–S 3.57, O–S 3.61 | 2.50 | 0.04 | yes |
| whole | whole | −298.2266 | −273.2288 | −0.241 | C–O 1.16, C–O 1.16 | O–S 3.49, C–S 3.70 | 2.88 | 0.02 | yes |
| whole | whole | −298.2177 | −273.2288 | −0.232 | C–O 1.16, C–O 1.16 | O–S 3.49, C–S 3.75 | 2.90 | 0.02 | yes |
| whole | whole | −298.2115 | −273.2288 | −0.226 | C–O 1.16, C–O 1.16 | C–S 3.38, O–S 3.55 | 2.82 | 0.05 | yes |
| whole | whole | −298.1806 | −273.2288 | −0.195 | C–O 1.16, C–O 1.16 | O–S 3.44, C–S 3.81 | 3.05 | 0.02 | yes |

#### CO

| Started | Ended | Energy (eV) | E_slab (eV) | Adsorption energy (eV) | Its bonds (Å) | Closest contacts (Å) | Height (Å) | Face's largest move (Å) | Counts |
| --- | --- | --- | --- | --- | --- | --- | --- | --- | --- |
| whole | whole | −289.3706 | −273.2288 | −0.102 | O–C 1.13 | O–S 3.62, C–S 3.84 | 2.72 | 0.02 | yes |
| whole | whole | −289.3586 | −273.2288 | −0.090 | O–C 1.13 | O–S 3.72, C–S 3.81 | 2.24 | 0.02 | yes |
| whole | whole | −289.3524 | −273.2288 | −0.084 | O–C 1.13 | C–S 3.55, O–S 3.59 | 2.62 | 0.01 | yes |
| whole | whole | −289.3510 | −273.2288 | −0.083 | O–C 1.13 | C–Mn 3.33, O–S 3.83 | 2.76 | 0.02 | yes |
| whole | whole | −289.3497 | −273.2288 | −0.081 | O–C 1.13 | O–S 3.69, C–S 3.97 | 3.09 | 0.01 | yes |
| whole | whole | −289.3493 | −273.2288 | −0.081 | O–C 1.13 | O–S 3.60, C–S 3.66 | 2.47 | 0.03 | yes |
| whole | whole | −289.3448 | −273.2288 | −0.077 | O–C 1.13 | O–Mn 3.58, C–S 3.72 | 2.86 | 0.01 | yes |
| whole | whole | −289.3438 | −273.2288 | −0.075 | O–C 1.13 | O–S 3.58, C–S 3.68 | 2.61 | 0.03 | yes |
| whole | whole | −289.3408 | −273.2288 | −0.072 | O–C 1.13 | O–S 3.68, C–S 3.71 | 2.78 | 0.02 | yes |
| whole | whole | −289.3402 | −273.2288 | −0.072 | O–C 1.13 | C–S 3.70, O–S 3.88 | 3.05 | 0.03 | yes |
| whole | whole | −289.3399 | −273.2288 | −0.072 | O–C 1.13 | O–S 3.64, C–S 3.64 | 2.65 | 0.03 | yes |
| whole | whole | −289.3367 | −273.2288 | −0.068 | O–C 1.13 | O–S 3.62, C–S 3.73 | 2.89 | 0.01 | yes |
| whole | whole | −289.3347 | −273.2288 | −0.066 | O–C 1.13 | C–S 3.92, O–S 4.17 | 3.38 | 0.04 | yes |
| whole | whole | −289.3296 | −273.2288 | −0.061 | O–C 1.13 | O–S 3.56, C–S 3.60 | 2.94 | 0.02 | yes |

#### NH₃

| Started | Ended | Energy (eV) | E_slab (eV) | Adsorption energy (eV) | Its bonds (Å) | Closest contacts (Å) | Height (Å) | Face's largest move (Å) | Counts |
| --- | --- | --- | --- | --- | --- | --- | --- | --- | --- |
| whole | whole | −295.0060 | −273.2288 | −1.000 | N–H 1.01, N–H 1.01, N–H 1.01 | N–Mn 2.12, H–S 2.57 | 1.56 | 0.07 | yes |
| whole | whole | −294.4704 | −273.2288 | −0.465 | N–H 1.01, N–H 1.01, N–H 1.02 | N–Mn 2.27, H–S 2.45 | 1.46 | 0.02 | yes |
| whole | whole | −294.4700 | −273.2288 | −0.464 | N–H 1.01, N–H 1.01, N–H 1.01 | N–Mn 2.27, H–S 2.44 | 1.46 | 0.02 | yes |
| whole | whole | −294.1270 | −273.2288 | −0.121 | N–H 1.01, N–H 1.01, N–H 1.01 | H–S 2.87, N–S 3.06 | 2.17 | 0.04 | yes |
| whole | whole | −294.0992 | −273.2288 | −0.094 | N–H 1.01, N–H 1.01, N–H 1.01 | H–S 3.14, N–S 3.59 | 2.39 | 0.02 | yes |
| whole | whole | −294.0844 | −273.2288 | −0.079 | N–H 1.01, N–H 1.01, N–H 1.01 | H–S 3.08, N–S 3.39 | 2.66 | 0.07 | yes |
| whole | whole | −294.0829 | −273.2288 | −0.077 | N–H 1.01, N–H 1.01, N–H 1.01 | N–S 3.37, H–S 3.39 | 2.35 | 0.03 | yes |
| whole | whole | −294.0754 | −273.2288 | −0.070 | N–H 1.01, N–H 1.01, N–H 1.01 | H–S 3.11, N–S 3.36 | 1.85 | 0.05 | yes |
| whole | whole | −294.0707 | −273.2288 | −0.065 | N–H 1.01, N–H 1.01, N–H 1.01 | H–S 2.83, N–S 3.63 | 2.51 | 0.04 | yes |
| whole | whole | −294.0641 | −273.2288 | −0.058 | N–H 1.01, N–H 1.01, N–H 1.01 | H–S 2.92, N–S 3.71 | 3.04 | 0.02 | yes |
| whole | whole | −294.0564 | −273.2288 | −0.051 | N–H 1.01, N–H 1.01, N–H 1.01 | H–S 3.29, N–S 3.75 | 2.82 | 0.04 | yes |
| whole | whole | −294.0564 | −273.2288 | −0.051 | N–H 1.01, N–H 1.01, N–H 1.01 | H–S 2.99, N–S 3.42 | 2.38 | 0.02 | yes |
| whole | whole | −294.0491 | −273.2288 | −0.043 | N–H 1.01, N–H 1.01, N–H 1.01 | H–S 3.08, N–S 3.84 | 3.00 | 0.05 | yes |
| whole | whole | −294.0384 | −273.2288 | −0.033 | N–H 1.01, N–H 1.01, N–H 1.01 | H–S 3.10, N–S 4.02 | 2.93 | 0.01 | yes |

For the most strongly bound try, NH₃, E = −295.0060 − (−273.2288) − (−20.7768) = −1.000 eV.

### The check in DFT

These lowest tries are run as they are in r²SCAN+rVV10+U, with a dipole correction, a 600 eV cutoff and a 2×2×1 mesh. Forces remain, since DFT relaxes nothing here and the held atoms never moved. Some spins start up and the others down, as in the lowest order that fits the crystal's cell. No other order or filling of the orbitals was tried in the slabs. U is 1.8 eV on Mn, as calculated for this crystal. The crystal's cell and atoms were relaxed without U, and are kept. For the clean slab VASP printed:

```
       N       E                     dE             d eps       ncg     rms          rms(c)
DAV:   1    -0.451188704317E+03   -0.45119E+03   -0.61042E+01  5768   0.600E+01    0.336E+01
DAV:   2    -0.497903118091E+03   -0.46714E+02   -0.14529E+02  5400   0.170E+02    0.693E+01
DAV:   3    -0.436190708248E+03    0.61712E+02   -0.27260E+01  5736   0.115E+02    0.182E+01
DAV:   4    -0.436666327846E+03   -0.47562E+00   -0.91235E+00  5784   0.362E+01    0.148E+01
DAV:   5    -0.436887819967E+03   -0.22149E+00   -0.10186E+00  6008   0.108E+01    0.125E+01
DAV:   6    -0.436787131686E+03    0.10069E+00   -0.83992E-01  5992   0.144E+01    0.737E+00
DAV:   7    -0.436266250778E+03    0.52088E+00   -0.31401E+00  5840   0.203E+01    0.349E+00
DAV:   8    -0.436315600303E+03   -0.49350E-01   -0.17517E+00  5792   0.115E+01    0.315E+00
DAV:   9    -0.436310102290E+03    0.54980E-02   -0.21608E-01  5984   0.296E+00    0.324E+00
DAV:  10    -0.436300218606E+03    0.98837E-02   -0.91148E-02  6048   0.229E+00    0.220E+00
DAV:  11    -0.436306238086E+03   -0.60195E-02   -0.92862E-02  5960   0.288E+00    0.144E+00
DAV:  12    -0.436317080160E+03   -0.10842E-01   -0.47812E-01  5848   0.592E+00    0.300E+00
DAV:  13    -0.436283003122E+03    0.34077E-01   -0.72619E-02  5208   0.107E+00    0.265E+00
DAV:  14    -0.436275968354E+03    0.70348E-02   -0.13703E-02  5944   0.623E-01    0.240E+00
DAV:  15    -0.436272188981E+03    0.37794E-02   -0.40527E-03  5952   0.775E-01    0.218E+00
DAV:  16    -0.436256092669E+03    0.16096E-01   -0.77431E-02  5816   0.322E+00    0.817E-01
DAV:  17    -0.436263854850E+03   -0.77622E-02   -0.25876E-02  5352   0.705E-01    0.587E-01
DAV:  18    -0.436268605428E+03   -0.47506E-02   -0.16386E-02  5944   0.957E-01    0.480E-01
DAV:  19    -0.436270736865E+03   -0.21314E-02   -0.76271E-03  5928   0.685E-01    0.373E-01
DAV:  20    -0.436272823328E+03   -0.20865E-02   -0.39602E-03  5976   0.501E-01    0.304E-01
DAV:  21    -0.436274153669E+03   -0.13303E-02   -0.29588E-03  5304   0.521E-01    0.207E-01
DAV:  22    -0.436275213851E+03   -0.10602E-02   -0.27426E-03  5504   0.294E-01    0.179E-01
DAV:  23    -0.436275088595E+03    0.12526E-03   -0.10951E-03  4424   0.244E-01    0.105E-01
DAV:  24    -0.436274187664E+03    0.90093E-03   -0.99760E-04  4912   0.276E-01    0.802E-02
DAV:  25    -0.436273791598E+03    0.39607E-03   -0.49154E-04  3832   0.267E-01    0.671E-02
DAV:  26    -0.436273668441E+03    0.12316E-03   -0.22085E-04  3440   0.124E-01    0.317E-02
DAV:  27    -0.436273673763E+03   -0.53220E-05   -0.71572E-05  2800   0.102E-01
   1 F= -.43627367E+03 E0= -.43627183E+03  d E =-.368866E-02  mag=     0.6097

  FREE ENERGIE OF THE ION-ELECTRON SYSTEM (eV)
  ---------------------------------------------------
  free  energy   TOTEN  =      -436.27367376 eV

  energy  without entropy=     -436.26998511  energy(sigma->0) =     -436.27182943

 dipolmoment           0.000000      0.000000      0.755165 electrons x Angstroem
```

With NH₃:

```
       N       E                     dE             d eps       ncg     rms          rms(c)
DAV:   1    -0.464635407163E+03   -0.46464E+03   -0.70808E+01  5968   0.385E+01    0.179E+01
DAV:   2    -0.462972902982E+03    0.16625E+01   -0.13991E+02  5848   0.934E+01    0.251E+01
DAV:   3    -0.457426955049E+03    0.55459E+01   -0.55136E+01  6008   0.622E+01    0.113E+01
DAV:   4    -0.457806325207E+03   -0.37937E+00   -0.26801E+00  5992   0.977E+00    0.922E+00
DAV:   5    -0.457576454842E+03    0.22987E+00   -0.33285E-01  6312   0.472E+00    0.773E+00
DAV:   6    -0.456505853645E+03    0.10706E+01   -0.15710E+00  6168   0.175E+01    0.289E+00
DAV:   7    -0.456520888430E+03   -0.15035E-01   -0.19746E+00  6008   0.895E+00    0.212E+00
DAV:   8    -0.456594407262E+03   -0.73519E-01   -0.73071E-01  6368   0.385E+00    0.428E+00
DAV:   9    -0.456560753759E+03    0.33654E-01   -0.61708E-02  5928   0.132E+00    0.393E+00
DAV:  10    -0.456546081502E+03    0.14672E-01   -0.19462E-02  6136   0.642E-01    0.337E+00
DAV:  11    -0.456499518651E+03    0.46563E-01   -0.36677E-01  5896   0.279E+00    0.142E+00
DAV:  12    -0.456532129079E+03   -0.32610E-01   -0.11489E-01  6248   0.229E+00    0.159E+00
DAV:  13    -0.456515092206E+03    0.17037E-01   -0.19757E-02  6072   0.140E+00    0.133E+00
DAV:  14    -0.456518316678E+03   -0.32245E-02   -0.15561E-02  6208   0.125E+00    0.138E+00
DAV:  15    -0.456527893053E+03   -0.95764E-02   -0.14563E-02  5928   0.711E-01    0.144E+00
DAV:  16    -0.456513538068E+03    0.14355E-01   -0.85310E-03  6088   0.100E+00    0.117E+00
DAV:  17    -0.456504929567E+03    0.86085E-02   -0.95043E-03  6144   0.930E-01    0.908E-01
DAV:  18    -0.456506037620E+03   -0.11081E-02   -0.44104E-03  5920   0.401E-01    0.829E-01
DAV:  19    -0.456506577237E+03   -0.53962E-03   -0.58747E-04  4488   0.236E-01    0.802E-01
DAV:  20    -0.456507824866E+03   -0.12476E-02   -0.19347E-03  5736   0.508E-01    0.714E-01
DAV:  21    -0.456508291065E+03   -0.46620E-03   -0.22059E-03  5856   0.436E-01    0.645E-01
DAV:  22    -0.456506906871E+03    0.13842E-02   -0.11757E-03  5448   0.305E-01    0.534E-01
DAV:  23    -0.456505856240E+03    0.10506E-02   -0.21825E-03  5776   0.425E-01    0.405E-01
DAV:  24    -0.456504034257E+03    0.18220E-02   -0.32721E-03  5648   0.499E-01    0.100E-01
DAV:  25    -0.456504482784E+03   -0.44853E-03   -0.12308E-03  5208   0.174E-01    0.453E-02
DAV:  26    -0.456504549401E+03   -0.66616E-04   -0.13452E-04  3328   0.984E-02    0.420E-02
DAV:  27    -0.456504650466E+03   -0.10107E-03   -0.18531E-04  3424   0.167E-01    0.895E-02
DAV:  28    -0.456504741911E+03   -0.91445E-04   -0.15181E-04  3360   0.917E-02    0.813E-02
DAV:  29    -0.456504823649E+03   -0.81737E-04   -0.10876E-04  3040   0.198E-01    0.396E-02
DAV:  30    -0.456504859344E+03   -0.35696E-04   -0.90239E-05  2800   0.101E-01
   1 F= -.45650486E+03 E0= -.45650188E+03  d E =-.596253E-02  mag=     0.4745

  FREE ENERGIE OF THE ION-ELECTRON SYSTEM (eV)
  ---------------------------------------------------
  free  energy   TOTEN  =      -456.50485934 eV

  energy  without entropy=     -456.49889682  energy(sigma->0) =     -456.50187808

 dipolmoment           0.000000      0.000000      0.239281 electrons x Angstroem

 POSITION                                       TOTAL-FORCE (eV/Angst)
 -----------------------------------------------------------------------------------
      6.40038      0.48525     24.19373         0.035433     -0.002057      0.011533
      2.56792      7.42679     24.05991        -0.013908     -0.042868      0.277941
      3.97486      6.57547     24.16769         0.042560      0.000211      0.105742
      3.54433      7.40944     23.78350        -0.530519     -0.157240      1.462474
      3.99121      3.17832      9.37487         0.053534     -0.044107     -0.027964
     -0.22466      3.48200     14.58721        -0.005274     -0.004184     -0.174104
      3.30855      3.61968     20.27118         0.176388      0.021264     -0.307665
      2.46162      7.43664      8.25011        -0.037874      0.018519     -0.330753
      2.81691      4.26683      9.12487        -0.074023     -0.209456     -0.110495
      5.27654      2.20460      9.43224         0.038332      0.263358      0.072230
      0.89285      0.02374     12.78547         0.315388     -0.053533      0.076871
     -1.29251      4.69052     14.63005         0.116757      0.077439      0.488915
      1.01083      2.49550     14.95814        -0.113350     -0.054043      0.503151
      4.59191      0.26876     18.48815        -0.306727      0.028547      0.304892
      2.33607      4.92092     20.26496        -0.295401     -0.307661      0.789244
      4.67064      2.80343     20.66578        -0.343856     -0.136261      0.757559
      5.82545      1.47136      7.51927        -0.016126     -0.015066      0.154457
      0.59968      7.01340      7.51371         0.301969      0.217840     -0.115736
      1.29761      3.27183      7.96116         0.597257      0.053053     -0.153486
      3.91005      5.84841      8.15394        -0.037445      0.110763      0.125033
     -0.37526      4.16501      8.78745        -0.304375      0.164646     -0.126462
     -0.89550      3.10411     10.52387        -0.436010     -0.236511      0.221242
      4.65690      0.40129     10.40225         0.021596     -0.110671     -0.168389
     -1.61882      7.32590     10.70322        -0.288677      0.140659      0.185167
      1.99579      4.93539     10.93914         0.228762     -0.179426      0.089041
      1.89177      1.87727     13.12111         0.025213     -0.165013     -0.332474
      4.22867      7.72031     13.30836        -0.200846      0.156122     -0.054355
      4.78930      3.95153     13.47411         0.058874     -0.023722     -0.447341
     -0.17264      6.34103     13.78464        -0.090819      0.101716     -0.219586
      3.16135      4.80733     14.43558        -0.329057     -0.070370      0.238791
      2.55896      3.58810     15.99667        -0.009991      0.050128     -0.097968
      0.40073      1.10256     16.38604        -0.010513      0.280222     -0.210780
      2.10957      7.67952     16.39557         0.022382      0.107133     -0.411341
      5.86128      5.27642     16.55427        -0.011991     -0.304158     -0.297012
      5.62261      2.10671     18.88327         0.017483     -0.110655     -0.231023
      2.56267      0.20746     19.03309         0.318792      0.308263     -0.458567
      0.52352      4.40253     19.26179         0.018133     -0.075831     -0.340165
      3.53143      6.42939     19.25572         0.092313      0.372730     -0.261343
     -0.90813      5.52445     20.39299        -0.978760     -1.983712     -0.485971
      6.08375      4.05638     21.75174        -0.024021      0.094907     -0.335608
      4.30325      1.27074     22.09479        -0.251427      1.274047     -0.974619
      0.50761      0.00658     22.48789         1.543656      0.108553     -0.763134
      1.93520      5.66308     22.16262        -0.212247     -0.599690     -0.477502
      0.32148      6.40464      9.80121        -0.088668     -0.328577      0.102355
      3.95410      6.34986     11.29094         0.134736      0.072940      0.041829
      4.26026      6.95210     15.60936        -0.005396      0.038173      0.478040
     -0.25444      7.12979     16.62088         0.234222      0.077439      0.476245
      0.11834      7.31883     21.42646         0.538540      0.975935      0.997424
      3.75376      7.38813     21.67530         0.084980      0.100203     -0.046331
 -----------------------------------------------------------------------------------
    total drift:                                0.009671     -0.011614     -0.020361
```

For NH₃ alone:

```
  FREE ENERGIE OF THE ION-ELECTRON SYSTEM (eV)
  ---------------------------------------------------
  free  energy   TOTEN  =       -20.19720939 eV

  energy  without entropy=      -20.19720939  energy(sigma->0) =      -20.19720939
```

So E = −456.5019 − (−436.2718) − (−20.1972) = −0.033 eV, against PET-MAD's −1.000. The largest force on the molecule's atoms is 1.56 eV/Å.

With H₂O:

```
       N       E                     dE             d eps       ncg     rms          rms(c)
DAV:   1    -0.451774191842E+03   -0.45177E+03   -0.18069E+00  5776   0.845E+00    0.165E+00
DAV:   2    -0.451594691949E+03    0.17950E+00   -0.85069E-02  5868   0.669E+00    0.992E-01
DAV:   3    -0.451628653263E+03   -0.33961E-01   -0.25641E+00  6024   0.102E+01    0.446E+00
DAV:   4    -0.451488451243E+03    0.14020E+00   -0.34085E+00  6056   0.675E+00    0.712E-01
DAV:   5    -0.451461810389E+03    0.26641E-01   -0.55683E-02  5712   0.175E+00    0.572E-01
DAV:   6    -0.451455595127E+03    0.62153E-02   -0.24716E-02  6320   0.138E+00    0.583E-01
DAV:   7    -0.451452489558E+03    0.31056E-02   -0.12937E-02  5920   0.736E-01    0.736E-01
DAV:   8    -0.451459722086E+03   -0.72325E-02   -0.54585E-03  5848   0.630E-01    0.813E-01
DAV:   9    -0.451470762552E+03   -0.11040E-01   -0.10918E-02  5848   0.582E-01    0.115E+00
DAV:  10    -0.451469295877E+03    0.14667E-02   -0.54541E-03  5728   0.610E-01    0.142E+00
DAV:  11    -0.451469500620E+03   -0.20474E-03   -0.62662E-02  5400   0.262E+00    0.358E-01
DAV:  12    -0.451472566658E+03   -0.30660E-02   -0.22528E-02  5984   0.663E-01    0.263E-01
DAV:  13    -0.451474024725E+03   -0.14581E-02   -0.33608E-03  6064   0.428E-01    0.493E-01
DAV:  14    -0.451471655400E+03    0.23693E-02   -0.45899E-03  5872   0.634E-01    0.145E-01
DAV:  15    -0.451471453100E+03    0.20230E-03   -0.23213E-03  5544   0.322E-01    0.196E-01
DAV:  16    -0.451470736211E+03    0.71689E-03   -0.37224E-04  3792   0.362E-01    0.146E-01
DAV:  17    -0.451470500468E+03    0.23574E-03   -0.44563E-04  4120   0.179E-01    0.717E-02
DAV:  18    -0.451470536932E+03   -0.36464E-04   -0.49294E-04  4352   0.150E-01    0.220E-02
DAV:  19    -0.451470590765E+03   -0.53833E-04   -0.12117E-04  3432   0.954E-02    0.342E-02
DAV:  20    -0.451470646464E+03   -0.55699E-04   -0.36659E-05  2728   0.123E-01    0.333E-02
DAV:  21    -0.451470690487E+03   -0.44023E-04   -0.34065E-05  2720   0.758E-02
   1 F= -.45147069E+03 E0= -.45146851E+03  d E =-.435156E-02  mag=     0.6372

  FREE ENERGIE OF THE ION-ELECTRON SYSTEM (eV)
  ---------------------------------------------------
  free  energy   TOTEN  =      -451.47069049 eV

  energy  without entropy=     -451.46633893  energy(sigma->0) =     -451.46851471

 dipolmoment           0.000000      0.000000      0.455650 electrons x Angstroem

 POSITION                                       TOTAL-FORCE (eV/Angst)
 -----------------------------------------------------------------------------------
      3.35324      6.49328     24.07310        -0.005622      0.093211      0.181846
      4.37758      7.63669     24.18273        -0.035036      0.027275     -0.052259
      3.99121      3.17832      9.37487         0.053341     -0.042642     -0.026874
     -0.22466      3.48200     14.58721        -0.006701     -0.001037     -0.179218
      3.30755      3.61898     20.26437         0.145960      0.002762     -0.314102
      3.48694      7.42518     23.85246        -0.201681     -0.414935      1.148619
      2.46162      7.43664      8.25011        -0.036112      0.019721     -0.323417
      2.81691      4.26683      9.12487        -0.069384     -0.198634     -0.093623
      5.27654      2.20460      9.43224         0.031712      0.254795      0.066737
      0.89285      0.02374     12.78547         0.320385     -0.055005      0.093536
     -1.29251      4.69052     14.63005         0.119723      0.082276      0.512302
      1.01083      2.49550     14.95814        -0.118774     -0.063165      0.519251
      4.59058      0.27147     18.48665        -0.242122     -0.012326      0.338103
      2.33546      4.91681     20.26423        -0.205527     -0.237627      0.764208
      4.66215      2.78901     20.65883        -0.332462     -0.171040      0.734617
      5.82545      1.47136      7.51927        -0.015071     -0.012009      0.159538
      0.59968      7.01340      7.51371         0.302232      0.216567     -0.109197
      1.29761      3.27183      7.96116         0.570547      0.053794     -0.137657
      3.91005      5.84841      8.15394        -0.037993      0.110278      0.130167
     -0.37526      4.16501      8.78745        -0.298616      0.142121     -0.114639
     -0.89550      3.10411     10.52387        -0.415371     -0.225055      0.197504
      4.65690      0.40129     10.40225         0.021326     -0.110258     -0.170919
     -1.61882      7.32590     10.70322        -0.289074      0.137824      0.178834
      1.99579      4.93539     10.93914         0.229603     -0.181335      0.083128
      1.89177      1.87727     13.12111         0.025130     -0.166329     -0.340358
      4.22867      7.72031     13.30836        -0.199531      0.155028     -0.064624
      4.78930      3.95153     13.47411         0.042656     -0.019131     -0.440207
     -0.17264      6.34103     13.78464        -0.094285      0.104188     -0.230922
      3.16135      4.80733     14.43558        -0.323213     -0.079314      0.239088
      2.55896      3.58810     15.99667        -0.001288      0.051825     -0.109094
      0.40073      1.10256     16.38604        -0.005844      0.289733     -0.219514
      2.10957      7.67952     16.39557         0.002474      0.087955     -0.462574
      5.86128      5.27642     16.55427        -0.013031     -0.306618     -0.309113
      5.61379      2.11229     18.86466         0.019252     -0.098064     -0.215649
      2.56267      0.20746     19.03309         0.289209      0.286475     -0.460884
      0.52353      4.40049     19.26007        -0.000492     -0.062878     -0.322505
      3.53143      6.42939     19.25572         0.020065      0.357680     -0.336499
     -0.91854      5.50709     20.38600        -0.882089     -1.819255     -0.417017
      6.07838      4.04684     21.74002         0.008204      0.080395     -0.273106
      4.30325      1.27074     22.09479        -0.172871      1.130516     -0.876213
      0.50761      0.00658     22.48789         1.301413      0.109148     -0.619458
      1.93520      5.66308     22.16262        -0.237546     -0.456311     -0.424520
      0.32148      6.40464      9.80121        -0.089281     -0.320365      0.108961
      3.95410      6.34986     11.29094         0.140387      0.070940      0.048856
      4.26026      6.95210     15.60936        -0.010727      0.041430      0.495253
     -0.25444      7.12979     16.62088         0.242629      0.081148      0.488481
      0.11834      7.31883     21.42646         0.565323      0.857155      0.999857
      3.75376      7.38813     21.67530        -0.111824      0.209092      0.155275
 -----------------------------------------------------------------------------------
    total drift:                                0.003340     -0.025098     -0.098851
```

For H₂O alone:

```
  FREE ENERGIE OF THE ION-ELECTRON SYSTEM (eV)
  ---------------------------------------------------
  free  energy   TOTEN  =       -15.06444121 eV

  energy  without entropy=      -15.06444121  energy(sigma->0) =      -15.06444121
```

So E = −451.4685 − (−436.2718) − (−15.0644) = −0.132 eV, against PET-MAD's −0.530. The largest force on the molecule's atoms is 1.24 eV/Å.

With CO₂:

```
       N       E                     dE             d eps       ncg     rms          rms(c)
DAV:   1    -0.461869065802E+03   -0.46187E+03   -0.69572E-01  6112   0.130E+01    0.293E+00
DAV:   2    -0.461731796596E+03    0.13727E+00   -0.41267E-01  6032   0.884E+00    0.154E+00
DAV:   3    -0.461675645758E+03    0.56151E-01   -0.17931E-01  6072   0.548E+00    0.125E+00
DAV:   4    -0.461658419179E+03    0.17227E-01   -0.15857E-01  6224   0.357E+00    0.996E-01
DAV:   5    -0.461665201723E+03   -0.67825E-02   -0.39219E-02  5968   0.293E+00    0.307E-01
DAV:   6    -0.461662326815E+03    0.28749E-02   -0.17853E-02  6200   0.122E+00    0.237E-01
DAV:   7    -0.461661526873E+03    0.79994E-03   -0.51518E-03  6024   0.632E-01    0.512E-01
DAV:   8    -0.461662603791E+03   -0.10769E-02   -0.45106E-03  6024   0.789E-01    0.413E-01
DAV:   9    -0.461663995607E+03   -0.13918E-02   -0.36571E-03  5944   0.478E-01    0.489E-01
DAV:  10    -0.461665728411E+03   -0.17328E-02   -0.30442E-03  5624   0.457E-01    0.453E-01
DAV:  11    -0.461665749399E+03   -0.20988E-04   -0.55953E-04  4432   0.118E-01    0.449E-01
DAV:  12    -0.461665349422E+03    0.39998E-03   -0.77152E-05  3016   0.130E-01    0.407E-01
DAV:  13    -0.461665606817E+03   -0.25739E-03   -0.12656E-04  3024   0.756E-02    0.410E-01
DAV:  14    -0.461666447170E+03   -0.84035E-03   -0.28890E-04  3112   0.131E-01    0.384E-01
DAV:  15    -0.461670979563E+03   -0.45324E-02   -0.13376E-02  6136   0.971E-01    0.202E-01
DAV:  16    -0.461671264115E+03   -0.28455E-03   -0.46860E-03  6368   0.350E-01    0.241E-01
DAV:  17    -0.461670876633E+03    0.38748E-03   -0.50280E-04  3888   0.175E-01    0.248E-01
DAV:  18    -0.461670377695E+03    0.49894E-03   -0.18846E-03  5416   0.416E-01    0.110E-01
DAV:  19    -0.461670253162E+03    0.12453E-03   -0.10317E-03  5224   0.267E-01    0.471E-02
DAV:  20    -0.461670257921E+03   -0.47588E-05   -0.28407E-04  3512   0.160E-01
   1 F= -.46167026E+03 E0= -.46166839E+03  d E =-.372638E-02  mag=     0.6090

  FREE ENERGIE OF THE ION-ELECTRON SYSTEM (eV)
  ---------------------------------------------------
  free  energy   TOTEN  =      -461.67025792 eV

  energy  without entropy=     -461.66653154  energy(sigma->0) =     -461.66839473

 dipolmoment           0.000000      0.000000      0.734881 electrons x Angstroem

 POSITION                                       TOTAL-FORCE (eV/Angst)
 -----------------------------------------------------------------------------------
      3.96027      5.75734     24.91268        -0.004852      0.005062      0.016371
      3.99121      3.17832      9.37487         0.053390     -0.043354     -0.029761
     -0.22466      3.48200     14.58721        -0.006556      0.000664     -0.182654
      3.33160      3.62170     20.27863         0.132009      0.004248     -0.293995
      3.48715      6.81905     24.95071        -0.024900      0.028590     -0.022223
      4.42039      4.69332     24.87805         0.042804     -0.025315     -0.029598
      2.46162      7.43664      8.25011        -0.033967      0.020239     -0.319850
      2.81691      4.26683      9.12487        -0.065851     -0.193979     -0.084263
      5.27654      2.20460      9.43224         0.024778      0.250682      0.064952
      0.89285      0.02374     12.78547         0.323435     -0.055162      0.104267
     -1.29251      4.69052     14.63005         0.117427      0.084678      0.525069
      1.01083      2.49550     14.95814        -0.123723     -0.070278      0.531421
      4.59015      0.28050     18.48460        -0.235967     -0.074823      0.410555
      2.34697      4.91312     20.27194        -0.202537     -0.263783      0.622416
      4.68809      2.79658     20.67084        -0.246277     -0.131157      0.734478
      5.82545      1.47136      7.51927        -0.013985     -0.012023      0.155323
      0.59968      7.01340      7.51371         0.299137      0.217264     -0.112406
      1.29761      3.27183      7.96116         0.561267      0.049833     -0.136803
      3.91005      5.84841      8.15394        -0.037311      0.111134      0.127015
     -0.37526      4.16501      8.78745        -0.299007      0.140378     -0.112539
     -0.89550      3.10411     10.52387        -0.404894     -0.219812      0.191204
      4.65690      0.40129     10.40225         0.019552     -0.110226     -0.170895
     -1.61882      7.32590     10.70322        -0.287574      0.136615      0.174841
      1.99579      4.93539     10.93914         0.228320     -0.183443      0.083170
      1.89177      1.87727     13.12111         0.027791     -0.169738     -0.342492
      4.22867      7.72031     13.30836        -0.199402      0.153245     -0.067524
      4.78930      3.95153     13.47411         0.038960     -0.017471     -0.436365
     -0.17264      6.34103     13.78464        -0.095237      0.108462     -0.233138
      3.16135      4.80733     14.43558        -0.319674     -0.084569      0.240933
      2.55896      3.58810     15.99667        -0.000772      0.056862     -0.111447
      0.40073      1.10256     16.38604        -0.004489      0.292621     -0.229539
      2.10957      7.67952     16.39557         0.014929      0.103204     -0.474295
      5.86128      5.27642     16.55427        -0.010917     -0.311266     -0.312807
      5.63578      2.10771     18.87910        -0.019077     -0.117941     -0.255112
      2.56267      0.20746     19.03309         0.321702      0.305674     -0.497163
      0.54630      4.38290     19.24530         0.099109     -0.071149     -0.273810
      3.53143      6.42939     19.25572         0.055819      0.425785     -0.332025
     -0.90359      5.47111     20.37173        -0.850388     -1.599657     -0.327419
      6.11382      4.03775     21.74752        -0.015263      0.077859     -0.276236
      4.30325      1.27074     22.09479         0.105442      0.693295     -0.451817
      0.50761      0.00658     22.48789         0.205702     -0.098148     -0.266217
      1.93520      5.66308     22.16262         0.114258     -0.086092     -0.047008
      0.32148      6.40464      9.80121        -0.087160     -0.313357      0.122759
      3.95410      6.34986     11.29094         0.144035      0.072778      0.070794
      4.26026      6.95210     15.60936        -0.008316      0.044718      0.508998
     -0.25444      7.12979     16.62088         0.246519      0.085578      0.518998
      0.11834      7.31883     21.42646         0.403965      0.668876      0.936029
      3.75376      7.38813     21.67530         0.017747      0.114396      0.289809
 -----------------------------------------------------------------------------------
    total drift:                                0.009124     -0.020346     -0.028192
```

For CO₂ alone:

```
  FREE ENERGIE OF THE ION-ELECTRON SYSTEM (eV)
  ---------------------------------------------------
  free  energy   TOTEN  =       -25.19075556 eV

  energy  without entropy=      -25.19075556  energy(sigma->0) =      -25.19075556
```

So E = −461.6684 − (−436.2718) − (−25.1908) = −0.206 eV, against PET-MAD's −0.288. The largest force on the molecule's atoms is 0.06 eV/Å.

With H₂O, split:

```
       N       E                     dE             d eps       ncg     rms          rms(c)
DAV:   1    -0.450698421730E+03   -0.45070E+03   -0.16450E+01  6064   0.212E+01    0.777E+00
DAV:   2    -0.450256767806E+03    0.44165E+00   -0.34104E+01  6096   0.260E+01    0.609E+00
DAV:   3    -0.450210791487E+03    0.45976E-01   -0.72400E-01  6096   0.900E+00    0.572E+00
DAV:   4    -0.449873325505E+03    0.33747E+00   -0.22235E-01  6048   0.145E+01    0.338E+00
DAV:   5    -0.450432650661E+03   -0.55933E+00   -0.64900E+00  5944   0.735E+00    0.532E+00
DAV:   6    -0.449870132613E+03    0.56252E+00   -0.68381E+00  6064   0.795E+00    0.157E+00
DAV:   7    -0.449936084662E+03   -0.65952E-01   -0.96965E-01  5840   0.375E+00    0.200E+00
DAV:   8    -0.449916664496E+03    0.19420E-01   -0.54638E-02  5984   0.147E+00    0.189E+00
DAV:   9    -0.449917700057E+03   -0.10356E-02   -0.77598E-03  5904   0.531E-01    0.191E+00
DAV:  10    -0.449933074999E+03   -0.15375E-01   -0.14026E-03  5456   0.316E-01    0.198E+00
DAV:  11    -0.449966859527E+03   -0.33785E-01   -0.22255E-02  5504   0.783E-01    0.203E+00
DAV:  12    -0.449909649822E+03    0.57210E-01   -0.86722E-01  5980   0.508E+00    0.161E+00
DAV:  13    -0.449896314612E+03    0.13335E-01   -0.28196E-01  5904   0.278E+00    0.125E+00
DAV:  14    -0.449893944497E+03    0.23701E-02   -0.18281E-02  5648   0.572E-01    0.144E+00
DAV:  15    -0.449891425668E+03    0.25188E-02   -0.68275E-03  5920   0.439E-01    0.161E+00
DAV:  16    -0.449892065416E+03   -0.63975E-03   -0.21181E-03  5232   0.230E-01    0.153E+00
DAV:  17    -0.449892534182E+03   -0.46877E-03   -0.22492E-03  5904   0.240E-01    0.137E+00
DAV:  18    -0.449891718667E+03    0.81552E-03   -0.45093E-02  5720   0.142E+00    0.441E-01
DAV:  19    -0.449896106333E+03   -0.43877E-02   -0.33770E-02  6296   0.749E-01    0.249E-01
DAV:  20    -0.449895754184E+03    0.35215E-03   -0.73874E-03  6272   0.501E-01    0.176E-01
DAV:  21    -0.449895967684E+03   -0.21350E-03   -0.18717E-03  5392   0.286E-01    0.162E-01
DAV:  22    -0.449894834792E+03    0.11329E-02   -0.27733E-03  5856   0.388E-01    0.100E-01
DAV:  23    -0.449894806572E+03    0.28220E-04   -0.16132E-03  5744   0.189E-01    0.140E-01
DAV:  24    -0.449894937380E+03   -0.13081E-03   -0.39968E-04  3472   0.114E-01    0.130E-01
DAV:  25    -0.449895068675E+03   -0.13129E-03   -0.32095E-04  3568   0.119E-01    0.122E-01
DAV:  26    -0.449895405743E+03   -0.33707E-03   -0.86534E-04  4504   0.124E-01    0.896E-02
DAV:  27    -0.449895503433E+03   -0.97690E-04   -0.18987E-04  3544   0.102E-01    0.912E-02
DAV:  28    -0.449895562609E+03   -0.59176E-04   -0.15589E-04  3176   0.771E-02    0.101E-01
DAV:  29    -0.449895802925E+03   -0.24032E-03   -0.83452E-04  4464   0.126E-01    0.698E-02
DAV:  30    -0.449895926249E+03   -0.12332E-03   -0.31436E-04  3824   0.825E-02    0.724E-02
DAV:  31    -0.449895926920E+03   -0.67061E-06   -0.30208E-05  2528   0.650E-02
   1 F= -.44989593E+03 E0= -.44989461E+03  d E =-.263000E-02  mag=     0.4539

  FREE ENERGIE OF THE ION-ELECTRON SYSTEM (eV)
  ---------------------------------------------------
  free  energy   TOTEN  =      -449.89592692 eV

  energy  without entropy=     -449.89329692  energy(sigma->0) =     -449.89461192

 dipolmoment           0.000000      0.000000      0.709230 electrons x Angstroem

 POSITION                                       TOTAL-FORCE (eV/Angst)
 -----------------------------------------------------------------------------------
     -0.30395      1.64510     20.50735         0.009119      0.040855      0.151251
      2.22468      2.81307     18.82895        -0.012660     -0.013542      0.002146
      3.99121      3.17832      9.37487         0.057366     -0.043600     -0.047329
     -0.22466      3.48200     14.58721        -0.019310     -0.003631     -0.215743
      3.94670      3.80695     20.65784         0.070700      0.103541     -0.180406
      6.56641      1.42344     20.84882        -0.019070      0.891946     -0.528186
      2.46162      7.43664      8.25011        -0.024105      0.023481     -0.292543
      2.81691      4.26683      9.12487        -0.051293     -0.151398     -0.014982
      5.27654      2.20460      9.43224        -0.007907      0.218998      0.049679
      0.89285      0.02374     12.78547         0.349316     -0.053480      0.180822
     -1.29251      4.69052     14.63005         0.116135      0.067344      0.570757
      1.01083      2.49550     14.95814        -0.097857     -0.041280      0.583533
      4.59943      0.30712     18.48824        -0.180543     -0.182648      0.173850
      2.66872      4.73354     20.39900        -0.007831      0.037507      0.326230
      5.22724      2.66243     20.72993        -0.192458     -0.193161      0.258323
      5.82545      1.47136      7.51927        -0.010701     -0.001478      0.144878
      0.59968      7.01340      7.51371         0.292214      0.212140     -0.126723
      1.29761      3.27183      7.96116         0.466449      0.046373     -0.105643
      3.91005      5.84841      8.15394        -0.036862      0.106334      0.103631
     -0.37526      4.16501      8.78745        -0.287624      0.064983     -0.080448
     -0.89550      3.10411     10.52387        -0.324789     -0.175893      0.087394
      4.65690      0.40129     10.40225         0.018253     -0.107113     -0.193370
     -1.61882      7.32590     10.70322        -0.285499      0.127042      0.115180
      1.99579      4.93539     10.93914         0.219379     -0.198086      0.045325
      1.89177      1.87727     13.12111         0.022819     -0.188661     -0.389847
      4.22867      7.72031     13.30836        -0.198980      0.158164     -0.117022
      4.78930      3.95153     13.47411         0.042749     -0.004043     -0.458346
     -0.17264      6.34103     13.78464        -0.101447      0.124595     -0.285017
      3.16135      4.80733     14.43558        -0.317102     -0.128394      0.219844
      2.55896      3.58810     15.99667         0.027600      0.158016     -0.253829
      0.40073      1.10256     16.38604         0.002222      0.283179     -0.236672
      2.10957      7.67952     16.39557        -0.115425     -0.104538     -0.554494
      5.86128      5.27642     16.55427         0.051690     -0.285187     -0.315292
      5.28423      2.30640     18.55909        -0.053705      0.025558     -0.160635
      2.56267      0.20746     19.03309         0.142564     -0.058390     -0.301127
      1.24986      3.65934     19.23729        -0.088376     -0.056801     -0.041984
      3.53143      6.42939     19.25572         0.173094      0.509587     -0.290140
     -0.89421      5.64487     20.51570        -1.654068     -1.714028     -0.565002
     -1.15739      4.07348     21.78896         0.256512     -0.025349     -0.071310
      4.30325      1.27074     22.09479        -0.903240     -0.383535      0.204780
      0.50761      0.00658     22.48789         1.240496     -0.677729      0.368367
      1.93520      5.66308     22.16262         0.702710     -0.095943     -0.245057
      0.32148      6.40464      9.80121        -0.094223     -0.293149      0.152156
      3.95410      6.34986     11.29094         0.168416      0.072516      0.125574
      4.26026      6.95210     15.60936        -0.066686      0.044661      0.593029
     -0.25444      7.12979     16.62088         0.271705      0.102844      0.453751
      0.11834      7.31883     21.42646         1.009562      1.149196      1.008995
      3.75376      7.38813     21.67530        -0.559307      0.612198      0.151651
 -----------------------------------------------------------------------------------
    total drift:                                0.013054     -0.008087     -0.029307
```

So E = −449.8946 − (−436.2718) − (−15.0644) = 1.442 eV, against PET-MAD's −0.055. The largest force on the molecule's atoms is 1.04 eV/Å.

### Result

| Molecule | PET-MAD (eV) | DFT at that geometry, where checked (eV) | Closest contacts (Å) |
| --- | --- | --- | --- |
| NH₃ | −1.00 | −0.03 | N–Mn 2.12, H–S 2.57 |
| H₂O | −0.53 | −0.13 | O–Mn 2.19, H–S 2.26 |
| CO₂ | −0.29 | −0.21 | O–Mn 3.34, C–S 3.42 |
| CO | −0.10 |  | O–S 3.62, C–S 3.84 |
| H₂O, split | −0.05 | 1.44 | H–S 1.35, O–Si 1.83 |

DFT differs from PET-MAD by +0.97, +0.40, +0.08 and +1.50 eV. The largest in size, 1.50 eV, is taken as PET-MAD's error bar for the molecules that were checked.

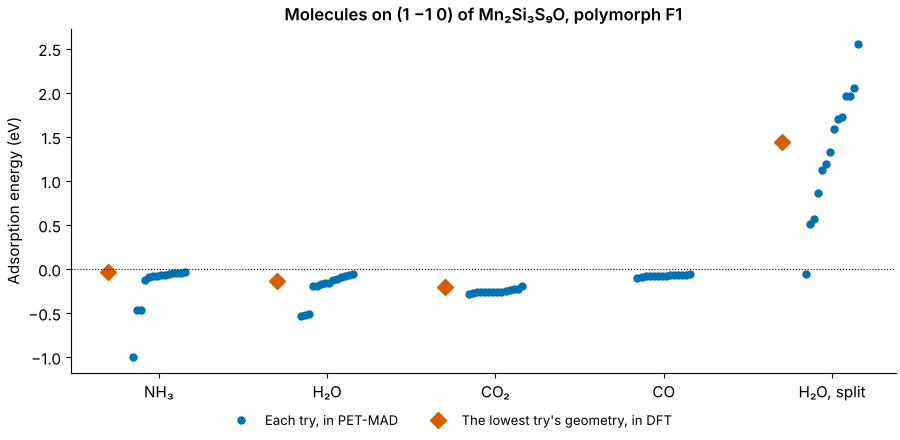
The adsorption energy at the end of each try that counts. Below zero the molecule is bound.

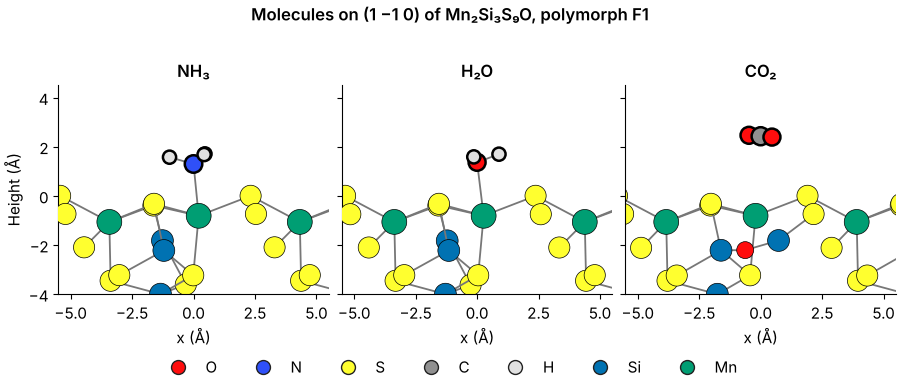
The geometries of the most strongly bound molecules in PET-MAD, seen along y, with a slice of the slab 7.2 Å deep. The molecule's atoms have heavy outlines and are drawn in front, and heights are from the face's outermost atom, which can lie outside the slice.

### Limits

These are static energies at 0 K for one molecule in each cell, with no zero-point energy or entropy. No barrier to splitting was calculated, and a search from random starts can miss the lowest site. Molecules with a spin, such as O₂, were left out, as PET-MAD has none. CO₂ was only started straight, and its lowest try stayed nearly so. Bent and bonded to the face, it might bind far more strongly.
